# Simulated properties of NaZn6Cu6Ag5I24, polymorph F2 (part 3 of 4)

The nominal charges in NaZn6Cu6Ag5I24 are Na +1, Zn +2, Cu +1, Ag +1 and I -1. A structure search gave the polymorphs and their orderings their names. “The learned potential” is the interatomic potential of that search. PET-MAD and PET-OMat are open learned potentials, and are named wherever they're used. Our DFT code, like VASP, is a plane-wave DFT code. These logs supplement a report on the compound, whose other calculations supply the inputs that aren't derived here.

F2-1, one ordering of polymorph F2, as relaxed in r²SCAN+rVV10 with no U, in fractional coordinates:
P1; a 11.449, b 11.489, c 12.087, α 105.6, β 105.4, γ 106.6
Na 0.501 0.509 0.254
Zn 0.007 0.008 0.000
Zn 0.336 0.676 0.995
Zn 0.671 0.337 0.994
Zn 0.997 0.993 0.500
Zn 0.330 0.662 0.504
Zn 0.668 0.329 0.506
Cu 0.252 0.249 0.382
Cu 0.586 0.920 0.380
Cu 0.921 0.583 0.379
Cu 0.163 0.833 0.744
Cu 0.499 0.499 0.745
Cu 0.835 0.162 0.745
Ag 0.167 0.840 0.254
Ag 0.834 0.175 0.255
Ag 0.251 0.252 0.869
Ag 0.585 0.920 0.874
Ag 0.919 0.586 0.872
I 0.261 0.447 0.315
I 0.469 0.268 0.058
I 0.220 0.060 0.187
I 0.390 0.876 0.453
I 0.606 0.120 0.313
I 0.806 0.947 0.067
I 0.555 0.738 0.178
I 0.732 0.545 0.463
I 0.938 0.781 0.309
I 0.138 0.611 0.066
I 0.884 0.392 0.183
I 0.055 0.209 0.455
I 0.292 0.472 0.803
I 0.458 0.288 0.566
I 0.213 0.028 0.672
I 0.362 0.883 0.939
I 0.627 0.135 0.801
I 0.789 0.952 0.563
I 0.547 0.697 0.676
I 0.698 0.547 0.941
I 0.959 0.807 0.805
I 0.123 0.622 0.566
I 0.884 0.361 0.678
I 0.033 0.215 0.942
Na has 4 I at 2.96–2.97 Å; Zn has 4 I at 2.60–2.64 Å; Cu has 4 I at 2.59–2.60 Å; Ag has 4 I at 2.81–2.84 Å.
By those neighbours, no two Na share an anion; no two Zn share an anion; the Cu polyhedra share corners with one another and form isolated groups; the Ag polyhedra share corners with one another and form isolated groups. All the bonds between cations and anions together form a three-dimensional network.

A calculation below may use another cell or other axes, or relax the structure again.

## Optical properties of NaZn6Cu6Ag5I24 in polymorph F2

Values are weighted means over 3 orderings of this polymorph, ordering F2-51 (P1) (48%), ordering F2-199 (P1) (31%) and ordering F2-1 (P1) (15%), which together stand for 94% of its weight at 300 K. Each one's share includes the orderings that it stands for, which have no DFT of their own.

### Ordering F2-51 (P1)

#### Set-up

The cell has 42 atoms, and these vectors in Å, which fix the axes x, y and z and all fractional coordinates: a₁ = (11.4365, 0.0108, -0.0278); a₂ = (-3.2698, 10.9469, -0.0068); a₃ = (-3.2835, -4.3921, 11.0082). The ground state is that of r²SCAN+rVV10 in VASP, at 600 eV on a 2×2×2 mesh, with 408 valence electrons.

```
       N       E                     dE             d eps       ncg     rms          rms(c)
DAV:   1    -0.814909599341E+03   -0.81491E+03   -0.10684E+01  6090   0.173E+01    0.609E+00
DAV:   2    -0.814775777063E+03    0.13382E+00   -0.16996E+00  6450   0.146E+01    0.433E+00
DAV:   3    -0.814787597611E+03   -0.11821E-01   -0.29067E-01  6255   0.445E+00    0.238E+00
DAV:   4    -0.814790782364E+03   -0.31848E-02   -0.10314E-01  6930   0.193E+00    0.464E-01
DAV:   5    -0.814790373164E+03    0.40920E-03   -0.16139E-02  6810   0.128E+00    0.312E-01
DAV:   6    -0.814790274982E+03    0.98181E-04   -0.33767E-03  7005   0.492E-01    0.233E-01
DAV:   7    -0.814790215037E+03    0.59945E-04   -0.10034E-03  6825   0.254E-01    0.102E-01
DAV:   8    -0.814790155400E+03    0.59636E-04   -0.17329E-04  5370   0.126E-01    0.282E-02
DAV:   9    -0.814790174171E+03   -0.18770E-04   -0.44393E-05  3810   0.889E-02    0.202E-02
DAV:  10    -0.814790167657E+03    0.65140E-05   -0.14650E-05  2880   0.336E-02
   1 F= -.81479017E+03 E0= -.81479017E+03  d E =-.210395E-70
```

Its density was then held while many empty bands were found on other meshes. ε₂ is the sum of the squared dipoles of all the vertical transitions at each energy, broadened by Gaussians of 0.1 eV, since tetrahedra need too much memory in so large a cell. This treats electrons and holes as independent, so it has no excitons, no local fields and no transitions that need a phonon. These are the optical run's main settings.

```
ENCUT = 600
NBANDS = 582
ISMEAR = 0
SIGMA = 0.1
METAGGA = R2SCAN
LUSE_VDW = True
BPARAM = 11.95
CPARAM = 0.0093
ICHARG = 11
LOPTICS = True
OMEGAMAX = 120
NEDOS = 12001
CSHIFT = 1e-06
```

#### Convergence

Both meshes are moved off Γ by half a step, along each axis that has more than one point. A point that lies right on a light band's edge gives that edge too much weight, and here the edge is at Γ.

On the 2×2×1 mesh VASP's real part begins with the static tensor:

```
  frequency dependent      REAL DIELECTRIC FUNCTION (independent particle, no local field effects) density-density
     E(ev)        X           Y           Z
    0.000000    4.948012    4.960579    5.019519
```

On the 3×3×2 mesh VASP's real part begins with the static tensor:

```
  frequency dependent      REAL DIELECTRIC FUNCTION (independent particle, no local field effects) density-density
     E(ev)        X           Y           Z
    0.000000    5.002198    4.992053    5.005871
```

| Mesh | Distinct points | Bands | Complete to (eV) | Least direct gap (eV) | ε₁(0) along x | Along y | Along z | Mean |
| --- | --- | --- | --- | --- | --- | --- | --- | --- |
| 2×2×1 | 2 | 600 | 23.19 | 2.560 | 4.947 | 4.960 | 5.019 | 4.975 |
| 3×3×2 | 9 | 600 | 23.2 | 2.492 | 5.002 | 4.992 | 5.005 | 4.999 |

A run is complete up to its top band's lowest level, measured from the valence top. VASP rounds the number of bands up to suit its processors, so two meshes can have unlike numbers. The finer mesh is the one used from here on. As a check, the static limit was also summed directly from the dipoles at the mesh's points, as ε = 1 + (8π e²/V) Σ w r²/ΔE, where r² is the squared dipole as a mean over x, y and z, with e² = 14.400 eV Å, V = 1376.81 Å³ and w each point's weight with its spins. That gives 4.999, against 5.000 from VASP. Up to 21 eV, where both runs are complete, this sum is 4.945 on the coarser mesh and 4.969 on the finer. The table shows how this sum and the oscillator strengths build up with the transitions' energy.

| Up to (eV) | ε₁(0) so far | Electrons' worth of strength |
| --- | --- | --- |
| 3 | 1.127 | 0.92 |
| 4 | 1.473 | 5.20 |
| 5 | 2.016 | 16.29 |
| 6 | 2.615 | 34.48 |
| 7 | 3.336 | 64.98 |
| 8 | 3.925 | 97.81 |
| 9 | 4.271 | 122.53 |
| 10 | 4.496 | 142.69 |
| 12 | 4.724 | 169.41 |
| 14 | 4.829 | 187.03 |
| 16 | 4.892 | 200.89 |
| 18 | 4.934 | 212.93 |
| 20 | 4.959 | 222.06 |
| 22 | 4.977 | 229.82 |
| 24 | 4.989 | 236.04 |
| 26 | 4.995 | 239.89 |
| 28 | 4.997 | 241.47 |
| 30 | 4.998 | 242.19 |
| all | 4.999 | 246.26 |

A complete set of bands would give about the cell's 408 electrons, so 162 are missing, all in transitions above 23.2 eV. One electron's strength at the energy ΔE adds (4π e² ħ²/mV)/ΔE² = 1.00 eV²/ΔE² to the static permittivity. So the permittivity here is too low, by at most 162 × 1.00/23.2² = 0.30, and by less as far as those transitions lie higher.

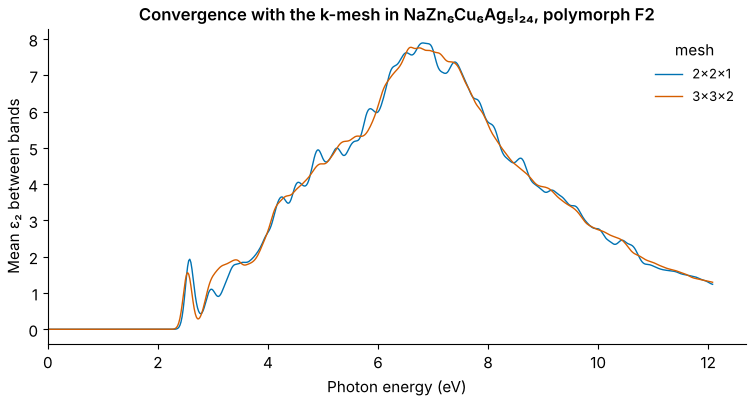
Ordering F2-51 (P1). The mean ε₂ of transitions between bands on each k-mesh, as calculated, with no shift and no further smoothing.

#### The gap

The band edges were sought on the finer mesh and in a further run at the held density, at Γ and at the band edges' own points. These are VASP's levels in eV round the gap, where the edges and the least direct gap lie.

```
 k-point     2 :       0.0000    0.0000    0.0000
  band No.  band energies     occupation
    203       2.8392      2.00000
    204       2.8805      2.00000
    205       4.9673      0.00000
    206       5.7479      0.00000
```

So r²SCAN+rVV10 has the valence top at Γ and the conduction bottom at Γ, and its gap is 4.9673 − 2.8805 = 2.087 eV. The least direct gap is 2.087 eV, at Γ.

A semilocal functional tends to make gaps too narrow, so the levels were calculated again in the hybrid HSE06. A gap needs fewer k-points than a spectrum does. It was run at 500 eV on a 2×2×1 mesh, with the band edges' own points added at no weight where the mesh lacks them. r²SCAN was run first with the same settings and no rVV10, to give the starting orbitals and a gap to compare with.

```
 k-point     1 :       0.0000    0.0000    0.0000
  band No.  band energies     occupation
    203       2.8586      2.00000
    204       2.9001      2.00000
    205       5.0195      0.00000
    206       5.7744      0.00000
```

Its gap is 5.0195 − 2.9001 = 2.119 eV, and its least direct gap among these few points 2.119 eV. The hybrid then took these settings and cycles.

```
ENCUT = 500
NBANDS = 240
GGA = PE
LHFCALC = True
HFSCREEN = 0.20787
PRECFOCK = Fast
```

```
       N       E                     dE             d eps       ncg     rms          rms(c)
DAV:   1    -0.978373867258E+02   -0.97837E+02   -0.53005E+00  3480   0.249E+01    0.209E+00
DAV:   2    -0.980304603002E+02   -0.19307E+00   -0.23183E+00  2940   0.722E+00    0.284E+00
DAV:   3    -0.980311917867E+02   -0.73149E-03   -0.28911E-01  3480   0.287E+00    0.223E+00
DAV:   4    -0.980238956441E+02    0.72961E-02   -0.53946E-02  3420   0.135E+00    0.173E+00
DAV:   5    -0.980222048078E+02    0.16908E-02   -0.12975E-02  2475   0.564E-01    0.128E+00
DAV:   6    -0.980208191000E+02    0.13857E-02   -0.17892E-03  1395   0.287E-01    0.920E-01
DAV:   7    -0.980200842994E+02    0.73480E-03   -0.11573E-03  1260   0.156E-01    0.668E-01
DAV:   8    -0.980197178771E+02    0.36642E-03   -0.61987E-04  1140   0.161E-01
   1 F= -.98019718E+02 E0= -.98019718E+02  d E =-.955248E-80
```

These are its levels at every point that was run.

```
 k-point     1 :       0.0000    0.0000    0.0000
  band No.  band energies     occupation
    203       2.1271      2.00000
    204       2.1524      2.00000
    205       5.1762      0.00000
    206       6.0242      0.00000
 k-point     2 :       0.5000    0.0000    0.0000
  band No.  band energies     occupation
    203       1.9926      2.00000
    204       2.0013      2.00000
    205       5.6548      0.00000
    206       5.9855      0.00000
 k-point     3 :       0.0000    0.5000    0.0000
  band No.  band energies     occupation
    203       1.9750      2.00000
    204       2.0120      2.00000
    205       5.6375      0.00000
    206       5.9889      0.00000
 k-point     4 :       0.5000    0.5000    0.0000
  band No.  band energies     occupation
    203       1.8381      2.00000
    204       1.8510      2.00000
    205       5.9549      0.00000
    206       6.0567      0.00000
```

The valence top lies at Γ and the conduction bottom at Γ, so the gap is 5.1762 − 2.1524 = 3.024 eV. Among these points the least direct gap is 3.024 eV, at Γ. At the same settings the hybrid thus changes the gap by +0.904 eV. Those settings, with no rVV10, a lower cutoff and fewer points, take the gap from r²SCAN+rVV10's 2.087 to 2.119 eV, which no error bar here covers. Against the gap of the spectrum's own bands, HSE06's lies 3.0238 − 2.0868 = 0.9370 eV higher. Moving all their empty levels up by that puts their least direct gap at 2.087 + 0.937 = 3.02 eV.

For an error bar both were run again on a 1×1×1 mesh. First r²SCAN, then HSE06:

```
 k-point     1 :       0.0000    0.0000    0.0000
  band No.  band energies     occupation
    203       2.8628      2.00000
    204       2.9054      2.00000
    205       5.0216      0.00000
    206       5.7758      0.00000
```

```
 k-point     1 :       0.0000    0.0000    0.0000
  band No.  band energies     occupation
    203       2.1211      2.00000
    204       2.1462      2.00000
    205       5.1928      0.00000
    206       6.0322      0.00000
```

Here the gaps are 5.0216 − 2.9054 = 2.116 eV and 5.1928 − 2.1462 = 3.047 eV, so the hybrid's change is +0.930 eV. HSE06's gaps on the two meshes differ by |3.0238 − 3.0466| = 0.0228 eV.

Heavy atoms' orbitals make up part of the band edges, so r²SCAN was also run with spinors and spin–orbit coupling, self-consistently on a 1×1×1 mesh with the band edges' own points added. Without the coupling it gave edges that are already printed above. These are the edges with it, where each level holds one electron.

```
 k-point     1 :       0.0000    0.0000    0.0000
  band No.  band energies     occupation
    405       3.0047      1.00000
    406       3.0047      1.00000
    407       3.0311      1.00000
    408       3.0311      1.00000
    409       5.0230      0.00000
    410       5.0230      0.00000
    411       5.7614      0.00000
    412       5.7614      0.00000
```

The gap goes from 5.0216 − 2.9054 = 2.116 eV to 5.0230 − 3.0311 = 1.992 eV, a change of -0.124 eV. Added to HSE06's gap, that gives 2.90 eV. The spectrum below leaves the coupling out.

#### Which transitions are allowed

A transition's oscillator strength along an axis is f = ΔE |r|² / (ħ²/2m), with r the dipole between its two states, read from VASP's file WAVEDER. It is added up over degenerate levels, for one spin. ħ²/2m is 3.810 eV Å². Here and below, physical constants are CODATA's. V1 is the highest filled band and C1 the lowest empty one. Here a transition counts as allowed if f reaches 0.05 along some axis, as forbidden if it stays under 0.001, and as weak in between. These are the lowest at the points of the further run, among those from at most the 11 highest filled bands to at most the 7 lowest empty ones, with r²SCAN+rVV10's own energies.

At (-0.167, -0.167, 0.25):

| ΔE (eV) | From | To | r² along x, y, z (Å²) | f along x | f along y | f along z | Kind |
| --- | --- | --- | --- | --- | --- | --- | --- |
| 2.492 | V1 (Cu d 62% and I p 32%) | C1 (Zn s 29%, I p 26% and I s 25%) | 0.0603, 0.2588, 1.7959 | 0.0394 | 0.1693 | 1.1746 | allowed |
| 2.555 | V2 (Cu d 65% and I p 30%) | C1 (Zn s 29%, I p 26% and I s 25%) | 0.8673, 0.1439, 0.0224 | 0.5817 | 0.0965 | 0.0150 | allowed |
| 2.577 | V3 (Cu d 68% and I p 27%) | C1 (Zn s 29%, I p 26% and I s 25%) | 0.0686, 0.3417, 0.0521 | 0.0464 | 0.2311 | 0.0352 | allowed |
| 2.667 | V4 (Cu d 68% and I p 27%) | C1 (Zn s 29%, I p 26% and I s 25%) | 0.0088, 0.0402, 0.0016 | 0.0062 | 0.0282 | 0.0011 | weak |
| 2.698 | V5 (Cu d 68% and I p 27%) | C1 (Zn s 29%, I p 26% and I s 25%) | 0.0425, 0.0189, 0.0314 | 0.0301 | 0.0134 | 0.0222 | weak |
| 2.742 | V6 (Cu d 70% and I p 25%) | C1 (Zn s 29%, I p 26% and I s 25%) | 0.0413, 0.0202, 0.0027 | 0.0297 | 0.0146 | 0.0020 | weak |
| 2.793 | V7 (Cu d 68% and I p 25%) | C1 (Zn s 29%, I p 26% and I s 25%) | 0.0088, 0.0220, 0.0458 | 0.0064 | 0.0161 | 0.0336 | weak |
| 2.868 | V8 (Cu d 74% and I p 21%) | C1 (Zn s 29%, I p 26% and I s 25%) | 0.0336, 0.0214, 0.0135 | 0.0253 | 0.0161 | 0.0102 | weak |
| 2.913 | V9 (Cu d 76% and I p 19%) | C1 (Zn s 29%, I p 26% and I s 25%) | 0.0003, 0.0224, 0.0052 | 0.0002 | 0.0172 | 0.0040 | weak |
| 2.944 | V10 (Cu d 77% and I p 18%) | C1 (Zn s 29%, I p 26% and I s 25%) | 0.0012, 0.0001, 0.0040 | 0.0009 | 0.0000 | 0.0031 | weak |
| 2.957 | V1 (Cu d 62% and I p 32%) | C2 (Zn s 46% and I p 30%) | 0.0007, 0.0025, 0.0101 | 0.0005 | 0.0019 | 0.0078 | weak |
| 2.966 | V11 (Cu d 76% and I p 18%) | C1 (Zn s 29%, I p 26% and I s 25%) | 0.0032, 0.0047, 0.0031 | 0.0025 | 0.0037 | 0.0024 | weak |

At Γ:

| ΔE (eV) | From | To | r² along x, y, z (Å²) | f along x | f along y | f along z | Kind |
| --- | --- | --- | --- | --- | --- | --- | --- |
| 2.087 | V1 (Cu d 63% and I p 32%) | C1 (I s 33%, Zn s 29% and I p 15%) | 1.0805, 1.4605, 0.1132 | 0.5918 | 0.8000 | 0.0620 | allowed |
| 2.128 | V2 (Cu d 61% and I p 33%) | C1 (I s 33%, Zn s 29% and I p 15%) | 0.1477, 0.7026, 2.1797 | 0.0825 | 0.3924 | 1.2175 | allowed |
| 2.147 | V3 (Cu d 59% and I p 35%) | C1 (I s 33%, Zn s 29% and I p 15%) | 1.6550, 0.7012, 0.7121 | 0.9324 | 0.3950 | 0.4012 | allowed |
| 2.410 | V4 (Cu d 72% and I p 24%) | C1 (I s 33%, Zn s 29% and I p 15%) | 0.0017, 0.0019, 0.0098 | 0.0011 | 0.0012 | 0.0062 | weak |
| 2.420 | V5 (Cu d 71% and I p 24%) | C1 (I s 33%, Zn s 29% and I p 15%) | 0.0318, 0.0323, 0.0241 | 0.0202 | 0.0205 | 0.0153 | weak |
| 2.465 | V6 (Cu d 75% and I p 21%) | C1 (I s 33%, Zn s 29% and I p 15%) | 0.0241, 0.0016, 0.0030 | 0.0156 | 0.0010 | 0.0019 | weak |
| 2.478 | V7 (Cu d 73% and I p 22%) | C1 (I s 33%, Zn s 29% and I p 15%) | 0.0084, 0.0000, 0.0001 | 0.0055 | 0.0000 | 0.0001 | weak |
| 2.493 | V8 (Cu d 70% and I p 24%) | C1 (I s 33%, Zn s 29% and I p 15%) | 0.0184, 0.0282, 0.0000 | 0.0120 | 0.0185 | 0.0000 | weak |
| 2.525 | V9 (Cu d 74% and I p 20%) | C1 (I s 33%, Zn s 29% and I p 15%) | 0.0319, 0.0276, 0.0307 | 0.0211 | 0.0183 | 0.0204 | weak |
| 2.568 | V10 (Cu d 73% and I p 21%) | C1 (I s 33%, Zn s 29% and I p 15%) | 0.0043, 0.0013, 0.0084 | 0.0029 | 0.0008 | 0.0057 | weak |
| 2.628 | V11 (Cu d 78% and I p 17%) | C1 (I s 33%, Zn s 29% and I p 15%) | 0.0075, 0.0040, 0.0014 | 0.0052 | 0.0027 | 0.0010 | weak |
| 2.867 | V1 (Cu d 63% and I p 32%) | C2 (Zn s 46% and I p 30%) | 0.0001, 0.0012, 0.0020 | 0.0001 | 0.0009 | 0.0015 | weak |

The lowest transition, at Γ, goes from Cu d 63% and I p 32% to I s 33%, Zn s 29% and I p 15%. It is allowed, with f = 0.800 along y.

#### The spectrum

These are rows of VASP's imaginary part, every 0.1 eV and then every 0.5, on the 3×3×2 mesh, from just under the gap, before any shift.

```
  frequency dependent IMAGINARY DIELECTRIC FUNCTION (independent particle, no local field effects) density-density
     E(ev)      X         Y         Z
    1.800000    0.000000    0.000000    0.000000
    1.900000    0.000000    0.000000    0.000000
    2.000000    0.000000    0.000000    0.000000
    2.100000    0.000000    0.000000    0.000000
    2.200000    0.000023    0.000045    0.000193
    2.300000    0.005338    0.008172    0.024835
    2.400000    0.200488    0.246377    0.463640
    2.500000    1.249601    1.288901    1.461077
    2.600000    1.339614    1.223803    1.056500
    2.700000    0.385503    0.334414    0.305984
    2.800000    0.443927    0.449656    0.423543
    2.900000    0.966233    1.100992    0.983595
    3.000000    1.397932    1.574470    1.522263
    3.100000    1.648738    1.658357    1.741409
    3.200000    1.863862    1.632088    1.843859
    3.300000    1.884987    1.796748    1.865606
    3.400000    1.958086    1.930015    1.829875
    3.500000    1.974181    1.807148    1.694805
    3.600000    1.859922    1.882942    1.578441
    3.700000    1.831353    1.802182    1.896292
    3.800000    2.059888    1.828823    2.129712
    3.900000    2.363875    2.276893    2.316673
    4.000000    2.809998    2.685131    2.634748
    4.100000    3.241822    3.173559    3.220159
    4.200000    3.409437    3.421416    3.653453
    4.300000    3.607238    3.651585    3.672137
    4.400000    3.631833    3.913828    3.550068
    4.500000    3.768237    3.949766    3.752131
    4.600000    4.041651    3.824245    4.048253
    4.700000    4.150049    4.043802    4.167714
    4.800000    4.254443    4.437927    4.211484
    4.900000    4.552474    4.522731    4.479064
    5.000000    4.533108    4.532781    4.627586
    5.100000    4.587109    4.660588    4.709028
    5.200000    4.914019    4.784196    4.887385
    5.300000    5.179619    4.851579    5.209543
    5.400000    5.196803    5.026400    5.308765
    5.500000    5.103036    5.225830    5.330437
    5.600000    5.277575    5.068232    5.643463
    5.700000    5.322719    4.901650    5.766540
    5.800000    5.434750    5.144470    5.655050
    5.900000    5.746119    5.597023    5.798161
    6.000000    6.149464    6.052983    6.294858
    6.100000    6.474464    6.643749    6.760215
    6.200000    6.623372    7.070115    6.959998
    6.300000    6.999108    7.303334    6.955551
    6.400000    7.274759    7.386612    7.142917
    6.500000    7.712912    7.670483    7.366461
    6.600000    7.935502    7.996497    7.321387
    6.700000    7.928503    7.839372    7.505945
    6.800000    7.870922    7.684568    7.631005
    6.900000    7.816689    7.633453    7.630596
    7.000000    7.529685    7.810192    7.679955
    7.100000    7.553892    7.891136    7.364801
    7.200000    7.550589    7.784215    7.039167
    7.300000    7.484034    7.539815    7.085727
    7.400000    7.269424    7.471168    7.252232
    7.500000    6.852763    7.296933    7.199517
    7.600000    6.666441    6.815384    6.817868
    7.700000    6.567513    6.309174    6.519878
    7.800000    6.159763    6.084787    6.227854
    7.900000    5.887174    5.914657    6.102569
    8.000000    5.602564    5.611425    5.707014
    8.100000    5.313617    5.363126    5.355889
    8.200000    5.084025    5.132061    5.108023
    8.300000    4.859404    4.929991    4.885842
    8.400000    4.624226    4.684876    4.754169
    8.500000    4.538686    4.543915    4.539085
    8.600000    4.500137    4.389491    4.332290
    8.700000    4.348390    4.295228    4.195113
    8.800000    4.162814    4.142224    4.056642
    8.900000    4.004048    3.981972    3.955283
    9.000000    3.933694    3.908739    3.922949
    9.100000    3.908443    3.811588    3.920046
    9.200000    3.736691    3.669530    3.851038
    9.300000    3.538551    3.553181    3.721973
    9.400000    3.461943    3.447288    3.548372
    9.500000    3.370293    3.347081    3.443251
    9.600000    3.301686    3.225653    3.307299
    9.700000    3.148020    3.040897    3.078595
    9.800000    2.943248    2.834939    2.938514
    9.900000    2.833278    2.743621    2.852049
   10.000000    2.720388    2.753420    2.738072
   10.100000    2.646064    2.743105    2.696093
   10.200000    2.609379    2.608519    2.624752
   10.300000    2.554187    2.546131    2.531533
   10.400000    2.484264    2.502142    2.470398
   10.500000    2.357249    2.353760    2.357164
   10.600000    2.166774    2.132218    2.186158
   10.700000    2.030404    2.029781    2.096169
   10.800000    1.972704    1.989725    1.967738
   10.900000    1.916571    1.921184    1.841562
   11.000000    1.859254    1.845284    1.810598
   11.100000    1.781453    1.744185    1.787014
   11.200000    1.706928    1.678837    1.733438
   11.300000    1.645926    1.657973    1.664752
   11.400000    1.595975    1.634582    1.632440
   11.500000    1.536966    1.571491    1.597005
   11.600000    1.495143    1.525134    1.520435
   11.700000    1.423508    1.455792    1.420988
   11.800000    1.387792    1.411304    1.370831
   11.900000    1.339914    1.357147    1.367036
   12.000000    1.312772    1.311393    1.345665
   12.500000    1.189865    1.203803    1.181350
   13.000000    1.039441    1.063743    1.062379
   13.500000    0.965686    0.963831    0.957459
   14.000000    0.890213    0.864617    0.890291
   14.500000    0.776904    0.789422    0.777780
   15.000000    0.698942    0.706284    0.727760
   15.500000    0.680612    0.656706    0.688152
   16.000000    0.650142    0.662783    0.652395
   16.500000    0.600868    0.600136    0.577464
   17.000000    0.567393    0.563849    0.554472
   17.500000    0.516883    0.519263    0.519903
   18.000000    0.453875    0.458406    0.448406
   18.500000    0.399546    0.407276    0.402099
   19.000000    0.374816    0.378949    0.380800
   19.500000    0.352621    0.350010    0.349731
   20.000000    0.331999    0.326634    0.321090
   20.500000    0.317303    0.307630    0.307865
   21.000000    0.290325    0.288565    0.294929
   21.500000    0.266723    0.263626    0.266367
   22.000000    0.250713    0.254734    0.256257
   22.500000    0.229820    0.232314    0.228172
   23.000000    0.216453    0.218132    0.213217
```

Every transition under 30 eV was moved up by the 0.937 eV that brings the gap to HSE06's, with its dipole kept, and ε₁ was found again. That takes the mean static permittivity from 5.00 to 4.47, with principal values from 4.46 to 4.48.

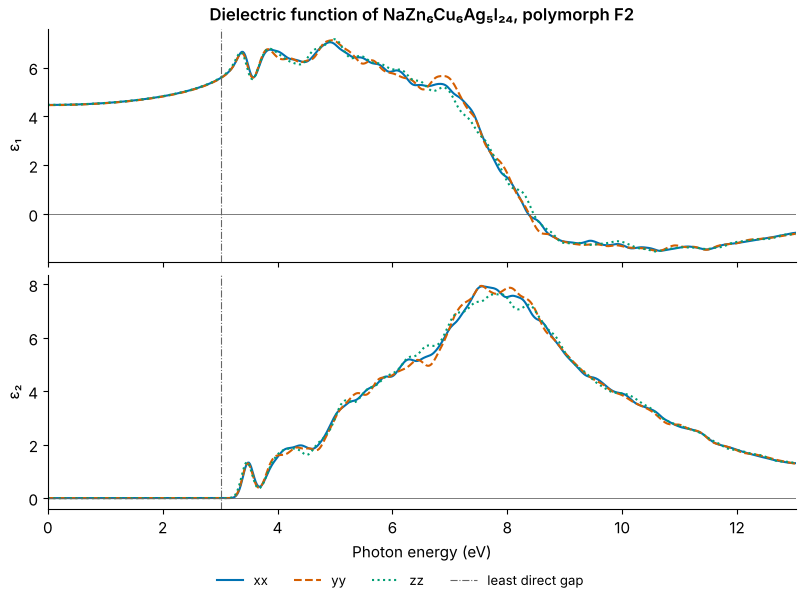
Ordering F2-51 (P1). The real (top) and imaginary (bottom) diagonal parts of the dielectric tensor from independent transitions in r²SCAN+rVV10, moved up by 0.94 eV to HSE06's gap, smoothed by 0.05 eV.

The table gives the tensor that results, in the axes above, each value as a mean over 0.02 eV. The complex index is n + ik = √ε, the absorption coefficient is α = 4πk/λ, and the reflectance face on is |(√ε − 1)/(√ε + 1)|². In the table n, k and α are those of the mean of the tensor's diagonal, and R is the mean over its three principal polarisations.

| Energy (eV) | ε₁ xx | ε₁ yy | ε₁ zz | ε₁ xy | ε₁ xz | ε₁ yz | ε₂ xx | ε₂ yy | ε₂ zz | ε₂ xy | ε₂ xz | ε₂ yz | n | k | α (1/µm) | R (%) |
| --- | --- | --- | --- | --- | --- | --- | --- | --- | --- | --- | --- | --- | --- | --- | --- | --- |
| 0.0 | 4.47 | 4.46 | 4.47 | 0.00 | 0.00 | 0.01 | 0.00 | 0.00 | 0.00 | 0.00 | 0.00 | 0.00 | 2.114 | 0.000 | 0.00 | 12.8 |
| 0.5 | 4.49 | 4.48 | 4.49 | 0.00 | 0.00 | 0.01 | 0.00 | 0.00 | 0.00 | 0.00 | 0.00 | 0.00 | 2.118 | 0.000 | 0.00 | 12.9 |
| 1.0 | 4.55 | 4.54 | 4.55 | 0.00 | 0.00 | 0.01 | 0.00 | 0.00 | 0.00 | 0.00 | 0.00 | 0.00 | 2.132 | 0.000 | 0.00 | 13.1 |
| 1.5 | 4.65 | 4.64 | 4.66 | 0.00 | 0.00 | 0.01 | 0.00 | 0.00 | 0.00 | 0.00 | 0.00 | 0.00 | 2.157 | 0.000 | 0.00 | 13.4 |
| 2.0 | 4.82 | 4.81 | 4.83 | 0.00 | 0.00 | 0.01 | 0.00 | 0.00 | 0.00 | 0.00 | 0.00 | 0.00 | 2.195 | 0.000 | 0.00 | 14.0 |
| 2.1 | 4.87 | 4.86 | 4.87 | -0.01 | 0.00 | 0.01 | 0.00 | 0.00 | 0.00 | 0.00 | 0.00 | 0.00 | 2.205 | 0.000 | 0.00 | 14.1 |
| 2.2 | 4.91 | 4.90 | 4.92 | -0.01 | 0.00 | 0.01 | 0.00 | 0.00 | 0.00 | 0.00 | 0.00 | 0.00 | 2.216 | 0.000 | 0.00 | 14.3 |
| 2.3 | 4.96 | 4.95 | 4.97 | -0.01 | 0.00 | 0.01 | 0.00 | 0.00 | 0.00 | 0.00 | 0.00 | 0.00 | 2.228 | 0.000 | 0.00 | 14.5 |
| 2.4 | 5.02 | 5.01 | 5.03 | -0.01 | 0.00 | 0.01 | 0.00 | 0.00 | 0.00 | 0.00 | 0.00 | 0.00 | 2.241 | 0.000 | 0.00 | 14.7 |
| 2.5 | 5.09 | 5.07 | 5.09 | -0.01 | 0.00 | 0.02 | 0.00 | 0.00 | 0.00 | 0.00 | 0.00 | 0.00 | 2.255 | 0.000 | 0.00 | 14.9 |
| 2.6 | 5.16 | 5.14 | 5.16 | -0.01 | 0.00 | 0.02 | 0.00 | 0.00 | 0.00 | 0.00 | 0.00 | 0.00 | 2.270 | 0.000 | 0.00 | 15.1 |
| 2.7 | 5.24 | 5.22 | 5.24 | -0.01 | 0.01 | 0.02 | 0.00 | 0.00 | 0.00 | 0.00 | 0.00 | 0.00 | 2.288 | 0.000 | 0.00 | 15.3 |
| 2.8 | 5.33 | 5.31 | 5.34 | -0.01 | 0.01 | 0.02 | 0.00 | 0.00 | 0.00 | 0.00 | 0.00 | 0.00 | 2.308 | 0.000 | 0.00 | 15.6 |
| 2.9 | 5.43 | 5.42 | 5.44 | -0.01 | 0.01 | 0.02 | 0.00 | 0.00 | 0.00 | 0.00 | 0.00 | 0.00 | 2.330 | 0.000 | 0.00 | 16.0 |
| 3.0 | 5.56 | 5.54 | 5.57 | -0.01 | 0.01 | 0.03 | 0.00 | 0.00 | 0.00 | 0.00 | 0.00 | 0.00 | 2.358 | 0.000 | 0.00 | 16.3 |
| 3.1 | 5.71 | 5.70 | 5.74 | -0.01 | 0.02 | 0.04 | 0.00 | 0.00 | 0.00 | 0.00 | 0.00 | 0.00 | 2.392 | 0.000 | 0.00 | 16.8 |
| 3.2 | 5.94 | 5.93 | 5.99 | 0.00 | 0.02 | 0.06 | 0.00 | 0.00 | 0.00 | 0.00 | 0.00 | 0.00 | 2.440 | 0.000 | 0.01 | 17.5 |
| 3.3 | 6.35 | 6.37 | 6.49 | 0.03 | 0.03 | 0.11 | 0.07 | 0.10 | 0.17 | 0.04 | 0.00 | 0.04 | 2.530 | 0.022 | 0.74 | 18.8 |
| 3.4 | 6.83 | 6.76 | 6.71 | -0.14 | 0.07 | 0.06 | 0.80 | 0.90 | 1.13 | 0.20 | 0.00 | 0.18 | 2.608 | 0.181 | 6.23 | 20.1 |
| 3.5 | 5.93 | 5.78 | 5.61 | -0.32 | 0.09 | -0.11 | 1.58 | 1.49 | 1.44 | -0.24 | 0.15 | 0.11 | 2.422 | 0.310 | 10.99 | 17.9 |
| 3.6 | 5.47 | 5.51 | 5.50 | 0.14 | -0.13 | -0.05 | 0.63 | 0.53 | 0.48 | -0.28 | 0.14 | 0.01 | 2.347 | 0.117 | 4.26 | 16.3 |
| 3.7 | 6.22 | 6.31 | 6.27 | 0.20 | -0.10 | -0.04 | 0.35 | 0.32 | 0.31 | -0.01 | -0.03 | 0.01 | 2.504 | 0.065 | 2.43 | 18.5 |
| 3.8 | 6.72 | 6.81 | 6.77 | 0.06 | 0.04 | 0.02 | 0.78 | 0.88 | 0.79 | 0.16 | -0.03 | -0.01 | 2.606 | 0.157 | 6.04 | 20.0 |
| 3.9 | 6.73 | 6.67 | 6.77 | -0.14 | -0.01 | 0.01 | 1.26 | 1.47 | 1.34 | 0.13 | 0.17 | 0.14 | 2.606 | 0.260 | 10.30 | 20.3 |
| 4.0 | 6.68 | 6.39 | 6.60 | -0.24 | -0.23 | -0.17 | 1.53 | 1.62 | 1.65 | -0.11 | 0.05 | 0.05 | 2.579 | 0.310 | 12.57 | 20.1 |
| 4.1 | 6.54 | 6.32 | 6.40 | -0.03 | -0.13 | -0.05 | 1.82 | 1.61 | 1.81 | -0.25 | -0.17 | -0.05 | 2.556 | 0.342 | 14.20 | 19.9 |
| 4.2 | 6.35 | 6.39 | 6.26 | 0.09 | 0.06 | -0.09 | 1.87 | 1.70 | 1.86 | -0.16 | -0.09 | 0.02 | 2.542 | 0.356 | 15.16 | 19.8 |
| 4.3 | 6.33 | 6.32 | 6.17 | 0.11 | -0.01 | -0.11 | 1.91 | 1.91 | 1.86 | -0.09 | 0.01 | -0.09 | 2.533 | 0.373 | 16.28 | 19.7 |
| 4.4 | 6.25 | 6.19 | 6.09 | 0.11 | -0.06 | -0.02 | 2.00 | 1.87 | 1.79 | -0.05 | -0.05 | -0.12 | 2.514 | 0.376 | 16.75 | 19.5 |
| 4.5 | 6.21 | 6.30 | 6.30 | 0.09 | -0.02 | 0.04 | 1.90 | 1.85 | 1.56 | -0.01 | -0.14 | -0.10 | 2.528 | 0.351 | 15.99 | 19.6 |
| 4.6 | 6.40 | 6.30 | 6.70 | 0.07 | 0.12 | 0.04 | 1.82 | 1.86 | 1.75 | -0.05 | -0.11 | -0.03 | 2.567 | 0.352 | 16.43 | 20.1 |
| 4.7 | 6.71 | 6.61 | 6.78 | 0.17 | 0.13 | -0.04 | 1.95 | 1.74 | 2.07 | -0.03 | 0.02 | -0.06 | 2.615 | 0.367 | 17.49 | 20.8 |
| 4.8 | 6.92 | 7.03 | 6.88 | 0.16 | 0.05 | 0.04 | 2.24 | 2.10 | 2.24 | 0.11 | 0.03 | -0.19 | 2.667 | 0.411 | 20.01 | 21.7 |
| 4.9 | 7.06 | 7.10 | 7.06 | 0.05 | 0.10 | 0.24 | 2.64 | 2.54 | 2.49 | 0.14 | -0.01 | -0.14 | 2.701 | 0.473 | 23.51 | 22.4 |
| 5.0 | 6.98 | 7.13 | 7.21 | -0.04 | 0.17 | 0.29 | 3.11 | 2.99 | 2.97 | 0.09 | 0.12 | 0.06 | 2.723 | 0.555 | 28.14 | 23.1 |
| 5.1 | 6.72 | 6.89 | 6.95 | 0.04 | 0.05 | 0.18 | 3.35 | 3.37 | 3.55 | -0.02 | 0.22 | 0.20 | 2.694 | 0.635 | 32.82 | 23.3 |
| 5.2 | 6.61 | 6.74 | 6.51 | 0.09 | -0.02 | 0.08 | 3.53 | 3.56 | 3.69 | 0.13 | 0.23 | 0.23 | 2.661 | 0.675 | 35.59 | 23.2 |
| 5.3 | 6.41 | 6.57 | 6.33 | -0.05 | -0.18 | 0.00 | 3.64 | 3.83 | 3.57 | 0.12 | 0.25 | 0.23 | 2.631 | 0.699 | 37.56 | 23.1 |
| 5.4 | 6.42 | 6.27 | 6.50 | -0.05 | -0.25 | -0.05 | 3.69 | 3.97 | 3.64 | 0.10 | 0.11 | 0.24 | 2.628 | 0.716 | 39.21 | 23.2 |
| 5.5 | 6.40 | 6.12 | 6.45 | -0.10 | -0.29 | -0.18 | 3.95 | 3.85 | 3.96 | 0.07 | 0.06 | 0.24 | 2.623 | 0.748 | 41.67 | 23.4 |
| 5.6 | 6.22 | 6.30 | 6.26 | -0.08 | -0.32 | -0.28 | 4.13 | 3.92 | 4.15 | 0.00 | -0.08 | 0.15 | 2.619 | 0.776 | 44.04 | 23.5 |
| 5.7 | 6.15 | 6.28 | 6.17 | -0.05 | -0.22 | -0.33 | 4.20 | 4.33 | 4.18 | 0.08 | -0.22 | -0.02 | 2.618 | 0.809 | 46.73 | 23.8 |
| 5.8 | 6.11 | 5.95 | 6.18 | -0.22 | -0.13 | -0.21 | 4.45 | 4.52 | 4.39 | 0.04 | -0.17 | -0.14 | 2.609 | 0.853 | 50.17 | 24.1 |
| 5.9 | 5.83 | 5.80 | 6.02 | -0.17 | -0.12 | -0.15 | 4.58 | 4.52 | 4.58 | -0.11 | -0.25 | -0.10 | 2.581 | 0.883 | 52.81 | 24.1 |
| 6.0 | 5.84 | 5.78 | 5.92 | -0.13 | 0.00 | -0.15 | 4.51 | 4.59 | 4.66 | -0.11 | -0.23 | -0.15 | 2.577 | 0.890 | 54.15 | 24.1 |
| 6.1 | 5.90 | 5.67 | 5.92 | -0.16 | 0.02 | -0.12 | 4.79 | 4.75 | 4.79 | -0.19 | -0.18 | -0.15 | 2.585 | 0.924 | 57.11 | 24.5 |
| 6.2 | 5.73 | 5.57 | 5.88 | -0.03 | -0.01 | -0.12 | 5.10 | 4.83 | 5.11 | -0.30 | -0.17 | -0.24 | 2.582 | 0.971 | 61.00 | 25.0 |
| 6.3 | 5.39 | 5.55 | 5.57 | 0.08 | 0.05 | -0.03 | 5.23 | 4.95 | 5.32 | -0.25 | -0.24 | -0.24 | 2.554 | 1.011 | 64.58 | 25.2 |
| 6.4 | 5.25 | 5.38 | 5.45 | 0.14 | 0.10 | -0.05 | 5.10 | 5.19 | 5.29 | -0.23 | -0.16 | -0.28 | 2.532 | 1.025 | 66.52 | 25.1 |
| 6.5 | 5.31 | 5.08 | 5.46 | 0.18 | 0.09 | 0.08 | 5.20 | 5.15 | 5.52 | -0.20 | -0.20 | -0.43 | 2.526 | 1.047 | 68.97 | 25.3 |
| 6.6 | 5.22 | 5.14 | 5.19 | 0.25 | 0.18 | 0.31 | 5.31 | 4.92 | 5.74 | -0.20 | -0.18 | -0.35 | 2.511 | 1.059 | 70.87 | 25.4 |
| 6.7 | 5.27 | 5.49 | 5.01 | 0.37 | 0.19 | 0.37 | 5.38 | 5.02 | 5.69 | -0.14 | -0.15 | -0.27 | 2.527 | 1.062 | 72.10 | 25.6 |
| 6.8 | 5.34 | 5.65 | 5.11 | 0.44 | 0.26 | 0.58 | 5.63 | 5.46 | 5.72 | 0.05 | -0.16 | -0.17 | 2.562 | 1.093 | 75.35 | 26.3 |
| 6.9 | 5.33 | 5.66 | 5.22 | 0.40 | 0.37 | 0.65 | 5.97 | 5.86 | 6.10 | 0.20 | -0.06 | 0.19 | 2.594 | 1.152 | 80.56 | 27.2 |
| 7.0 | 5.12 | 5.58 | 5.03 | 0.30 | 0.35 | 0.41 | 6.40 | 6.41 | 6.59 | 0.38 | 0.12 | 0.47 | 2.605 | 1.241 | 88.06 | 28.3 |
| 7.1 | 4.86 | 5.21 | 4.55 | 0.11 | 0.27 | 0.17 | 6.55 | 6.93 | 6.94 | 0.44 | 0.19 | 0.48 | 2.573 | 1.322 | 95.17 | 29.1 |
| 7.2 | 4.74 | 4.74 | 4.15 | -0.12 | 0.17 | 0.01 | 6.86 | 7.23 | 6.95 | 0.39 | 0.23 | 0.50 | 2.540 | 1.381 | 100.77 | 29.6 |
| 7.3 | 4.46 | 4.31 | 3.99 | -0.14 | 0.16 | -0.20 | 7.15 | 7.37 | 7.04 | 0.17 | 0.22 | 0.37 | 2.511 | 1.431 | 105.90 | 30.1 |
| 7.4 | 4.21 | 4.09 | 3.70 | -0.07 | 0.13 | -0.25 | 7.54 | 7.51 | 7.29 | 0.20 | 0.34 | 0.20 | 2.495 | 1.492 | 111.92 | 30.9 |
| 7.5 | 3.61 | 3.63 | 3.27 | -0.16 | -0.10 | -0.19 | 7.93 | 7.96 | 7.36 | 0.17 | 0.40 | 0.06 | 2.450 | 1.581 | 120.20 | 31.9 |
| 7.6 | 2.99 | 2.89 | 3.09 | -0.16 | -0.25 | -0.10 | 7.92 | 7.91 | 7.39 | 0.14 | 0.20 | 0.08 | 2.375 | 1.629 | 125.52 | 32.4 |
| 7.7 | 2.54 | 2.54 | 2.68 | -0.25 | -0.20 | -0.13 | 7.89 | 7.73 | 7.65 | 0.07 | 0.08 | 0.13 | 2.319 | 1.672 | 130.48 | 32.9 |
| 7.8 | 2.09 | 2.30 | 2.25 | -0.20 | -0.18 | -0.24 | 7.85 | 7.62 | 7.60 | -0.06 | 0.02 | 0.09 | 2.260 | 1.702 | 134.53 | 33.2 |
| 7.9 | 1.63 | 2.10 | 1.84 | -0.12 | -0.11 | -0.23 | 7.63 | 7.73 | 7.66 | -0.10 | -0.02 | -0.08 | 2.208 | 1.738 | 139.13 | 33.7 |
| 8.0 | 1.54 | 1.69 | 1.30 | -0.05 | -0.13 | -0.13 | 7.49 | 7.87 | 7.52 | -0.09 | 0.00 | -0.14 | 2.154 | 1.770 | 143.55 | 34.2 |
| 8.1 | 1.16 | 1.12 | 1.03 | -0.01 | -0.12 | -0.04 | 7.61 | 7.88 | 7.14 | -0.05 | -0.06 | -0.15 | 2.089 | 1.806 | 148.23 | 34.7 |
| 8.2 | 0.76 | 0.68 | 1.01 | -0.05 | -0.07 | 0.03 | 7.51 | 7.61 | 7.04 | -0.01 | -0.06 | -0.12 | 2.031 | 1.819 | 151.14 | 35.0 |
| 8.3 | 0.25 | 0.38 | 0.84 | -0.07 | -0.11 | 0.07 | 7.41 | 7.50 | 7.17 | -0.09 | -0.13 | -0.06 | 1.983 | 1.856 | 156.09 | 35.7 |
| 8.4 | -0.13 | -0.10 | 0.32 | 0.03 | 0.06 | 0.04 | 6.97 | 7.38 | 7.29 | -0.12 | -0.18 | -0.01 | 1.903 | 1.895 | 161.34 | 36.7 |
| 8.5 | -0.20 | -0.58 | -0.21 | 0.07 | 0.10 | 0.04 | 6.69 | 7.01 | 6.96 | -0.08 | -0.07 | -0.06 | 1.811 | 1.901 | 163.75 | 37.1 |
| 8.6 | -0.43 | -0.82 | -0.46 | 0.12 | 0.09 | 0.12 | 6.64 | 6.49 | 6.64 | -0.07 | -0.04 | -0.01 | 1.738 | 1.895 | 165.16 | 37.3 |
| 8.7 | -0.81 | -0.79 | -0.64 | 0.19 | 0.11 | 0.11 | 6.33 | 6.14 | 6.32 | 0.02 | -0.02 | 0.07 | 1.667 | 1.879 | 165.65 | 37.4 |
| 8.8 | -0.92 | -0.92 | -0.80 | 0.14 | 0.10 | 0.05 | 5.97 | 5.99 | 6.17 | 0.17 | 0.01 | 0.13 | 1.617 | 1.869 | 166.69 | 37.5 |
| 8.9 | -1.06 | -1.07 | -1.11 | 0.01 | 0.14 | -0.01 | 5.73 | 5.72 | 5.87 | 0.19 | 0.05 | 0.09 | 1.548 | 1.864 | 168.18 | 37.9 |
| 9.0 | -1.14 | -1.14 | -1.20 | -0.04 | 0.07 | -0.01 | 5.39 | 5.45 | 5.46 | 0.13 | 0.15 | 0.08 | 1.483 | 1.832 | 167.10 | 37.7 |
| 9.1 | -1.15 | -1.20 | -1.19 | -0.04 | 0.01 | -0.01 | 5.17 | 5.22 | 5.19 | 0.15 | 0.10 | 0.08 | 1.440 | 1.804 | 166.35 | 37.4 |
| 9.2 | -1.19 | -1.23 | -1.19 | -0.13 | 0.04 | -0.03 | 4.95 | 4.99 | 4.95 | 0.11 | 0.11 | 0.13 | 1.398 | 1.777 | 165.66 | 37.2 |
| 9.3 | -1.20 | -1.28 | -1.18 | -0.11 | -0.04 | -0.12 | 4.70 | 4.79 | 4.81 | 0.04 | 0.15 | 0.08 | 1.361 | 1.752 | 165.10 | 37.0 |
| 9.4 | -1.09 | -1.24 | -1.26 | -0.10 | -0.05 | -0.08 | 4.54 | 4.59 | 4.63 | 0.04 | 0.10 | 0.00 | 1.331 | 1.723 | 164.14 | 36.6 |
| 9.5 | -1.09 | -1.24 | -1.26 | -0.13 | -0.07 | -0.05 | 4.53 | 4.44 | 4.41 | -0.01 | 0.12 | 0.04 | 1.308 | 1.705 | 164.19 | 36.5 |
| 9.6 | -1.21 | -1.24 | -1.22 | -0.05 | -0.14 | -0.08 | 4.42 | 4.33 | 4.25 | -0.05 | 0.08 | 0.02 | 1.281 | 1.692 | 164.63 | 36.5 |
| 9.7 | -1.28 | -1.31 | -1.21 | -0.02 | -0.11 | -0.05 | 4.24 | 4.21 | 4.11 | 0.02 | 0.00 | 0.01 | 1.247 | 1.679 | 165.08 | 36.6 |
| 9.8 | -1.27 | -1.31 | -1.15 | -0.06 | -0.11 | -0.04 | 4.05 | 4.02 | 3.98 | 0.04 | 0.01 | 0.04 | 1.216 | 1.650 | 163.93 | 36.3 |
| 9.9 | -1.22 | -1.26 | -1.10 | -0.09 | -0.10 | -0.11 | 3.95 | 3.93 | 3.93 | 0.04 | -0.04 | 0.05 | 1.209 | 1.629 | 163.48 | 35.8 |
| 10.0 | -1.25 | -1.32 | -1.13 | -0.11 | -0.06 | -0.13 | 3.93 | 3.86 | 3.93 | 0.02 | -0.02 | -0.01 | 1.196 | 1.632 | 165.40 | 36.1 |
| 10.1 | -1.38 | -1.37 | -1.22 | -0.15 | -0.09 | -0.11 | 3.82 | 3.73 | 3.88 | -0.02 | -0.04 | -0.07 | 1.163 | 1.637 | 167.59 | 36.8 |
| 10.2 | -1.41 | -1.38 | -1.33 | -0.12 | -0.06 | -0.04 | 3.59 | 3.58 | 3.77 | -0.10 | -0.08 | -0.09 | 1.124 | 1.624 | 167.85 | 37.2 |
| 10.3 | -1.35 | -1.39 | -1.41 | -0.06 | -0.03 | -0.02 | 3.48 | 3.49 | 3.62 | -0.08 | -0.07 | -0.04 | 1.096 | 1.608 | 167.89 | 37.2 |
| 10.4 | -1.37 | -1.41 | -1.42 | -0.09 | 0.00 | -0.03 | 3.41 | 3.38 | 3.47 | -0.09 | -0.08 | -0.05 | 1.072 | 1.596 | 168.27 | 37.3 |
| 10.5 | -1.39 | -1.46 | -1.49 | -0.03 | 0.05 | -0.01 | 3.32 | 3.28 | 3.37 | -0.17 | -0.05 | -0.04 | 1.044 | 1.593 | 169.57 | 37.9 |
| 10.6 | -1.49 | -1.51 | -1.54 | 0.06 | 0.03 | -0.02 | 3.23 | 3.11 | 3.15 | -0.10 | 0.01 | -0.03 | 0.998 | 1.585 | 170.31 | 38.6 |
| 10.7 | -1.51 | -1.49 | -1.48 | 0.05 | -0.02 | -0.02 | 3.00 | 2.90 | 2.98 | -0.04 | 0.00 | -0.04 | 0.954 | 1.550 | 168.13 | 38.7 |
| 10.8 | -1.45 | -1.36 | -1.42 | 0.01 | -0.01 | 0.00 | 2.88 | 2.76 | 2.88 | -0.03 | -0.03 | -0.04 | 0.939 | 1.514 | 165.70 | 37.9 |
| 10.9 | -1.42 | -1.27 | -1.41 | 0.00 | 0.02 | 0.01 | 2.76 | 2.75 | 2.78 | -0.04 | -0.02 | -0.02 | 0.927 | 1.491 | 164.77 | 37.5 |
| 11.0 | -1.37 | -1.30 | -1.35 | 0.00 | 0.01 | -0.01 | 2.67 | 2.76 | 2.70 | -0.06 | 0.01 | 0.00 | 0.918 | 1.478 | 164.76 | 37.4 |
| 11.1 | -1.32 | -1.36 | -1.36 | 0.05 | -0.03 | -0.05 | 2.61 | 2.65 | 2.66 | -0.06 | 0.00 | -0.02 | 0.899 | 1.469 | 165.27 | 37.6 |
| 11.2 | -1.33 | -1.33 | -1.37 | 0.05 | -0.01 | -0.03 | 2.58 | 2.56 | 2.56 | 0.01 | -0.02 | -0.06 | 0.881 | 1.456 | 165.31 | 37.7 |
| 11.3 | -1.37 | -1.35 | -1.37 | -0.02 | -0.02 | 0.01 | 2.51 | 2.53 | 2.49 | 0.01 | 0.00 | -0.05 | 0.864 | 1.453 | 166.40 | 38.1 |
| 11.4 | -1.43 | -1.45 | -1.42 | -0.02 | -0.04 | 0.02 | 2.42 | 2.42 | 2.41 | -0.06 | -0.04 | -0.02 | 0.830 | 1.457 | 168.30 | 39.3 |
| 11.5 | -1.46 | -1.47 | -1.44 | 0.04 | 0.01 | -0.01 | 2.23 | 2.21 | 2.24 | -0.06 | -0.07 | -0.01 | 0.777 | 1.434 | 167.19 | 40.4 |
| 11.6 | -1.38 | -1.35 | -1.37 | 0.05 | 0.04 | -0.03 | 2.07 | 2.05 | 2.13 | -0.02 | -0.04 | -0.03 | 0.749 | 1.390 | 163.38 | 39.9 |
| 11.7 | -1.29 | -1.28 | -1.37 | 0.03 | 0.03 | 0.00 | 1.99 | 2.01 | 2.03 | -0.01 | -0.01 | -0.06 | 0.738 | 1.362 | 161.52 | 39.5 |
| 11.8 | -1.24 | -1.24 | -1.30 | 0.03 | 0.02 | 0.02 | 1.94 | 1.94 | 1.87 | -0.02 | 0.00 | -0.05 | 0.719 | 1.333 | 159.43 | 39.2 |
| 11.9 | -1.21 | -1.22 | -1.18 | 0.04 | 0.00 | 0.03 | 1.89 | 1.88 | 1.82 | -0.03 | 0.00 | -0.03 | 0.712 | 1.308 | 157.74 | 38.6 |
| 12.0 | -1.19 | -1.20 | -1.13 | 0.07 | 0.00 | 0.04 | 1.81 | 1.78 | 1.80 | -0.01 | -0.02 | -0.01 | 0.697 | 1.288 | 156.69 | 38.6 |
| 12.1 | -1.15 | -1.12 | -1.12 | 0.05 | 0.01 | 0.00 | 1.74 | 1.70 | 1.76 | 0.04 | -0.02 | 0.00 | 0.684 | 1.264 | 155.03 | 38.3 |
| 12.2 | -1.11 | -1.05 | -1.09 | 0.01 | 0.04 | 0.00 | 1.67 | 1.66 | 1.69 | 0.02 | -0.01 | -0.02 | 0.675 | 1.240 | 153.33 | 37.8 |
| 12.3 | -1.07 | -1.03 | -1.04 | 0.03 | 0.02 | 0.02 | 1.62 | 1.65 | 1.64 | 0.01 | 0.03 | -0.03 | 0.669 | 1.222 | 152.32 | 37.4 |
| 12.4 | -1.03 | -1.02 | -1.02 | 0.03 | 0.00 | 0.04 | 1.55 | 1.59 | 1.62 | 0.03 | 0.02 | -0.02 | 0.657 | 1.207 | 151.70 | 37.5 |
| 12.5 | -0.99 | -0.99 | -1.03 | 0.01 | -0.01 | 0.03 | 1.51 | 1.54 | 1.55 | 0.03 | 0.01 | 0.01 | 0.644 | 1.190 | 150.77 | 37.4 |
| 12.6 | -0.96 | -0.97 | -1.00 | -0.01 | -0.01 | 0.01 | 1.45 | 1.48 | 1.45 | 0.03 | -0.01 | 0.01 | 0.625 | 1.169 | 149.31 | 37.6 |
| 12.7 | -0.90 | -0.92 | -0.92 | 0.00 | 0.01 | 0.01 | 1.40 | 1.42 | 1.38 | 0.01 | -0.01 | 0.00 | 0.616 | 1.138 | 146.47 | 36.9 |
| 12.8 | -0.87 | -0.89 | -0.85 | 0.00 | 0.03 | 0.01 | 1.36 | 1.38 | 1.37 | 0.02 | 0.01 | 0.01 | 0.614 | 1.116 | 144.76 | 36.2 |
| 12.9 | -0.81 | -0.85 | -0.83 | -0.01 | 0.01 | 0.00 | 1.32 | 1.33 | 1.36 | 0.01 | 0.04 | 0.00 | 0.611 | 1.097 | 143.40 | 35.7 |
| 13.0 | -0.76 | -0.81 | -0.82 | -0.01 | -0.04 | 0.01 | 1.31 | 1.29 | 1.31 | 0.00 | 0.02 | 0.00 | 0.604 | 1.078 | 142.07 | 35.3 |
| 13.5 | -0.67 | -0.69 | -0.66 | -0.04 | -0.01 | -0.04 | 1.17 | 1.17 | 1.15 | -0.01 | -0.01 | 0.01 | 0.579 | 1.006 | 137.58 | 33.9 |
| 14.0 | -0.54 | -0.54 | -0.55 | 0.00 | -0.01 | -0.01 | 1.02 | 1.04 | 1.04 | 0.00 | -0.01 | -0.02 | 0.558 | 0.925 | 131.27 | 32.0 |
| 14.5 | -0.43 | -0.41 | -0.42 | 0.02 | 0.01 | 0.01 | 0.95 | 0.96 | 0.94 | 0.00 | 0.00 | 0.01 | 0.557 | 0.854 | 125.58 | 29.4 |
| 15.0 | -0.35 | -0.37 | -0.37 | 0.00 | 0.00 | 0.01 | 0.88 | 0.84 | 0.86 | -0.01 | 0.00 | -0.02 | 0.533 | 0.807 | 122.65 | 29.0 |
| 15.5 | -0.28 | -0.26 | -0.26 | 0.01 | 0.01 | 0.03 | 0.77 | 0.78 | 0.77 | -0.01 | 0.00 | 0.00 | 0.525 | 0.736 | 115.61 | 26.8 |
| 16.0 | -0.16 | -0.16 | -0.16 | 0.00 | 0.00 | 0.01 | 0.70 | 0.70 | 0.73 | 0.00 | 0.00 | 0.00 | 0.531 | 0.666 | 108.03 | 23.8 |
| 16.5 | -0.08 | -0.08 | -0.12 | 0.00 | 0.01 | 0.02 | 0.68 | 0.66 | 0.67 | -0.01 | 0.00 | -0.01 | 0.540 | 0.621 | 103.89 | 21.7 |
| 17.0 | -0.06 | -0.06 | -0.06 | 0.01 | 0.01 | 0.01 | 0.65 | 0.65 | 0.65 | 0.00 | -0.01 | 0.02 | 0.545 | 0.597 | 102.92 | 20.6 |
| 17.5 | -0.04 | -0.03 | -0.03 | 0.00 | 0.00 | 0.00 | 0.60 | 0.59 | 0.58 | 0.00 | 0.01 | 0.00 | 0.529 | 0.556 | 98.66 | 20.1 |
| 18.0 | 0.02 | 0.00 | 0.02 | 0.02 | -0.01 | 0.01 | 0.57 | 0.56 | 0.55 | 0.00 | 0.01 | 0.01 | 0.535 | 0.525 | 95.76 | 18.7 |
| 18.5 | 0.02 | 0.03 | 0.02 | 0.00 | 0.01 | 0.00 | 0.51 | 0.51 | 0.51 | 0.02 | 0.00 | 0.00 | 0.517 | 0.493 | 92.36 | 18.7 |
| 19.0 | 0.05 | 0.06 | 0.06 | 0.00 | 0.00 | 0.00 | 0.44 | 0.45 | 0.44 | 0.01 | 0.01 | 0.01 | 0.502 | 0.443 | 85.32 | 18.1 |
| 19.5 | 0.11 | 0.11 | 0.11 | 0.00 | 0.00 | 0.00 | 0.39 | 0.40 | 0.39 | 0.01 | 0.00 | -0.01 | 0.511 | 0.386 | 76.38 | 16.0 |
| 20.0 | 0.17 | 0.17 | 0.16 | 0.00 | 0.00 | 0.00 | 0.37 | 0.38 | 0.37 | 0.00 | 0.00 | 0.00 | 0.537 | 0.349 | 70.80 | 13.6 |
| 20.5 | 0.19 | 0.19 | 0.19 | 0.00 | 0.00 | 0.00 | 0.35 | 0.35 | 0.35 | -0.01 | 0.00 | 0.00 | 0.542 | 0.320 | 66.59 | 12.6 |
| 21.0 | 0.23 | 0.23 | 0.23 | 0.00 | 0.00 | 0.00 | 0.33 | 0.32 | 0.32 | 0.01 | 0.00 | 0.00 | 0.559 | 0.288 | 61.33 | 11.1 |
| 21.5 | 0.25 | 0.26 | 0.26 | 0.00 | 0.00 | 0.00 | 0.31 | 0.31 | 0.31 | 0.00 | 0.00 | 0.00 | 0.572 | 0.270 | 58.76 | 10.1 |
| 22.0 | 0.28 | 0.28 | 0.28 | 0.00 | 0.00 | 0.00 | 0.29 | 0.29 | 0.29 | 0.00 | 0.00 | 0.00 | 0.583 | 0.248 | 55.28 | 9.1 |
| 22.5 | 0.30 | 0.30 | 0.30 | 0.01 | 0.00 | 0.00 | 0.27 | 0.26 | 0.27 | 0.00 | 0.00 | 0.00 | 0.593 | 0.223 | 50.94 | 8.3 |
| 23.0 | 0.31 | 0.31 | 0.31 | 0.00 | 0.00 | 0.00 | 0.25 | 0.25 | 0.25 | 0.00 | 0.00 | 0.00 | 0.596 | 0.208 | 48.45 | 8.0 |
| 23.5 | 0.34 | 0.34 | 0.33 | 0.00 | 0.00 | 0.00 | 0.23 | 0.23 | 0.22 | 0.01 | 0.00 | 0.00 | 0.609 | 0.185 | 44.15 | 7.1 |
| 24.0 | 0.36 | 0.36 | 0.35 | 0.00 | 0.00 | 0.00 | 0.22 | 0.22 | 0.21 | 0.00 | 0.00 | 0.00 | 0.622 | 0.173 | 42.11 | 6.5 |

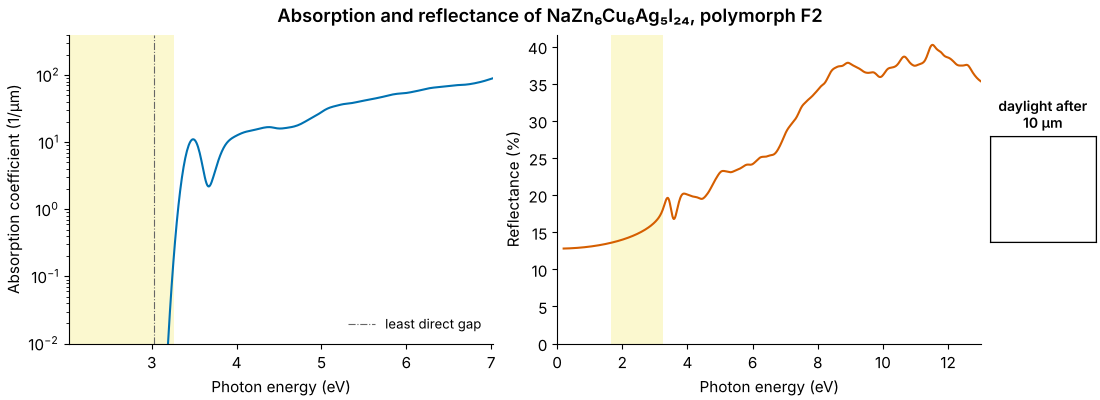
Ordering F2-51 (P1). The absorption coefficient of the mean permittivity (left), and the reflectance face on as a mean over polarisations, smoothed by 0.05 eV (middle), moved up by 0.94 eV to HSE06's gap. Yellow marks the visible range. The square is the colour of daylight after 10 µm of the crystal, with no loss to reflection.

Daylight that has passed 10 µm of the crystal has the CIELAB coordinates L* 100, a* 0, b* 0, which is colourless. With no shift it has L* 85, a* 23, b* 142, which is yellow. Daylight and the eye are the CIE's standards, D65 and the observer of 1931. Excitons, which are left out, absorb below the gap, and so could colour it.

These are the most prominent peaks of the mean ε₂ between bands below 13 eV, after smoothing by 0.1 eV. The shares are those of the transitions within 0.25 eV of each, by the shells on which they start and end.

| Energy (eV) | ε₂ | Largest shares |
| --- | --- | --- |
| 3.48 | 0.99 | Cu d → Zn s 19%, Cu d → I p 18% and Cu d → I s 16% |
| 7.66 | 7.73 | Cu d → I d 11%, I p → I p 9% and Cu d → I p 8% |

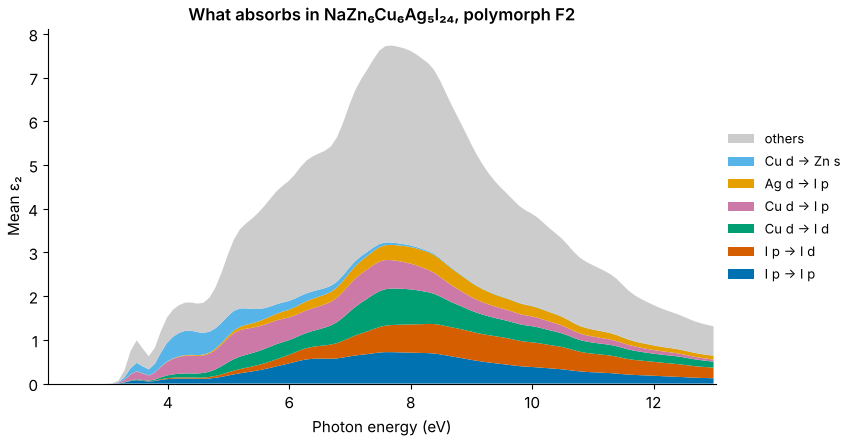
Ordering F2-51 (P1). The mean ε₂, moved up by 0.94 eV to HSE06's gap, smoothed by 0.1 eV and split by the shells on which its transitions start and end. The shares are those at the coarser mesh's points, by the states' weights in the atoms' spheres.

#### Energy loss and films

A fast electron loses energy in proportion to −Im(1/ε), which peaks at a plasmon, where ε₁ passes through zero. A peak at which ε₁ stays far from zero comes from transitions between bands, and the main plasmon can lie above the range shown. Local fields, which are left out, move such peaks, and transitions above 30 eV count here only by their static part.

A free-standing film of thickness d passes the share |(1 − r²) e^(iδ) / (1 − r² e^(2iδ))|² of the light, with r = (√ε − 1)/(√ε + 1) and δ = 2π √ε d/λ. The table gives it in %, for the mean permittivity.

| Wavelength (nm) | 50 nm | 200 nm | 1000 nm |
| --- | --- | --- | --- |
| 193 | 2.3 | 0.0 | 0.0 |
| 248 | 16.1 | 0.2 | 0.0 |
| 355 | 37.6 | 7.6 | 0.0 |
| 405 | 53.0 | 57.0 | 66.3 |
| 486 | 55.0 | 87.3 | 63.7 |
| 589 | 60.4 | 56.6 | 56.6 |
| 656 | 64.1 | 64.2 | 63.8 |
| 1064 | 80.4 | 81.1 | 99.7 |
| 1550 | 89.3 | 59.9 | 73.6 |
| 2500 | 95.5 | 65.9 | 68.8 |

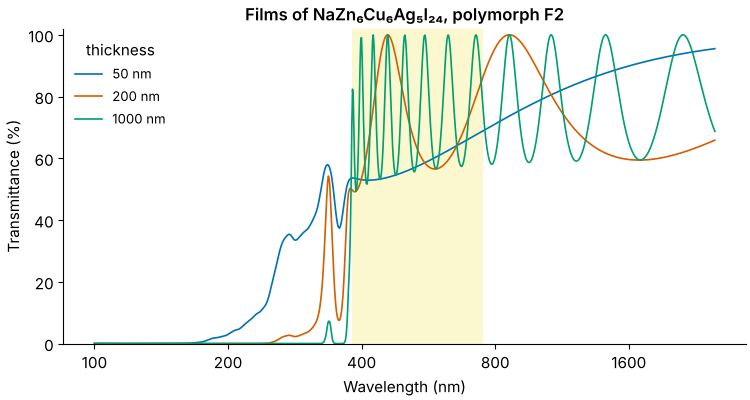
Ordering F2-51 (P1). The transmittance of free-standing films of fine grains, with their interference fringes, moved up by 0.94 eV to HSE06's gap. Yellow marks the visible range.

#### Refractive index

Under the gap the principal indices are the roots of the tensor's eigenvalues, and the birefringence is the greatest less the least. The lattice's part, which lowers the index in the infrared, is left out.

| Wavelength (nm) | Least | Middle | Greatest | Mean | Birefringence |
| --- | --- | --- | --- | --- | --- |
| 486 | 2.258 | 2.264 | 2.266 | 2.263 | 0.009 |
| 589 | 2.202 | 2.207 | 2.209 | 2.206 | 0.007 |
| 656 | 2.182 | 2.186 | 2.188 | 2.185 | 0.006 |
| 1064 | 2.136 | 2.140 | 2.141 | 2.139 | 0.005 |
| 1550 | 2.122 | 2.126 | 2.127 | 2.125 | 0.005 |
| 2500 | 2.115 | 2.119 | 2.120 | 2.118 | 0.005 |
| 5000 | 2.112 | 2.115 | 2.117 | 2.115 | 0.005 |

The Abbe number is (n₅₈₉ − 1)/(n₄₈₆ − n₆₅₆) = 1.2058/0.07706 = 16. Infrared phonons and excitons, which are missing, would both lower it.

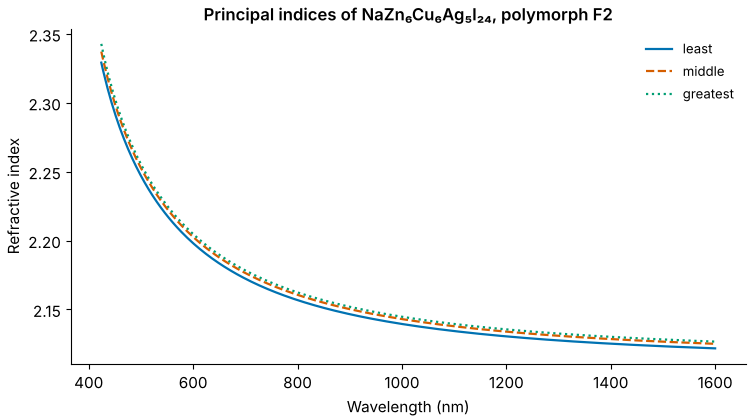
Ordering F2-51 (P1). The three principal refractive indices where the crystal doesn't absorb by direct transitions, moved up by 0.94 eV to HSE06's gap. The lattice's part is left out.

Up to 2.27 eV the mean permittivity fits Sellmeier's form n² = 2.4602 + 2.0073 λ²/(λ² − 0.05743), with λ in µm, and misses by 2.1e-04 as a root mean square. From it come the group index, n − λ dn/dλ, and the dispersion of the group velocity, λ³/(2πc²) d²n/dλ². The lattice's part, which turns the dispersion negative in the infrared, is left out.

| Wavelength (nm) | Index | Group index | Dispersion (fs²/mm) |
| --- | --- | --- | --- |
| 589 | 2.206 | 2.422 | 834 |
| 656 | 2.186 | 2.349 | 672 |
| 1064 | 2.139 | 2.192 | 317 |
| 1550 | 2.125 | 2.149 | 201 |
| 2500 | 2.118 | 2.127 | 119 |

#### Excitons

The band structure's run gave the edges' curvatures along x, y and z, as inverse masses in units of the free electron's: 1.165, 1.302, 0.157 for holes and 3.990, 3.864, 4.042 for electrons. Their means are 0.875 and 3.965, so the reduced mass is μ = 1/(0.875 + 3.965) = 0.207. With the electronic permittivity ε = 4.47, the hydrogen model binds an exciton by 13.606 eV × μ/ε² = 141 meV, at a radius of 0.529 Å × ε/μ = 11.4 Å. The model leaves out the masses' anisotropy, and the lattice's own screening, which would lower the binding. kT at 300 K is 25.9 meV.

#### As a solar absorber

A film of thickness d with a mirror behind it absorbs the share 1 − exp(−2αd) of each energy in the standard spectrum AM1.5G (ASTM G173, 1000 W/m²), which gives its short-circuit current J. Its dark current is taken as the emission of a perfect absorber with its gap of 3.0238 eV, without spin–orbit coupling, at 300 K: J₀ = 2πq (kT)³ (x² + 2x + 2) exp(−x)/(h³c²) = 6.07e-45 mA/cm², with q the electron's charge and x the gap over kT. So a weak edge lowers the current, and isn't allowed to raise the open-circuit voltage, V = kT ln(J/J₀ + 1)/q. The efficiency is the greatest power on the diode's curve, J × V × the fill factor, over the sunlight's. All the sunlight above the gap would give 1.7 mA/cm² and 4.3%, which is Shockley and Queisser's limit. Defects, reflection and transport are left out.

| Thickness (nm) | J (mA/cm²) | Share of the light above the gap (%) | V (V) | Fill factor | Efficiency (%) |
| --- | --- | --- | --- | --- | --- |
| 50 | 0.34 | 20 | 2.604 | 0.945 | 0.8 |
| 100 | 0.52 | 30 | 2.615 | 0.945 | 1.3 |
| 200 | 0.68 | 39 | 2.622 | 0.945 | 1.7 |
| 500 | 0.83 | 48 | 2.627 | 0.945 | 2.0 |
| 1000 | 0.89 | 51 | 2.629 | 0.945 | 2.2 |
| 2000 | 0.94 | 54 | 2.630 | 0.945 | 2.3 |
| 5000 | 0.99 | 57 | 2.632 | 0.945 | 2.5 |

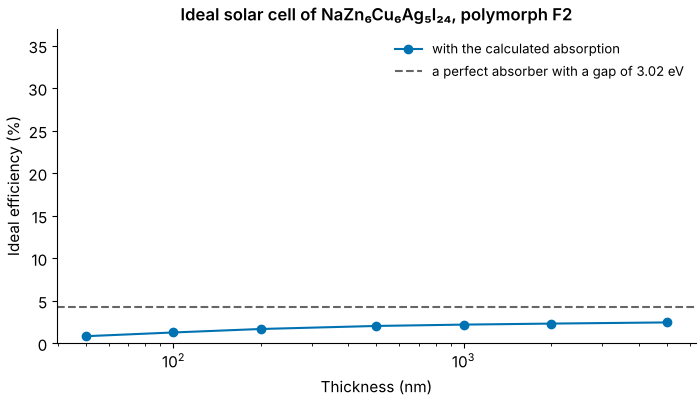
Ordering F2-51 (P1). An ideal solar cell's efficiency against the film's thickness, with two passes of the light and a perfect absorber's dark current.

#### Error bars

Each value was found again from the coarser mesh's spectrum, and with the gap raised by its own error bar. Its error bar is the root of the sum of the two changes' squares. That covers the sampling of the Brillouin zone alone. The last column has each value with r²SCAN+rVV10's own gap, and so shows how much it hangs on the functional. Neither covers excitons, local fields or the lattice's motion.

|  | Finer mesh | Coarser mesh | Gap raised by its error bar | ± | With no shift |
| --- | --- | --- | --- | --- | --- |
| Mean electronic permittivity after the shift | 4.467 | 4.449 | 4.456 | 0.021 | 4.999 |
| Least principal permittivity | 4.456 | 4.409 | 4.445 | 0.049 | 4.984 |
| Greatest principal permittivity | 4.476 | 4.483 | 4.465 | 0.013 | 5.011 |
| Mean index at 589 nm | 2.2058 | 2.2000 | 2.2020 | 0.0069 | – |
| Birefringence at 589 nm without local fields | 0.0068 | 0.0258 | 0.0067 | 0.0190 | – |
| Abbe number | 15.6 | 15.9 | 15.9 | 0.3 | – |
| Energy at which absorption first reaches 1 per µm (eV) | 3.309 | 3.346 | 3.333 | 0.043 | 2.386 |
| Absorption 0.5 eV above the least direct gap (1/µm) | 9.98 | 13.84 | 10.06 | 3.85 | 7.19 |
| Absorption 1 eV above the least direct gap (1/µm) | 13.01 | 7.40 | 13.09 | 5.61 | 9.83 |
| Ideal solar efficiency of a 500 nm film (%) | 2.05 | 1.86 | 1.93 | 0.22 | 12.57 |
| Ideal solar efficiency of a 2 µm film (%) | 2.33 | 2.08 | 2.20 | 0.27 | 13.98 |
| Solar limit of a perfect absorber with the same gap (%) | 4.33 | 4.33 | 4.07 | 0.26 | 20.96 |
| Reflectance at 589 nm (%) | 14.15 | 14.06 | 14.09 | 0.10 | 17.32 |

The error bar of HSE06's gaps is the 0.0228 eV between its two meshes, and covers the mesh alone.

### Ordering F2-199 (P1)

#### Set-up

The cell has 42 atoms, and these vectors in Å, which fix the axes x, y and z and all fractional coordinates: a₁ = (11.4936, 0.0188, 0.0287); a₂ = (-3.2786, 10.9530, -0.0179); a₃ = (-3.2486, -4.3925, 10.9198). The ground state is that of r²SCAN+rVV10 in VASP, at 600 eV on a 2×2×2 mesh, with 408 valence electrons.

```
       N       E                     dE             d eps       ncg     rms          rms(c)
DAV:   1    -0.814867458561E+03   -0.81487E+03   -0.10682E+01  6105   0.174E+01    0.608E+00
DAV:   2    -0.814734675746E+03    0.13278E+00   -0.17138E+00  6450   0.148E+01    0.431E+00
DAV:   3    -0.814746631015E+03   -0.11955E-01   -0.28641E-01  6120   0.446E+00    0.240E+00
DAV:   4    -0.814750262071E+03   -0.36311E-02   -0.10695E-01  7005   0.200E+00    0.499E-01
DAV:   5    -0.814749543205E+03    0.71887E-03   -0.14771E-02  6885   0.126E+00    0.334E-01
DAV:   6    -0.814749427236E+03    0.11597E-03   -0.30234E-03  7320   0.398E-01    0.233E-01
DAV:   7    -0.814749327987E+03    0.99249E-04   -0.64014E-04  6585   0.194E-01    0.600E-02
DAV:   8    -0.814749315226E+03    0.12761E-04   -0.12439E-04  4470   0.123E-01    0.287E-02
DAV:   9    -0.814749326865E+03   -0.11639E-04   -0.32616E-05  3285   0.507E-02
   1 F= -.81474933E+03 E0= -.81474933E+03  d E =-.324271E-78
```

Its density was then held while many empty bands were found on other meshes. ε₂ is the sum of the squared dipoles of all the vertical transitions at each energy, broadened by Gaussians of 0.1 eV, since tetrahedra need too much memory in so large a cell. This treats electrons and holes as independent, so it has no excitons, no local fields and no transitions that need a phonon. These are the optical run's main settings.

```
ENCUT = 600
NBANDS = 582
ISMEAR = 0
SIGMA = 0.1
METAGGA = R2SCAN
LUSE_VDW = True
BPARAM = 11.95
CPARAM = 0.0093
ICHARG = 11
LOPTICS = True
OMEGAMAX = 120
NEDOS = 12001
CSHIFT = 1e-06
```

#### Convergence

Both meshes are moved off Γ by half a step, along each axis that has more than one point. A point that lies right on a light band's edge gives that edge too much weight, and here the edge is at Γ.

On the 2×2×1 mesh VASP's real part begins with the static tensor:

```
  frequency dependent      REAL DIELECTRIC FUNCTION (independent particle, no local field effects) density-density
     E(ev)        X           Y           Z
    0.000000    4.959153    4.965578    5.018367
```

On the 3×3×2 mesh VASP's real part begins with the static tensor:

```
  frequency dependent      REAL DIELECTRIC FUNCTION (independent particle, no local field effects) density-density
     E(ev)        X           Y           Z
    0.000000    5.009240    4.995297    5.004037
```

| Mesh | Distinct points | Bands | Complete to (eV) | Least direct gap (eV) | ε₁(0) along x | Along y | Along z | Mean |
| --- | --- | --- | --- | --- | --- | --- | --- | --- |
| 2×2×1 | 2 | 600 | 23.21 | 2.565 | 4.958 | 4.965 | 5.018 | 4.980 |
| 3×3×2 | 9 | 600 | 23.22 | 2.491 | 5.009 | 4.995 | 5.003 | 5.002 |

A run is complete up to its top band's lowest level, measured from the valence top. VASP rounds the number of bands up to suit its processors, so two meshes can have unlike numbers. The finer mesh is the one used from here on. As a check, the static limit was also summed directly from the dipoles at the mesh's points, as ε = 1 + (8π e²/V) Σ w r²/ΔE, where r² is the squared dipole as a mean over x, y and z, with e² = 14.400 eV Å, V = 1375.89 Å³ and w each point's weight with its spins. That gives 5.002, against 5.003 from VASP. Up to 21 eV, where both runs are complete, this sum is 4.950 on the coarser mesh and 4.971 on the finer. The table shows how this sum and the oscillator strengths build up with the transitions' energy.

| Up to (eV) | ε₁(0) so far | Electrons' worth of strength |
| --- | --- | --- |
| 3 | 1.132 | 0.97 |
| 4 | 1.476 | 5.23 |
| 5 | 2.010 | 16.12 |
| 6 | 2.617 | 34.49 |
| 7 | 3.339 | 65.03 |
| 8 | 3.926 | 97.74 |
| 9 | 4.273 | 122.54 |
| 10 | 4.499 | 142.72 |
| 12 | 4.726 | 169.41 |
| 14 | 4.832 | 187.04 |
| 16 | 4.894 | 200.89 |
| 18 | 4.936 | 212.94 |
| 20 | 4.962 | 222.06 |
| 22 | 4.979 | 229.79 |
| 24 | 4.991 | 236.04 |
| 26 | 4.998 | 239.91 |
| 28 | 5.000 | 241.50 |
| 30 | 5.001 | 242.21 |
| all | 5.002 | 246.29 |

A complete set of bands would give about the cell's 408 electrons, so 162 are missing, all in transitions above 23.22 eV. One electron's strength at the energy ΔE adds (4π e² ħ²/mV)/ΔE² = 1.00 eV²/ΔE² to the static permittivity. So the permittivity here is too low, by at most 162 × 1.00/23.22² = 0.30, and by less as far as those transitions lie higher.

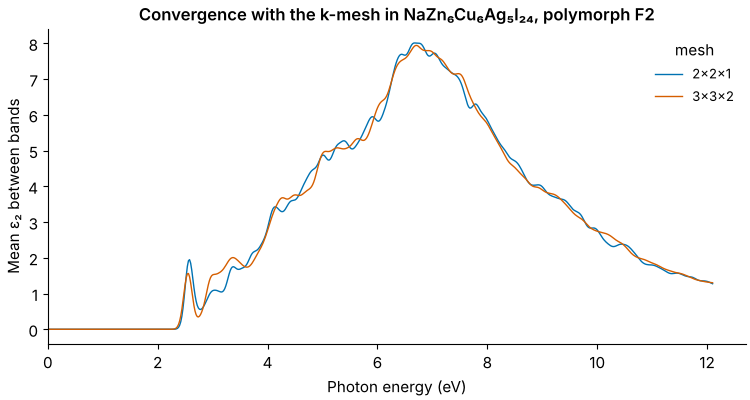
Ordering F2-199 (P1). The mean ε₂ of transitions between bands on each k-mesh, as calculated, with no shift and no further smoothing.

#### The gap

The band edges were sought on the finer mesh and in a further run at the held density, at Γ and at the band edges' own points. These are VASP's levels in eV round the gap, where the edges and the least direct gap lie.

```
 k-point     2 :       0.0000    0.0000    0.0000
  band No.  band energies     occupation
    203       2.8408      2.00000
    204       2.8690      2.00000
    205       4.9742      0.00000
    206       5.7196      0.00000
```

So r²SCAN+rVV10 has the valence top at Γ and the conduction bottom at Γ, and its gap is 4.9742 − 2.8690 = 2.105 eV. The least direct gap is 2.105 eV, at Γ.

A semilocal functional tends to make gaps too narrow, so the levels were calculated again in the hybrid HSE06. On the mesh first chosen it gave no result, so a second one stands in. It was run at 500 eV on a 1×1×1 mesh, with the band edges' own points added at no weight where the mesh lacks them. r²SCAN was run first with the same settings and no rVV10, to give the starting orbitals and a gap to compare with.

```
 k-point     1 :       0.0000    0.0000    0.0000
  band No.  band energies     occupation
    203       2.8653      2.00000
    204       2.8952      2.00000
    205       5.0286      0.00000
    206       5.7478      0.00000
```

Its gap is 5.0286 − 2.8952 = 2.133 eV, and its least direct gap among these few points 2.133 eV. The hybrid then took these settings and cycles.

```
ENCUT = 500
NBANDS = 240
GGA = PE
LHFCALC = True
HFSCREEN = 0.20787
PRECFOCK = Fast
```

```
       N       E                     dE             d eps       ncg     rms          rms(c)
DAV:   1    -0.977544535338E+02   -0.97754E+02   -0.69819E+00   840   0.248E+01    0.227E+00
DAV:   2    -0.979183457343E+02   -0.16389E+00   -0.19206E+00   720   0.593E+00    0.248E+00
DAV:   3    -0.978913039056E+02    0.27042E-01   -0.18930E-01   960   0.347E+00    0.219E+00
DAV:   4    -0.978877403259E+02    0.35636E-02   -0.65076E-02   780   0.141E+00    0.181E+00
DAV:   5    -0.978850317677E+02    0.27086E-02   -0.49282E-03   600   0.517E-01    0.129E+00
DAV:   6    -0.978833104172E+02    0.17214E-02   -0.15278E-03   420   0.299E-01    0.900E-01
DAV:   7    -0.978825592572E+02    0.75116E-03   -0.12121E-03   420   0.142E-01    0.645E-01
DAV:   8    -0.978821937212E+02    0.36554E-03   -0.62389E-04   420   0.131E-01
   1 F= -.97882194E+02 E0= -.97882194E+02  d E =-.535005E-60
```

These are its levels at every point that was run.

```
 k-point     1 :       0.0000    0.0000    0.0000
  band No.  band energies     occupation
    203       2.1312      2.00000
    204       2.1405      2.00000
    205       5.2004      0.00000
    206       6.0032      0.00000
```

The valence top lies at Γ and the conduction bottom at Γ, so the gap is 5.2004 − 2.1405 = 3.060 eV. Among these points the least direct gap is 3.060 eV, at Γ. At the same settings the hybrid thus changes the gap by +0.926 eV. Those settings, with no rVV10, a lower cutoff and fewer points, take the gap from r²SCAN+rVV10's 2.105 to 2.133 eV, which no error bar here covers. Against the gap of the spectrum's own bands, HSE06's lies 3.0599 − 2.1052 = 0.9547 eV higher. Moving all their empty levels up by that puts their least direct gap at 2.105 + 0.955 = 3.06 eV.

Heavy atoms' orbitals make up part of the band edges, so r²SCAN was also run with spinors and spin–orbit coupling, self-consistently on a 1×1×1 mesh with the band edges' own points added. Without the coupling it gave edges that are already printed above. These are the edges with it, where each level holds one electron.

```
 k-point     1 :       0.0000    0.0000    0.0000
  band No.  band energies     occupation
    405       3.0064      1.00000
    406       3.0064      1.00000
    407       3.0290      1.00000
    408       3.0290      1.00000
    409       5.0301      0.00000
    410       5.0301      0.00000
    411       5.7414      0.00000
    412       5.7414      0.00000
```

The gap goes from 5.0286 − 2.8952 = 2.133 eV to 5.0301 − 3.0290 = 2.001 eV, a change of -0.132 eV. Added to HSE06's gap, that gives 2.93 eV. The spectrum below leaves the coupling out.

#### Which transitions are allowed

A transition's oscillator strength along an axis is f = ΔE |r|² / (ħ²/2m), with r the dipole between its two states, read from VASP's file WAVEDER. It is added up over degenerate levels, for one spin. ħ²/2m is 3.810 eV Å². Here and below, physical constants are CODATA's. V1 is the highest filled band and C1 the lowest empty one. Here a transition counts as allowed if f reaches 0.05 along some axis, as forbidden if it stays under 0.001, and as weak in between. These are the lowest at the points of the further run, among those from at most the 11 highest filled bands to at most the 7 lowest empty ones, with r²SCAN+rVV10's own energies.

At (-0.167, -0.167, 0.25):

| ΔE (eV) | From | To | r² along x, y, z (Å²) | f along x | f along y | f along z | Kind |
| --- | --- | --- | --- | --- | --- | --- | --- |
| 2.491 | V1 (Cu d 63% and I p 32%) | C1 (Zn s 29%, I p 26% and I s 25%) | 0.0367, 0.3180, 1.6147 | 0.0240 | 0.2079 | 1.0556 | allowed |
| 2.561 | V2 (Cu d 65% and I p 30%) | C1 (Zn s 29%, I p 26% and I s 25%) | 0.8303, 0.3217, 0.0508 | 0.5581 | 0.2162 | 0.0341 | allowed |
| 2.614 | V3 (Cu d 69% and I p 26%) | C1 (Zn s 29%, I p 26% and I s 25%) | 0.0497, 0.1258, 0.0693 | 0.0341 | 0.0863 | 0.0475 | allowed |
| 2.689 | V4 (Cu d 69% and I p 26%) | C1 (Zn s 29%, I p 26% and I s 25%) | 0.0511, 0.0384, 0.0072 | 0.0361 | 0.0271 | 0.0050 | weak |
| 2.718 | V5 (Cu d 66% and I p 28%) | C1 (Zn s 29%, I p 26% and I s 25%) | 0.0879, 0.0054, 0.0303 | 0.0627 | 0.0038 | 0.0216 | allowed |
| 2.756 | V6 (Cu d 69% and I p 25%) | C1 (Zn s 29%, I p 26% and I s 25%) | 0.0679, 0.0033, 0.0438 | 0.0491 | 0.0024 | 0.0317 | weak |
| 2.781 | V7 (Cu d 70% and I p 24%) | C1 (Zn s 29%, I p 26% and I s 25%) | 0.0124, 0.0084, 0.1521 | 0.0090 | 0.0061 | 0.1110 | allowed |
| 2.838 | V8 (Cu d 70% and I p 24%) | C1 (Zn s 29%, I p 26% and I s 25%) | 0.0216, 0.0251, 0.0013 | 0.0161 | 0.0187 | 0.0010 | weak |
| 2.875 | V9 (Cu d 75% and I p 20%) | C1 (Zn s 29%, I p 26% and I s 25%) | 0.0052, 0.0222, 0.0022 | 0.0039 | 0.0168 | 0.0017 | weak |
| 2.921 | V1 (Cu d 63% and I p 32%) | C2 (Zn s 46% and I p 29%) | 0.0067, 0.0008, 0.0010 | 0.0051 | 0.0006 | 0.0007 | weak |
| 2.945 | V10 (Cu d 75% and I p 20%) | C1 (Zn s 29%, I p 26% and I s 25%) | 0.0117, 0.0124, 0.0022 | 0.0091 | 0.0096 | 0.0017 | weak |
| 2.986 | V11 (Cu d 78% and I p 17%) | C1 (Zn s 29%, I p 26% and I s 25%) | 0.0047, 0.0006, 0.0117 | 0.0037 | 0.0005 | 0.0092 | weak |

At Γ:

| ΔE (eV) | From | To | r² along x, y, z (Å²) | f along x | f along y | f along z | Kind |
| --- | --- | --- | --- | --- | --- | --- | --- |
| 2.105 | V1 (Cu d 62% and I p 32%) | C1 (I s 33%, Zn s 29% and I p 16%) | 0.1784, 2.6529, 0.1096 | 0.0986 | 1.4659 | 0.0606 | allowed |
| 2.133 | V2 (Cu d 61% and I p 34%) | C1 (I s 33%, Zn s 29% and I p 16%) | 0.2456, 0.0280, 2.5784 | 0.1375 | 0.0157 | 1.4438 | allowed |
| 2.150 | V3 (Cu d 61% and I p 34%) | C1 (I s 33%, Zn s 29% and I p 16%) | 2.5223, 0.2368, 0.2083 | 1.4237 | 0.1336 | 0.1176 | allowed |
| 2.390 | V4 (Cu d 72% and I p 23%) | C1 (I s 33%, Zn s 29% and I p 16%) | 0.1096, 0.0054, 0.0324 | 0.0687 | 0.0034 | 0.0203 | allowed |
| 2.407 | V5 (Cu d 71% and I p 25%) | C1 (I s 33%, Zn s 29% and I p 16%) | 0.0047, 0.0069, 0.0617 | 0.0030 | 0.0043 | 0.0390 | weak |
| 2.458 | V6 (Cu d 73% and I p 22%) | C1 (I s 33%, Zn s 29% and I p 16%) | 0.0006, 0.0247, 0.0417 | 0.0004 | 0.0159 | 0.0269 | weak |
| 2.473 | V7 (Cu d 72% and I p 23%) | C1 (I s 33%, Zn s 29% and I p 16%) | 0.0005, 0.0006, 0.0180 | 0.0003 | 0.0004 | 0.0117 | weak |
| 2.499 | V8 (Cu d 73% and I p 21%) | C1 (I s 33%, Zn s 29% and I p 16%) | 0.0150, 0.0003, 0.0347 | 0.0098 | 0.0002 | 0.0227 | weak |
| 2.562 | V9 (Cu d 76% and I p 18%) | C1 (I s 33%, Zn s 29% and I p 16%) | 0.0007, 0.0011, 0.0321 | 0.0005 | 0.0008 | 0.0216 | weak |
| 2.580 | V10 (Cu d 74% and I p 21%) | C1 (I s 33%, Zn s 29% and I p 16%) | 0.0321, 0.0341, 0.0065 | 0.0218 | 0.0231 | 0.0044 | weak |
| 2.601 | V11 (Cu d 73% and I p 22%) | C1 (I s 33%, Zn s 29% and I p 16%) | 0.0185, 0.0034, 0.0119 | 0.0126 | 0.0023 | 0.0081 | weak |
| 2.851 | V1 (Cu d 62% and I p 32%) | C2 (Zn s 46% and I p 29%) | 0.0001, 0.0033, 0.0014 | 0.0001 | 0.0024 | 0.0011 | weak |

The lowest transition, at Γ, goes from Cu d 62% and I p 32% to I s 33%, Zn s 29% and I p 16%. It is allowed, with f = 1.466 along y.

#### The spectrum

These are rows of VASP's imaginary part, every 0.1 eV and then every 0.5, on the 3×3×2 mesh, from just under the gap, before any shift.

```
  frequency dependent IMAGINARY DIELECTRIC FUNCTION (independent particle, no local field effects) density-density
     E(ev)      X         Y         Z
    1.900000    0.000000    0.000000    0.000000
    2.000000    0.000000    0.000000    0.000000
    2.100000    0.000000    0.000000    0.000000
    2.200000    0.000007    0.000042    0.000182
    2.300000    0.001927    0.006889    0.022915
    2.400000    0.109237    0.215739    0.420821
    2.500000    1.035347    1.301875    1.336948
    2.600000    1.537480    1.369536    0.987120
    2.700000    0.578993    0.356453    0.320107
    2.800000    0.477780    0.465456    0.527815
    2.900000    1.040431    1.166613    1.110048
    3.000000    1.480762    1.418606    1.609766
    3.100000    1.523575    1.364697    1.770458
    3.200000    1.745668    1.493447    1.854245
    3.300000    1.953429    1.929159    1.974080
    3.400000    1.982219    1.977182    2.000256
    3.500000    1.845044    1.911016    1.808389
    3.600000    1.623504    1.892721    1.724641
    3.700000    1.711356    1.889947    1.856260
    3.800000    2.123781    2.041091    2.044357
    3.900000    2.425437    2.260362    2.327540
    4.000000    2.776063    2.692908    2.852194
    4.100000    3.354339    3.116659    3.207510
    4.200000    3.558073    3.646625    3.512919
    4.300000    3.628060    3.809742    3.552957
    4.400000    3.602668    3.806515    3.570834
    4.500000    3.836891    3.829229    3.631107
    4.600000    3.963366    3.720317    3.592131
    4.700000    4.045175    3.756698    3.778026
    4.800000    4.165255    3.848093    3.967027
    4.900000    4.557340    4.287763    4.460488
    5.000000    4.896733    4.818867    5.054508
    5.100000    4.914775    4.903593    5.108412
    5.200000    5.114724    4.963853    5.008027
    5.300000    5.038770    5.003016    5.209806
    5.400000    5.029199    4.928913    5.210330
    5.500000    5.083227    5.108220    5.125811
    5.600000    5.231158    5.358134    5.312530
    5.700000    5.320229    5.200368    5.395561
    5.800000    5.409975    5.113338    5.507886
    5.900000    5.958774    5.482538    5.828877
    6.000000    6.305644    6.117213    6.125920
    6.100000    6.435418    6.526238    6.227011
    6.200000    6.670790    6.830578    6.439979
    6.300000    7.246648    7.352184    6.929273
    6.400000    7.419714    7.615910    7.402478
    6.500000    7.366292    7.831025    7.496710
    6.600000    7.709239    7.925050    7.610415
    6.700000    8.019125    8.056484    7.771538
    6.800000    7.918956    8.000654    7.642096
    6.900000    7.790694    7.859205    7.733043
    7.000000    7.744596    7.790969    7.701823
    7.100000    7.644705    7.632458    7.545781
    7.200000    7.550047    7.373289    7.540352
    7.300000    7.292476    7.148902    7.347311
    7.400000    7.145165    7.000802    7.301188
    7.500000    6.974215    7.092890    7.330629
    7.600000    6.688921    6.923171    7.008340
    7.700000    6.319029    6.555260    6.554533
    7.800000    6.108067    6.208729    6.168065
    7.900000    5.966200    5.973582    5.807327
    8.000000    5.806936    5.824845    5.587413
    8.100000    5.519442    5.496219    5.429007
    8.200000    5.143438    5.255166    5.224689
    8.300000    4.888979    4.943048    4.929954
    8.400000    4.647922    4.721233    4.631848
    8.500000    4.525770    4.604516    4.430330
    8.600000    4.316465    4.452387    4.327447
    8.700000    4.130095    4.288437    4.208108
    8.800000    3.987207    4.095427    3.987767
    8.900000    3.983274    3.914884    3.994204
    9.000000    3.886209    3.855431    3.975568
    9.100000    3.786263    3.776806    3.914001
    9.200000    3.783124    3.703739    3.842515
    9.300000    3.705168    3.635832    3.735932
    9.400000    3.605594    3.459178    3.560391
    9.500000    3.406395    3.302210    3.372190
    9.600000    3.178916    3.194252    3.237431
    9.700000    3.088140    3.114769    3.091932
    9.800000    2.929970    2.942921    3.001218
    9.900000    2.800039    2.769856    2.871644
   10.000000    2.743702    2.728894    2.755884
   10.100000    2.718383    2.689667    2.702095
   10.200000    2.681752    2.598744    2.675352
   10.300000    2.562211    2.487987    2.578170
   10.400000    2.457064    2.426405    2.448523
   10.500000    2.329414    2.354562    2.323734
   10.600000    2.153299    2.172398    2.142118
   10.700000    2.047851    2.021346    2.037191
   10.800000    1.982165    1.966808    1.979298
   10.900000    1.940036    1.910993    1.916585
   11.000000    1.886317    1.829524    1.849302
   11.100000    1.825437    1.766655    1.782111
   11.200000    1.713455    1.702544    1.713875
   11.300000    1.646116    1.650249    1.642287
   11.400000    1.628810    1.598528    1.563579
   11.500000    1.576735    1.578886    1.535458
   11.600000    1.520518    1.535878    1.496616
   11.700000    1.459699    1.441519    1.459722
   11.800000    1.373890    1.372482    1.417784
   11.900000    1.315111    1.353419    1.376974
   12.000000    1.288690    1.322549    1.345019
   12.100000    1.296673    1.297657    1.309195
   12.500000    1.213797    1.166057    1.185312
   13.000000    1.050068    1.064270    1.046715
   13.500000    0.942257    0.957123    0.971961
   14.000000    0.867756    0.869702    0.901583
   14.500000    0.763536    0.761278    0.779528
   15.000000    0.724961    0.709611    0.724657
   15.500000    0.666796    0.677133    0.678323
   16.000000    0.674612    0.660671    0.656529
   16.500000    0.596077    0.601312    0.595483
   17.000000    0.574822    0.565342    0.549727
   17.500000    0.513480    0.525541    0.515324
   18.000000    0.446893    0.456849    0.454346
   18.500000    0.406503    0.405743    0.402522
   19.000000    0.379281    0.378908    0.376811
   19.500000    0.353523    0.357808    0.355135
   20.000000    0.327858    0.330006    0.323557
   20.500000    0.311681    0.312248    0.301216
   21.000000    0.286993    0.286020    0.290298
   21.500000    0.265048    0.264555    0.271523
   22.000000    0.246778    0.256491    0.258729
   22.500000    0.230481    0.227033    0.224473
   23.000000    0.222127    0.221800    0.218261
```

Every transition under 30 eV was moved up by the 0.955 eV that brings the gap to HSE06's, with its dipole kept, and ε₁ was found again. That takes the mean static permittivity from 5.00 to 4.46, with principal values from 4.45 to 4.48.

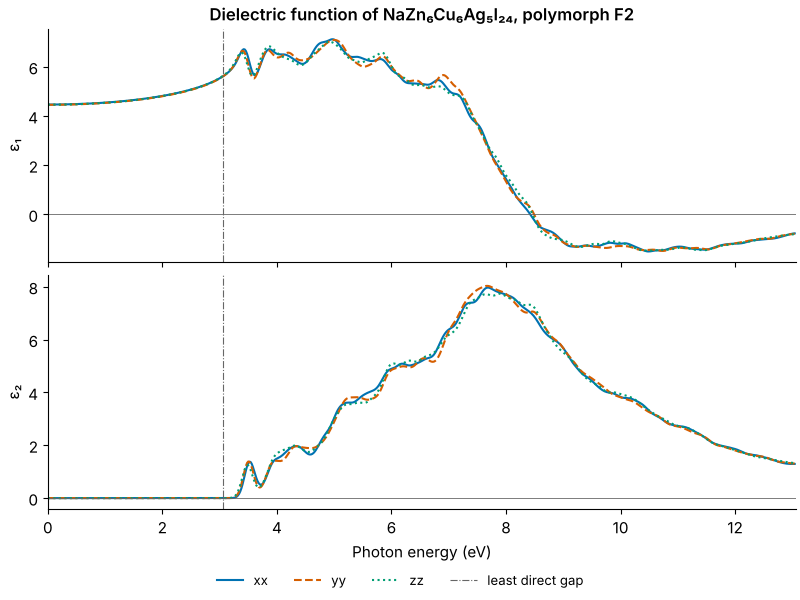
Ordering F2-199 (P1). The real (top) and imaginary (bottom) diagonal parts of the dielectric tensor from independent transitions in r²SCAN+rVV10, moved up by 0.95 eV to HSE06's gap, smoothed by 0.05 eV.

The table gives the tensor that results, in the axes above, each value as a mean over 0.02 eV. The complex index is n + ik = √ε, the absorption coefficient is α = 4πk/λ, and the reflectance face on is |(√ε − 1)/(√ε + 1)|². In the table n, k and α are those of the mean of the tensor's diagonal, and R is the mean over its three principal polarisations.

| Energy (eV) | ε₁ xx | ε₁ yy | ε₁ zz | ε₁ xy | ε₁ xz | ε₁ yz | ε₂ xx | ε₂ yy | ε₂ zz | ε₂ xy | ε₂ xz | ε₂ yz | n | k | α (1/µm) | R (%) |
| --- | --- | --- | --- | --- | --- | --- | --- | --- | --- | --- | --- | --- | --- | --- | --- | --- |
| 0.0 | 4.47 | 4.46 | 4.46 | 0.00 | 0.01 | 0.00 | 0.00 | 0.00 | 0.00 | 0.00 | 0.00 | 0.00 | 2.112 | 0.000 | 0.00 | 12.8 |
| 0.5 | 4.49 | 4.47 | 4.48 | 0.00 | 0.01 | 0.00 | 0.00 | 0.00 | 0.00 | 0.00 | 0.00 | 0.00 | 2.117 | 0.000 | 0.00 | 12.8 |
| 1.0 | 4.54 | 4.53 | 4.54 | 0.00 | 0.01 | 0.01 | 0.00 | 0.00 | 0.00 | 0.00 | 0.00 | 0.00 | 2.130 | 0.000 | 0.00 | 13.0 |
| 1.5 | 4.65 | 4.64 | 4.64 | 0.00 | 0.01 | 0.01 | 0.00 | 0.00 | 0.00 | 0.00 | 0.00 | 0.00 | 2.155 | 0.000 | 0.00 | 13.4 |
| 2.0 | 4.82 | 4.80 | 4.81 | 0.00 | 0.01 | 0.01 | 0.00 | 0.00 | 0.00 | 0.00 | 0.00 | 0.00 | 2.193 | 0.000 | 0.00 | 14.0 |
| 2.1 | 4.86 | 4.85 | 4.85 | 0.00 | 0.01 | 0.01 | 0.00 | 0.00 | 0.00 | 0.00 | 0.00 | 0.00 | 2.203 | 0.000 | 0.00 | 14.1 |
| 2.2 | 4.91 | 4.89 | 4.90 | 0.00 | 0.01 | 0.01 | 0.00 | 0.00 | 0.00 | 0.00 | 0.00 | 0.00 | 2.214 | 0.000 | 0.00 | 14.3 |
| 2.3 | 4.96 | 4.94 | 4.95 | 0.00 | 0.01 | 0.01 | 0.00 | 0.00 | 0.00 | 0.00 | 0.00 | 0.00 | 2.225 | 0.000 | 0.00 | 14.4 |
| 2.4 | 5.01 | 5.00 | 5.01 | 0.00 | 0.01 | 0.01 | 0.00 | 0.00 | 0.00 | 0.00 | 0.00 | 0.00 | 2.238 | 0.000 | 0.00 | 14.6 |
| 2.5 | 5.08 | 5.06 | 5.07 | 0.00 | 0.01 | 0.01 | 0.00 | 0.00 | 0.00 | 0.00 | 0.00 | 0.00 | 2.252 | 0.000 | 0.00 | 14.8 |
| 2.6 | 5.14 | 5.13 | 5.14 | 0.00 | 0.01 | 0.01 | 0.00 | 0.00 | 0.00 | 0.00 | 0.00 | 0.00 | 2.267 | 0.000 | 0.00 | 15.0 |
| 2.7 | 5.22 | 5.21 | 5.22 | 0.00 | 0.01 | 0.01 | 0.00 | 0.00 | 0.00 | 0.00 | 0.00 | 0.00 | 2.284 | 0.000 | 0.00 | 15.3 |
| 2.8 | 5.31 | 5.30 | 5.31 | 0.00 | 0.01 | 0.01 | 0.00 | 0.00 | 0.00 | 0.00 | 0.00 | 0.00 | 2.303 | 0.000 | 0.00 | 15.6 |
| 2.9 | 5.41 | 5.40 | 5.42 | 0.00 | 0.02 | 0.01 | 0.00 | 0.00 | 0.00 | 0.00 | 0.00 | 0.00 | 2.326 | 0.000 | 0.00 | 15.9 |
| 3.0 | 5.53 | 5.52 | 5.54 | 0.00 | 0.02 | 0.02 | 0.00 | 0.00 | 0.00 | 0.00 | 0.00 | 0.00 | 2.352 | 0.000 | 0.00 | 16.3 |
| 3.1 | 5.68 | 5.67 | 5.70 | 0.00 | 0.02 | 0.03 | 0.00 | 0.00 | 0.00 | 0.00 | 0.00 | 0.00 | 2.384 | 0.000 | 0.00 | 16.7 |
| 3.2 | 5.87 | 5.88 | 5.92 | 0.00 | 0.03 | 0.04 | 0.00 | 0.00 | 0.00 | 0.00 | 0.00 | 0.00 | 2.427 | 0.000 | 0.00 | 17.3 |
| 3.3 | 6.20 | 6.25 | 6.34 | 0.01 | 0.04 | 0.09 | 0.02 | 0.04 | 0.09 | 0.01 | 0.01 | 0.03 | 2.503 | 0.010 | 0.32 | 18.4 |
| 3.4 | 6.80 | 6.82 | 6.73 | -0.01 | 0.04 | 0.04 | 0.40 | 0.63 | 0.82 | 0.04 | 0.05 | 0.18 | 2.608 | 0.119 | 4.08 | 20.0 |
| 3.5 | 6.47 | 6.10 | 5.88 | -0.07 | 0.01 | -0.17 | 1.57 | 1.66 | 1.44 | -0.03 | 0.07 | 0.09 | 2.500 | 0.311 | 11.03 | 19.0 |
| 3.6 | 5.46 | 5.32 | 5.54 | 0.03 | -0.08 | -0.08 | 1.04 | 0.79 | 0.59 | -0.08 | 0.07 | -0.05 | 2.339 | 0.172 | 6.29 | 16.3 |
| 3.7 | 5.99 | 6.07 | 6.27 | 0.09 | -0.09 | -0.04 | 0.42 | 0.29 | 0.35 | 0.01 | -0.04 | -0.05 | 2.473 | 0.071 | 2.65 | 18.0 |
| 3.8 | 6.65 | 6.71 | 6.78 | 0.01 | -0.04 | 0.03 | 0.66 | 0.72 | 0.75 | 0.10 | -0.08 | -0.04 | 2.595 | 0.137 | 5.28 | 19.8 |
| 3.9 | 6.74 | 6.61 | 6.86 | -0.11 | 0.02 | 0.00 | 1.33 | 1.39 | 1.41 | 0.03 | -0.10 | 0.07 | 2.609 | 0.264 | 10.42 | 20.3 |
| 4.0 | 6.50 | 6.34 | 6.56 | -0.09 | 0.07 | -0.09 | 1.50 | 1.41 | 1.71 | -0.07 | -0.03 | -0.01 | 2.560 | 0.300 | 12.18 | 19.8 |
| 4.1 | 6.52 | 6.45 | 6.40 | -0.03 | 0.02 | -0.04 | 1.61 | 1.39 | 1.82 | -0.11 | -0.01 | -0.04 | 2.560 | 0.314 | 13.05 | 19.8 |
| 4.2 | 6.46 | 6.63 | 6.32 | 0.04 | 0.01 | -0.01 | 1.85 | 1.67 | 1.88 | -0.11 | -0.03 | -0.07 | 2.568 | 0.351 | 14.93 | 20.1 |
| 4.3 | 6.30 | 6.41 | 6.21 | 0.06 | 0.03 | 0.04 | 1.97 | 2.00 | 2.02 | -0.07 | -0.07 | -0.01 | 2.542 | 0.392 | 17.11 | 19.9 |
| 4.4 | 6.13 | 6.25 | 6.03 | 0.09 | 0.09 | -0.02 | 1.97 | 1.94 | 1.92 | -0.08 | -0.09 | 0.01 | 2.507 | 0.387 | 17.28 | 19.5 |
| 4.5 | 6.12 | 6.28 | 6.14 | 0.13 | 0.16 | -0.03 | 1.73 | 1.90 | 1.76 | -0.01 | -0.02 | -0.03 | 2.511 | 0.357 | 16.30 | 19.4 |
| 4.6 | 6.48 | 6.38 | 6.42 | 0.08 | 0.13 | -0.03 | 1.61 | 1.88 | 1.74 | 0.03 | 0.03 | -0.04 | 2.558 | 0.341 | 15.90 | 19.9 |
| 4.7 | 6.89 | 6.60 | 6.65 | 0.09 | 0.16 | -0.03 | 1.86 | 1.93 | 1.95 | 0.02 | 0.07 | -0.06 | 2.617 | 0.366 | 17.44 | 20.8 |
| 4.8 | 7.01 | 6.81 | 6.85 | 0.04 | 0.09 | -0.02 | 2.31 | 2.13 | 2.14 | 0.08 | 0.17 | -0.10 | 2.657 | 0.413 | 20.07 | 21.5 |
| 4.9 | 7.06 | 7.04 | 7.06 | -0.01 | -0.05 | 0.05 | 2.56 | 2.44 | 2.56 | 0.02 | 0.12 | -0.17 | 2.696 | 0.467 | 23.20 | 22.3 |
| 5.0 | 7.17 | 7.11 | 6.96 | 0.03 | 0.00 | 0.16 | 3.04 | 2.89 | 3.03 | -0.05 | 0.00 | -0.14 | 2.717 | 0.550 | 27.86 | 23.0 |
| 5.1 | 6.84 | 7.04 | 6.77 | 0.14 | 0.10 | 0.24 | 3.50 | 3.37 | 3.35 | -0.05 | 0.06 | -0.06 | 2.699 | 0.631 | 32.63 | 23.3 |
| 5.2 | 6.55 | 6.66 | 6.47 | 0.22 | 0.06 | 0.27 | 3.62 | 3.79 | 3.58 | 0.12 | 0.18 | 0.10 | 2.652 | 0.691 | 36.39 | 23.2 |
| 5.3 | 6.37 | 6.31 | 6.29 | 0.04 | -0.10 | 0.17 | 3.59 | 3.81 | 3.53 | 0.25 | 0.16 | 0.21 | 2.609 | 0.698 | 37.52 | 22.8 |
| 5.4 | 6.43 | 6.14 | 6.23 | -0.07 | -0.08 | 0.08 | 3.70 | 3.83 | 3.63 | 0.13 | 0.05 | 0.25 | 2.603 | 0.715 | 39.11 | 22.8 |
| 5.5 | 6.33 | 5.98 | 6.16 | 0.02 | -0.08 | -0.03 | 3.89 | 3.77 | 3.59 | 0.09 | 0.09 | 0.28 | 2.585 | 0.725 | 40.43 | 22.7 |
| 5.6 | 6.25 | 6.06 | 6.33 | -0.01 | -0.16 | -0.19 | 4.01 | 3.70 | 3.66 | 0.21 | 0.04 | 0.25 | 2.597 | 0.730 | 41.41 | 22.9 |
| 5.7 | 6.23 | 6.17 | 6.40 | -0.17 | -0.13 | -0.26 | 4.08 | 3.78 | 3.87 | 0.24 | -0.08 | 0.09 | 2.613 | 0.748 | 43.22 | 23.2 |
| 5.8 | 6.35 | 6.42 | 6.58 | -0.31 | -0.06 | -0.23 | 4.31 | 3.98 | 4.13 | 0.11 | -0.11 | -0.01 | 2.656 | 0.780 | 45.82 | 24.0 |
| 5.9 | 6.21 | 6.41 | 6.54 | -0.35 | 0.06 | -0.18 | 4.76 | 4.59 | 4.76 | -0.05 | -0.11 | -0.07 | 2.676 | 0.879 | 52.55 | 25.1 |
| 6.0 | 5.84 | 5.99 | 6.00 | -0.31 | 0.05 | -0.16 | 4.90 | 4.88 | 5.14 | -0.27 | 0.02 | -0.08 | 2.617 | 0.950 | 57.80 | 25.1 |
| 6.1 | 5.74 | 5.75 | 5.63 | -0.07 | 0.00 | -0.16 | 4.99 | 4.93 | 5.04 | -0.41 | 0.00 | -0.15 | 2.578 | 0.967 | 59.80 | 24.9 |
| 6.2 | 5.43 | 5.54 | 5.61 | 0.18 | -0.02 | -0.07 | 5.12 | 5.01 | 5.08 | -0.31 | 0.00 | -0.21 | 2.552 | 0.994 | 62.44 | 25.0 |
| 6.3 | 5.32 | 5.39 | 5.39 | 0.22 | -0.04 | -0.02 | 4.99 | 4.94 | 5.24 | -0.11 | -0.08 | -0.20 | 2.524 | 1.001 | 63.95 | 24.8 |
| 6.4 | 5.33 | 5.47 | 5.22 | 0.13 | 0.05 | 0.00 | 5.07 | 4.99 | 5.15 | 0.00 | -0.10 | -0.21 | 2.520 | 1.006 | 65.25 | 24.8 |
| 6.5 | 5.31 | 5.41 | 5.29 | 0.04 | 0.06 | 0.07 | 5.14 | 5.25 | 5.20 | -0.01 | -0.06 | -0.30 | 2.529 | 1.028 | 67.72 | 25.1 |
| 6.6 | 5.27 | 5.12 | 5.19 | -0.01 | 0.11 | 0.28 | 5.29 | 5.32 | 5.39 | -0.09 | -0.11 | -0.26 | 2.514 | 1.061 | 70.94 | 25.4 |
| 6.7 | 5.29 | 5.15 | 5.15 | 0.05 | 0.18 | 0.30 | 5.31 | 5.13 | 5.42 | -0.25 | -0.01 | -0.07 | 2.511 | 1.052 | 71.46 | 25.3 |
| 6.8 | 5.51 | 5.49 | 5.23 | 0.30 | 0.13 | 0.28 | 5.62 | 5.22 | 5.62 | -0.29 | 0.00 | -0.07 | 2.561 | 1.072 | 73.86 | 26.0 |
| 6.9 | 5.36 | 5.73 | 5.17 | 0.52 | 0.27 | 0.39 | 6.14 | 5.76 | 5.97 | -0.07 | 0.00 | 0.05 | 2.595 | 1.148 | 80.25 | 27.2 |
| 7.0 | 5.02 | 5.50 | 4.91 | 0.47 | 0.28 | 0.33 | 6.41 | 6.36 | 6.20 | 0.25 | 0.23 | 0.22 | 2.578 | 1.226 | 86.98 | 27.9 |
| 7.1 | 4.89 | 5.21 | 4.84 | 0.28 | 0.13 | 0.23 | 6.48 | 6.64 | 6.30 | 0.35 | 0.31 | 0.30 | 2.564 | 1.262 | 90.84 | 28.2 |
| 7.2 | 4.86 | 5.05 | 4.83 | 0.18 | 0.03 | 0.15 | 6.95 | 7.06 | 6.64 | 0.44 | 0.35 | 0.41 | 2.585 | 1.331 | 97.10 | 29.2 |
| 7.3 | 4.33 | 4.59 | 4.60 | -0.03 | -0.15 | -0.17 | 7.38 | 7.49 | 7.16 | 0.49 | 0.33 | 0.46 | 2.561 | 1.433 | 106.03 | 30.5 |
| 7.4 | 3.84 | 4.13 | 4.04 | -0.22 | -0.22 | -0.32 | 7.39 | 7.71 | 7.48 | 0.36 | 0.19 | 0.11 | 2.503 | 1.503 | 112.76 | 31.1 |
| 7.5 | 3.72 | 3.63 | 3.61 | -0.25 | -0.21 | -0.12 | 7.48 | 7.90 | 7.55 | 0.24 | 0.08 | 0.00 | 2.462 | 1.552 | 117.98 | 31.6 |
| 7.6 | 3.33 | 3.15 | 3.22 | -0.34 | -0.11 | -0.11 | 7.89 | 8.00 | 7.72 | 0.14 | 0.05 | 0.00 | 2.423 | 1.624 | 125.11 | 32.5 |
| 7.7 | 2.65 | 2.59 | 2.69 | -0.26 | -0.16 | 0.04 | 8.00 | 8.05 | 7.70 | -0.09 | 0.14 | -0.05 | 2.344 | 1.689 | 131.79 | 33.2 |
| 7.8 | 2.18 | 2.12 | 2.44 | -0.11 | -0.27 | 0.04 | 7.85 | 7.92 | 7.65 | -0.06 | 0.03 | 0.17 | 2.277 | 1.714 | 135.51 | 33.4 |
| 7.9 | 1.83 | 1.76 | 2.02 | -0.07 | -0.21 | -0.14 | 7.78 | 7.83 | 7.78 | -0.07 | -0.09 | 0.15 | 2.223 | 1.753 | 140.38 | 34.0 |
| 8.0 | 1.44 | 1.32 | 1.56 | -0.07 | -0.16 | -0.19 | 7.70 | 7.74 | 7.62 | 0.03 | -0.11 | 0.01 | 2.152 | 1.787 | 144.87 | 34.4 |
| 8.1 | 1.07 | 0.93 | 1.30 | -0.15 | -0.10 | -0.11 | 7.63 | 7.53 | 7.54 | -0.09 | -0.20 | -0.07 | 2.091 | 1.810 | 148.58 | 34.8 |
| 8.2 | 0.63 | 0.64 | 0.90 | 0.03 | 0.07 | -0.03 | 7.43 | 7.26 | 7.47 | -0.16 | -0.16 | -0.06 | 2.018 | 1.830 | 152.12 | 35.2 |
| 8.3 | 0.37 | 0.48 | 0.64 | 0.10 | 0.06 | -0.01 | 7.21 | 7.04 | 7.28 | 0.01 | -0.03 | -0.03 | 1.961 | 1.830 | 153.93 | 35.3 |
| 8.4 | 0.09 | 0.40 | 0.36 | 0.00 | 0.03 | 0.00 | 7.08 | 7.02 | 7.35 | 0.04 | 0.00 | 0.01 | 1.928 | 1.853 | 157.80 | 35.8 |
| 8.5 | -0.27 | -0.05 | -0.23 | 0.00 | 0.00 | -0.10 | 6.87 | 7.09 | 7.24 | 0.03 | 0.03 | -0.03 | 1.856 | 1.905 | 164.10 | 37.0 |
| 8.6 | -0.55 | -0.50 | -0.68 | -0.05 | -0.05 | 0.04 | 6.50 | 6.75 | 6.78 | 0.03 | -0.03 | -0.15 | 1.750 | 1.908 | 166.29 | 37.5 |
| 8.7 | -0.62 | -0.72 | -0.86 | -0.02 | 0.06 | 0.14 | 6.20 | 6.39 | 6.36 | -0.04 | -0.07 | -0.03 | 1.678 | 1.883 | 166.08 | 37.4 |
| 8.8 | -0.70 | -0.81 | -0.98 | 0.02 | 0.09 | 0.15 | 6.04 | 6.07 | 6.01 | -0.03 | 0.05 | 0.06 | 1.623 | 1.861 | 165.98 | 37.3 |
| 8.9 | -0.89 | -0.92 | -1.01 | 0.09 | 0.01 | 0.08 | 5.92 | 5.95 | 5.70 | -0.02 | 0.10 | 0.17 | 1.580 | 1.853 | 167.19 | 37.4 |
| 9.0 | -1.13 | -1.17 | -1.05 | 0.10 | -0.03 | -0.04 | 5.69 | 5.68 | 5.51 | 0.09 | 0.08 | 0.16 | 1.520 | 1.851 | 168.87 | 37.8 |
| 9.1 | -1.31 | -1.23 | -1.15 | 0.05 | -0.06 | -0.04 | 5.33 | 5.37 | 5.34 | 0.15 | 0.08 | 0.07 | 1.459 | 1.833 | 169.04 | 38.0 |
| 9.2 | -1.31 | -1.33 | -1.29 | -0.02 | -0.11 | -0.01 | 5.02 | 5.12 | 5.09 | 0.20 | 0.04 | 0.14 | 1.403 | 1.810 | 168.78 | 38.0 |
| 9.3 | -1.31 | -1.32 | -1.34 | -0.16 | -0.10 | -0.12 | 4.76 | 4.82 | 4.79 | 0.18 | -0.01 | 0.15 | 1.350 | 1.773 | 167.16 | 37.7 |
| 9.4 | -1.24 | -1.26 | -1.28 | -0.21 | -0.07 | -0.16 | 4.60 | 4.67 | 4.52 | 0.03 | -0.02 | 0.06 | 1.324 | 1.736 | 165.41 | 37.1 |
| 9.5 | -1.31 | -1.30 | -1.20 | -0.11 | -0.09 | -0.13 | 4.45 | 4.53 | 4.38 | -0.06 | -0.02 | 0.01 | 1.296 | 1.718 | 165.42 | 37.0 |
| 9.6 | -1.30 | -1.33 | -1.19 | -0.05 | -0.06 | -0.11 | 4.22 | 4.37 | 4.29 | 0.00 | -0.10 | 0.00 | 1.266 | 1.696 | 164.99 | 36.8 |
| 9.7 | -1.23 | -1.36 | -1.23 | -0.08 | 0.03 | -0.08 | 4.05 | 4.21 | 4.10 | 0.01 | -0.07 | 0.00 | 1.233 | 1.671 | 164.29 | 36.6 |
| 9.8 | -1.14 | -1.36 | -1.08 | -0.07 | 0.02 | -0.11 | 3.99 | 4.01 | 3.97 | 0.04 | 0.01 | 0.01 | 1.219 | 1.637 | 162.61 | 35.9 |
| 9.9 | -1.19 | -1.29 | -1.10 | -0.14 | -0.04 | -0.13 | 3.95 | 3.89 | 4.02 | 0.04 | 0.00 | -0.02 | 1.212 | 1.632 | 163.71 | 35.9 |
| 10.0 | -1.20 | -1.28 | -1.16 | -0.16 | -0.02 | -0.13 | 3.81 | 3.82 | 3.93 | -0.04 | -0.01 | -0.06 | 1.188 | 1.621 | 164.28 | 35.9 |
| 10.1 | -1.16 | -1.29 | -1.21 | -0.12 | -0.06 | -0.10 | 3.79 | 3.73 | 3.88 | -0.08 | -0.01 | -0.11 | 1.177 | 1.614 | 165.27 | 36.0 |
| 10.2 | -1.26 | -1.34 | -1.32 | -0.10 | -0.04 | -0.04 | 3.76 | 3.69 | 3.80 | -0.10 | -0.08 | -0.11 | 1.155 | 1.624 | 167.90 | 36.6 |
| 10.3 | -1.36 | -1.43 | -1.42 | -0.06 | 0.05 | -0.03 | 3.65 | 3.55 | 3.67 | -0.12 | -0.06 | -0.06 | 1.114 | 1.627 | 169.80 | 37.4 |
| 10.4 | -1.47 | -1.45 | -1.48 | -0.01 | 0.03 | -0.04 | 3.53 | 3.39 | 3.47 | -0.11 | 0.04 | -0.08 | 1.071 | 1.616 | 170.37 | 38.0 |
| 10.5 | -1.53 | -1.44 | -1.47 | -0.01 | -0.06 | -0.01 | 3.29 | 3.24 | 3.32 | -0.07 | 0.03 | -0.08 | 1.030 | 1.594 | 169.66 | 38.2 |
| 10.6 | -1.45 | -1.43 | -1.47 | -0.02 | -0.07 | 0.01 | 3.13 | 3.16 | 3.16 | -0.10 | -0.03 | -0.08 | 1.005 | 1.569 | 168.56 | 38.0 |
| 10.7 | -1.47 | -1.49 | -1.44 | 0.03 | -0.05 | 0.02 | 3.03 | 3.05 | 3.05 | -0.10 | -0.08 | -0.05 | 0.978 | 1.557 | 168.81 | 38.3 |
| 10.8 | -1.43 | -1.48 | -1.45 | 0.06 | 0.02 | 0.01 | 2.85 | 2.85 | 2.94 | -0.06 | -0.08 | -0.06 | 0.942 | 1.530 | 167.43 | 38.3 |
| 10.9 | -1.35 | -1.37 | -1.42 | 0.04 | 0.03 | 0.03 | 2.77 | 2.74 | 2.81 | -0.01 | -0.02 | -0.06 | 0.927 | 1.497 | 165.36 | 37.7 |
| 11.0 | -1.31 | -1.34 | -1.36 | 0.01 | -0.01 | 0.06 | 2.73 | 2.72 | 2.72 | -0.03 | -0.02 | -0.03 | 0.921 | 1.479 | 164.84 | 37.3 |
| 11.1 | -1.32 | -1.37 | -1.34 | 0.04 | -0.01 | 0.02 | 2.71 | 2.65 | 2.69 | -0.02 | -0.05 | 0.03 | 0.910 | 1.474 | 165.84 | 37.5 |
| 11.2 | -1.39 | -1.39 | -1.39 | 0.01 | 0.02 | -0.02 | 2.63 | 2.55 | 2.64 | 0.03 | -0.05 | -0.01 | 0.885 | 1.474 | 167.28 | 38.2 |
| 11.3 | -1.41 | -1.36 | -1.44 | -0.05 | 0.02 | -0.01 | 2.51 | 2.45 | 2.51 | 0.00 | -0.02 | -0.02 | 0.854 | 1.460 | 167.26 | 38.7 |
| 11.4 | -1.43 | -1.37 | -1.45 | -0.05 | 0.02 | -0.03 | 2.40 | 2.40 | 2.40 | -0.04 | -0.03 | -0.03 | 0.828 | 1.450 | 167.56 | 39.2 |
| 11.5 | -1.44 | -1.43 | -1.46 | -0.02 | 0.04 | 0.00 | 2.25 | 2.28 | 2.24 | -0.08 | -0.02 | -0.05 | 0.785 | 1.436 | 167.42 | 40.2 |
| 11.6 | -1.37 | -1.41 | -1.39 | 0.02 | 0.03 | 0.02 | 2.09 | 2.09 | 2.09 | -0.08 | 0.00 | -0.03 | 0.749 | 1.396 | 164.16 | 40.2 |
| 11.7 | -1.29 | -1.30 | -1.30 | 0.05 | 0.02 | 0.00 | 2.02 | 1.98 | 2.01 | -0.06 | 0.00 | -0.03 | 0.738 | 1.357 | 160.87 | 39.3 |
| 11.8 | -1.23 | -1.24 | -1.26 | 0.05 | 0.03 | 0.01 | 1.96 | 1.95 | 1.96 | -0.03 | 0.00 | -0.05 | 0.733 | 1.334 | 159.57 | 38.7 |
| 11.9 | -1.20 | -1.22 | -1.23 | 0.05 | 0.01 | 0.04 | 1.92 | 1.87 | 1.88 | -0.03 | 0.02 | -0.04 | 0.718 | 1.316 | 158.72 | 38.7 |
| 12.0 | -1.19 | -1.18 | -1.19 | 0.04 | -0.02 | 0.06 | 1.86 | 1.80 | 1.82 | -0.02 | 0.00 | -0.02 | 0.705 | 1.297 | 157.70 | 38.5 |
| 12.1 | -1.19 | -1.14 | -1.16 | 0.05 | 0.01 | 0.04 | 1.78 | 1.73 | 1.75 | -0.02 | -0.02 | 0.01 | 0.686 | 1.277 | 156.62 | 38.6 |
| 12.2 | -1.13 | -1.09 | -1.12 | 0.06 | 0.02 | 0.02 | 1.67 | 1.68 | 1.68 | 0.01 | -0.01 | 0.01 | 0.671 | 1.250 | 154.52 | 38.3 |
| 12.3 | -1.05 | -1.05 | -1.08 | 0.05 | 0.03 | 0.01 | 1.64 | 1.63 | 1.61 | 0.03 | 0.01 | 0.01 | 0.663 | 1.226 | 152.79 | 37.9 |
| 12.4 | -1.04 | -1.00 | -1.01 | 0.03 | 0.00 | 0.01 | 1.61 | 1.59 | 1.55 | 0.05 | 0.02 | 0.01 | 0.657 | 1.204 | 151.29 | 37.4 |
| 12.5 | -1.02 | -0.99 | -0.97 | 0.00 | -0.01 | 0.00 | 1.55 | 1.57 | 1.52 | 0.03 | 0.00 | 0.00 | 0.650 | 1.191 | 150.88 | 37.2 |
| 12.6 | -1.00 | -1.00 | -0.94 | 0.00 | 0.01 | 0.01 | 1.49 | 1.49 | 1.48 | 0.01 | 0.00 | 0.00 | 0.633 | 1.174 | 149.98 | 37.4 |
| 12.7 | -0.97 | -0.94 | -0.90 | 0.00 | 0.01 | 0.00 | 1.42 | 1.40 | 1.44 | 0.02 | 0.00 | -0.01 | 0.617 | 1.149 | 147.96 | 37.3 |
| 12.8 | -0.91 | -0.87 | -0.87 | -0.01 | 0.02 | 0.03 | 1.35 | 1.36 | 1.40 | 0.01 | 0.01 | -0.01 | 0.611 | 1.122 | 145.51 | 36.6 |
| 12.9 | -0.84 | -0.83 | -0.84 | -0.01 | 0.01 | 0.02 | 1.30 | 1.34 | 1.36 | 0.01 | 0.02 | 0.02 | 0.608 | 1.099 | 143.64 | 35.9 |
| 13.0 | -0.78 | -0.80 | -0.81 | -0.01 | 0.00 | 0.00 | 1.29 | 1.31 | 1.33 | -0.01 | 0.03 | 0.02 | 0.608 | 1.079 | 142.19 | 35.2 |
| 13.5 | -0.68 | -0.68 | -0.67 | -0.02 | 0.00 | -0.01 | 1.20 | 1.15 | 1.18 | 0.01 | -0.01 | 0.02 | 0.582 | 1.008 | 137.98 | 33.9 |
| 14.0 | -0.54 | -0.53 | -0.53 | 0.00 | -0.01 | -0.01 | 1.03 | 1.06 | 1.03 | 0.00 | 0.00 | -0.02 | 0.564 | 0.924 | 131.09 | 31.6 |
| 14.5 | -0.42 | -0.41 | -0.42 | 0.00 | 0.00 | -0.01 | 0.94 | 0.96 | 0.98 | 0.00 | 0.00 | -0.01 | 0.560 | 0.854 | 125.54 | 29.2 |
| 15.0 | -0.35 | -0.37 | -0.38 | -0.01 | -0.01 | -0.01 | 0.86 | 0.86 | 0.89 | -0.01 | -0.01 | -0.02 | 0.537 | 0.811 | 123.24 | 28.9 |
| 15.5 | -0.26 | -0.25 | -0.27 | 0.02 | 0.01 | 0.01 | 0.76 | 0.76 | 0.77 | -0.01 | 0.00 | -0.01 | 0.521 | 0.731 | 114.89 | 26.8 |
| 16.0 | -0.18 | -0.17 | -0.18 | 0.01 | 0.01 | 0.01 | 0.72 | 0.70 | 0.71 | 0.00 | 0.00 | 0.00 | 0.526 | 0.675 | 109.41 | 24.4 |
| 16.5 | -0.08 | -0.09 | -0.11 | 0.01 | 0.00 | 0.01 | 0.67 | 0.68 | 0.68 | -0.01 | -0.01 | 0.01 | 0.544 | 0.621 | 103.87 | 21.4 |
| 17.0 | -0.06 | -0.05 | -0.07 | 0.01 | 0.01 | 0.01 | 0.67 | 0.67 | 0.65 | 0.01 | 0.00 | 0.01 | 0.552 | 0.602 | 103.79 | 20.4 |
| 17.5 | -0.04 | -0.03 | -0.04 | 0.01 | 0.00 | -0.01 | 0.59 | 0.60 | 0.59 | 0.00 | 0.01 | 0.00 | 0.528 | 0.561 | 99.57 | 20.3 |
| 18.0 | -0.01 | 0.00 | 0.01 | 0.01 | 0.00 | 0.01 | 0.57 | 0.56 | 0.55 | 0.01 | 0.01 | 0.01 | 0.530 | 0.529 | 96.47 | 19.1 |
| 18.5 | 0.01 | 0.03 | 0.03 | 0.00 | 0.00 | -0.01 | 0.50 | 0.52 | 0.51 | 0.01 | 0.00 | 0.00 | 0.517 | 0.495 | 92.78 | 18.8 |
| 19.0 | 0.06 | 0.05 | 0.05 | 0.00 | 0.00 | -0.01 | 0.44 | 0.45 | 0.45 | 0.01 | 0.00 | 0.01 | 0.502 | 0.445 | 85.71 | 18.2 |
| 19.5 | 0.10 | 0.11 | 0.12 | -0.01 | 0.00 | 0.00 | 0.40 | 0.40 | 0.40 | 0.00 | -0.01 | -0.01 | 0.512 | 0.391 | 77.18 | 16.1 |
| 20.0 | 0.16 | 0.16 | 0.16 | 0.00 | 0.00 | 0.00 | 0.37 | 0.37 | 0.37 | 0.00 | 0.00 | 0.00 | 0.531 | 0.352 | 71.33 | 13.9 |
| 20.5 | 0.19 | 0.19 | 0.19 | 0.00 | 0.00 | 0.00 | 0.35 | 0.35 | 0.35 | 0.00 | 0.00 | 0.00 | 0.542 | 0.323 | 67.21 | 12.7 |
| 21.0 | 0.22 | 0.24 | 0.23 | 0.00 | 0.00 | 0.00 | 0.32 | 0.33 | 0.32 | 0.00 | 0.00 | 0.00 | 0.562 | 0.291 | 61.89 | 10.9 |
| 21.5 | 0.25 | 0.25 | 0.25 | 0.00 | 0.00 | 0.00 | 0.31 | 0.31 | 0.30 | 0.00 | 0.00 | 0.00 | 0.567 | 0.269 | 58.65 | 10.3 |
| 22.0 | 0.28 | 0.28 | 0.29 | 0.01 | 0.00 | 0.00 | 0.29 | 0.28 | 0.29 | 0.00 | 0.00 | 0.00 | 0.583 | 0.247 | 55.04 | 9.1 |
| 22.5 | 0.30 | 0.30 | 0.29 | 0.00 | 0.00 | 0.00 | 0.26 | 0.26 | 0.27 | 0.00 | 0.00 | 0.00 | 0.587 | 0.224 | 51.18 | 8.6 |
| 23.0 | 0.32 | 0.32 | 0.32 | 0.00 | 0.00 | 0.00 | 0.25 | 0.26 | 0.26 | 0.01 | 0.00 | 0.00 | 0.603 | 0.211 | 49.08 | 7.7 |
| 23.5 | 0.34 | 0.34 | 0.34 | 0.00 | 0.00 | 0.00 | 0.23 | 0.23 | 0.22 | 0.00 | 0.00 | 0.00 | 0.610 | 0.185 | 43.99 | 7.1 |
| 24.0 | 0.35 | 0.35 | 0.35 | 0.00 | 0.00 | 0.00 | 0.22 | 0.22 | 0.21 | 0.00 | 0.00 | 0.00 | 0.619 | 0.176 | 42.81 | 6.6 |

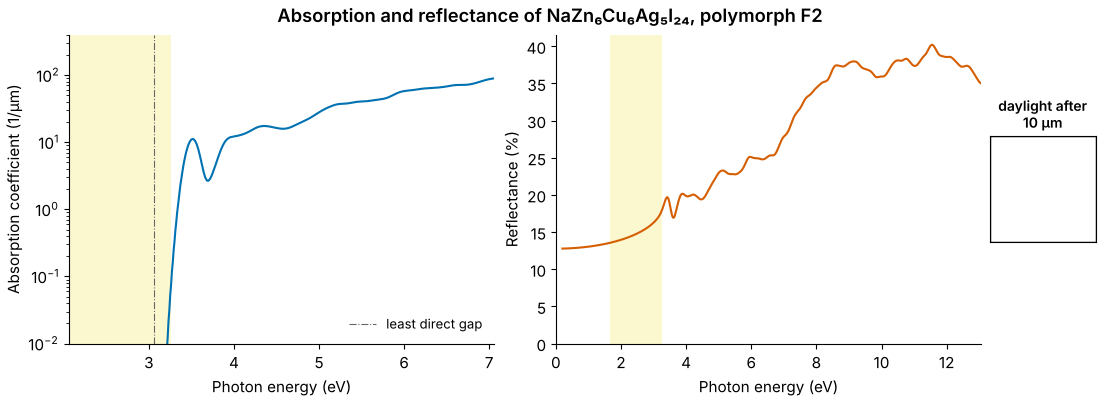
Ordering F2-199 (P1). The absorption coefficient of the mean permittivity (left), and the reflectance face on as a mean over polarisations, smoothed by 0.05 eV (middle), moved up by 0.95 eV to HSE06's gap. Yellow marks the visible range. The square is the colour of daylight after 10 µm of the crystal, with no loss to reflection.

Daylight that has passed 10 µm of the crystal has the CIELAB coordinates L* 100, a* 0, b* 0, which is colourless. With no shift it has L* 86, a* 20, b* 143, which is yellow. Daylight and the eye are the CIE's standards, D65 and the observer of 1931. Excitons, which are left out, absorb below the gap, and so could colour it.

These are the most prominent peaks of the mean ε₂ between bands below 13 eV, after smoothing by 0.1 eV. The shares are those of the transitions within 0.25 eV of each, by the shells on which they start and end.

| Energy (eV) | ε₂ | Largest shares |
| --- | --- | --- |
| 3.52 | 1.00 | Cu d → Zn s 19%, Cu d → I p 18% and Cu d → I s 17% |
| 7.70 | 7.85 | Cu d → I d 11%, I p → I p 9% and Cu d → I p 8% |

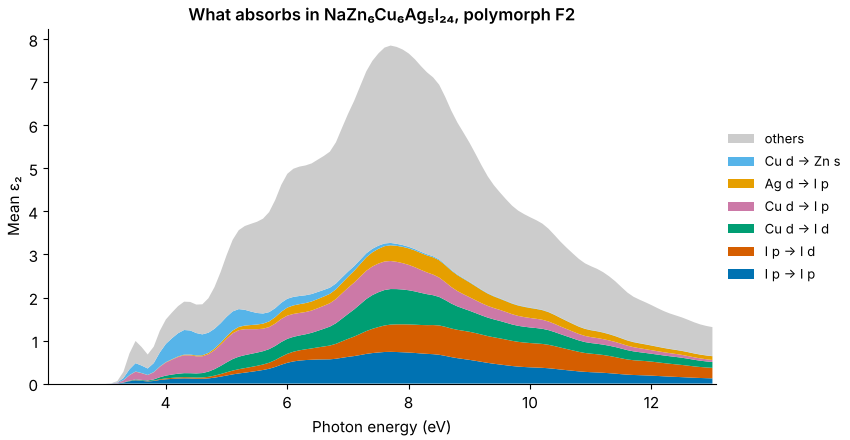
Ordering F2-199 (P1). The mean ε₂, moved up by 0.95 eV to HSE06's gap, smoothed by 0.1 eV and split by the shells on which its transitions start and end. The shares are those at the coarser mesh's points, by the states' weights in the atoms' spheres.

#### Energy loss and films

A fast electron loses energy in proportion to −Im(1/ε), which peaks at a plasmon, where ε₁ passes through zero. A peak at which ε₁ stays far from zero comes from transitions between bands, and the main plasmon can lie above the range shown. Local fields, which are left out, move such peaks, and transitions above 30 eV count here only by their static part.

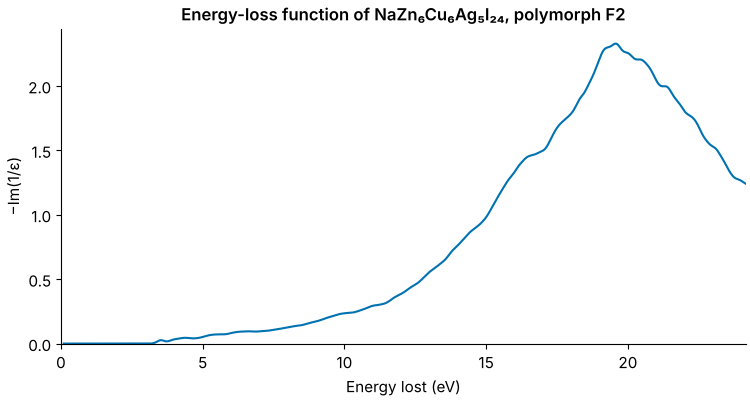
Ordering F2-199 (P1). The loss function of the mean permittivity, as fast electrons would see it at small angles, moved up by 0.95 eV to HSE06's gap, smoothed by 0.1 eV.

| Peak (eV) | −Im(1/ε) | ε₁ there | ε₂ there |
| --- | --- | --- | --- |
| 19.56 | 2.33 | 0.12 | 0.39 |

A free-standing film of thickness d passes the share |(1 − r²) e^(iδ) / (1 − r² e^(2iδ))|² of the light, with r = (√ε − 1)/(√ε + 1) and δ = 2π √ε d/λ. The table gives it in %, for the mean permittivity.

| Wavelength (nm) | 50 nm | 200 nm | 1000 nm |
| --- | --- | --- | --- |
| 193 | 2.4 | 0.0 | 0.0 |
| 248 | 16.4 | 0.2 | 0.0 |
| 355 | 38.0 | 8.0 | 0.0 |
| 405 | 53.1 | 57.7 | 62.3 |
| 486 | 55.1 | 86.9 | 65.2 |
| 589 | 60.5 | 56.7 | 56.7 |
| 656 | 64.2 | 64.3 | 63.4 |
| 1064 | 80.5 | 81.1 | 99.8 |
| 1550 | 89.4 | 60.0 | 73.4 |
| 2500 | 95.5 | 65.9 | 68.7 |

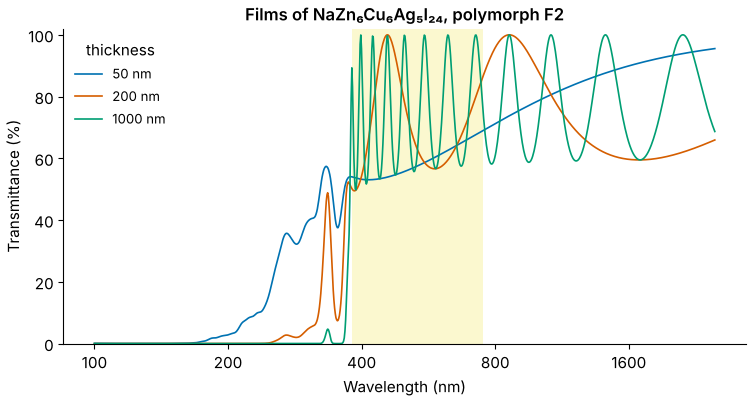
Ordering F2-199 (P1). The transmittance of free-standing films of fine grains, with their interference fringes, moved up by 0.95 eV to HSE06's gap. Yellow marks the visible range.

#### Refractive index

Under the gap the principal indices are the roots of the tensor's eigenvalues, and the birefringence is the greatest less the least. The lattice's part, which lowers the index in the infrared, is left out.

| Wavelength (nm) | Least | Middle | Greatest | Mean | Birefringence |
| --- | --- | --- | --- | --- | --- |
| 486 | 2.256 | 2.258 | 2.264 | 2.259 | 0.008 |
| 589 | 2.201 | 2.202 | 2.207 | 2.203 | 0.007 |
| 656 | 2.181 | 2.182 | 2.187 | 2.183 | 0.006 |
| 1064 | 2.135 | 2.136 | 2.141 | 2.137 | 0.006 |
| 1550 | 2.122 | 2.122 | 2.127 | 2.124 | 0.006 |
| 2500 | 2.114 | 2.115 | 2.120 | 2.117 | 0.006 |
| 5000 | 2.111 | 2.112 | 2.117 | 2.113 | 0.006 |

The Abbe number is (n₅₈₉ − 1)/(n₄₈₆ − n₆₅₆) = 1.2034/0.07600 = 16. Infrared phonons and excitons, which are missing, would both lower it.

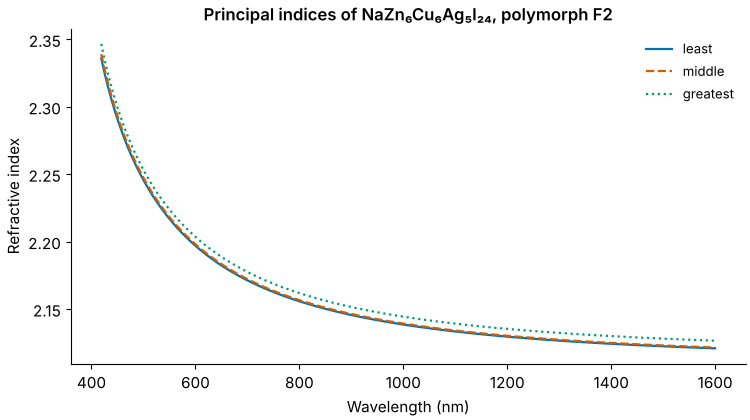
Ordering F2-199 (P1). The three principal refractive indices where the crystal doesn't absorb by direct transitions, moved up by 0.95 eV to HSE06's gap. The lattice's part is left out.

Up to 2.29 eV the mean permittivity fits Sellmeier's form n² = 2.4535 + 2.0077 λ²/(λ² − 0.05693), with λ in µm, and misses by 2.1e-04 as a root mean square. From it come the group index, n − λ dn/dλ, and the dispersion of the group velocity, λ³/(2πc²) d²n/dλ². The lattice's part, which turns the dispersion negative in the infrared, is left out.

| Wavelength (nm) | Index | Group index | Dispersion (fs²/mm) |
| --- | --- | --- | --- |
| 589 | 2.203 | 2.417 | 823 |
| 656 | 2.183 | 2.345 | 664 |
| 1064 | 2.137 | 2.190 | 315 |
| 1550 | 2.124 | 2.147 | 199 |
| 2500 | 2.117 | 2.125 | 118 |

#### Excitons

The band structure's run gave the edges' curvatures along x, y and z, as inverse masses in units of the free electron's: 0.420, 1.953, 0.441 for holes and 4.000, 3.885, 4.000 for electrons. Their means are 0.938 and 3.962, so the reduced mass is μ = 1/(0.938 + 3.962) = 0.204. With the electronic permittivity ε = 4.46, the hydrogen model binds an exciton by 13.606 eV × μ/ε² = 140 meV, at a radius of 0.529 Å × ε/μ = 11.6 Å. The model leaves out the masses' anisotropy, and the lattice's own screening, which would lower the binding. kT at 300 K is 25.9 meV.

#### As a solar absorber

A film of thickness d with a mirror behind it absorbs the share 1 − exp(−2αd) of each energy in the standard spectrum AM1.5G (ASTM G173, 1000 W/m²), which gives its short-circuit current J. Its dark current is taken as the emission of a perfect absorber with its gap of 3.0599 eV, without spin–orbit coupling, at 300 K: J₀ = 2πq (kT)³ (x² + 2x + 2) exp(−x)/(h³c²) = 1.54e-45 mA/cm², with q the electron's charge and x the gap over kT. So a weak edge lowers the current, and isn't allowed to raise the open-circuit voltage, V = kT ln(J/J₀ + 1)/q. The efficiency is the greatest power on the diode's curve, J × V × the fill factor, over the sunlight's. All the sunlight above the gap would give 1.5 mA/cm² and 3.9%, which is Shockley and Queisser's limit. Defects, reflection and transport are left out.

| Thickness (nm) | J (mA/cm²) | Share of the light above the gap (%) | V (V) | Fill factor | Efficiency (%) |
| --- | --- | --- | --- | --- | --- |
| 50 | 0.32 | 21 | 2.638 | 0.945 | 0.8 |
| 100 | 0.49 | 31 | 2.649 | 0.946 | 1.2 |
| 200 | 0.64 | 41 | 2.656 | 0.946 | 1.6 |
| 500 | 0.77 | 50 | 2.661 | 0.946 | 1.9 |
| 1000 | 0.83 | 54 | 2.663 | 0.946 | 2.1 |
| 2000 | 0.88 | 57 | 2.664 | 0.946 | 2.2 |
| 5000 | 0.93 | 60 | 2.666 | 0.946 | 2.4 |

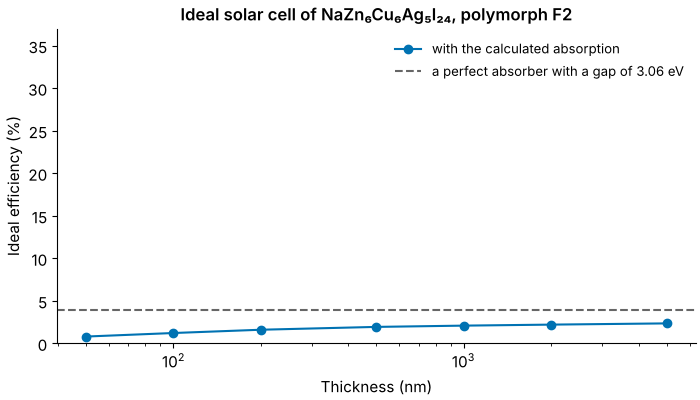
Ordering F2-199 (P1). An ideal solar cell's efficiency against the film's thickness, with two passes of the light and a perfect absorber's dark current.

#### Error bars

Each value was found again from the coarser mesh's spectrum, and its error bar is the size of the change. That covers the sampling of the Brillouin zone alone. The last column has each value with r²SCAN+rVV10's own gap, and so shows how much it hangs on the functional. Neither covers excitons, local fields or the lattice's motion.

|  | Finer mesh | Coarser mesh | ± | With no shift |
| --- | --- | --- | --- | --- |
| Mean electronic permittivity after the shift | 4.461 | 4.444 | 0.017 | 5.002 |
| Least principal permittivity | 4.452 | 4.400 | 0.052 | 4.991 |
| Greatest principal permittivity | 4.476 | 4.472 | 0.004 | 5.020 |
| Mean index at 589 nm | 2.2034 | 2.1984 | 0.0051 | – |
| Birefringence at 589 nm without local fields | 0.0067 | 0.0254 | 0.0188 | – |
| Abbe number | 15.8 | 16.0 | 0.1 | – |
| Energy at which absorption first reaches 1 per µm (eV) | 3.337 | 3.362 | 0.026 | 2.396 |
| Absorption 0.5 eV above the least direct gap (1/µm) | 9.48 | 13.57 | 4.09 | 6.80 |
| Absorption 1 eV above the least direct gap (1/µm) | 12.62 | 8.76 | 3.86 | 9.50 |
| Ideal solar efficiency of a 500 nm film (%) | 1.94 | 1.80 | 0.14 | 12.59 |
| Ideal solar efficiency of a 2 µm film (%) | 2.21 | 2.02 | 0.18 | 13.93 |
| Solar limit of a perfect absorber with the same gap (%) | 3.93 | 3.93 | 0.00 | 20.58 |
| Reflectance at 589 nm (%) | 14.11 | 14.04 | 0.07 | 17.32 |

### Ordering F2-1 (P1)

#### Set-up

The cell has 42 atoms, and these vectors in Å, which fix the axes x, y and z and all fractional coordinates: a₁ = (11.4489, 0.0026, 0.0086); a₂ = (-3.2940, 11.0071, 0.0044); a₃ = (-3.2235, -4.3708, 10.7984). The ground state is that of r²SCAN+rVV10 in VASP, at 600 eV on a 2×2×2 mesh, with 408 valence electrons.

```
       N       E                     dE             d eps       ncg     rms          rms(c)
DAV:   1    -0.814941011567E+03   -0.81494E+03   -0.10489E+01  6195   0.174E+01    0.599E+00
DAV:   2    -0.814824046982E+03    0.11696E+00   -0.15392E+00  6660   0.141E+01    0.431E+00
DAV:   3    -0.814835968842E+03   -0.11922E-01   -0.24432E-01  6315   0.443E+00    0.221E+00
DAV:   4    -0.814837785354E+03   -0.18165E-02   -0.86587E-02  6720   0.211E+00    0.469E-01
DAV:   5    -0.814837782238E+03    0.31158E-05   -0.18881E-02  6345   0.134E+00    0.298E-01
DAV:   6    -0.814837892992E+03   -0.11075E-03   -0.53731E-03  7155   0.446E-01    0.236E-01
DAV:   7    -0.814837870879E+03    0.22113E-04   -0.10234E-03  6885   0.198E-01    0.141E-01
DAV:   8    -0.814837753932E+03    0.11695E-03   -0.20404E-04  6270   0.133E-01    0.353E-02
DAV:   9    -0.814837775647E+03   -0.21716E-04   -0.52389E-05  3960   0.798E-02    0.212E-02
DAV:  10    -0.814837774170E+03    0.14776E-05   -0.12072E-05  2775   0.331E-02
   1 F= -.81483777E+03 E0= -.81483777E+03  d E =-.183573E-17
```

Its density was then held while many empty bands were found on other meshes. ε₂ is the sum of the squared dipoles of all the vertical transitions at each energy, broadened by Gaussians of 0.1 eV, since tetrahedra need too much memory in so large a cell. This treats electrons and holes as independent, so it has no excitons, no local fields and no transitions that need a phonon. These are the optical run's main settings.

```
ENCUT = 600
NBANDS = 578
ISMEAR = 0
SIGMA = 0.1
METAGGA = R2SCAN
LUSE_VDW = True
BPARAM = 11.95
CPARAM = 0.0093
ICHARG = 11
LOPTICS = True
OMEGAMAX = 120
NEDOS = 12001
CSHIFT = 1e-06
```

#### Convergence

Both meshes are moved off Γ by half a step, along each axis that has more than one point. A point that lies right on a light band's edge gives that edge too much weight, and here the edge is at Γ.

On the 2×2×1 mesh VASP's real part begins with the static tensor:

```
  frequency dependent      REAL DIELECTRIC FUNCTION (independent particle, no local field effects) density-density
     E(ev)        X           Y           Z
    0.000000    5.008624    5.028709    5.034063
```

On the 3×3×2 mesh VASP's real part begins with the static tensor:

```
  frequency dependent      REAL DIELECTRIC FUNCTION (independent particle, no local field effects) density-density
     E(ev)        X           Y           Z
    0.000000    5.060982    5.056607    5.020545
```

| Mesh | Distinct points | Bands | Complete to (eV) | Least direct gap (eV) | ε₁(0) along x | Along y | Along z | Mean |
| --- | --- | --- | --- | --- | --- | --- | --- | --- |
| 2×2×1 | 2 | 600 | 23.44 | 2.639 | 5.008 | 5.028 | 5.034 | 5.023 |
| 3×3×2 | 9 | 600 | 23.38 | 2.554 | 5.060 | 5.056 | 5.020 | 5.045 |

A run is complete up to its top band's lowest level, measured from the valence top. VASP rounds the number of bands up to suit its processors, so two meshes can have unlike numbers. The finer mesh is the one used from here on. As a check, the static limit was also summed directly from the dipoles at the mesh's points, as ε = 1 + (8π e²/V) Σ w r²/ΔE, where r² is the squared dipole as a mean over x, y and z, with e² = 14.400 eV Å, V = 1361.54 Å³ and w each point's weight with its spins. That gives 5.045, against 5.046 from VASP. Up to 21 eV, where both runs are complete, this sum is 4.992 on the coarser mesh and 5.014 on the finer. The table shows how this sum and the oscillator strengths build up with the transitions' energy.

| Up to (eV) | ε₁(0) so far | Electrons' worth of strength |
| --- | --- | --- |
| 3 | 1.105 | 0.75 |
| 4 | 1.475 | 5.16 |
| 5 | 2.012 | 15.97 |
| 6 | 2.641 | 34.84 |
| 7 | 3.372 | 65.54 |
| 8 | 3.958 | 97.87 |
| 9 | 4.311 | 122.83 |
| 10 | 4.535 | 142.65 |
| 12 | 4.767 | 169.65 |
| 14 | 4.873 | 187.15 |
| 16 | 4.936 | 200.98 |
| 18 | 4.978 | 212.96 |
| 20 | 5.004 | 222.12 |
| 22 | 5.022 | 229.83 |
| 24 | 5.034 | 236.09 |
| 26 | 5.041 | 240.11 |
| 28 | 5.043 | 241.83 |
| 30 | 5.044 | 242.55 |
| all | 5.045 | 246.67 |

A complete set of bands would give about the cell's 408 electrons, so 161 are missing, all in transitions above 23.38 eV. One electron's strength at the energy ΔE adds (4π e² ħ²/mV)/ΔE² = 1.01 eV²/ΔE² to the static permittivity. So the permittivity here is too low, by at most 161 × 1.01/23.38² = 0.30, and by less as far as those transitions lie higher.

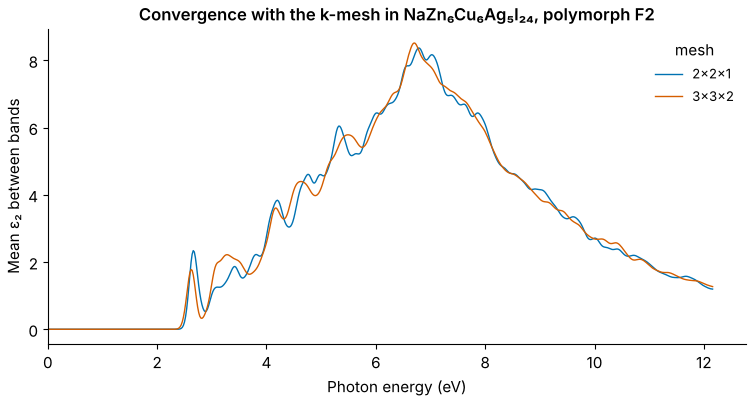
Ordering F2-1 (P1). The mean ε₂ of transitions between bands on each k-mesh, as calculated, with no shift and no further smoothing.

#### The gap

The band edges were sought on the finer mesh and in a further run at the held density, at Γ and at the band edges' own points. These are VASP's levels in eV round the gap, where the edges and the least direct gap lie.

```
 k-point     2 :       0.0000    0.0000    0.0000
  band No.  band energies     occupation
    203       2.8981      2.00000
    204       2.9329      2.00000
    205       5.1016      0.00000
    206       5.8867      0.00000
```

So r²SCAN+rVV10 has the valence top at Γ and the conduction bottom at Γ, and its gap is 5.1016 − 2.9329 = 2.169 eV. The least direct gap is 2.169 eV, at Γ.

A semilocal functional tends to make gaps too narrow, so the levels were calculated again in the hybrid HSE06. A gap needs fewer k-points than a spectrum does. It was run at 500 eV on a 2×2×1 mesh, with the band edges' own points added at no weight where the mesh lacks them. r²SCAN was run first with the same settings and no rVV10, to give the starting orbitals and a gap to compare with.

```
 k-point     1 :       0.0000    0.0000    0.0000
  band No.  band energies     occupation
    203       2.9154      2.00000
    204       2.9508      2.00000
    205       5.1534      0.00000
    206       5.9135      0.00000
```

Its gap is 5.1534 − 2.9508 = 2.203 eV, and its least direct gap among these few points 2.203 eV. The hybrid then took these settings and cycles.

```
ENCUT = 500
NBANDS = 240
GGA = PE
LHFCALC = True
HFSCREEN = 0.20787
PRECFOCK = Fast
```

```
       N       E                     dE             d eps       ncg     rms          rms(c)
DAV:   1    -0.977417610515E+02   -0.97742E+02   -0.52447E+00  3480   0.250E+01    0.207E+00
DAV:   2    -0.979406991384E+02   -0.19894E+00   -0.23948E+00  2925   0.739E+00    0.289E+00
DAV:   3    -0.979426941583E+02   -0.19950E-02   -0.30325E-01  3495   0.296E+00    0.226E+00
DAV:   4    -0.979356887313E+02    0.70054E-02   -0.54127E-02  3420   0.137E+00    0.177E+00
DAV:   5    -0.979339983507E+02    0.16904E-02   -0.12492E-02  2415   0.567E-01    0.131E+00
DAV:   6    -0.979325854051E+02    0.14129E-02   -0.17704E-03  1380   0.295E-01    0.943E-01
DAV:   7    -0.979318535900E+02    0.73182E-03   -0.12741E-03  1230   0.163E-01    0.678E-01
DAV:   8    -0.979314843110E+02    0.36928E-03   -0.58132E-04  1170   0.159E-01
   1 F= -.97931484E+02 E0= -.97931484E+02  d E =-.236917E-15
```

These are its levels at every point that was run.

```
 k-point     1 :       0.0000    0.0000    0.0000
  band No.  band energies     occupation
    203       2.2208      2.00000
    204       2.2380      2.00000
    205       5.3077      0.00000
    206       6.1625      0.00000
 k-point     2 :       0.5000    0.0000    0.0000
  band No.  band energies     occupation
    203       2.0792      2.00000
    204       2.1143      2.00000
    205       5.7644      0.00000
    206       6.1352      0.00000
 k-point     3 :       0.0000    0.5000    0.0000
  band No.  band energies     occupation
    203       2.0727      2.00000
    204       2.1123      2.00000
    205       5.7884      0.00000
    206       6.1291      0.00000
 k-point     4 :       0.5000    0.5000    0.0000
  band No.  band energies     occupation
    203       1.8955      2.00000
    204       1.9218      2.00000
    205       6.1087      0.00000
    206       6.1421      0.00000
```

The valence top lies at Γ and the conduction bottom at Γ, so the gap is 5.3077 − 2.2380 = 3.070 eV. Among these points the least direct gap is 3.070 eV, at Γ. At the same settings the hybrid thus changes the gap by +0.867 eV. Those settings, with no rVV10, a lower cutoff and fewer points, take the gap from r²SCAN+rVV10's 2.169 to 2.203 eV, which no error bar here covers. Against the gap of the spectrum's own bands, HSE06's lies 3.0697 − 2.1687 = 0.9010 eV higher. Moving all their empty levels up by that puts their least direct gap at 2.169 + 0.901 = 3.07 eV.

For an error bar both were run again on a 1×1×1 mesh. First r²SCAN, then HSE06:

```
 k-point     1 :       0.0000    0.0000    0.0000
  band No.  band energies     occupation
    203       2.9233      2.00000
    204       2.9579      2.00000
    205       5.1553      0.00000
    206       5.9150      0.00000
```

```
 k-point     1 :       0.0000    0.0000    0.0000
  band No.  band energies     occupation
    203       2.2156      2.00000
    204       2.2329      2.00000
    205       5.3246      0.00000
    206       6.1705      0.00000
```

Here the gaps are 5.1553 − 2.9579 = 2.197 eV and 5.3246 − 2.2329 = 3.092 eV, so the hybrid's change is +0.894 eV. HSE06's gaps on the two meshes differ by |3.0697 − 3.0917| = 0.0220 eV.

Heavy atoms' orbitals make up part of the band edges, so r²SCAN was also run with spinors and spin–orbit coupling, self-consistently on a 1×1×1 mesh with the band edges' own points added. Without the coupling it gave edges that are already printed above. These are the edges with it, where each level holds one electron.

```
 k-point     1 :       0.0000    0.0000    0.0000
  band No.  band energies     occupation
    405       3.0868      1.00000
    406       3.0868      1.00000
    407       3.1056      1.00000
    408       3.1056      1.00000
    409       5.1567      0.00000
    410       5.1567      0.00000
    411       5.8938      0.00000
    412       5.8938      0.00000
```

The gap goes from 5.1553 − 2.9579 = 2.197 eV to 5.1567 − 3.1056 = 2.051 eV, a change of -0.146 eV. Added to HSE06's gap, that gives 2.92 eV. The spectrum below leaves the coupling out.

#### Which transitions are allowed

A transition's oscillator strength along an axis is f = ΔE |r|² / (ħ²/2m), with r the dipole between its two states, read from VASP's file WAVEDER. It is added up over degenerate levels, for one spin. ħ²/2m is 3.810 eV Å². Here and below, physical constants are CODATA's. V1 is the highest filled band and C1 the lowest empty one. Here a transition counts as allowed if f reaches 0.05 along some axis, as forbidden if it stays under 0.001, and as weak in between. These are the lowest at the points of the further run, among those from at most the 11 highest filled bands to at most the 7 lowest empty ones, with r²SCAN+rVV10's own energies.

At (-0.167, -0.167, 0.25):

| ΔE (eV) | From | To | r² along x, y, z (Å²) | f along x | f along y | f along z | Kind |
| --- | --- | --- | --- | --- | --- | --- | --- |
| 2.554 | V1 (Cu d 59% and I p 35%) | C1 (Zn s 29%, I p 26% and I s 25%) | 0.1020, 0.2777, 1.8747 | 0.0684 | 0.1862 | 1.2566 | allowed |
| 2.648 | V2 (Cu d 58% and I p 34%) | C1 (Zn s 29%, I p 26% and I s 25%) | 0.9457, 0.5268, 0.0307 | 0.6573 | 0.3661 | 0.0213 | allowed |
| 2.735 | V3 (Cu d 65% and I p 29%) | C1 (Zn s 29%, I p 26% and I s 25%) | 0.0189, 0.0201, 0.0158 | 0.0136 | 0.0145 | 0.0114 | weak |
| 2.744 | V4 (Cu d 64% and I p 28%) | C1 (Zn s 29%, I p 26% and I s 25%) | 0.1649, 0.0264, 0.0673 | 0.1188 | 0.0190 | 0.0485 | allowed |
| 2.765 | V5 (Cu d 66% and I p 28%) | C1 (Zn s 29%, I p 26% and I s 25%) | 0.0312, 0.0050, 0.0081 | 0.0226 | 0.0036 | 0.0059 | weak |
| 2.791 | V6 (Cu d 68% and I p 26%) | C1 (Zn s 29%, I p 26% and I s 25%) | 0.0064, 0.0037, 0.0000 | 0.0047 | 0.0027 | 0.0000 | weak |
| 2.811 | V7 (Cu d 70% and I p 24%) | C1 (Zn s 29%, I p 26% and I s 25%) | 0.0003, 0.0071, 0.0029 | 0.0003 | 0.0052 | 0.0021 | weak |
| 2.874 | V8 (Cu d 66% and I p 25%) | C1 (Zn s 29%, I p 26% and I s 25%) | 0.0425, 0.1119, 0.0248 | 0.0320 | 0.0844 | 0.0187 | allowed |
| 2.943 | V9 (Cu d 75% and I p 21%) | C1 (Zn s 29%, I p 26% and I s 25%) | 0.0032, 0.0023, 0.0035 | 0.0025 | 0.0018 | 0.0027 | weak |
| 2.963 | V10 (Cu d 73% and I p 21%) | C1 (Zn s 29%, I p 26% and I s 25%) | 0.0001, 0.0003, 0.0012 | 0.0001 | 0.0002 | 0.0009 | forbidden |
| 2.969 | V11 (Cu d 73% and I p 20%) | C1 (Zn s 29%, I p 26% and I s 25%) | 0.0002, 0.0003, 0.0010 | 0.0001 | 0.0003 | 0.0008 | forbidden |
| 3.000 | V1 (Cu d 59% and I p 35%) | C2 (Zn s 46% and I p 30%) | 0.0005, 0.0001, 0.0017 | 0.0004 | 0.0001 | 0.0013 | weak |

At Γ:

| ΔE (eV) | From | To | r² along x, y, z (Å²) | f along x | f along y | f along z | Kind |
| --- | --- | --- | --- | --- | --- | --- | --- |
| 2.169 | V1 (Cu d 58% and I p 35%) | C1 (I s 34%, Zn s 29% and I p 16%) | 0.3970, 1.5728, 1.2910 | 0.2260 | 0.8953 | 0.7349 | allowed |
| 2.204 | V2 (Cu d 55% and I p 37%) | C1 (I s 34%, Zn s 29% and I p 16%) | 0.2118, 1.6327, 1.4049 | 0.1225 | 0.9443 | 0.8125 | allowed |
| 2.213 | V3 (Cu d 54% and I p 38%) | C1 (I s 34%, Zn s 29% and I p 16%) | 2.7964, 0.0108, 0.5404 | 1.6240 | 0.0063 | 0.3138 | allowed |
| 2.440 | V4 (Cu d 71% and I p 24%) | C1 (I s 34%, Zn s 29% and I p 16%) | 0.0001, 0.0006, 0.0013 | 0.0001 | 0.0004 | 0.0008 | forbidden |
| 2.454 | V5 (Cu d 72% and I p 23%) | C1 (I s 34%, Zn s 29% and I p 16%) | 0.0026, 0.0004, 0.0007 | 0.0017 | 0.0003 | 0.0004 | weak |
| 2.470 | V6 (Cu d 71% and I p 23%) | C1 (I s 34%, Zn s 29% and I p 16%) | 0.0053, 0.0005, 0.0000 | 0.0035 | 0.0003 | 0.0000 | weak |
| 2.487 | V7 (Cu d 71% and I p 23%) | C1 (I s 34%, Zn s 29% and I p 16%) | 0.0005, 0.0062, 0.0000 | 0.0003 | 0.0040 | 0.0000 | weak |
| 2.526 | V8 (Cu d 68% and I p 23%) | C1 (I s 34%, Zn s 29% and I p 16%) | 0.0110, 0.0200, 0.0000 | 0.0073 | 0.0133 | 0.0000 | weak |
| 2.575 | V9 (Cu d 73% and I p 22%) | C1 (I s 34%, Zn s 29% and I p 16%) | 0.0026, 0.0031, 0.0017 | 0.0017 | 0.0021 | 0.0011 | weak |
| 2.590 | V10 (Cu d 74% and I p 21%) | C1 (I s 34%, Zn s 29% and I p 16%) | 0.0000, 0.0005, 0.0001 | 0.0000 | 0.0003 | 0.0001 | forbidden |
| 2.657 | V11 (Cu d 73% and I p 21%) | C1 (I s 34%, Zn s 29% and I p 16%) | 0.0000, 0.0008, 0.0015 | 0.0000 | 0.0006 | 0.0011 | weak |
| 2.954 | V1 (Cu d 58% and I p 35%) | C2 (Zn s 47% and I p 30%) | 0.0001, 0.0000, 0.0000 | 0.0000 | 0.0000 | 0.0000 | forbidden |

The lowest transition, at Γ, goes from Cu d 58% and I p 35% to I s 34%, Zn s 29% and I p 16%. It is allowed, with f = 0.895 along y.

#### The spectrum

These are rows of VASP's imaginary part, every 0.1 eV and then every 0.5, on the 3×3×2 mesh, from just under the gap, before any shift.

```
  frequency dependent IMAGINARY DIELECTRIC FUNCTION (independent particle, no local field effects) density-density
     E(ev)      X         Y         Z
    1.900000    0.000000    0.000000    0.000000
    2.000000    0.000000    0.000000    0.000000
    2.100000    0.000000    0.000000    0.000000
    2.200000    0.000000    0.000001    0.000004
    2.300000    0.000097    0.000264    0.001594
    2.400000    0.009176    0.021664    0.095785
    2.500000    0.256771    0.410198    0.865515
    2.600000    1.617817    1.706664    1.545386
    2.700000    1.661744    1.222415    0.781816
    2.800000    0.454876    0.346093    0.262883
    2.900000    0.507539    0.684376    0.539711
    3.000000    1.269428    1.213164    1.615391
    3.100000    1.955074    1.690506    2.285083
    3.200000    2.163834    2.031549    2.180495
    3.300000    2.355451    2.062972    2.206867
    3.400000    2.357909    1.990640    1.937499
    3.500000    2.063397    2.100772    1.870767
    3.600000    1.709996    1.890065    1.695353
    3.700000    1.506016    1.782615    1.576963
    3.800000    1.565816    1.895233    1.837815
    3.900000    1.838866    2.116712    2.350440
    4.000000    2.536252    2.546160    2.710484
    4.100000    3.428315    3.378685    3.255131
    4.200000    3.586217    3.672659    3.373921
    4.300000    3.262688    3.312993    3.260666
    4.400000    3.412647    3.538249    3.613459
    4.500000    4.042240    4.325085    4.061584
    4.600000    4.606596    4.700814    3.863545
    4.700000    4.854504    4.675524    3.502938
    4.800000    4.630377    4.259701    3.475774
    4.900000    4.101438    3.992088    3.848275
    5.000000    4.035867    4.003784    4.581707
    5.100000    4.578255    4.411556    5.147883
    5.200000    5.034307    4.940944    5.222319
    5.300000    5.534379    5.296256    5.301439
    5.400000    6.137991    5.629644    5.326433
    5.500000    6.186478    5.757733    5.392926
    5.600000    5.856661    5.745491    5.473041
    5.700000    5.281440    5.646257    5.403239
    5.800000    5.195828    5.675952    5.500130
    5.900000    5.593982    5.947303    5.892942
    6.000000    6.117828    6.369503    6.174083
    6.100000    6.453825    6.784487    6.262021
    6.200000    6.585840    6.867621    6.504582
    6.300000    7.020708    7.038843    6.842959
    6.400000    7.326681    7.189642    6.756880
    6.500000    7.684083    7.643656    7.226527
    6.600000    8.343214    8.249067    7.912857
    6.700000    8.463314    8.513368    8.557835
    6.800000    8.105613    8.186057    8.428251
    6.900000    7.948010    8.013808    7.893138
    7.000000    7.904008    7.887567    7.682225
    7.100000    7.554295    7.656818    7.450688
    7.200000    7.239166    7.348182    7.259444
    7.300000    7.121239    7.099185    7.322965
    7.400000    7.186659    6.854214    7.161670
    7.500000    6.914659    6.745096    7.138495
    7.600000    6.673055    6.787700    7.001251
    7.700000    6.556608    6.716145    6.674287
    7.800000    6.319686    6.499397    6.301159
    7.900000    6.004451    6.113395    6.216397
    8.000000    5.733004    5.862618    6.005418
    8.100000    5.413518    5.452801    5.627258
    8.200000    5.133148    5.110764    5.208640
    8.300000    4.904778    4.759071    4.917397
    8.400000    4.747374    4.557412    4.765268
    8.500000    4.646628    4.546498    4.684805
    8.600000    4.470927    4.517190    4.594974
    8.700000    4.343543    4.420316    4.445815
    8.800000    4.153938    4.336953    4.212049
    8.900000    3.919692    4.143112    4.075575
    9.000000    3.821919    3.901973    3.875573
    9.100000    3.746102    3.766804    3.871993
    9.200000    3.641001    3.666431    3.880357
    9.300000    3.620774    3.382936    3.730496
    9.400000    3.660303    3.328549    3.590117
    9.500000    3.491012    3.313116    3.351866
    9.600000    3.357577    3.141901    3.156203
    9.700000    3.154120    3.120741    3.069383
    9.800000    2.881214    2.978243    2.947722
    9.900000    2.780917    2.769525    2.766115
   10.000000    2.679991    2.653225    2.726367
   10.100000    2.649106    2.675091    2.712967
   10.200000    2.626562    2.673747    2.623423
   10.300000    2.564254    2.556849    2.529794
   10.400000    2.594011    2.555453    2.549029
   10.500000    2.439597    2.432986    2.434917
   10.600000    2.228609    2.234993    2.201382
   10.700000    2.040679    2.097842    2.076932
   10.800000    2.075344    2.057531    2.101994
   10.900000    2.043032    1.983150    2.084462
   11.000000    1.886950    1.867475    1.949736
   11.100000    1.768218    1.787500    1.803780
   11.200000    1.702170    1.732580    1.698502
   11.300000    1.668422    1.713273    1.683948
   11.400000    1.663273    1.651229    1.675272
   11.500000    1.604977    1.571248    1.600155
   11.600000    1.496188    1.537039    1.503185
   11.700000    1.460404    1.488135    1.455322
   11.800000    1.435574    1.464825    1.447582
   11.900000    1.396789    1.427169    1.448154
   12.000000    1.342179    1.363764    1.369277
   12.100000    1.303937    1.322212    1.264807
   12.500000    1.199306    1.193654    1.248973
   13.000000    1.043617    1.042054    1.051585
   13.500000    0.989707    0.948031    0.989704
   14.000000    0.865523    0.866308    0.860611
   14.500000    0.791274    0.793736    0.768076
   15.000000    0.708146    0.706985    0.718580
   15.500000    0.674269    0.650095    0.692666
   16.000000    0.684668    0.650670    0.648036
   16.500000    0.593220    0.618801    0.601314
   17.000000    0.556938    0.573735    0.537293
   17.500000    0.527936    0.523564    0.528054
   18.000000    0.459233    0.455782    0.461980
   18.500000    0.387058    0.401395    0.390020
   19.000000    0.376451    0.383867    0.388191
   19.500000    0.360129    0.358665    0.368844
   20.000000    0.327459    0.328384    0.333124
   20.500000    0.309335    0.315156    0.315623
   21.000000    0.293316    0.284580    0.293219
   21.500000    0.274146    0.271705    0.280903
   22.000000    0.255912    0.247734    0.261568
   22.500000    0.228788    0.231554    0.230455
   23.000000    0.218303    0.218487    0.222532
```

Every transition under 30 eV was moved up by the 0.901 eV that brings the gap to HSE06's, with its dipole kept, and ε₁ was found again. That takes the mean static permittivity from 5.05 to 4.53, with principal values from 4.50 to 4.54.

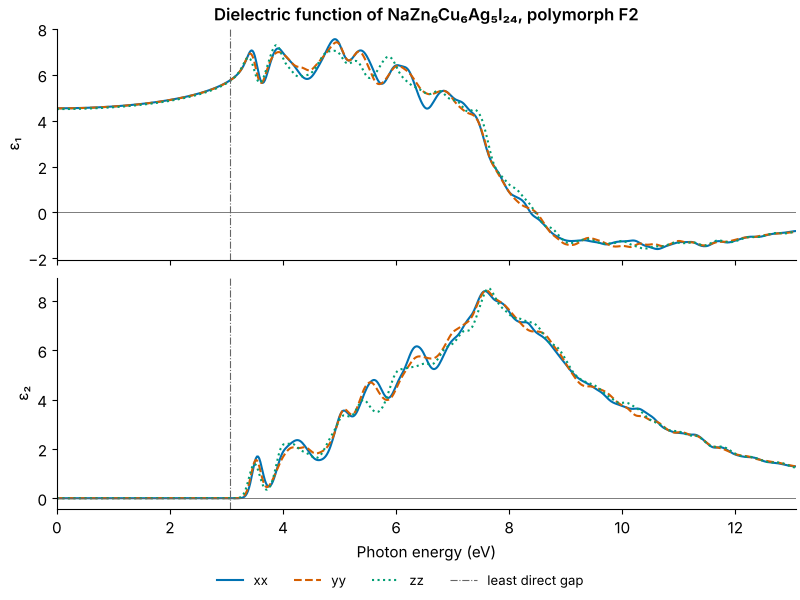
Ordering F2-1 (P1). The real (top) and imaginary (bottom) diagonal parts of the dielectric tensor from independent transitions in r²SCAN+rVV10, moved up by 0.90 eV to HSE06's gap, smoothed by 0.05 eV.

The table gives the tensor that results, in the axes above, each value as a mean over 0.02 eV. The complex index is n + ik = √ε, the absorption coefficient is α = 4πk/λ, and the reflectance face on is |(√ε − 1)/(√ε + 1)|². In the table n, k and α are those of the mean of the tensor's diagonal, and R is the mean over its three principal polarisations.

| Energy (eV) | ε₁ xx | ε₁ yy | ε₁ zz | ε₁ xy | ε₁ xz | ε₁ yz | ε₂ xx | ε₂ yy | ε₂ zz | ε₂ xy | ε₂ xz | ε₂ yz | n | k | α (1/µm) | R (%) |
| --- | --- | --- | --- | --- | --- | --- | --- | --- | --- | --- | --- | --- | --- | --- | --- | --- |
| 0.0 | 4.54 | 4.53 | 4.50 | 0.00 | 0.01 | 0.00 | 0.00 | 0.00 | 0.00 | 0.00 | 0.00 | 0.00 | 2.127 | 0.000 | 0.00 | 13.0 |
| 0.5 | 4.56 | 4.55 | 4.52 | 0.00 | 0.01 | 0.00 | 0.00 | 0.00 | 0.00 | 0.00 | 0.00 | 0.00 | 2.132 | 0.000 | 0.00 | 13.1 |
| 1.0 | 4.62 | 4.62 | 4.58 | 0.00 | 0.01 | 0.00 | 0.00 | 0.00 | 0.00 | 0.00 | 0.00 | 0.00 | 2.146 | 0.000 | 0.00 | 13.3 |
| 1.5 | 4.73 | 4.72 | 4.69 | 0.00 | 0.01 | 0.00 | 0.00 | 0.00 | 0.00 | 0.00 | 0.00 | 0.00 | 2.171 | 0.000 | 0.00 | 13.6 |
| 2.0 | 4.90 | 4.90 | 4.86 | 0.00 | 0.01 | 0.00 | 0.00 | 0.00 | 0.00 | 0.00 | 0.00 | 0.00 | 2.211 | 0.000 | 0.00 | 14.2 |
| 2.1 | 4.95 | 4.94 | 4.91 | 0.00 | 0.01 | 0.00 | 0.00 | 0.00 | 0.00 | 0.00 | 0.00 | 0.00 | 2.221 | 0.000 | 0.00 | 14.4 |
| 2.2 | 5.00 | 4.99 | 4.96 | 0.00 | 0.01 | 0.00 | 0.00 | 0.00 | 0.00 | 0.00 | 0.00 | 0.00 | 2.232 | 0.000 | 0.00 | 14.5 |
| 2.3 | 5.05 | 5.04 | 5.01 | 0.00 | 0.01 | 0.00 | 0.00 | 0.00 | 0.00 | 0.00 | 0.00 | 0.00 | 2.244 | 0.000 | 0.00 | 14.7 |
| 2.4 | 5.11 | 5.10 | 5.07 | 0.00 | 0.01 | 0.00 | 0.00 | 0.00 | 0.00 | 0.00 | 0.00 | 0.00 | 2.257 | 0.000 | 0.00 | 14.9 |
| 2.5 | 5.18 | 5.17 | 5.13 | 0.00 | 0.01 | 0.00 | 0.00 | 0.00 | 0.00 | 0.00 | 0.00 | 0.00 | 2.271 | 0.000 | 0.00 | 15.1 |
| 2.6 | 5.25 | 5.24 | 5.21 | 0.00 | 0.01 | 0.00 | 0.00 | 0.00 | 0.00 | 0.00 | 0.00 | 0.00 | 2.287 | 0.000 | 0.00 | 15.3 |
| 2.7 | 5.33 | 5.32 | 5.29 | 0.00 | 0.01 | 0.00 | 0.00 | 0.00 | 0.00 | 0.00 | 0.00 | 0.00 | 2.305 | 0.000 | 0.00 | 15.6 |
| 2.8 | 5.42 | 5.41 | 5.38 | 0.00 | 0.01 | 0.00 | 0.00 | 0.00 | 0.00 | 0.00 | 0.00 | 0.00 | 2.325 | 0.000 | 0.00 | 15.9 |
| 2.9 | 5.53 | 5.52 | 5.49 | 0.00 | 0.01 | 0.00 | 0.00 | 0.00 | 0.00 | 0.00 | 0.00 | 0.00 | 2.348 | 0.000 | 0.00 | 16.2 |
| 3.0 | 5.66 | 5.65 | 5.62 | 0.00 | 0.02 | 0.00 | 0.00 | 0.00 | 0.00 | 0.00 | 0.00 | 0.00 | 2.375 | 0.000 | 0.00 | 16.6 |
| 3.1 | 5.81 | 5.80 | 5.78 | 0.00 | 0.02 | 0.01 | 0.00 | 0.00 | 0.00 | 0.00 | 0.00 | 0.00 | 2.408 | 0.000 | 0.00 | 17.1 |
| 3.2 | 6.02 | 6.02 | 6.02 | 0.00 | 0.03 | 0.03 | 0.00 | 0.00 | 0.00 | 0.00 | 0.00 | 0.00 | 2.453 | 0.000 | 0.00 | 17.7 |
| 3.3 | 6.34 | 6.37 | 6.45 | 0.00 | 0.07 | 0.08 | 0.01 | 0.02 | 0.08 | 0.00 | 0.02 | 0.03 | 2.528 | 0.007 | 0.24 | 18.8 |
| 3.4 | 6.99 | 7.02 | 6.93 | -0.03 | 0.06 | 0.05 | 0.28 | 0.47 | 0.83 | 0.01 | 0.13 | 0.22 | 2.644 | 0.100 | 3.43 | 20.4 |
| 3.5 | 7.07 | 6.61 | 6.07 | -0.01 | -0.10 | -0.28 | 1.66 | 1.78 | 1.61 | -0.10 | 0.11 | 0.13 | 2.587 | 0.325 | 11.54 | 20.2 |
| 3.6 | 5.50 | 5.37 | 5.49 | 0.12 | -0.12 | -0.16 | 1.61 | 1.11 | 0.77 | -0.02 | 0.01 | -0.11 | 2.349 | 0.248 | 9.06 | 16.7 |
| 3.7 | 5.83 | 6.11 | 6.20 | 0.10 | -0.09 | -0.10 | 0.44 | 0.31 | 0.25 | 0.07 | -0.07 | -0.09 | 2.460 | 0.068 | 2.56 | 17.8 |
| 3.8 | 6.74 | 6.77 | 7.01 | 0.01 | -0.02 | -0.02 | 0.49 | 0.67 | 0.53 | 0.20 | -0.10 | -0.17 | 2.618 | 0.108 | 4.14 | 20.1 |
| 3.9 | 7.26 | 7.03 | 7.45 | -0.17 | 0.10 | 0.13 | 1.26 | 1.19 | 1.59 | 0.09 | -0.02 | 0.03 | 2.703 | 0.249 | 9.84 | 21.5 |
| 4.0 | 6.94 | 6.91 | 6.64 | -0.11 | -0.09 | -0.23 | 1.94 | 1.70 | 2.27 | -0.06 | 0.11 | 0.16 | 2.640 | 0.373 | 15.14 | 21.2 |
| 4.1 | 6.66 | 6.69 | 6.35 | -0.02 | -0.18 | -0.27 | 2.15 | 2.01 | 2.19 | -0.03 | -0.16 | -0.32 | 2.595 | 0.408 | 16.95 | 20.7 |
| 4.2 | 6.40 | 6.38 | 5.99 | -0.05 | 0.08 | 0.14 | 2.34 | 2.07 | 2.22 | -0.01 | -0.27 | -0.33 | 2.539 | 0.435 | 18.54 | 20.2 |
| 4.3 | 6.02 | 6.34 | 5.90 | -0.05 | 0.22 | 0.19 | 2.37 | 2.01 | 1.94 | -0.04 | -0.07 | -0.09 | 2.503 | 0.421 | 18.35 | 19.6 |
| 4.4 | 5.79 | 6.24 | 5.97 | -0.02 | 0.15 | 0.06 | 2.09 | 2.11 | 1.87 | 0.00 | 0.03 | -0.02 | 2.483 | 0.407 | 18.15 | 19.2 |
| 4.5 | 5.86 | 6.17 | 6.04 | -0.09 | 0.12 | 0.10 | 1.73 | 1.88 | 1.71 | -0.01 | 0.09 | -0.14 | 2.480 | 0.357 | 16.30 | 18.9 |
| 4.6 | 6.25 | 6.47 | 6.40 | -0.10 | 0.05 | 0.18 | 1.52 | 1.80 | 1.60 | -0.08 | 0.13 | -0.03 | 2.545 | 0.322 | 15.00 | 19.7 |
| 4.7 | 6.68 | 6.74 | 6.85 | -0.06 | -0.03 | 0.14 | 1.56 | 1.90 | 1.83 | -0.14 | 0.12 | 0.01 | 2.621 | 0.337 | 16.05 | 20.7 |
| 4.8 | 7.23 | 7.07 | 7.03 | 0.01 | -0.09 | 0.12 | 1.82 | 2.11 | 2.33 | -0.14 | 0.08 | 0.06 | 2.695 | 0.387 | 18.83 | 21.9 |
| 4.9 | 7.61 | 7.38 | 7.05 | -0.03 | -0.13 | 0.10 | 2.52 | 2.52 | 2.69 | -0.12 | -0.01 | 0.01 | 2.751 | 0.468 | 23.23 | 23.0 |
| 5.0 | 7.41 | 7.43 | 6.97 | 0.03 | -0.08 | 0.20 | 3.42 | 3.35 | 3.24 | -0.29 | -0.11 | 0.08 | 2.763 | 0.604 | 30.59 | 23.9 |
| 5.1 | 6.67 | 6.69 | 6.49 | 0.30 | 0.00 | 0.08 | 3.61 | 3.70 | 3.40 | -0.24 | -0.16 | 0.23 | 2.658 | 0.671 | 34.69 | 23.2 |
| 5.2 | 6.59 | 6.59 | 6.50 | 0.36 | 0.13 | 0.00 | 3.27 | 3.33 | 3.27 | -0.02 | -0.15 | 0.13 | 2.636 | 0.624 | 32.89 | 22.5 |
| 5.3 | 7.00 | 7.03 | 6.67 | 0.35 | 0.19 | 0.04 | 3.41 | 3.55 | 3.60 | 0.12 | -0.02 | 0.22 | 2.706 | 0.650 | 34.93 | 23.5 |
| 5.4 | 7.10 | 6.97 | 6.29 | 0.29 | 0.15 | -0.19 | 4.03 | 4.30 | 4.06 | 0.29 | 0.09 | 0.27 | 2.714 | 0.761 | 41.63 | 24.5 |
| 5.5 | 6.75 | 6.42 | 5.81 | 0.12 | 0.02 | -0.31 | 4.59 | 4.70 | 3.86 | 0.45 | 0.10 | 0.02 | 2.648 | 0.828 | 46.17 | 24.3 |
| 5.6 | 6.19 | 5.79 | 5.92 | -0.17 | 0.00 | -0.14 | 4.85 | 4.69 | 3.51 | 0.45 | 0.04 | -0.14 | 2.584 | 0.842 | 47.79 | 23.8 |
| 5.7 | 5.59 | 5.54 | 6.30 | -0.34 | -0.01 | -0.01 | 4.64 | 4.25 | 3.48 | 0.29 | -0.07 | -0.09 | 2.543 | 0.811 | 46.86 | 23.1 |
| 5.8 | 5.63 | 5.73 | 6.73 | -0.46 | 0.19 | 0.05 | 4.10 | 3.98 | 3.84 | 0.13 | -0.11 | 0.05 | 2.574 | 0.772 | 45.39 | 23.1 |
| 5.9 | 6.14 | 6.12 | 6.83 | -0.52 | 0.33 | -0.13 | 4.04 | 3.99 | 4.55 | -0.12 | 0.08 | 0.17 | 2.645 | 0.793 | 47.44 | 23.9 |
| 6.0 | 6.47 | 6.42 | 6.39 | -0.39 | 0.24 | -0.29 | 4.57 | 4.43 | 5.17 | -0.47 | 0.45 | 0.03 | 2.683 | 0.880 | 53.52 | 25.1 |
| 6.1 | 6.35 | 6.34 | 5.90 | 0.05 | -0.22 | -0.35 | 5.02 | 4.93 | 5.23 | -0.55 | 0.48 | -0.12 | 2.664 | 0.950 | 58.73 | 25.7 |
| 6.2 | 6.34 | 6.17 | 5.70 | 0.24 | -0.41 | -0.29 | 5.53 | 5.28 | 5.30 | -0.24 | 0.17 | -0.38 | 2.661 | 1.008 | 63.36 | 26.2 |
| 6.3 | 5.79 | 5.89 | 5.49 | 0.10 | -0.40 | -0.05 | 6.13 | 5.65 | 5.31 | -0.10 | -0.09 | -0.44 | 2.626 | 1.085 | 69.25 | 26.7 |
| 6.4 | 5.06 | 5.47 | 5.40 | 0.01 | -0.23 | 0.02 | 6.18 | 5.78 | 5.39 | -0.18 | -0.32 | -0.43 | 2.565 | 1.127 | 73.12 | 26.6 |
| 6.5 | 4.53 | 5.22 | 5.22 | 0.10 | 0.03 | 0.20 | 5.86 | 5.72 | 5.48 | -0.31 | -0.35 | -0.56 | 2.506 | 1.135 | 74.79 | 26.2 |
| 6.6 | 4.54 | 5.13 | 5.12 | 0.31 | 0.18 | 0.58 | 5.30 | 5.66 | 5.41 | -0.34 | -0.28 | -0.46 | 2.479 | 1.101 | 73.64 | 25.7 |
| 6.7 | 4.99 | 5.21 | 5.29 | 0.49 | 0.32 | 0.70 | 5.20 | 5.68 | 5.50 | -0.12 | -0.17 | -0.02 | 2.518 | 1.084 | 73.64 | 25.8 |
| 6.8 | 5.32 | 5.31 | 5.31 | 0.43 | 0.40 | 0.52 | 5.58 | 5.94 | 5.89 | 0.04 | -0.02 | 0.22 | 2.568 | 1.130 | 77.91 | 26.7 |
| 6.9 | 5.28 | 5.28 | 5.02 | 0.46 | 0.43 | 0.32 | 6.10 | 6.35 | 6.17 | 0.15 | 0.24 | 0.30 | 2.577 | 1.204 | 84.20 | 27.6 |
| 7.0 | 5.00 | 4.95 | 4.89 | 0.39 | 0.22 | 0.25 | 6.44 | 6.77 | 6.24 | 0.39 | 0.44 | 0.20 | 2.560 | 1.267 | 89.86 | 28.2 |
| 7.1 | 4.86 | 4.64 | 4.86 | 0.18 | 0.03 | 0.35 | 6.60 | 6.88 | 6.53 | 0.48 | 0.45 | 0.33 | 2.549 | 1.308 | 94.15 | 28.7 |
| 7.2 | 4.77 | 4.43 | 4.49 | 0.00 | -0.18 | 0.14 | 7.02 | 7.05 | 6.84 | 0.51 | 0.49 | 0.56 | 2.539 | 1.373 | 100.16 | 29.5 |
| 7.3 | 4.41 | 4.29 | 4.37 | -0.26 | -0.41 | -0.19 | 7.32 | 7.19 | 6.74 | 0.44 | 0.27 | 0.50 | 2.517 | 1.407 | 104.09 | 29.9 |
| 7.4 | 4.27 | 4.22 | 4.54 | -0.36 | -0.39 | -0.33 | 7.69 | 7.64 | 7.21 | 0.13 | 0.09 | 0.19 | 2.552 | 1.472 | 110.39 | 31.0 |
| 7.5 | 3.68 | 3.72 | 4.22 | -0.18 | -0.41 | -0.14 | 8.32 | 8.22 | 7.91 | 0.00 | -0.03 | 0.02 | 2.539 | 1.604 | 121.96 | 32.8 |
| 7.6 | 2.73 | 2.81 | 3.38 | -0.10 | -0.39 | -0.07 | 8.45 | 8.52 | 8.57 | 0.03 | -0.28 | 0.12 | 2.449 | 1.738 | 133.91 | 34.4 |
| 7.7 | 2.11 | 2.08 | 2.23 | -0.14 | -0.06 | -0.18 | 8.11 | 8.19 | 8.42 | 0.10 | -0.42 | 0.07 | 2.308 | 1.785 | 139.29 | 34.6 |
| 7.8 | 1.80 | 1.73 | 1.74 | -0.26 | 0.11 | -0.08 | 7.97 | 8.03 | 7.90 | -0.01 | -0.24 | -0.07 | 2.226 | 1.790 | 141.50 | 34.6 |
| 7.9 | 1.31 | 1.28 | 1.51 | -0.13 | 0.16 | 0.08 | 7.90 | 7.87 | 7.67 | -0.20 | -0.17 | 0.02 | 2.157 | 1.812 | 145.10 | 34.9 |
| 8.0 | 0.85 | 0.87 | 1.19 | 0.03 | 0.17 | -0.01 | 7.56 | 7.66 | 7.46 | -0.11 | -0.07 | 0.18 | 2.072 | 1.824 | 147.90 | 35.1 |
| 8.1 | 0.71 | 0.59 | 1.08 | 0.01 | 0.21 | -0.09 | 7.24 | 7.35 | 7.27 | -0.09 | -0.04 | 0.11 | 2.015 | 1.808 | 148.41 | 34.8 |
| 8.2 | 0.59 | 0.35 | 0.83 | 0.12 | 0.25 | -0.09 | 7.12 | 7.11 | 7.31 | -0.04 | 0.12 | 0.14 | 1.974 | 1.818 | 151.12 | 35.1 |
| 8.3 | 0.35 | 0.23 | 0.54 | 0.00 | 0.12 | -0.21 | 7.19 | 6.86 | 7.16 | 0.08 | 0.25 | 0.09 | 1.931 | 1.831 | 154.03 | 35.3 |
| 8.4 | -0.13 | 0.15 | 0.26 | -0.02 | -0.01 | -0.18 | 6.93 | 6.75 | 7.15 | -0.07 | 0.26 | -0.03 | 1.876 | 1.851 | 157.57 | 35.8 |
| 8.5 | -0.24 | -0.04 | -0.16 | 0.06 | -0.14 | -0.14 | 6.67 | 6.78 | 7.00 | -0.02 | 0.21 | -0.09 | 1.826 | 1.866 | 160.78 | 36.3 |
| 8.6 | -0.49 | -0.40 | -0.55 | 0.07 | -0.18 | -0.04 | 6.55 | 6.71 | 6.68 | -0.05 | 0.10 | -0.12 | 1.759 | 1.890 | 164.72 | 37.1 |
| 8.7 | -0.76 | -0.81 | -0.62 | 0.16 | -0.20 | 0.01 | 6.33 | 6.49 | 6.30 | 0.00 | 0.01 | -0.07 | 1.686 | 1.891 | 166.71 | 37.5 |
| 8.8 | -0.99 | -1.02 | -0.76 | 0.18 | -0.12 | 0.05 | 6.01 | 6.12 | 6.23 | 0.12 | -0.10 | -0.02 | 1.623 | 1.886 | 168.20 | 37.8 |
| 8.9 | -1.12 | -1.23 | -1.08 | 0.10 | -0.01 | 0.03 | 5.73 | 5.88 | 6.01 | 0.22 | -0.05 | 0.03 | 1.556 | 1.888 | 170.29 | 38.4 |
| 9.0 | -1.22 | -1.40 | -1.30 | 0.02 | -0.04 | 0.02 | 5.42 | 5.46 | 5.63 | 0.25 | 0.02 | 0.06 | 1.474 | 1.866 | 170.23 | 38.6 |
| 9.1 | -1.25 | -1.43 | -1.36 | -0.12 | -0.05 | -0.05 | 5.13 | 5.11 | 5.20 | 0.30 | -0.02 | 0.12 | 1.410 | 1.826 | 168.41 | 38.3 |
| 9.2 | -1.23 | -1.37 | -1.24 | -0.30 | -0.05 | -0.10 | 4.91 | 4.76 | 4.92 | 0.17 | 0.00 | 0.04 | 1.369 | 1.776 | 165.61 | 37.5 |
| 9.3 | -1.19 | -1.19 | -1.18 | -0.26 | -0.05 | -0.08 | 4.75 | 4.55 | 4.76 | -0.07 | -0.02 | 0.06 | 1.350 | 1.736 | 163.62 | 36.8 |
| 9.4 | -1.23 | -1.08 | -1.15 | -0.09 | -0.02 | -0.17 | 4.65 | 4.54 | 4.68 | -0.10 | -0.03 | 0.01 | 1.343 | 1.720 | 163.91 | 36.4 |
| 9.5 | -1.28 | -1.16 | -1.23 | -0.03 | 0.01 | -0.09 | 4.47 | 4.52 | 4.60 | -0.02 | 0.00 | -0.09 | 1.317 | 1.720 | 165.58 | 36.7 |
| 9.6 | -1.31 | -1.23 | -1.34 | -0.06 | -0.03 | -0.06 | 4.35 | 4.42 | 4.45 | 0.02 | 0.06 | -0.03 | 1.285 | 1.715 | 166.91 | 37.0 |
| 9.7 | -1.41 | -1.33 | -1.36 | -0.08 | -0.10 | -0.09 | 4.16 | 4.34 | 4.21 | 0.00 | 0.01 | -0.10 | 1.242 | 1.705 | 167.66 | 37.4 |
| 9.8 | -1.35 | -1.46 | -1.35 | -0.08 | -0.06 | 0.02 | 3.91 | 4.15 | 4.08 | 0.00 | -0.02 | -0.10 | 1.202 | 1.683 | 167.16 | 37.4 |
| 9.9 | -1.27 | -1.50 | -1.32 | -0.08 | -0.07 | 0.01 | 3.82 | 3.92 | 3.88 | -0.01 | -0.04 | -0.02 | 1.171 | 1.653 | 165.90 | 37.1 |
| 10.0 | -1.25 | -1.44 | -1.20 | -0.07 | -0.04 | -0.02 | 3.75 | 3.76 | 3.87 | -0.02 | -0.04 | -0.02 | 1.164 | 1.629 | 165.08 | 36.6 |
| 10.1 | -1.25 | -1.50 | -1.33 | -0.07 | -0.06 | -0.02 | 3.65 | 3.66 | 3.88 | 0.00 | -0.03 | -0.03 | 1.142 | 1.633 | 167.20 | 37.1 |
| 10.2 | -1.20 | -1.49 | -1.45 | -0.11 | -0.06 | -0.03 | 3.62 | 3.39 | 3.73 | -0.01 | -0.07 | -0.03 | 1.108 | 1.614 | 166.88 | 37.2 |
| 10.3 | -1.31 | -1.32 | -1.52 | -0.12 | -0.03 | -0.04 | 3.66 | 3.33 | 3.59 | -0.06 | -0.09 | -0.07 | 1.097 | 1.608 | 167.88 | 37.2 |
| 10.4 | -1.46 | -1.40 | -1.59 | -0.10 | 0.00 | 0.03 | 3.49 | 3.31 | 3.36 | -0.11 | -0.10 | -0.08 | 1.052 | 1.610 | 169.75 | 38.2 |
| 10.5 | -1.51 | -1.39 | -1.52 | -0.04 | 0.06 | 0.05 | 3.35 | 3.14 | 3.16 | -0.13 | -0.08 | -0.03 | 1.016 | 1.583 | 168.48 | 38.2 |
| 10.6 | -1.61 | -1.37 | -1.47 | -0.01 | 0.05 | 0.04 | 3.16 | 3.12 | 3.07 | -0.11 | -0.02 | -0.01 | 0.993 | 1.571 | 168.78 | 38.3 |
| 10.7 | -1.55 | -1.49 | -1.49 | 0.01 | 0.03 | 0.05 | 2.89 | 2.98 | 2.94 | -0.11 | -0.02 | 0.02 | 0.947 | 1.551 | 168.24 | 38.9 |
| 10.8 | -1.44 | -1.43 | -1.41 | 0.05 | 0.06 | 0.00 | 2.78 | 2.77 | 2.77 | -0.09 | -0.02 | 0.08 | 0.920 | 1.508 | 165.02 | 38.3 |
| 10.9 | -1.36 | -1.32 | -1.31 | 0.06 | 0.05 | -0.07 | 2.68 | 2.65 | 2.73 | -0.05 | 0.05 | 0.04 | 0.913 | 1.471 | 162.52 | 37.3 |
| 11.0 | -1.28 | -1.21 | -1.32 | 0.03 | -0.02 | -0.07 | 2.65 | 2.68 | 2.72 | -0.01 | 0.06 | -0.03 | 0.921 | 1.455 | 162.27 | 36.6 |
| 11.1 | -1.30 | -1.31 | -1.35 | 0.02 | -0.06 | 0.00 | 2.63 | 2.68 | 2.63 | -0.04 | 0.02 | -0.05 | 0.905 | 1.461 | 164.42 | 37.2 |
| 11.2 | -1.27 | -1.29 | -1.30 | 0.02 | -0.05 | 0.00 | 2.56 | 2.56 | 2.53 | -0.01 | -0.03 | 0.01 | 0.886 | 1.439 | 163.30 | 37.0 |
| 11.3 | -1.34 | -1.32 | -1.31 | 0.01 | -0.01 | -0.05 | 2.60 | 2.56 | 2.55 | -0.02 | -0.05 | -0.01 | 0.885 | 1.451 | 166.21 | 37.4 |
| 11.4 | -1.47 | -1.44 | -1.44 | 0.01 | 0.02 | -0.04 | 2.44 | 2.43 | 2.44 | -0.02 | -0.04 | -0.06 | 0.833 | 1.463 | 169.07 | 39.4 |
| 11.5 | -1.48 | -1.43 | -1.43 | 0.01 | 0.04 | 0.01 | 2.23 | 2.23 | 2.20 | -0.04 | -0.01 | -0.04 | 0.776 | 1.432 | 166.87 | 40.4 |
| 11.6 | -1.34 | -1.34 | -1.28 | 0.02 | 0.03 | -0.02 | 2.04 | 2.09 | 2.07 | -0.03 | 0.03 | -0.01 | 0.753 | 1.373 | 161.48 | 39.3 |
| 11.7 | -1.22 | -1.27 | -1.20 | 0.02 | -0.02 | -0.03 | 2.07 | 2.06 | 2.10 | -0.04 | 0.05 | -0.05 | 0.770 | 1.350 | 160.09 | 37.9 |
| 11.8 | -1.30 | -1.28 | -1.26 | 0.03 | -0.04 | 0.02 | 2.05 | 1.99 | 2.09 | -0.03 | 0.00 | -0.06 | 0.752 | 1.358 | 162.45 | 38.8 |
| 11.9 | -1.31 | -1.25 | -1.31 | 0.03 | -0.01 | 0.02 | 1.89 | 1.87 | 1.95 | -0.03 | -0.01 | -0.01 | 0.710 | 1.340 | 161.66 | 39.8 |
| 12.0 | -1.22 | -1.19 | -1.26 | 0.05 | -0.01 | -0.02 | 1.76 | 1.79 | 1.80 | -0.04 | 0.00 | -0.01 | 0.686 | 1.301 | 158.20 | 39.5 |
| 12.1 | -1.15 | -1.12 | -1.17 | 0.08 | -0.02 | -0.02 | 1.70 | 1.73 | 1.70 | 0.00 | 0.01 | -0.04 | 0.676 | 1.266 | 155.22 | 38.7 |
| 12.2 | -1.07 | -1.08 | -1.06 | 0.06 | -0.05 | 0.01 | 1.67 | 1.71 | 1.68 | 0.03 | -0.01 | -0.06 | 0.681 | 1.239 | 153.18 | 37.5 |
| 12.3 | -1.05 | -1.09 | -1.07 | 0.04 | -0.04 | 0.03 | 1.67 | 1.65 | 1.68 | 0.04 | -0.05 | -0.05 | 0.675 | 1.235 | 153.91 | 37.7 |
| 12.4 | -1.07 | -1.03 | -1.07 | 0.02 | 0.00 | 0.04 | 1.61 | 1.57 | 1.60 | 0.05 | -0.07 | -0.03 | 0.653 | 1.219 | 153.18 | 38.1 |
| 12.5 | -1.03 | -0.99 | -1.03 | -0.01 | 0.03 | 0.04 | 1.50 | 1.54 | 1.50 | 0.04 | -0.05 | -0.02 | 0.635 | 1.191 | 150.86 | 37.9 |
| 12.6 | -0.95 | -0.96 | -0.95 | -0.02 | 0.03 | 0.03 | 1.46 | 1.49 | 1.45 | 0.03 | -0.04 | 0.00 | 0.632 | 1.162 | 148.35 | 37.0 |
| 12.7 | -0.92 | -0.91 | -0.89 | -0.02 | 0.06 | 0.01 | 1.43 | 1.46 | 1.45 | 0.01 | -0.01 | -0.01 | 0.633 | 1.144 | 147.20 | 36.3 |
| 12.8 | -0.90 | -0.91 | -0.90 | 0.00 | 0.03 | 0.04 | 1.40 | 1.43 | 1.45 | 0.01 | 0.03 | -0.02 | 0.627 | 1.138 | 147.66 | 36.4 |
| 12.9 | -0.87 | -0.89 | -0.92 | -0.01 | 0.01 | 0.04 | 1.34 | 1.36 | 1.37 | 0.02 | 0.03 | 0.02 | 0.605 | 1.122 | 146.72 | 36.9 |
| 13.0 | -0.82 | -0.86 | -0.86 | -0.02 | -0.03 | 0.01 | 1.30 | 1.32 | 1.27 | 0.01 | 0.02 | 0.02 | 0.592 | 1.095 | 144.26 | 36.6 |
| 13.5 | -0.69 | -0.68 | -0.70 | 0.00 | 0.00 | 0.01 | 1.16 | 1.17 | 1.20 | -0.01 | 0.00 | 0.03 | 0.582 | 1.014 | 138.73 | 34.1 |
| 14.0 | -0.53 | -0.51 | -0.53 | -0.01 | 0.01 | -0.02 | 1.03 | 1.03 | 1.03 | 0.01 | -0.01 | -0.02 | 0.562 | 0.917 | 130.17 | 31.5 |
| 14.5 | -0.44 | -0.42 | -0.48 | 0.00 | 0.00 | 0.03 | 0.96 | 0.94 | 0.95 | -0.01 | -0.01 | -0.01 | 0.549 | 0.864 | 126.96 | 30.2 |
| 15.0 | -0.36 | -0.35 | -0.34 | -0.01 | 0.02 | -0.01 | 0.86 | 0.85 | 0.86 | -0.03 | -0.02 | -0.01 | 0.536 | 0.799 | 121.48 | 28.5 |
| 15.5 | -0.28 | -0.28 | -0.26 | 0.01 | 0.02 | 0.01 | 0.77 | 0.77 | 0.75 | 0.00 | 0.00 | 0.01 | 0.519 | 0.738 | 115.91 | 27.2 |
| 16.0 | -0.17 | -0.17 | -0.15 | 0.01 | 0.00 | 0.02 | 0.70 | 0.71 | 0.73 | 0.01 | -0.01 | 0.00 | 0.533 | 0.670 | 108.66 | 23.8 |
| 16.5 | -0.08 | -0.08 | -0.11 | 0.00 | 0.03 | 0.01 | 0.68 | 0.66 | 0.69 | -0.01 | -0.02 | -0.01 | 0.546 | 0.621 | 103.79 | 21.3 |
| 17.0 | -0.09 | -0.04 | -0.08 | 0.00 | 0.02 | 0.02 | 0.67 | 0.65 | 0.64 | 0.01 | 0.01 | 0.01 | 0.540 | 0.604 | 104.03 | 21.0 |
| 17.5 | -0.03 | -0.04 | -0.03 | 0.00 | 0.00 | -0.01 | 0.59 | 0.61 | 0.59 | 0.01 | 0.01 | 0.00 | 0.530 | 0.563 | 99.95 | 20.2 |
| 18.0 | 0.00 | -0.02 | 0.02 | 0.00 | -0.01 | 0.00 | 0.54 | 0.55 | 0.53 | 0.01 | 0.01 | 0.01 | 0.520 | 0.521 | 95.13 | 19.5 |
| 18.5 | 0.02 | 0.01 | 0.04 | 0.01 | 0.00 | 0.01 | 0.52 | 0.51 | 0.52 | 0.02 | 0.00 | 0.01 | 0.519 | 0.495 | 92.73 | 18.7 |
| 19.0 | 0.06 | 0.06 | 0.07 | -0.01 | 0.00 | 0.00 | 0.45 | 0.44 | 0.46 | 0.00 | 0.00 | 0.00 | 0.508 | 0.444 | 85.46 | 17.7 |
| 19.5 | 0.12 | 0.12 | 0.13 | -0.01 | 0.00 | 0.00 | 0.39 | 0.40 | 0.39 | -0.01 | 0.00 | 0.00 | 0.516 | 0.380 | 75.03 | 15.5 |
| 20.0 | 0.16 | 0.15 | 0.16 | 0.00 | 0.00 | 0.00 | 0.37 | 0.37 | 0.38 | -0.01 | 0.00 | 0.00 | 0.530 | 0.353 | 71.64 | 14.0 |
| 20.5 | 0.18 | 0.19 | 0.18 | 0.00 | 0.01 | 0.00 | 0.35 | 0.35 | 0.36 | 0.00 | 0.00 | 0.00 | 0.538 | 0.327 | 68.03 | 13.0 |
| 21.0 | 0.22 | 0.23 | 0.23 | 0.00 | -0.01 | 0.00 | 0.32 | 0.32 | 0.33 | -0.01 | 0.00 | 0.00 | 0.558 | 0.292 | 62.23 | 11.2 |
| 21.5 | 0.26 | 0.25 | 0.25 | 0.00 | 0.00 | 0.00 | 0.32 | 0.31 | 0.31 | 0.00 | 0.00 | 0.00 | 0.573 | 0.274 | 59.62 | 10.1 |
| 22.0 | 0.27 | 0.28 | 0.28 | 0.00 | 0.00 | 0.00 | 0.29 | 0.29 | 0.29 | 0.00 | -0.01 | 0.00 | 0.581 | 0.249 | 55.59 | 9.3 |
| 22.5 | 0.29 | 0.30 | 0.30 | 0.00 | 0.01 | 0.00 | 0.27 | 0.27 | 0.28 | 0.00 | 0.00 | -0.01 | 0.590 | 0.229 | 52.21 | 8.5 |
| 23.0 | 0.31 | 0.32 | 0.31 | 0.00 | 0.00 | 0.00 | 0.25 | 0.25 | 0.26 | 0.00 | 0.00 | 0.00 | 0.599 | 0.210 | 49.00 | 7.9 |
| 23.5 | 0.34 | 0.34 | 0.33 | 0.00 | 0.00 | 0.00 | 0.22 | 0.22 | 0.22 | 0.00 | 0.00 | 0.00 | 0.608 | 0.183 | 43.64 | 7.2 |
| 24.0 | 0.36 | 0.36 | 0.35 | 0.00 | 0.00 | 0.00 | 0.22 | 0.22 | 0.22 | 0.00 | 0.00 | 0.00 | 0.622 | 0.176 | 42.76 | 6.5 |

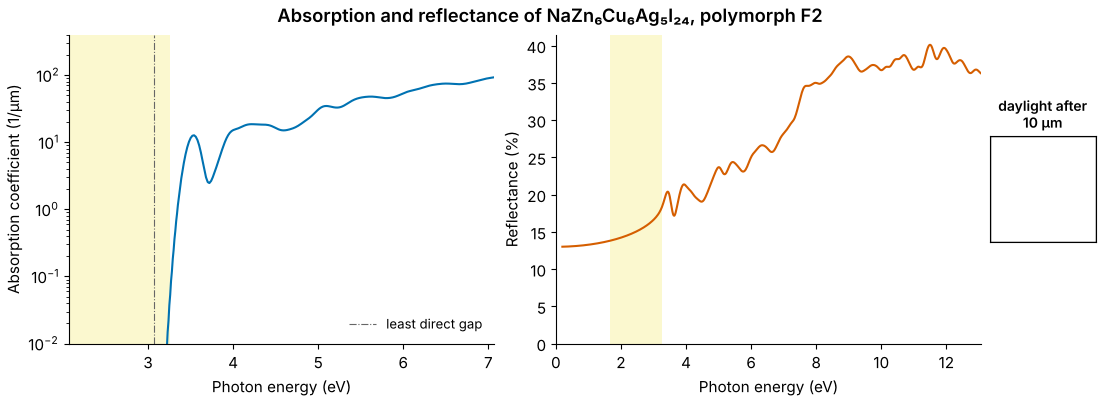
Ordering F2-1 (P1). The absorption coefficient of the mean permittivity (left), and the reflectance face on as a mean over polarisations, smoothed by 0.05 eV (middle), moved up by 0.90 eV to HSE06's gap. Yellow marks the visible range. The square is the colour of daylight after 10 µm of the crystal, with no loss to reflection.

Daylight that has passed 10 µm of the crystal has the CIELAB coordinates L* 100, a* 0, b* 0, which is colourless. With no shift it has L* 91, a* 2, b* 143, which is yellow. Daylight and the eye are the CIE's standards, D65 and the observer of 1931. Excitons, which are left out, absorb below the gap, and so could colour it.

These are the most prominent peaks of the mean ε₂ between bands below 13 eV, after smoothing by 0.1 eV. The shares are those of the transitions within 0.25 eV of each, by the shells on which they start and end.

| Energy (eV) | ε₂ | Largest shares |
| --- | --- | --- |
| 3.54 | 1.13 | Cu d → Zn s 17%, Cu d → I p 17% and Cu d → I s 15% |
| 4.20 | 2.13 | Cu d → Zn s 30%, Cu d → I p 21% and I p → Zn s 10% |
| 7.62 | 8.28 | Cu d → I d 11%, I p → I p 9% and I p → I d 8% |

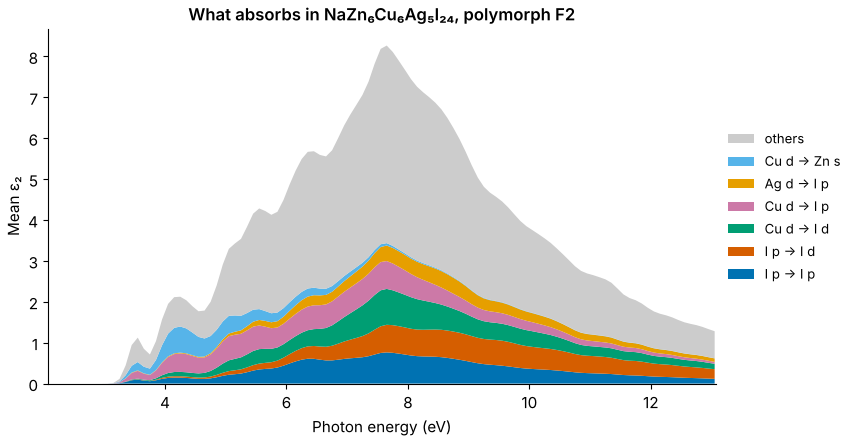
Ordering F2-1 (P1). The mean ε₂, moved up by 0.90 eV to HSE06's gap, smoothed by 0.1 eV and split by the shells on which its transitions start and end. The shares are those at the coarser mesh's points, by the states' weights in the atoms' spheres.

#### Energy loss and films

A fast electron loses energy in proportion to −Im(1/ε), which peaks at a plasmon, where ε₁ passes through zero. A peak at which ε₁ stays far from zero comes from transitions between bands, and the main plasmon can lie above the range shown. Local fields, which are left out, move such peaks, and transitions above 30 eV count here only by their static part.

A free-standing film of thickness d passes the share |(1 − r²) e^(iδ) / (1 − r² e^(2iδ))|² of the light, with r = (√ε − 1)/(√ε + 1) and δ = 2π √ε d/λ. The table gives it in %, for the mean permittivity.

| Wavelength (nm) | 50 nm | 200 nm | 1000 nm |
| --- | --- | --- | --- |
| 193 | 1.6 | 0.0 | 0.0 |
| 248 | 13.8 | 0.1 | 0.0 |
| 355 | 37.5 | 7.5 | 0.0 |
| 405 | 52.7 | 55.2 | 79.1 |
| 486 | 54.4 | 89.1 | 57.7 |
| 589 | 59.8 | 56.1 | 56.5 |
| 656 | 63.4 | 62.9 | 67.7 |
| 1064 | 79.9 | 81.5 | 98.5 |
| 1550 | 89.0 | 59.5 | 75.4 |
| 2500 | 95.4 | 65.2 | 69.4 |

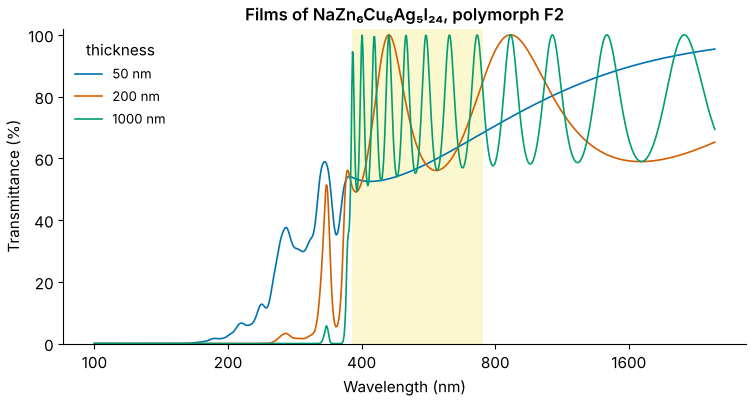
Ordering F2-1 (P1). The transmittance of free-standing films of fine grains, with their interference fringes, moved up by 0.90 eV to HSE06's gap. Yellow marks the visible range.

#### Refractive index

Under the gap the principal indices are the roots of the tensor's eigenvalues, and the birefringence is the greatest less the least. The lattice's part, which lowers the index in the infrared, is left out.

| Wavelength (nm) | Least | Middle | Greatest | Mean | Birefringence |
| --- | --- | --- | --- | --- | --- |
| 486 | 2.273 | 2.281 | 2.284 | 2.279 | 0.010 |
| 589 | 2.216 | 2.224 | 2.225 | 2.221 | 0.010 |
| 656 | 2.195 | 2.203 | 2.204 | 2.201 | 0.009 |
| 1064 | 2.148 | 2.155 | 2.157 | 2.153 | 0.009 |
| 1550 | 2.134 | 2.141 | 2.142 | 2.139 | 0.009 |
| 2500 | 2.126 | 2.134 | 2.135 | 2.132 | 0.009 |
| 5000 | 2.123 | 2.131 | 2.132 | 2.128 | 0.009 |

The Abbe number is (n₅₈₉ − 1)/(n₄₈₆ − n₆₅₆) = 1.2215/0.07869 = 16. Infrared phonons and excitons, which are missing, would both lower it.

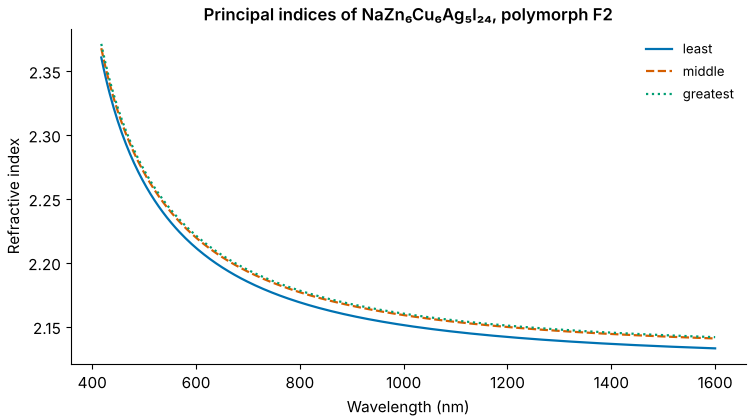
Ordering F2-1 (P1). The three principal refractive indices where the crystal doesn't absorb by direct transitions, moved up by 0.90 eV to HSE06's gap. The lattice's part is left out.

Up to 2.30 eV the mean permittivity fits Sellmeier's form n² = 2.4813 + 2.0443 λ²/(λ² − 0.05792), with λ in µm, and misses by 2.3e-04 as a root mean square. From it come the group index, n − λ dn/dλ, and the dispersion of the group velocity, λ³/(2πc²) d²n/dλ². The lattice's part, which turns the dispersion negative in the infrared, is left out.

| Wavelength (nm) | Index | Group index | Dispersion (fs²/mm) |
| --- | --- | --- | --- |
| 589 | 2.222 | 2.443 | 855 |
| 656 | 2.201 | 2.368 | 688 |
| 1064 | 2.153 | 2.207 | 324 |
| 1550 | 2.139 | 2.163 | 205 |
| 2500 | 2.132 | 2.141 | 122 |

#### Excitons

The band structure's run gave the edges' curvatures along x, y and z, as inverse masses in units of the free electron's: 0.598, 1.039, 1.144 for holes and 4.042, 3.990, 3.948 for electrons. Their means are 0.927 and 3.993, so the reduced mass is μ = 1/(0.927 + 3.993) = 0.203. With the electronic permittivity ε = 4.53, the hydrogen model binds an exciton by 13.606 eV × μ/ε² = 135 meV, at a radius of 0.529 Å × ε/μ = 11.8 Å. The model leaves out the masses' anisotropy, and the lattice's own screening, which would lower the binding. kT at 300 K is 25.9 meV.

#### As a solar absorber

A film of thickness d with a mirror behind it absorbs the share 1 − exp(−2αd) of each energy in the standard spectrum AM1.5G (ASTM G173, 1000 W/m²), which gives its short-circuit current J. Its dark current is taken as the emission of a perfect absorber with its gap of 3.0697 eV, without spin–orbit coupling, at 300 K: J₀ = 2πq (kT)³ (x² + 2x + 2) exp(−x)/(h³c²) = 1.06e-45 mA/cm², with q the electron's charge and x the gap over kT. So a weak edge lowers the current, and isn't allowed to raise the open-circuit voltage, V = kT ln(J/J₀ + 1)/q. The efficiency is the greatest power on the diode's curve, J × V × the fill factor, over the sunlight's. All the sunlight above the gap would give 1.5 mA/cm² and 3.8%, which is Shockley and Queisser's limit. Defects, reflection and transport are left out.

| Thickness (nm) | J (mA/cm²) | Share of the light above the gap (%) | V (V) | Fill factor | Efficiency (%) |
| --- | --- | --- | --- | --- | --- |
| 50 | 0.32 | 22 | 2.648 | 0.945 | 0.8 |
| 100 | 0.48 | 32 | 2.658 | 0.946 | 1.2 |
| 200 | 0.62 | 41 | 2.665 | 0.946 | 1.6 |
| 500 | 0.75 | 50 | 2.670 | 0.946 | 1.9 |
| 1000 | 0.81 | 54 | 2.672 | 0.946 | 2.0 |
| 2000 | 0.86 | 57 | 2.673 | 0.946 | 2.2 |
| 5000 | 0.91 | 61 | 2.675 | 0.946 | 2.3 |

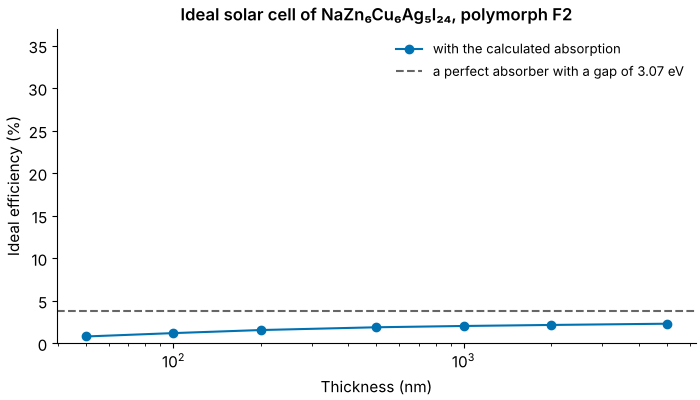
Ordering F2-1 (P1). An ideal solar cell's efficiency against the film's thickness, with two passes of the light and a perfect absorber's dark current.

#### Error bars

Each value was found again from the coarser mesh's spectrum, and with the gap raised by its own error bar. Its error bar is the root of the sum of the two changes' squares. That covers the sampling of the Brillouin zone alone. The last column has each value with r²SCAN+rVV10's own gap, and so shows how much it hangs on the functional. Neither covers excitons, local fields or the lattice's motion.

|  | Finer mesh | Coarser mesh | Gap raised by its error bar | ± | With no shift |
| --- | --- | --- | --- | --- | --- |
| Mean electronic permittivity after the shift | 4.525 | 4.508 | 4.515 | 0.020 | 5.045 |
| Least principal permittivity | 4.502 | 4.476 | 4.492 | 0.028 | 5.018 |
| Greatest principal permittivity | 4.539 | 4.536 | 4.528 | 0.011 | 5.062 |
| Mean index at 589 nm | 2.2215 | 2.2162 | 2.2178 | 0.0064 | – |
| Birefringence at 589 nm without local fields | 0.0097 | 0.0215 | 0.0097 | 0.0118 | – |
| Abbe number | 15.5 | 15.7 | 15.7 | 0.3 | – |
| Energy at which absorption first reaches 1 per µm (eV) | 3.345 | 3.388 | 3.367 | 0.048 | 2.458 |
| Absorption 0.5 eV above the least direct gap (1/µm) | 11.52 | 16.64 | 11.57 | 5.13 | 8.46 |
| Absorption 1 eV above the least direct gap (1/µm) | 16.29 | 10.21 | 16.38 | 6.08 | 12.50 |
| Ideal solar efficiency of a 500 nm film (%) | 1.89 | 1.66 | 1.79 | 0.26 | 11.67 |
| Ideal solar efficiency of a 2 µm film (%) | 2.17 | 1.87 | 2.06 | 0.31 | 12.96 |
| Solar limit of a perfect absorber with the same gap (%) | 3.81 | 3.81 | 3.56 | 0.25 | 19.24 |
| Reflectance at 589 nm (%) | 14.38 | 14.30 | 14.32 | 0.09 | 17.40 |

The error bar of HSE06's gaps is the 0.0220 eV between its two meshes, and covers the mesh alone.

### Means over the orderings

The weights are scaled to add to one: 0.510, 0.332 and 0.158. The spread is the weighted standard deviation, and the error bar is the weighted mean of the orderings' own.

|  | F2-51 (P1) | F2-199 (P1) | F2-1 (P1) | Weighted mean | Spread |
| --- | --- | --- | --- | --- | --- |
| Gap in r²SCAN+rVV10 (eV) | 2.09 | 2.11 | 2.17 | 2.11 | 0.03 |
| Least direct gap in r²SCAN+rVV10 (eV) | 2.09 | 2.11 | 2.17 | 2.11 | 0.03 |
| Gap in HSE06 (eV) | 3.02 | 3.06 | 3.07 | 3.04 | 0.02 |
| Least direct gap after the shift (eV) | 3.02 | 3.06 | 3.07 | 3.04 | 0.02 |
| Change of the gap by spin–orbit coupling (eV) | -0.12 | -0.13 | -0.15 | -0.13 | 0.01 |
| Gap in HSE06 with r²SCAN's spin–orbit change (eV) | 2.90 | 2.93 | 2.92 | 2.91 | 0.01 |
| Mean electronic permittivity after the shift | 4.47 | 4.46 | 4.53 | 4.47 ± 0.02 | 0.02 |
| Most that the missing bands could add to it, by the sum rule | 0.30 | 0.30 | 0.30 | 0.30 | 0.00 |
| Least principal permittivity | 4.46 | 4.45 | 4.50 | 4.46 ± 0.05 | 0.02 |
| Greatest principal permittivity | 4.48 | 4.48 | 4.54 | 4.49 ± 0.01 | 0.02 |
| Mean permittivity with no shift | 5.00 | 5.00 | 5.05 | 5.01 | 0.02 |
| Mean index at 589 nm | 2.206 | 2.203 | 2.221 | 2.207 ± 0.006 | 0.006 |
| Birefringence at 589 nm without local fields | 0.007 | 0.007 | 0.010 | 0.007 ± 0.018 | 0.001 |
| Abbe number | 16 | 16 | 16 | 16 ± 1 | 0 |
| Energy at which absorption first reaches 1 per µm (eV) | 3.31 | 3.34 | 3.35 | 3.32 ± 0.04 | 0.02 |
| Absorption 0.5 eV above the least direct gap (1/µm) | 10.0 | 9.5 | 11.5 | 10.1 ± 4.1 | 0.7 |
| Absorption 1 eV above the least direct gap (1/µm) | 13.0 | 12.6 | 16.3 | 13.4 ± 5.1 | 1.3 |
| Exciton's binding in the hydrogen model (meV) | 141 | 140 | 135 | 140 | 2 |
| Exciton's radius in the hydrogen model (Å) | 11.4 | 11.6 | 11.8 | 11.5 | 0.1 |
| Ideal solar efficiency of a 500 nm film (%) | 2.0 | 1.9 | 1.9 | 2.0 ± 0.2 | 0.1 |
| Ideal solar efficiency of a 2 µm film (%) | 2.3 | 2.2 | 2.2 | 2.3 ± 0.2 | 0.1 |
| Solar limit of a perfect absorber with the same gap (%) | 4.3 | 3.9 | 3.8 | 4.1 ± 0.2 | 0.2 |
| Reflectance at 589 nm (%) | 14.1 | 14.1 | 14.4 | 14.2 ± 0.1 | 0.1 |

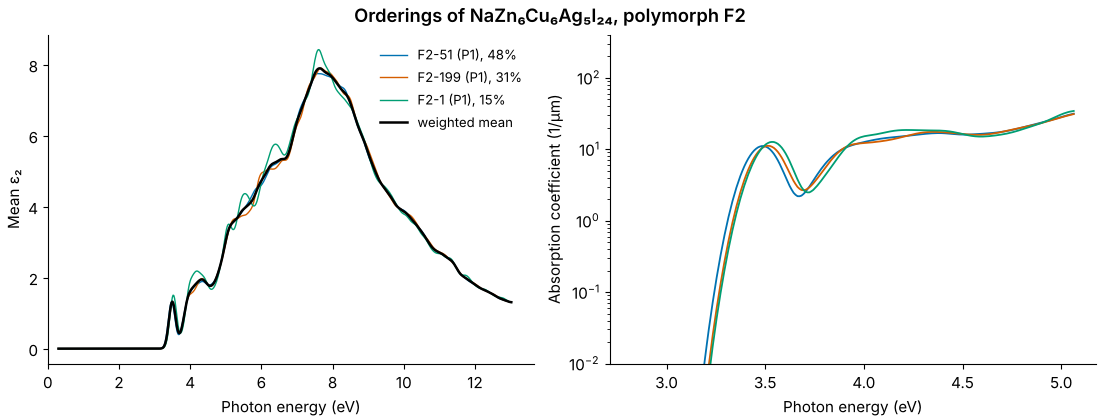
The mean ε₂ of each ordering, with the weight that it stands for at 300 K, and their weighted mean, smoothed by 0.05 eV (left), and each one's absorption near its edge (right). Any shift is each ordering's own.

### Limits

HSE06's gap in ordering F2-199 (P1) rests on a 1×1×1 mesh alone and has no error bar, because on the other mesh it ran out of memory.

The shift rests on HSE06. Another hybrid can give another gap, which the error bars don't cover.

Local fields differ between the axes, so they can change the birefringence by far more than its error bar here. A self-consistent response to a field includes them, and this spectrum doesn't.

Gaussians at a few k-points give the absorption just above the edge as separate bumps, and what they spill under the least direct gap is cut from ε₂ but kept in ε₁. So the onset and any thin film's efficiency are rough.



Further known sources of error: the limited number of empty bands.

## Carrier masses, polarons and mobility

The bands are VASP's, in r²SCAN, with a Hubbard U where the polymorph has one.

### Carrier masses, polarons and mobility of NaZn6Cu6Ag5I24 (F2)

The values are means over the orderings F2-1 (15%), F2-51 (48%) and F2-199 (31%), by the shares that they stand for at 300 K. The other 6% of the polymorph is left out, and may differ. Each is treated as a perfect crystal, so the scattering by disorder among them is left out.

### Ordering F2-1

#### The bands

The cell, in Å, is the one relaxed in r²SCAN+rVV10, with 42 atoms. Tensors below are in its Cartesian frame, directions in square brackets are the nearest short multiples of its vectors, within 8°, and k-points are fractions of its reciprocal vectors.

```
   11.4489     0.0026     0.0086
   -3.2940    11.0071     0.0044
   -3.2235    -4.3708    10.7984
```

The density was found in r²SCAN without spin–orbit coupling, in VASP, with plane waves to 500 eV on a 3×3×3 mesh. rVV10, which serves the forces, is left out.

VASP printed these iterations, with the energy, its change and the residuals:

```
       N       E                     dE             d eps       ncg     rms          rms(c)
DAV:   1    -0.828606365860E+03   -0.82861E+03   -0.12381E+01 11400   0.165E+01    0.767E+00
DAV:   2    -0.828297222786E+03    0.30914E+00   -0.31574E+00  9930   0.181E+01    0.534E+00
DAV:   3    -0.828318849025E+03   -0.21626E-01   -0.72842E-01 12165   0.547E+00    0.298E+00
DAV:   4    -0.828321814622E+03   -0.29656E-02   -0.93055E-02 11865   0.258E+00    0.900E-01
DAV:   5    -0.828318962621E+03    0.28520E-02   -0.51849E-02 10005   0.198E+00    0.309E-01
DAV:   6    -0.828319769124E+03   -0.80650E-03   -0.98642E-03 12750   0.454E-01    0.262E-01
DAV:   7    -0.828319652446E+03    0.11668E-03   -0.73023E-04  8520   0.170E-01    0.185E-01
DAV:   8    -0.828319568875E+03    0.83571E-04   -0.25131E-04  5130   0.171E-01    0.105E-01
DAV:   9    -0.828319544242E+03    0.24633E-04   -0.42056E-04  6810   0.158E-01    0.538E-02
DAV:  10    -0.828319560986E+03   -0.16744E-04   -0.26306E-04  5790   0.893E-02    0.420E-02
DAV:  11    -0.828319565551E+03   -0.45643E-05   -0.71990E-05  4770   0.642E-02
   1 F= -.82831957E+03 E0= -.82831957E+03  d E =-.110631E-18
```

Transport needs the bands' slopes within a few kT of each edge, which a uniform mesh smooths over where a valley is narrow. So the levels were found on a 4×4×4 mesh, and its spacing was then halved, up to three times, wherever a band bends sharply near an edge. That gave 149 distinct k-points, 36 of them on the uniform mesh. 31 valence and 6 conduction bands come within 1.2 eV of the edges, and BoltzTraP2 fitted each by a Fourier series that reaches 160 Å in real space.

These are the levels in eV that VASP returned at those k-points, beginning with the nearest to either edge. V1 is the highest valence level and C1 the lowest conduction level.

| k | V3 | V2 | V1 | C1 | C2 | C3 |
| --- | --- | --- | --- | --- | --- | --- |
| (0, 0, 0) | 2.9072 | 2.9165 | 2.9519 | 5.1637 | 5.9172 | 5.9398 |
| (0.062, 0, −0.062) | 2.8882 | 2.9141 | 2.9480 | 5.1905 | 5.9010 | 5.9585 |
| (0, 0.062, −0.062) | 2.8987 | 2.9048 | 2.9477 | 5.1903 | 5.9047 | 5.9529 |
| (0.062, −0.062, 0) | 2.8941 | 2.9087 | 2.9466 | 5.1917 | 5.8830 | 5.9835 |
| (0.062, 0, 0) | 2.8966 | 2.9114 | 2.9457 | 5.1855 | 5.8946 | 5.9526 |
| (0, 0, 0.062) | 2.9020 | 2.9093 | 2.9455 | 5.1832 | 5.9104 | 5.9306 |
| (0.062, −0.062, 0.062) | 2.8842 | 2.9036 | 2.9436 | 5.2103 | 5.8765 | 5.9726 |
| (0.062, 0.062, −0.062) | 2.8832 | 2.9033 | 2.9424 | 5.2127 | 5.9146 | 5.9341 |
| (0, 0.062, 0) | 2.9028 | 2.9095 | 2.9422 | 5.1853 | 5.8974 | 5.9504 |
| (0.125, 0, −0.062) | 2.8538 | 2.9077 | 2.9414 | 5.2389 | 5.8724 | 5.9859 |
| (0.125, −0.062, 0) | 2.8628 | 2.8988 | 2.9412 | 5.2395 | 5.8544 | 6.0105 |
| (0, 0.062, −0.125) | 2.8751 | 2.8977 | 2.9393 | 5.2330 | 5.8983 | 5.9392 |
| (0.062, −0.062, −0.062) | 2.8792 | 2.9132 | 2.9391 | 5.2103 | 5.8765 | 5.9774 |
| (0.062, 0, −0.125) | 2.8681 | 2.9052 | 2.9378 | 5.2332 | 5.8943 | 5.9473 |
| (0, 0.125, −0.062) | 2.8710 | 2.8982 | 2.9376 | 5.2383 | 5.8787 | 5.9768 |
| (0, 0.125, −0.125) | 2.8505 | 2.8966 | 2.9374 | 5.2653 | 5.8899 | 5.9707 |
| (0.125, 0, −0.125) | 2.8358 | 2.9075 | 2.9372 | 5.2659 | 5.8839 | 5.9838 |
| (0.125, −0.062, 0.062) | 2.8461 | 2.8912 | 2.9360 | 5.2694 | 5.8344 | 5.9920 |
| (0.062, −0.125, 0) | 2.8746 | 2.8959 | 2.9350 | 5.2390 | 5.8579 | 6.0076 |
| (0.062, 0, 0.062) | 2.8868 | 2.8995 | 2.9348 | 5.2181 | 5.8756 | 5.9317 |
| (0.125, 0, 0) | 2.8602 | 2.8967 | 2.9347 | 5.2477 | 5.8495 | 5.9716 |
| (0, 0, 0.125) | 2.8756 | 2.8935 | 2.9341 | 5.2394 | 5.8924 | 5.9084 |
| (0.188, −0.062, 0) | 2.8095 | 2.8798 | 2.9337 | 5.3218 | 5.8085 | 6.0356 |
| (0.062, −0.062, 0.125) | 2.8492 | 2.8982 | 2.9329 | 5.2641 | 5.8603 | 5.9489 |
| (0.125, −0.125, 0) | 2.8532 | 2.8906 | 2.9313 | 5.2719 | 5.8509 | 6.0362 |
| (0.188, 0, −0.062) | 2.7996 | 2.8914 | 2.9312 | 5.3214 | 5.8256 | 6.0139 |
| (0.125, 0.125, −0.125) | 2.8061 | 2.8715 | 2.9296 | 5.3442 | 5.9111 | 5.9264 |
| (0.125, 0.062, −0.062) | 2.8438 | 2.8945 | 2.9291 | 5.2742 | 5.8769 | 5.9476 |
| (0, 0.062, 0.062) | 2.8873 | 2.9064 | 2.9283 | 5.2179 | 5.8774 | 5.9327 |
| (0.188, −0.062, 0.062) | 2.7904 | 2.8689 | 2.9277 | 5.3591 | 5.7803 | 6.0150 |
| (0.062, −0.062, −0.125) | 2.8480 | 2.9051 | 2.9274 | 5.2640 | 5.8605 | 5.9574 |
| (0.062, −0.188, 0.062) | 2.8272 | 2.8868 | 2.9261 | 5.3128 | 5.8414 | 6.0287 |
| (0.062, 0.125, −0.062) | 2.8574 | 2.8867 | 2.9260 | 5.2737 | 5.8856 | 5.9384 |
| (0.062, 0, 0.125) | 2.8453 | 2.8867 | 2.9259 | 5.2837 | 5.8500 | 5.9047 |
| (0, 0.125, 0) | 2.8781 | 2.8919 | 2.9253 | 5.2471 | 5.8555 | 5.9674 |
| (0.062, −0.125, −0.062) | 2.8507 | 2.8999 | 2.9253 | 5.2688 | 5.8384 | 5.9954 |
| (0, 0.062, −0.188) | 2.8350 | 2.8827 | 2.9247 | 5.3088 | 5.8832 | 5.9163 |
| (0.125, −0.125, 0.125) | 2.8017 | 2.8898 | 2.9243 | 5.3354 | 5.8341 | 6.0048 |
| (0, 0, 0.188) | 2.8248 | 2.8736 | 2.9239 | 5.3258 | 5.8681 | 5.8861 |
| (0.188, 0, 0) | 2.8020 | 2.8738 | 2.9238 | 5.3415 | 5.7906 | 5.9956 |
| (0, 0.188, −0.062) | 2.8242 | 2.8826 | 2.9237 | 5.3203 | 5.8346 | 6.0014 |
| (0.062, −0.188, 0) | 2.8299 | 2.8763 | 2.9237 | 5.3207 | 5.8156 | 6.0273 |
| (0.062, 0, −0.188) | 2.8325 | 2.8854 | 2.9235 | 5.3090 | 5.8796 | 5.9254 |
| (0.062, 0.062, 0) | 2.8906 | 2.9029 | 2.9235 | 5.2217 | 5.8991 | 5.9136 |
| (0.125, 0, 0.062) | 2.8417 | 2.8842 | 2.9235 | 5.2900 | 5.8204 | 5.9462 |
| (0, 0.062, 0.125) | 2.8482 | 2.8880 | 2.9225 | 5.2836 | 5.8512 | 5.9080 |
| (0.25, 0, −0.125) | 2.7264 | 2.8829 | 2.9209 | 5.4254 | 5.8086 | 6.0524 |
| (0.062, −0.062, 0.188) | 2.7992 | 2.8839 | 2.9204 | 5.3468 | 5.8419 | 5.9218 |
| (0.125, 0.125, −0.25) | 2.7744 | 2.8500 | 2.9195 | 5.4409 | 5.9240 | 5.9436 |
| (0.25, −0.125, 0) | 2.7489 | 2.8540 | 2.9187 | 5.4356 | 5.7822 | 6.0307 |
| (0.25, 0.125, −0.25) | 2.7490 | 2.8308 | 2.9173 | 5.5683 | 5.8946 | 6.0044 |
| (0.125, 0.25, −0.25) | 2.7420 | 2.8198 | 2.9165 | 5.5664 | 5.9068 | 5.9842 |
| (0, 0.25, −0.125) | 2.7580 | 2.8717 | 2.9151 | 5.4240 | 5.8194 | 6.0263 |
| (0, 0, 0.25) | 2.7641 | 2.8476 | 2.9138 | 5.4341 | 5.8473 | 5.8729 |
| (0.125, −0.125, −0.125) | 2.7995 | 2.9027 | 2.9133 | 5.3351 | 5.8369 | 6.0180 |
| (0.125, 0, 0.125) | 2.7969 | 2.8730 | 2.9132 | 5.3600 | 5.7935 | 5.9186 |
| (0, 0.188, 0) | 2.8254 | 2.8694 | 2.9121 | 5.3404 | 5.7995 | 5.9897 |
| (0.25, 0, 0) | 2.7500 | 2.8443 | 2.9116 | 5.4548 | 5.7266 | 6.0257 |
| (0.062, 0.062, 0.062) | 2.8775 | 2.8851 | 2.9099 | 5.2659 | 5.8702 | 5.8877 |
| (0, 0.125, 0.062) | 2.8510 | 2.8918 | 2.9098 | 5.2893 | 5.8259 | 5.9466 |
| (0.25, −0.125, 0.125) | 2.7382 | 2.8401 | 2.9095 | 5.5151 | 5.7430 | 6.0231 |
| (0.125, −0.25, 0) | 2.7717 | 2.8502 | 2.9085 | 5.4346 | 5.7901 | 6.0222 |
| (0.125, 0.062, 0) | 2.8500 | 2.8854 | 2.9072 | 5.2957 | 5.8467 | 5.9226 |
| (0, 0.125, −0.25) | 2.7797 | 2.8692 | 2.9065 | 5.4153 | 5.8830 | 5.9273 |
| (0, 0.125, 0.125) | 2.8041 | 2.8774 | 2.9045 | 5.3594 | 5.7989 | 5.9224 |
| (0.125, 0, −0.25) | 2.7718 | 2.8735 | 2.9045 | 5.4165 | 5.8805 | 5.9420 |
| (0, 0.25, −0.25) | 2.7369 | 2.8643 | 2.9040 | 5.5047 | 5.8879 | 5.9956 |
| (0.375, −0.125, 0) | 2.7248 | 2.7930 | 2.9019 | 5.6308 | 5.7101 | 6.0060 |
| (0.25, 0, −0.25) | 2.7153 | 2.8804 | 2.8998 | 5.5074 | 5.8813 | 6.0221 |
| (0.125, 0, 0.25) | 2.7690 | 2.8256 | 2.8994 | 5.5526 | 5.7762 | 5.8895 |
| (0, 0.25, 0) | 2.7648 | 2.8390 | 2.8992 | 5.4540 | 5.7374 | 6.0163 |
| (0, 0.125, 0.25) | 2.7550 | 2.8202 | 2.8987 | 5.5530 | 5.7836 | 5.8948 |
| (0.25, −0.125, −0.125) | 2.7261 | 2.8891 | 2.8985 | 5.4467 | 5.8341 | 6.0345 |
| (0.062, 0.125, 0) | 2.8689 | 2.8780 | 2.8981 | 5.2953 | 5.8539 | 5.9170 |
| (0.25, 0.25, −0.25) | 2.7585 | 2.7740 | 2.8977 | 5.7145 | 5.9400 | 5.9560 |
| (0.25, 0.25, −0.375) | 2.7470 | 2.7779 | 2.8973 | 5.7906 | 5.9702 | 5.9855 |
| (0.25, −0.125, −0.25) | 2.7136 | 2.8578 | 2.8968 | 5.5553 | 5.8734 | 6.0345 |
| (0.125, −0.125, −0.25) | 2.7321 | 2.8655 | 2.8967 | 5.5003 | 5.8259 | 5.9704 |
| (0.125, −0.125, 0.25) | 2.7501 | 2.8716 | 2.8958 | 5.4998 | 5.8192 | 5.9513 |
| (0.375, 0, −0.125) | 2.7524 | 2.8270 | 2.8945 | 5.6226 | 5.7148 | 6.0419 |
| (0, 0, 0.375) | 2.7437 | 2.7864 | 2.8940 | 5.6813 | 5.8481 | 5.8899 |
| (0.125, −0.25, −0.125) | 2.7297 | 2.8539 | 2.8937 | 5.5134 | 5.7524 | 6.0246 |
| (0.25, 0.125, −0.125) | 2.7625 | 2.8359 | 2.8924 | 5.5345 | 5.8083 | 5.9790 |
| (0.125, −0.375, 0) | 2.7241 | 2.7839 | 2.8898 | 5.6439 | 5.7088 | 5.9969 |
| (0.125, 0.25, −0.125) | 2.7488 | 2.8257 | 2.8881 | 5.5341 | 5.8212 | 5.9642 |
| (0.375, −0.125, −0.125) | 2.6886 | 2.8402 | 2.8872 | 5.6309 | 5.7535 | 5.9991 |
| (0.375, −0.125, 0.125) | 2.7676 | 2.7695 | 2.8870 | 5.6390 | 5.7545 | 6.0003 |
| (0, 0.375, −0.125) | 2.7345 | 2.8112 | 2.8859 | 5.6330 | 5.7188 | 6.0197 |
| (0.375, 0.125, −0.25) | 2.7768 | 2.7983 | 2.8859 | 5.7314 | 5.8217 | 6.0271 |
| (0, 0, 0.5) | 2.7286 | 2.7502 | 2.8846 | 5.8777 | 5.9089 | 5.9165 |
| (0.375, 0.25, −0.375) | 2.7194 | 2.7990 | 2.8845 | 5.8976 | 5.9646 | 5.9722 |
| (0.375, 0, −0.25) | 2.7271 | 2.8548 | 2.8836 | 5.6573 | 5.8119 | 6.0248 |
| (0.25, 0.375, −0.375) | 2.7550 | 2.7644 | 2.8832 | 5.8917 | 5.9466 | 5.9785 |
| (0.25, 0, 0.125) | 2.7832 | 2.8154 | 2.8825 | 5.5620 | 5.6882 | 5.9791 |
| (0.125, 0.375, −0.25) | 2.7524 | 2.7844 | 2.8812 | 5.7335 | 5.8315 | 5.9974 |
| (0.125, 0.375, −0.375) | 2.7612 | 2.7736 | 2.8810 | 5.7952 | 5.9386 | 5.9688 |
| (0.375, 0, 0) | 2.7735 | 2.7940 | 2.8809 | 5.5838 | 5.7319 | 6.0457 |
| (0.125, −0.375, 0.125) | 2.7059 | 2.8240 | 2.8794 | 5.6354 | 5.7622 | 5.9883 |
| (0.25, 0.125, −0.375) | 2.7673 | 2.8050 | 2.8785 | 5.7053 | 5.9462 | 5.9736 |
| (0.125, 0, −0.375) | 2.7355 | 2.8078 | 2.8783 | 5.6484 | 5.8823 | 5.9121 |
| (0.25, −0.25, 0) | 2.7277 | 2.8288 | 2.8765 | 5.5471 | 5.8222 | 5.9700 |
| (0, 0.125, −0.375) | 2.7492 | 2.8165 | 2.8764 | 5.6459 | 5.8777 | 5.9036 |
| (0.375, −0.125, −0.25) | 2.7031 | 2.8425 | 2.8760 | 5.6804 | 5.8413 | 6.0056 |
| (0.5, 0.125, 0) | 2.7307 | 2.7608 | 2.8756 | 5.5902 | 5.9075 | 5.9737 |
| (0.125, −0.125, 0.375) | 2.7650 | 2.8178 | 2.8745 | 5.7098 | 5.8507 | 5.9341 |
| (0.125, 0.125, −0.375) | 2.7504 | 2.8014 | 2.8697 | 5.6418 | 5.9135 | 5.9269 |
| (0.25, −0.25, 0.25) | 2.7583 | 2.8311 | 2.8693 | 5.6804 | 5.8377 | 5.9939 |
| (0.25, −0.25, −0.25) | 2.7423 | 2.8300 | 2.8690 | 5.6781 | 5.8457 | 5.9983 |
| (0.125, 0.125, 0) | 2.8293 | 2.8640 | 2.8690 | 5.3769 | 5.8462 | 5.8728 |
| (0, 0.375, 0) | 2.7622 | 2.7798 | 2.8682 | 5.6043 | 5.7244 | 6.0297 |
| (0, 0.25, 0.125) | 2.7682 | 2.8264 | 2.8652 | 5.5639 | 5.6966 | 5.9839 |
| (0.5, 0, 0.125) | 2.7578 | 2.7998 | 2.8621 | 5.5861 | 5.8761 | 5.9673 |
| (0.25, 0, −0.375) | 2.7469 | 2.8324 | 2.8614 | 5.6846 | 5.9279 | 5.9597 |
| (0.125, 0.125, 0.125) | 2.7771 | 2.8213 | 2.8595 | 5.5096 | 5.7800 | 5.8346 |
| (0.375, 0, −0.375) | 2.7564 | 2.8276 | 2.8573 | 5.7626 | 5.9217 | 6.0120 |
| (0.25, 0, 0.25) | 2.7817 | 2.7966 | 2.8571 | 5.6760 | 5.7507 | 5.9590 |
| (0.5, 0, 0.25) | 2.7622 | 2.8048 | 2.8567 | 5.6952 | 5.8405 | 5.9657 |
| (0.375, 0.25, −0.25) | 2.7230 | 2.7976 | 2.8561 | 5.8479 | 5.8919 | 6.0204 |
| (0.5, 0.125, −0.125) | 2.7186 | 2.8032 | 2.8550 | 5.6212 | 5.9299 | 5.9508 |
| (0.25, 0.375, −0.25) | 2.7522 | 2.7717 | 2.8523 | 5.8598 | 5.8913 | 5.9978 |
| (0, 0.5, 0.25) | 2.7351 | 2.7846 | 2.8516 | 5.7199 | 5.8342 | 5.9566 |
| (0.5, 0, 0) | 2.7131 | 2.8283 | 2.8512 | 5.5438 | 5.9200 | 5.9528 |
| (0.5, 0.25, 0.5) | 2.7163 | 2.8314 | 2.8508 | 5.9007 | 5.9658 | 5.9848 |
| (0.25, 0.5, 0.5) | 2.7431 | 2.8069 | 2.8498 | 5.8913 | 5.9720 | 5.9814 |
| (0, 0.25, 0.25) | 2.7787 | 2.7894 | 2.8491 | 5.6930 | 5.7490 | 5.9671 |
| (0.375, 0, 0.125) | 2.7380 | 2.8183 | 2.8487 | 5.5846 | 5.8094 | 6.0074 |
| (0.375, 0.125, −0.125) | 2.7779 | 2.8112 | 2.8478 | 5.6703 | 5.7835 | 6.0500 |
| (0.5, 0.25, 0) | 2.7039 | 2.7337 | 2.8470 | 5.7060 | 5.9379 | 5.9603 |
| (0.5, 0.5, 0.5) | 2.7433 | 2.7690 | 2.8434 | 5.9559 | 5.9850 | 6.0223 |
| (0.25, 0, 0.5) | 2.7532 | 2.7688 | 2.8421 | 5.8808 | 5.9057 | 5.9586 |
| (0.375, 0.125, 0) | 2.7342 | 2.7967 | 2.8409 | 5.6076 | 5.8415 | 6.0099 |
| (0.25, 0.25, −0.125) | 2.7680 | 2.7854 | 2.8389 | 5.7201 | 5.8568 | 5.8850 |
| (0, 0.5, 0) | 2.7364 | 2.8155 | 2.8382 | 5.5654 | 5.9128 | 5.9421 |
| (0.25, 0.125, 0) | 2.7902 | 2.8071 | 2.8374 | 5.5917 | 5.7302 | 5.9218 |
| (0.25, 0.25, 0.5) | 2.7470 | 2.7766 | 2.8372 | 5.8937 | 5.9167 | 5.9666 |
| (0, 0.25, 0.5) | 2.7648 | 2.7842 | 2.8353 | 5.8809 | 5.9113 | 5.9498 |
| (0.25, 0.5, 0) | 2.7126 | 2.7345 | 2.8316 | 5.7234 | 5.9330 | 5.9539 |
| (0.25, −0.25, 0.5) | 2.7842 | 2.8005 | 2.8291 | 5.9096 | 5.9301 | 5.9578 |
| (0.5, 0.25, −0.25) | 2.7285 | 2.8110 | 2.8273 | 5.8040 | 5.9539 | 5.9640 |
| (0.125, 0.25, 0) | 2.7776 | 2.7978 | 2.8263 | 5.5942 | 5.7386 | 5.9156 |
| (0.5, 0, 0.5) | 2.7669 | 2.7954 | 2.8217 | 5.9110 | 5.9550 | 5.9747 |
| (0.5, 0.25, 0.25) | 2.7206 | 2.7731 | 2.8208 | 5.7912 | 5.9046 | 5.9522 |
| (0, 0.5, 0.5) | 2.7590 | 2.7985 | 2.8183 | 5.9010 | 5.9560 | 5.9759 |
| (0.25, 0.5, −0.25) | 2.7336 | 2.7999 | 2.8059 | 5.8203 | 5.9368 | 5.9579 |
| (0.25, 0.25, 0) | 2.7563 | 2.7808 | 2.8006 | 5.7584 | 5.7803 | 5.8538 |
| (0.25, 0.5, 0.25) | 2.7227 | 2.7757 | 2.7969 | 5.8111 | 5.9098 | 5.9526 |
| (0.5, 0.5, 0.25) | 2.7360 | 2.7559 | 2.7798 | 5.9076 | 5.9197 | 5.9448 |
| (0.25, 0.25, 0.25) | 2.7184 | 2.7527 | 2.7625 | 5.7581 | 5.8170 | 5.9556 |
| (0.5, 0.5, 0) | 2.6916 | 2.7362 | 2.7435 | 5.8530 | 5.8972 | 5.9303 |

BoltzTraP2 returned 2.9519 eV for the valence band's top and 5.1637 eV for the conduction band's bottom. Their difference is a gap of 2.212 eV, against 2.169 eV in the run that relaxed the cell, which had rVV10 and other settings. A semilocal gap is too narrow, and a hybrid functional widens it by mixing in exact exchange. In separate runs in our DFT code, the dielectric-dependent hybrid of r²SCAN made this state's gap 1.602 eV wider than r²SCAN did, so for transport the two sides were moved that much further apart. That matters only for carriers that heat excites across it, and leaves the masses as they are.

A series can swing between its points, so 24 further k-points beside the edges were calculated and kept out of the fit:

| k | V1 calculated | V1 fitted | C1 calculated | C1 fitted |
| --- | --- | --- | --- | --- |
| (0.007, −0.018, −0.011) | 2.9507 | 2.9507 | 5.1662 | 5.1663 |
| (−0.039, −0.013, 0.028) | 2.9499 | 2.9499 | 5.1739 | 5.1738 |
| (−0.024, 0.048, −0.071) | 2.9462 | 2.9462 | 5.1937 | 5.1936 |
| (−0.102, 0.088, 0.057) | 2.9349 | 2.9344 | 5.2402 | 5.2402 |
| (0.007, −0.018, 0.239) | 2.9152 | 2.9150 | 5.4090 | 5.4094 |
| (−0.039, −0.013, 0.278) | 2.9060 | 2.9057 | 5.4629 | 5.4608 |
| (−0.024, 0.048, 0.179) | 2.9218 | 2.9218 | 5.3340 | 5.3335 |
| (−0.102, 0.088, 0.307) | 2.8944 | 2.8943 | 5.5667 | 5.5700 |
| (0.007, 0.232, −0.011) | 2.9026 | 2.9028 | 5.4193 | 5.4190 |
| (−0.039, 0.237, 0.028) | 2.9083 | 2.9084 | 5.4258 | 5.4281 |
| (−0.024, 0.298, −0.071) | 2.9052 | 2.9065 | 5.5010 | 5.5110 |
| (−0.102, 0.338, 0.057) | 2.8919 | 2.8893 | 5.6122 | 5.6045 |
| (0.007, 0.232, −0.261) | 2.9036 | 2.9036 | 5.4996 | 5.4999 |
| (−0.039, 0.237, −0.222) | 2.9052 | 2.9046 | 5.4648 | 5.4648 |
| (−0.024, 0.298, −0.321) | 2.8790 | 2.8751 | 5.6351 | 5.6517 |
| (−0.102, 0.338, −0.193) | 2.8767 | 2.8806 | 5.5900 | 5.5965 |
| (0.257, −0.018, −0.011) | 2.9174 | 2.9181 | 5.4514 | 5.4528 |
| (0.211, −0.013, 0.028) | 2.9190 | 2.9188 | 5.3926 | 5.3934 |
| (0.226, 0.048, −0.071) | 2.9113 | 2.9126 | 5.4164 | 5.4165 |
| (0.148, 0.088, 0.057) | 2.8733 | 2.8705 | 5.4107 | 5.4137 |
| (0.257, −0.018, −0.261) | 2.8934 | 2.8950 | 5.5275 | 5.5274 |
| (0.211, −0.013, −0.222) | 2.9072 | 2.9078 | 5.4362 | 5.4354 |
| (0.226, 0.048, −0.321) | 2.8835 | 2.8839 | 5.5831 | 5.5803 |
| (0.148, 0.088, −0.193) | 2.9317 | 2.9317 | 5.3740 | 5.3739 |

Over all the bands, weighted by how near each level is to its edge, the root mean square miss is 2.4 meV. The series doesn't overshoot the calculated edges.

#### Valleys and band edges

A valley is a minimum of a band's distance from the gap. Minima with a barrier of under 15 meV between them count as one valley, which is placed at a point of symmetry if it holds one, and its depth is that of its lowest point. These lie within 0.3 eV of their edge. Copies are those that symmetry makes, less any that are joined in that way, and more copies or bands hold more carriers at the same energy.

| Carriers | k | Depth (eV) | Copies | Bands |
| --- | --- | --- | --- | --- |
| holes | (0, 0, 0) | 0.000 | 1 | 1 |
| holes | (0, 0, 0) | 0.035 | 1 | 2 |
| electrons | (0, 0, 0) | 0.000 | 1 | 1 |

The highest valence band is 0.21 eV wide among the calculated points, and the lowest conduction band 0.79 eV.

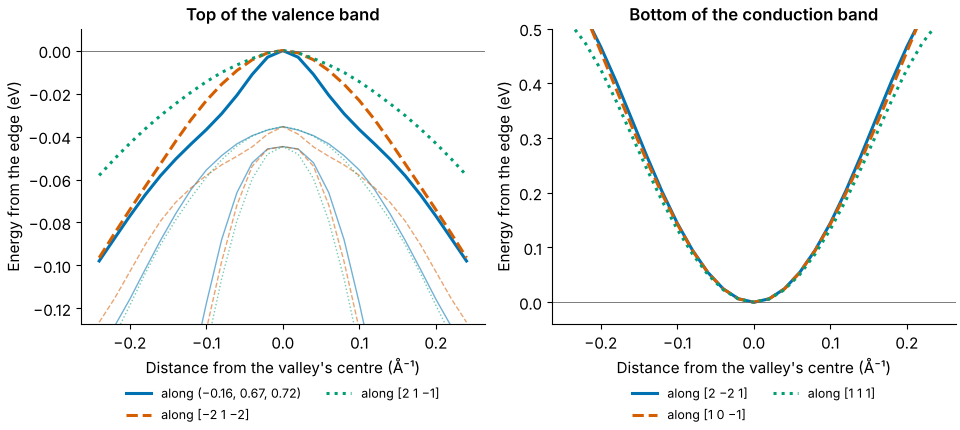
The interpolated bands of ordering F2-1 of NaZn6Cu6Ag5I24 (F2) near each edge, in r²SCAN, along the three principal axes of that side's conductivity. Thick lines are the band at the edge, and thin ones any of the next three that come into view. The two panels have their own scales.

The band at the holes' edge, in eV from that edge, through k = (0, 0, 0):

| Distance (Å⁻¹) | Along (−0.16, 0.67, 0.72) | Along [−2 1 −2] | Along [2 1 −1] |
| --- | --- | --- | --- |
| −0.24 | −0.0979 | −0.0964 | −0.0581 |
| −0.22 | −0.0874 | −0.0851 | −0.0504 |
| −0.20 | −0.0770 | −0.0741 | −0.0432 |
| −0.18 | −0.0672 | −0.0634 | −0.0365 |
| −0.16 | −0.0583 | −0.0528 | −0.0303 |
| −0.14 | −0.0505 | −0.0422 | −0.0247 |
| −0.12 | −0.0435 | −0.0322 | −0.0194 |
| −0.10 | −0.0368 | −0.0233 | −0.0145 |
| −0.08 | −0.0294 | −0.0157 | −0.0102 |
| −0.06 | −0.0208 | −0.0093 | −0.0067 |
| −0.04 | −0.0111 | −0.0043 | −0.0037 |
| −0.02 | −0.0031 | −0.0011 | −0.0011 |
| 0.00 | 0.0000 | 0.0000 | 0.0000 |
| 0.02 | −0.0031 | −0.0011 | −0.0011 |
| 0.04 | −0.0111 | −0.0043 | −0.0037 |
| 0.06 | −0.0208 | −0.0093 | −0.0067 |
| 0.08 | −0.0294 | −0.0157 | −0.0102 |
| 0.10 | −0.0368 | −0.0233 | −0.0145 |
| 0.12 | −0.0435 | −0.0322 | −0.0194 |
| 0.14 | −0.0505 | −0.0422 | −0.0247 |
| 0.16 | −0.0583 | −0.0528 | −0.0303 |
| 0.18 | −0.0672 | −0.0634 | −0.0365 |
| 0.20 | −0.0770 | −0.0741 | −0.0432 |
| 0.22 | −0.0874 | −0.0851 | −0.0504 |
| 0.24 | −0.0979 | −0.0964 | −0.0581 |

Its rise is its mean move away from the gap at ±0.04 Å⁻¹, and a parabola has m/mₑ = 3.81 eV Å² × k² over that rise. These masses are the fitted series' at this one point, and the next section's average over all the warm carriers.

| Along | Rise (meV) | Mass (mₑ) |
| --- | --- | --- |
| (−0.16, 0.67, 0.72) | 11.10 | 0.55 |
| [−2 1 −2] | 4.30 | 1.4 |
| [2 1 −1] | 3.70 | 1.6 |

The band at the electrons' edge, in eV from that edge, through k = (0, 0, 0):

| Distance (Å⁻¹) | Along [2 −2 1] | Along [1 0 −1] | Along [1 1 1] |
| --- | --- | --- | --- |
| −0.24 | 0.5705 | 0.5894 | 0.5099 |
| −0.22 | 0.5227 | 0.5252 | 0.4732 |
| −0.20 | 0.4668 | 0.4578 | 0.4253 |
| −0.18 | 0.4039 | 0.3900 | 0.3682 |
| −0.16 | 0.3362 | 0.3233 | 0.3064 |
| −0.14 | 0.2677 | 0.2589 | 0.2442 |
| −0.12 | 0.2027 | 0.1982 | 0.1856 |
| −0.10 | 0.1445 | 0.1427 | 0.1332 |
| −0.08 | 0.0948 | 0.0941 | 0.0878 |
| −0.06 | 0.0544 | 0.0541 | 0.0505 |
| −0.04 | 0.0245 | 0.0243 | 0.0228 |
| −0.02 | 0.0062 | 0.0061 | 0.0057 |
| 0.00 | 0.0000 | 0.0000 | 0.0000 |
| 0.02 | 0.0062 | 0.0061 | 0.0057 |
| 0.04 | 0.0245 | 0.0243 | 0.0228 |
| 0.06 | 0.0544 | 0.0541 | 0.0505 |
| 0.08 | 0.0948 | 0.0941 | 0.0878 |
| 0.10 | 0.1445 | 0.1427 | 0.1332 |
| 0.12 | 0.2027 | 0.1982 | 0.1856 |
| 0.14 | 0.2677 | 0.2589 | 0.2442 |
| 0.16 | 0.3362 | 0.3233 | 0.3064 |
| 0.18 | 0.4039 | 0.3900 | 0.3682 |
| 0.20 | 0.4668 | 0.4578 | 0.4253 |
| 0.22 | 0.5227 | 0.5252 | 0.4732 |
| 0.24 | 0.5705 | 0.5894 | 0.5099 |

Its rises and masses are found in the same way.

| Along | Rise (meV) | Mass (mₑ) |
| --- | --- | --- |
| [2 −2 1] | 24.50 | 0.25 |
| [1 0 −1] | 24.30 | 0.25 |
| [1 1 1] | 22.80 | 0.27 |

#### Effective masses

The mass that counts for conduction averages over every valley and band that the carriers occupy. With one time τ between collisions, σ = ne²τ/m, so the calculated σ/τ and n give the tensor 1/m without any knowledge of τ.

For holes at 300 K, BoltzTraP2 returned these densities and conductivities, with σ/τ in 10¹⁶ S/(m s):

| Fermi level into the band (eV) | Holes per cm³ | xx | xy | xz | yy | yz | zz |
| --- | --- | --- | --- | --- | --- | --- | --- |
| −0.230 | 1.35×10¹⁶ | 0.0165 | −0.0028 | 0.0008 | 0.0205 | 0.0032 | 0.0218 |
| −0.210 | 2.93×10¹⁶ | 0.0357 | −0.0062 | 0.0017 | 0.0444 | 0.0069 | 0.0474 |
| −0.190 | 6.35×10¹⁶ | 0.0775 | −0.0133 | 0.0038 | 0.0963 | 0.0150 | 0.1027 |
| −0.170 | 1.38×10¹⁷ | 0.1679 | −0.0289 | 0.0082 | 0.2086 | 0.0324 | 0.2225 |
| −0.150 | 2.98×10¹⁷ | 0.3638 | −0.0626 | 0.0177 | 0.4520 | 0.0703 | 0.4820 |
| −0.130 | 6.46×10¹⁷ | 0.7879 | −0.1356 | 0.0384 | 0.9789 | 0.1520 | 1.0437 |
| −0.110 | 1.40×10¹⁸ | 1.7050 | −0.2933 | 0.0831 | 2.1175 | 0.3281 | 2.2570 |
| −0.090 | 3.02×10¹⁸ | 3.6816 | −0.6329 | 0.1794 | 4.5698 | 0.7048 | 4.8673 |
| −0.070 | 6.50×10¹⁸ | 7.9158 | −1.3591 | 0.3856 | 9.8128 | 1.4988 | 10.4357 |
| −0.050 | 1.39×10¹⁹ | 16.8683 | −2.8885 | 0.8208 | 20.8557 | 3.1216 | 22.1090 |
| −0.030 | 2.91×10¹⁹ | 35.3208 | −6.0155 | 1.7151 | 43.4442 | 6.2468 | 45.7637 |
| −0.010 | 5.93×10¹⁹ | 71.6530 | −12.0838 | 3.4642 | 87.3083 | 11.6698 | 90.9002 |

Between those rows, the 1.0×10¹⁷ holes per cm³ of a net doping of 10¹⁷ have this σ/τ, in the same unit:

```
    0.1220    -0.0210     0.0060
   -0.0210     0.1516     0.0236
    0.0060     0.0236     0.1617
```

Dividing by ne²/mₑ = 0.2818, also in that unit, gives 1/m in 1/mₑ:

```
    0.433    -0.075     0.021
   -0.075     0.538     0.084
    0.021     0.084     0.574
```

Its principal masses are 1.5 along (−0.16, 0.67, 0.72), 1.9 along [2 −1 2] and 2.7 along [2 1 −1]. The conductivity mass of grains side by side is their harmonic mean, 1.94 mₑ. The Fermi level lies 0.178 eV from the edge, inside the gap, where one parabolic band of free electrons would hold 2.54×10¹⁶ per cm³. The density-of-states mass is therefore (1.00×10¹⁷/2.54×10¹⁶)^(2/3) = 2.49 mₑ.

With four different tenths of the k-points left out of the fit, though never the two at the edges, the conductivity mass is 1.958, 1.951, 1.927 and 1.943. Its largest change, 0.016 mₑ, is taken as the error from the sampling.

For electrons at 300 K, BoltzTraP2 returned these densities and conductivities, with σ/τ in 10¹⁶ S/(m s):

| Fermi level into the band (eV) | Electrons per cm³ | xx | xy | xz | yy | yz | zz |
| --- | --- | --- | --- | --- | --- | --- | --- |
| −0.150 | 1.01×10¹⁶ | 0.1066 | −0.0019 | −0.0022 | 0.1053 | −0.0033 | 0.1037 |
| −0.130 | 2.20×10¹⁶ | 0.2309 | −0.0042 | −0.0047 | 0.2281 | −0.0072 | 0.2245 |
| −0.110 | 4.75×10¹⁶ | 0.4991 | −0.0090 | −0.0101 | 0.4931 | −0.0155 | 0.4853 |
| −0.090 | 1.02×10¹⁷ | 1.0757 | −0.0195 | −0.0217 | 1.0626 | −0.0335 | 1.0458 |
| −0.070 | 2.19×10¹⁷ | 2.3030 | −0.0418 | −0.0465 | 2.2751 | −0.0718 | 2.2391 |
| −0.050 | 4.64×10¹⁷ | 4.8648 | −0.0886 | −0.0983 | 4.8059 | −0.1518 | 4.7297 |
| −0.030 | 9.56×10¹⁷ | 10.0125 | −0.1833 | −0.2022 | 9.8921 | −0.3131 | 9.7345 |
| −0.010 | 1.89×10¹⁸ | 19.6953 | −0.3637 | −0.3977 | 19.4601 | −0.6182 | 19.1494 |
| +0.010 | 3.49×10¹⁸ | 36.2154 | −0.6779 | −0.7320 | 35.7857 | −1.1425 | 35.2157 |
| +0.030 | 5.98×10¹⁸ | 61.3095 | −1.1696 | −1.2430 | 60.5810 | −1.9428 | 59.6249 |
| +0.050 | 9.43×10¹⁸ | 95.4449 | −1.8703 | −1.9459 | 94.2922 | −3.0345 | 92.8251 |
| +0.070 | 1.39×10¹⁹ | 138.0260 | −2.8125 | −2.8302 | 136.3020 | −4.4051 | 134.2100 |
| +0.090 | 1.92×10¹⁹ | 188.0580 | −4.0466 | −3.8639 | 185.5820 | −6.0385 | 182.7430 |
| +0.110 | 2.55×10¹⁹ | 244.6160 | −5.6291 | −5.0008 | 241.1780 | −7.9156 | 237.4240 |
| +0.130 | 3.26×10¹⁹ | 307.0250 | −7.5897 | −6.1735 | 302.4310 | −10.0054 | 297.4840 |
| +0.150 | 4.06×10¹⁹ | 374.8150 | −9.9151 | −7.3023 | 368.9390 | −12.2837 | 362.3310 |

Between those rows, the 1.0×10¹⁷ electrons per cm³ of a net doping of 10¹⁷ have this σ/τ, in the same unit:

```
    1.0512    -0.0191    -0.0212
   -0.0191     1.0384    -0.0327
   -0.0212    -0.0327     1.0220
```

Dividing by ne²/mₑ = 0.2818, also in that unit, gives 1/m in 1/mₑ:

```
    3.730    -0.068    -0.075
   -0.068     3.685    -0.116
   -0.075    -0.116     3.627
```

Its principal masses are 0.26 along [−2 2 −1], 0.27 along [1 0 −1] and 0.29 along [1 1 1]. The conductivity mass of grains side by side is their harmonic mean, 0.272 mₑ. The Fermi level lies 0.091 eV from the edge, inside the gap, where one parabolic band of free electrons would hold 7.46×10¹⁷ per cm³. The density-of-states mass is therefore (1.00×10¹⁷/7.46×10¹⁷)^(2/3) = 0.262 mₑ.

With four different tenths of the k-points left out of the fit, though never the two at the edges, the conductivity mass is 0.2715, 0.2717, 0.2715 and 0.2717. Its largest change, 1.8×10⁻⁴ mₑ, is taken as the error from the sampling. BoltzTraP2's four fits and sums, for both carriers, took 31 s on 4 CPUs (AMD EPYC).

Hotter carriers reach further from the edge, where a band is no longer a parabola and other valleys begin:

| Carriers | T (K) | Lightest | Middle | Heaviest | Conductivity mass | Density-of-states mass |
| --- | --- | --- | --- | --- | --- | --- |
| holes | 300 | 1.55 | 1.91 | 2.66 | 1.94 | 2.49 |
| holes | 600 | 2.85 | 3.30 | 4.24 | 3.37 | 3.37 |
| holes | 900 | 4.68 | 5.49 | 6.70 | 5.50 | 3.89 |
| electrons | 300 | 0.264 | 0.265 | 0.286 | 0.272 | 0.262 |
| electrons | 600 | 0.287 | 0.289 | 0.314 | 0.296 | 0.274 |
| electrons | 900 | 0.322 | 0.327 | 0.363 | 0.337 | 0.294 |

#### Polarons

A carrier in a polar crystal polarises the ions round it, and drags that cloud along. The coupling comes from the gap between the electronic permittivity ε∞ and the static one ε₀, which were calculated with the infrared response:

```
    4.759    -0.004     0.007
   -0.004     4.752    -0.002
    0.007    -0.002     4.725
```

```
    6.527    -0.022    -0.019
   -0.022     6.499    -0.003
   -0.019    -0.003     6.553
```

For long waves along x, y and z the longitudinal modes are the zeros of ε(ω), and each contributes a part of 1/ε∞ − 1/ε₀, here divided by three for the mean over the directions. The strongest are:

| Wave along | Energy (meV) | Frequency (THz) | Part of 1/ε∞ − 1/ε₀ |
| --- | --- | --- | --- |
| y | 23.9 | 5.78 | 0.0071 |
| x | 23.6 | 5.70 | 0.0056 |
| z | 23.1 | 5.59 | 0.0024 |
| z | 23.2 | 5.60 | 0.0019 |
| z | 20.9 | 5.07 | 0.0019 |
| z | 23.0 | 5.55 | 0.0016 |
| x | 21.7 | 5.24 | 0.0012 |
| z | 22.3 | 5.39 | 0.0012 |
| x | 23.3 | 5.64 | 0.0011 |
| x | 16.0 | 3.88 | 0.0009 |
| z | 22.4 | 5.42 | 0.0009 |
| z | 13.2 | 3.19 | 0.0008 |
| z | 14.3 | 3.46 | 0.0008 |
| y | 23.3 | 5.63 | 0.0008 |
| y | 7.2 | 1.74 | 0.0008 |
| y | 15.6 | 3.76 | 0.0007 |
| z | 18.2 | 4.39 | 0.0007 |
| x | 5.2 | 1.26 | 0.0006 |
| y | 8.0 | 1.93 | 0.0006 |
| y | 21.0 | 5.08 | 0.0006 |
| x | 14.3 | 3.46 | 0.0005 |
| x | 7.4 | 1.79 | 0.0005 |
| y | 21.1 | 5.10 | 0.0005 |
| y | 6.3 | 1.52 | 0.0005 |
| y | 14.4 | 3.49 | 0.0005 |
| y | 21.3 | 5.15 | 0.0005 |
| y | 16.0 | 3.86 | 0.0005 |
| x | 21.5 | 5.20 | 0.0005 |
| x | 21.3 | 5.16 | 0.0005 |
| z | 13.8 | 3.33 | 0.0005 |

All of them add up to 0.0575. They are replaced by the one phonon that a slow carrier would absorb as often, which is 15.7 meV at 300 K.

For holes, with their conductivity mass at 300 K, Fröhlich's coupling is α = (1/ε∞ − 1/ε₀) √(m Ry/ħω) = 0.0575 × √(1.94 × 13.606/0.0157) = 2.36. Feynman's model ties the carrier by a spring to a second particle that stands for the cloud, and chooses its two frequencies v and w, in units of ω, to make the energy least. At 0 K they are 3.30 and 2.67, which binds the polaron by 38.3 meV. At 300 K the free energy is least for 12.22 and 9.97. The length √(ħ/mω) is 15.8 Å, so the radius is 15.8 × √(3v/(2(v² − w²))) = 9.6 Å. That is only a few atoms, so the continuum is marginal. The mass rises by a factor of about (v/w)² = 1.50, and Hellwarth and Biaggio's formula gives a mobility of 6.5 cm²/(V s).

For electrons, with their conductivity mass at 300 K, Fröhlich's coupling is α = (1/ε∞ − 1/ε₀) √(m Ry/ħω) = 0.0575 × √(0.272 × 13.606/0.0157) = 0.88. Feynman's model ties the carrier by a spring to a second particle that stands for the cloud, and chooses its two frequencies v and w, in units of ω, to make the energy least. At 0 K they are 3.10 and 2.89, which binds the polaron by 14.0 meV. At 300 K the free energy is least for 11.32 and 10.53. The length √(ħ/mω) is 42.3 Å, so the radius is 42.3 × √(3v/(2(v² − w²))) = 42 Å. That spans many atoms, so the continuum applies. The mass rises by a factor of about (v/w)² = 1.15, and Hellwarth and Biaggio's formula gives a mobility of 160 cm²/(V s).

| Carriers | T (K) | Phonon (meV) | α | v | w | Radius (Å) | Mobility (cm²/(V s)) |
| --- | --- | --- | --- | --- | --- | --- | --- |
| holes | 300 | 15.7 | 2.36 | 12.22 | 9.97 | 9.6 | 6.5 |
| holes | 600 | 15.7 | 2.36 | 23.34 | 20.24 | 8.1 | 4.7 |
| holes | 900 | 15.6 | 2.36 | 34.47 | 30.72 | 7.3 | 4.0 |
| electrons | 300 | 15.7 | 0.88 | 11.32 | 10.53 | 42 | 160 |
| electrons | 600 | 15.7 | 0.88 | 22.12 | 21.02 | 35 | 110 |
| electrons | 900 | 15.6 | 0.88 | 33.01 | 31.66 | 32 | 87 |

The model takes one round, parabolic band, with its mass at 300 K in every row, and one phonon, and leaves out the short-range pull of the lattice, which can trap a carrier even where the radius is large.

#### Deformation potentials

A sound wave scatters a carrier by moving its level. So the cell was stretched and sheared by 1% in each of the six ways, which takes 6 distinct runs, and every level was followed on a 3×3×3 mesh, without spin–orbit coupling. The atoms shift with each strain, as they would in a sound wave, by the linear response of the potential PET-MAD, at most 0.039 Å here. Without rVV10 the cell isn't quite at rest, so a strain can lower the energy. A periodic cell has no vacuum to measure from, so levels are measured from the mean electrostatic potential at the atoms' cores. The table has the highest valence and lowest conduction levels on that mesh.

For the unstrained cell VASP printed:

```
       N       E                     dE             d eps       ncg     rms          rms(c)
DAV:   1    -0.828606365863E+03   -0.82861E+03   -0.12381E+01 11400   0.165E+01    0.767E+00
DAV:   2    -0.828297222786E+03    0.30914E+00   -0.31574E+00  9930   0.181E+01    0.534E+00
DAV:   3    -0.828318849025E+03   -0.21626E-01   -0.72842E-01 12165   0.547E+00    0.298E+00
DAV:   4    -0.828321814623E+03   -0.29656E-02   -0.93055E-02 11865   0.258E+00    0.900E-01
DAV:   5    -0.828318962621E+03    0.28520E-02   -0.51849E-02 10005   0.198E+00    0.309E-01
DAV:   6    -0.828319769124E+03   -0.80650E-03   -0.98642E-03 12750   0.454E-01    0.262E-01
DAV:   7    -0.828319652446E+03    0.11668E-03   -0.73023E-04  8520   0.170E-01    0.185E-01
DAV:   8    -0.828319568875E+03    0.83571E-04   -0.25131E-04  5130   0.171E-01    0.105E-01
DAV:   9    -0.828319544242E+03    0.24632E-04   -0.42056E-04  6810   0.158E-01    0.538E-02
DAV:  10    -0.828319560986E+03   -0.16744E-04   -0.26306E-04  5790   0.893E-02    0.420E-02
DAV:  11    -0.828319565550E+03   -0.45643E-05   -0.71990E-05  4770   0.642E-02
   1 F= -.82831957E+03 E0= -.82831957E+03  d E =-.110631E-18
```

Its potentials at the cores, in eV, are Na −51.0237, Cu −60.3434, Cu −60.3502, Cu −60.3434, Cu −60.3458, Cu −60.3486, Cu −60.3514, Zn −71.1233, Zn −71.1196, Zn −71.1221, Zn −71.1376, Zn −71.1346, Zn −71.1319, Ag −95.6273, Ag −95.6117, Ag −95.6103, Ag −95.6006, Ag −95.6070, I −97.6255, I −97.5755, I −97.8404, I −97.7832, I −97.8079, I −97.7226, I −97.6387, I −97.6117, I −97.8329, I −97.7424, I −97.8167, I −97.7700, I −97.8001, I −97.8693, I −97.7791, I −97.7952, I −97.7866, I −97.8823, I −97.7893, I −97.8157, I −97.7954, I −97.8474, I −97.7772 and I −97.8177. A shift in the table is the change in a level less the change in their mean.

| Strain | Energy change (meV) | Core potential (eV) | Valence top (eV) | Conduction bottom (eV) | Top's shift (meV) | Bottom's shift (meV) |
| --- | --- | --- | --- | --- | --- | --- |
| none | 0.0 | −87.2489 | 2.9514 | 5.1636 | 0.0 | 0.0 |
| +xx | −65.1 | −87.3296 | 2.8643 | 5.0469 | −6.4 | −36.0 |
| +yy | −66.2 | −87.3296 | 2.8592 | 5.0481 | −11.6 | −34.9 |
| +zz | −67.8 | −87.3296 | 2.8588 | 5.0481 | −11.9 | −34.8 |
| +yz | 3.5 | −87.2487 | 2.9458 | 5.1658 | −5.8 | +2.0 |
| +xz | 4.6 | −87.2488 | 2.9490 | 5.1646 | −2.6 | +0.8 |
| +xy | 2.2 | −87.2489 | 2.9494 | 5.1659 | −2.1 | +2.2 |

A deformation potential is the size of a level's shift over the strain. AMSET takes each level's own. To sum them up, each level counts by exp(−ΔE/30 meV), where ΔE is its distance from the edge. These levels have 88% of the weight at the holes' edge, with their potentials in eV:

| Level | k | ΔE (meV) | Weight | xx | yy | zz | yz | xz | xy |
| --- | --- | --- | --- | --- | --- | --- | --- | --- | --- |
| V1 | (0, 0, 0) | 0 | 0.314 | 0.64 | 1.16 | 1.19 | 0.58 | 0.26 | 0.21 |
| V2 | (0, 0, 0) | 35 | 0.097 | 0.95 | 1.59 | 1.40 | 0.82 | 0.19 | 0.41 |
| V3 | (0, 0, 0) | 45 | 0.071 | 2.49 | 1.04 | 1.44 | 0.17 | 0.30 | 0.19 |
| V1 | (0, 0, 0.333) | 52 | 0.056 | 0.86 | 1.71 | 0.47 | 0.18 | 0.00 | 0.64 |
| V1 | (0, 0, −0.333) | 52 | 0.056 | 0.86 | 1.71 | 0.47 | 0.18 | 0.00 | 0.64 |
| V1 | (0.333, 0, 0) | 60 | 0.043 | 0.53 | 1.67 | 0.91 | 0.58 | 0.24 | 0.25 |
| V1 | (−0.333, 0, 0) | 60 | 0.043 | 0.53 | 1.67 | 0.91 | 0.58 | 0.24 | 0.25 |
| V1 | (0, 0.333, 0) | 73 | 0.028 | 1.99 | 0.41 | 0.92 | 0.04 | 0.56 | 0.06 |
| V1 | (0, −0.333, 0) | 73 | 0.028 | 1.99 | 0.41 | 0.92 | 0.04 | 0.56 | 0.06 |
| V1 | (0, 0.333, −0.333) | 77 | 0.024 | 0.55 | 0.76 | 2.00 | 0.57 | 0.13 | 0.11 |
| V1 | (0, −0.333, 0.333) | 77 | 0.024 | 0.55 | 0.76 | 2.00 | 0.57 | 0.13 | 0.11 |
| V1 | (0.333, 0.333, −0.333) | 79 | 0.022 | 0.36 | 0.60 | 2.08 | 0.42 | 0.44 | 0.03 |
| V1 | (−0.333, −0.333, 0.333) | 79 | 0.022 | 0.36 | 0.60 | 2.08 | 0.42 | 0.44 | 0.03 |
| V1 | (0.333, 0, −0.333) | 81 | 0.021 | 0.67 | 0.73 | 1.60 | 0.33 | 0.52 | 0.11 |
| V1 | (−0.333, 0, 0.333) | 81 | 0.021 | 0.67 | 0.73 | 1.60 | 0.33 | 0.52 | 0.11 |
| V2 | (0.333, 0, −0.333) | 104 | 0.010 | 0.61 | 1.76 | 0.88 | 0.44 | 0.04 | 0.16 |

The mean over all the levels is:

```
    0.90     0.26     0.25
    0.26     1.16     0.46
    0.25     0.46     1.18
```

These levels have 100% of the weight at the electrons' edge, with their potentials in eV:

| Level | k | ΔE (meV) | Weight | xx | yy | zz | yz | xz | xy |
| --- | --- | --- | --- | --- | --- | --- | --- | --- | --- |
| C1 | (0, 0, 0) | 0 | 1.000 | 3.60 | 3.49 | 3.48 | 0.20 | 0.08 | 0.22 |

#### The undoped crystal, and its dopants

A band holds carriers as N = 2(m kT/2πħ²)^(3/2) levels at its edge would, with m the density-of-states mass above. Heat then excites nᵢ = √(N_c N_v) exp(−E_g/2kT) of each kind. The gap is 2.212 + 1.602 = 3.814 eV, with the correction from the dielectric-dependent hybrid of r²SCAN, and is kept at its value for atoms at rest. Hybrids differ in how much exact exchange they mix in, and so in the gap. In the calculation of this polymorph's optics, HSE06 widens it by 3.043 − 2.106 = 0.937 eV. That would multiply nᵢ at 300 K by exp((1.602 − 0.937) eV/2kT), which is about 3.9×10⁵, and shows how uncertain nᵢ is.

| T (K) | N_c (per cm³) | N_v (per cm³) | E_g/2kT | nᵢ (per cm³) | Fermi level above the valence top (eV) |
| --- | --- | --- | --- | --- | --- |
| 300 | 3.36×10¹⁸ | 9.88×10¹⁹ | 73.76 | 1.68×10⁻¹³ | 1.951 |
| 600 | 1.02×10¹⁹ | 4.40×10²⁰ | 36.88 | 6430 | 2.004 |
| 900 | 2.08×10¹⁹ | 1.00×10²¹ | 24.59 | 3.03×10⁹ | 2.057 |

A singly charged acceptor that kept the band's shape would hold one of its holes as a hydrogen atom does. With the mean static permittivity of 6.526, it is bound by 13.606 eV × 1.94/6.526² = 620 meV, at a radius of 0.529 Å × 6.526/1.94 = 1.8 Å. That is under 5 Å, too small for this picture, so the real level depends on the dopant and is likely to be deep.

A singly charged donor that kept the band's shape would hold one of its electrons as a hydrogen atom does. With the mean static permittivity of 6.526, it is bound by 13.606 eV × 0.272/6.526² = 86.8 meV, at a radius of 0.529 Å × 6.526/0.272 = 13 Å.

Doping fills the band, which moves the absorption edge up once the Fermi level is inside it, and the free carriers reflect light below their plasma energy ħ√((σ/τ)/(ε_vac ε∞)), where ε_vac is the vacuum's permittivity. Carriers with a mass over 3 are left out. With a mean ε∞ of 4.75, at 300 K:

| Carriers | Per cm³ | Fermi level into the band (eV) | Mean σ/τ (10¹⁶ S/(m s)) | Plasma energy (eV) |
| --- | --- | --- | --- | --- |
| holes | 10¹⁸ | −0.119 | 1.45 | 0.0122 |
| holes | 10¹⁹ | −0.059 | 14.4 | 0.0386 |
| holes | 10²⁰ | +0.006 | 137 | 0.119 |
| holes | 10²¹ | +0.098 | 910 | 0.306 |
| electrons | 10¹⁸ | −0.029 | 10.3 | 0.0326 |
| electrons | 10¹⁹ | +0.053 | 99.7 | 0.101 |
| electrons | 10²⁰ | +0.261 | 804 | 0.288 |

#### The Hall effect

With one kind of carrier alone, a Hall measurement gives n/r in place of the carriers' density n. With one time between collisions, the factor r is 1 for a single parabolic band, and departs from it where bands are warped or where light and heavy carriers conduct together. The sums were taken on a mesh of 49×49×45. For each carrier, S is the sum of v²(−∂f/∂E) along an axis, in 1/mₑ, and A is that of the slopes times the band's curvature in the plane of two axes, in 1/mₑ². For a field along axis 3, r₃ = A₁₂/(S₁S₂), and likewise for the others. None is given where the carriers would have to move along an axis with a mass over 3, since they would hop. A time that changes with energy would raise r.

For holes, axes 1, 2 and 3 lie along (−0.16, 0.67, 0.72), [−2 1 −2] and [2 1 −1].

| T (K) | Per cm³ | S₁ | S₂ | S₃ | A₂₃ | A₁₃ | A₁₂ | r₁ | r₂ | r₃ |
| --- | --- | --- | --- | --- | --- | --- | --- | --- | --- | --- |
| 300 | 10¹⁷ | 0.6464 | 0.5224 | 0.3758 | 0.2069 | 0.1860 | 0.2796 | 1.05 | 0.77 | 0.83 |
| 300 | 10¹⁹ | 0.6394 | 0.5207 | 0.3753 | 0.2073 | 0.1852 | 0.2773 | 1.06 | 0.77 | 0.83 |
| 300 | 10²⁰ | 0.5892 | 0.5057 | 0.3697 | 0.2093 | 0.1815 | 0.2615 | 1.12 | 0.83 | 0.88 |
| 600 | 10¹⁷ | 0.3385 | 0.3137 | 0.2369 | 0.1219 | 0.1079 | 0.1402 | 1.64 | 1.35 | 1.33 |
| 600 | 10¹⁹ | 0.3369 | 0.3127 | 0.2362 | 0.1215 | 0.1075 | 0.1395 | 1.65 | 1.35 | 1.33 |
| 600 | 10²⁰ | 0.3235 | 0.3033 | 0.2298 | 0.1175 | 0.1039 | 0.1334 | 1.69 | 1.40 | 1.37 |
| 900 | 10¹⁷ | 0.2006 | 0.1935 | 0.1511 | 0.06771 | 0.06050 | 0.07536 | 2.32 | 2.00 | 1.95 |
| 900 | 10¹⁹ | 0.2000 | 0.1930 | 0.1507 | 0.06748 | 0.06030 | 0.07507 | 2.33 | 2.00 | 1.96 |
| 900 | 10²⁰ | 0.1945 | 0.1884 | 0.1475 | 0.06542 | 0.05850 | 0.07247 | 2.36 | 2.04 | 1.99 |

For electrons, axes 1, 2 and 3 lie along [2 −2 1], [1 0 −2] and [−1 −1 −1].

| T (K) | Per cm³ | S₁ | S₂ | S₃ | A₂₃ | A₁₃ | A₁₂ | r₁ | r₂ | r₃ |
| --- | --- | --- | --- | --- | --- | --- | --- | --- | --- | --- |
| 300 | 10¹⁷ | 3.780 | 3.763 | 3.490 | 13.16 | 13.22 | 14.25 | 1.00 | 1.00 | 1.00 |
| 300 | 10¹⁹ | 3.640 | 3.621 | 3.352 | 12.17 | 12.23 | 13.20 | 1.00 | 1.00 | 1.00 |
| 300 | 10²⁰ | 3.001 | 2.908 | 2.654 | 7.708 | 7.966 | 8.701 | 1.00 | 1.00 | 1.00 |
| 600 | 10¹⁷ | 3.486 | 3.456 | 3.185 | 11.14 | 11.23 | 12.15 | 1.01 | 1.01 | 1.01 |
| 600 | 10¹⁹ | 3.396 | 3.361 | 3.090 | 10.52 | 10.63 | 11.52 | 1.01 | 1.01 | 1.01 |
| 600 | 10²⁰ | 2.775 | 2.772 | 2.411 | 6.896 | 6.930 | 7.852 | 1.03 | 1.04 | 1.02 |
| 900 | 10¹⁷ | 3.077 | 3.081 | 2.756 | 8.987 | 9.033 | 9.938 | 1.06 | 1.07 | 1.05 |
| 900 | 10¹⁹ | 2.997 | 3.006 | 2.672 | 8.546 | 8.585 | 9.483 | 1.06 | 1.07 | 1.05 |
| 900 | 10²⁰ | 2.390 | 2.482 | 2.035 | 5.685 | 5.571 | 6.528 | 1.13 | 1.15 | 1.10 |

### Ordering F2-51

#### The bands

The cell, in Å, is the one relaxed in r²SCAN+rVV10, with 42 atoms. Tensors below are in its Cartesian frame, directions in square brackets are the nearest short multiples of its vectors, within 8°, and k-points are fractions of its reciprocal vectors.

```
   11.4365     0.0108    -0.0278
   -3.2698    10.9469    -0.0068
   -3.2835    -4.3921    11.0082
```

The density was found in r²SCAN without spin–orbit coupling, in VASP, with plane waves to 500 eV on a 3×3×3 mesh. rVV10, which serves the forces, is left out.

VASP printed these iterations, with the energy, its change and the residuals:

```
       N       E                     dE             d eps       ncg     rms          rms(c)
DAV:   1    -0.828600607233E+03   -0.82860E+03   -0.11990E+01 11250   0.157E+01    0.764E+00
DAV:   2    -0.828319038698E+03    0.28157E+00   -0.29367E+00  9840   0.173E+01    0.525E+00
DAV:   3    -0.828341555499E+03   -0.22517E-01   -0.66858E-01 12180   0.517E+00    0.290E+00
DAV:   4    -0.828344482782E+03   -0.29273E-02   -0.85066E-02 11985   0.241E+00    0.872E-01
DAV:   5    -0.828341546592E+03    0.29362E-02   -0.49579E-02  9915   0.190E+00    0.290E-01
DAV:   6    -0.828342347994E+03   -0.80140E-03   -0.94065E-03 12345   0.387E-01    0.248E-01
DAV:   7    -0.828342190667E+03    0.15733E-03   -0.63061E-04  7110   0.163E-01    0.172E-01
DAV:   8    -0.828342108062E+03    0.82605E-04   -0.46102E-04  6555   0.146E-01    0.837E-02
DAV:   9    -0.828342084431E+03    0.23631E-04   -0.21890E-04  5550   0.130E-01    0.499E-02
DAV:  10    -0.828342111425E+03   -0.26994E-04   -0.27029E-04  5940   0.696E-02    0.317E-02
DAV:  11    -0.828342110245E+03    0.11791E-05   -0.61890E-05  4785   0.694E-02
   1 F= -.82834211E+03 E0= -.82834211E+03  d E =-.271983E-79
```

Transport needs the bands' slopes within a few kT of each edge, which a uniform mesh smooths over where a valley is narrow. So the levels were found on a 4×4×4 mesh, and its spacing was then halved, up to three times, wherever a band bends sharply near an edge. That gave 122 distinct k-points, 36 of them on the uniform mesh. 32 valence and 6 conduction bands come within 1.2 eV of the edges, and BoltzTraP2 fitted each by a Fourier series that reaches 162 Å in real space.

These are the levels in eV that VASP returned at those k-points, beginning with the nearest to either edge. V1 is the highest valence level and C1 the lowest conduction level.

| k | V3 | V2 | V1 | C1 | C2 | C3 |
| --- | --- | --- | --- | --- | --- | --- |
| (0, 0, 0) | 2.8404 | 2.8593 | 2.9007 | 5.0295 | 5.7781 | 5.8222 |
| (0, 0, 0.062) | 2.8344 | 2.8513 | 2.8999 | 5.0488 | 5.7716 | 5.8108 |
| (0, 0, 0.125) | 2.8105 | 2.8362 | 2.8978 | 5.1044 | 5.7549 | 5.7822 |
| (0, 0.062, 0.062) | 2.8258 | 2.8323 | 2.8951 | 5.0837 | 5.7403 | 5.8084 |
| (0.062, −0.062, 0) | 2.8284 | 2.8534 | 2.8951 | 5.0574 | 5.7508 | 5.8603 |
| (0.062, 0, 0.062) | 2.8112 | 2.8472 | 2.8948 | 5.0841 | 5.7453 | 5.8006 |
| (0.062, −0.062, 0.062) | 2.8129 | 2.8549 | 2.8947 | 5.0760 | 5.7457 | 5.8464 |
| (0, 0, 0.188) | 2.7696 | 2.8197 | 2.8946 | 5.1904 | 5.7350 | 5.7497 |
| (0, 0.062, 0) | 2.8357 | 2.8503 | 2.8946 | 5.0509 | 5.7614 | 5.8303 |
| (0.062, −0.062, −0.062) | 2.8278 | 2.8418 | 2.8942 | 5.0757 | 5.7428 | 5.8533 |
| (0, 0.062, 0.125) | 2.7881 | 2.8212 | 2.8941 | 5.1494 | 5.7131 | 5.7779 |
| (0.062, 0, 0.125) | 2.7760 | 2.8325 | 2.8941 | 5.1499 | 5.7211 | 5.7659 |
| (0.062, 0, 0) | 2.8309 | 2.8565 | 2.8937 | 5.0512 | 5.7630 | 5.8277 |
| (0.062, −0.062, 0.125) | 2.7837 | 2.8466 | 2.8928 | 5.1293 | 5.7303 | 5.8174 |
| (0, 0.062, −0.062) | 2.8306 | 2.8570 | 2.8926 | 5.0553 | 5.7697 | 5.8337 |
| (0.062, −0.062, −0.125) | 2.8033 | 2.8304 | 2.8921 | 5.1289 | 5.7251 | 5.8296 |
| (0.062, 0, −0.062) | 2.8361 | 2.8537 | 2.8915 | 5.0555 | 5.7683 | 5.8361 |
| (0, 0, 0.25) | 2.7232 | 2.8005 | 2.8907 | 5.2988 | 5.7168 | 5.7281 |
| (0, 0.062, −0.125) | 2.8132 | 2.8490 | 2.8898 | 5.0969 | 5.7645 | 5.8166 |
| (0.062, 0, −0.125) | 2.8311 | 2.8337 | 2.8891 | 5.0970 | 5.7609 | 5.8229 |
| (0.062, −0.062, −0.188) | 2.7647 | 2.8161 | 2.8891 | 5.2113 | 5.7060 | 5.7997 |
| (0, 0.062, −0.188) | 2.7815 | 2.8335 | 2.8865 | 5.1716 | 5.7512 | 5.7873 |
| (0.062, −0.125, 0) | 2.8086 | 2.8408 | 2.8862 | 5.1043 | 5.7247 | 5.8884 |
| (0.062, 0, −0.188) | 2.7974 | 2.8205 | 2.8860 | 5.1716 | 5.7458 | 5.7965 |
| (0.062, −0.125, −0.062) | 2.7941 | 2.8326 | 2.8854 | 5.1342 | 5.7027 | 5.8737 |
| (0.125, −0.062, 0) | 2.8031 | 2.8494 | 2.8846 | 5.1051 | 5.7260 | 5.8838 |
| (0.125, −0.062, 0.062) | 2.7785 | 2.8486 | 2.8846 | 5.1354 | 5.7064 | 5.8609 |
| (0, 0, 0.375) | 2.6528 | 2.7604 | 2.8833 | 5.5492 | 5.7123 | 5.7391 |
| (0.062, 0.062, 0.062) | 2.7992 | 2.8254 | 2.8832 | 5.1318 | 5.7382 | 5.7560 |
| (0, 0.125, 0.062) | 2.7871 | 2.8208 | 2.8809 | 5.1548 | 5.6880 | 5.8234 |
| (0, 0.125, 0) | 2.8095 | 2.8347 | 2.8807 | 5.1118 | 5.7202 | 5.8488 |
| (0.062, 0.062, 0) | 2.8256 | 2.8407 | 2.8802 | 5.0869 | 5.7623 | 5.7940 |
| (0, 0, 0.5) | 2.6407 | 2.7409 | 2.8800 | 5.7327 | 5.7510 | 5.8196 |
| (0, 0.125, 0.125) | 2.7499 | 2.8064 | 2.8800 | 5.2257 | 5.6584 | 5.7939 |
| (0.125, 0, 0.125) | 2.7335 | 2.8232 | 2.8792 | 5.2271 | 5.6661 | 5.7770 |
| (0, 0.125, −0.062) | 2.8109 | 2.8476 | 2.8792 | 5.1021 | 5.7458 | 5.8607 |
| (0.125, 0, 0.062) | 2.7721 | 2.8385 | 2.8790 | 5.1561 | 5.6939 | 5.8104 |
| (0.125, −0.125, 0) | 2.7931 | 2.8388 | 2.8789 | 5.1374 | 5.7207 | 5.9145 |
| (0.125, −0.125, 0.125) | 2.7449 | 2.8431 | 2.8777 | 5.2006 | 5.7064 | 5.8745 |
| (0.125, 0, 0) | 2.8010 | 2.8484 | 2.8774 | 5.1129 | 5.7233 | 5.8417 |
| (0, 0.125, −0.125) | 2.7989 | 2.8498 | 2.8764 | 5.1278 | 5.7587 | 5.8538 |
| (0.125, −0.125, −0.125) | 2.7660 | 2.8287 | 2.8763 | 5.1998 | 5.7029 | 5.8944 |
| (0.125, 0, 0.25) | 2.6667 | 2.7828 | 2.8757 | 5.4237 | 5.6459 | 5.7384 |
| (0.062, 0.062, −0.062) | 2.8309 | 2.8546 | 2.8753 | 5.0767 | 5.7775 | 5.8198 |
| (0.125, 0, −0.062) | 2.8153 | 2.8504 | 2.8753 | 5.1030 | 5.7458 | 5.8606 |
| (0, 0.125, 0.25) | 2.6779 | 2.7683 | 2.8751 | 5.4230 | 5.6387 | 5.7563 |
| (0.125, 0, −0.125) | 2.8146 | 2.8417 | 2.8733 | 5.1285 | 5.7564 | 5.8598 |
| (0.062, −0.188, 0) | 2.7657 | 2.8267 | 2.8728 | 5.1847 | 5.6813 | 5.9157 |
| (0.125, −0.125, 0.25) | 2.6780 | 2.8189 | 2.8719 | 5.3650 | 5.6928 | 5.8121 |
| (0.062, −0.188, −0.062) | 2.7465 | 2.8185 | 2.8708 | 5.2225 | 5.6508 | 5.9013 |
| (0.188, −0.062, 0) | 2.7610 | 2.8381 | 2.8705 | 5.1870 | 5.6835 | 5.9048 |
| (0.125, −0.125, −0.25) | 2.7040 | 2.8019 | 2.8704 | 5.3649 | 5.6885 | 5.8369 |
| (0.188, −0.062, −0.062) | 2.7759 | 2.8368 | 2.8702 | 5.1777 | 5.7103 | 5.9164 |
| (0, 0.125, −0.25) | 2.7440 | 2.8246 | 2.8683 | 5.2750 | 5.7546 | 5.8004 |
| (0.125, 0, −0.25) | 2.7691 | 2.8074 | 2.8673 | 5.2757 | 5.7509 | 5.8118 |
| (0, 0.188, −0.062) | 2.7686 | 2.8325 | 2.8649 | 5.1821 | 5.7018 | 5.8903 |
| (0, 0.188, 0) | 2.7604 | 2.8185 | 2.8639 | 5.2034 | 5.6636 | 5.8761 |
| (0.125, −0.125, −0.375) | 2.6638 | 2.7610 | 2.8637 | 5.5810 | 5.7231 | 5.8086 |
| (0.125, 0, −0.375) | 2.6988 | 2.7681 | 2.8624 | 5.5070 | 5.7513 | 5.7733 |
| (0, 0.125, −0.375) | 2.6810 | 2.7820 | 2.8620 | 5.5050 | 5.7536 | 5.7628 |
| (0.062, 0.125, 0) | 2.8021 | 2.8152 | 2.8617 | 5.1592 | 5.7182 | 5.7976 |
| (0.188, 0, −0.062) | 2.7740 | 2.8386 | 2.8601 | 5.1844 | 5.7033 | 5.8864 |
| (0.188, 0, 0) | 2.7551 | 2.8332 | 2.8594 | 5.2061 | 5.6674 | 5.8639 |
| (0.062, 0.125, −0.062) | 2.8088 | 2.8376 | 2.8587 | 5.1363 | 5.7510 | 5.8249 |
| (0.125, 0.062, 0) | 2.7923 | 2.8303 | 2.8579 | 5.1601 | 5.7237 | 5.7895 |
| (0.125, −0.25, 0) | 2.7151 | 2.8085 | 2.8539 | 5.2971 | 5.6574 | 5.9078 |
| (0.25, −0.125, 0) | 2.7143 | 2.8179 | 2.8530 | 5.3007 | 5.6591 | 5.9022 |
| (0.125, 0.062, −0.062) | 2.8103 | 2.8442 | 2.8527 | 5.1371 | 5.7529 | 5.8223 |
| (0, 0.25, −0.125) | 2.7169 | 2.8245 | 2.8499 | 5.2815 | 5.6894 | 5.9181 |
| (0.125, −0.25, −0.125) | 2.6824 | 2.7989 | 2.8486 | 5.3774 | 5.6156 | 5.9187 |
| (0.25, −0.125, 0.125) | 2.6674 | 2.8163 | 2.8484 | 5.3821 | 5.6191 | 5.8918 |
| (0, 0.25, −0.25) | 2.7035 | 2.8192 | 2.8466 | 5.3595 | 5.7619 | 5.8800 |
| (0.25, 0, −0.125) | 2.7337 | 2.8249 | 2.8464 | 5.2854 | 5.6899 | 5.9216 |
| (0, 0.25, 0) | 2.7060 | 2.7956 | 2.8461 | 5.3135 | 5.6019 | 5.9103 |
| (0.125, 0.125, −0.125) | 2.7984 | 2.8146 | 2.8449 | 5.2034 | 5.7788 | 5.8177 |
| (0.25, 0, 0) | 2.7047 | 2.8089 | 2.8431 | 5.3192 | 5.6050 | 5.8929 |
| (0.125, 0.125, 0.125) | 2.7014 | 2.7660 | 2.8383 | 5.3778 | 5.6578 | 5.6854 |
| (0.25, 0, −0.25) | 2.7319 | 2.8173 | 2.8374 | 5.3627 | 5.7614 | 5.8952 |
| (0, 0.25, 0.125) | 2.6754 | 2.7621 | 2.8361 | 5.4256 | 5.5580 | 5.8676 |
| (0.125, 0.125, 0) | 2.7762 | 2.7935 | 2.8356 | 5.2400 | 5.7263 | 5.7375 |
| (0.25, 0, 0.125) | 2.6773 | 2.7858 | 2.8334 | 5.4342 | 5.5602 | 5.8409 |
| (0.375, −0.125, 0) | 2.6450 | 2.7670 | 2.8312 | 5.5056 | 5.5824 | 5.8737 |
| (0.125, −0.375, 0) | 2.6365 | 2.7561 | 2.8287 | 5.4860 | 5.5903 | 5.8805 |
| (0, 0.25, 0.25) | 2.6830 | 2.7246 | 2.8283 | 5.5485 | 5.6194 | 5.8402 |
| (0.25, 0, 0.25) | 2.6832 | 2.7515 | 2.8281 | 5.5615 | 5.6138 | 5.8154 |
| (0.375, −0.125, −0.125) | 2.6619 | 2.7831 | 2.8266 | 5.4958 | 5.6352 | 5.8671 |
| (0.25, −0.25, 0.25) | 2.6481 | 2.7941 | 2.8255 | 5.5446 | 5.7172 | 5.8641 |
| (0, 0.25, 0.5) | 2.6809 | 2.7475 | 2.8227 | 5.7260 | 5.7671 | 5.8319 |
| (0.25, 0, 0.5) | 2.6989 | 2.7330 | 2.8227 | 5.7282 | 5.7790 | 5.8496 |
| (0.25, −0.25, 0) | 2.6914 | 2.7910 | 2.8203 | 5.4115 | 5.6948 | 5.8507 |
| (0.125, −0.375, −0.125) | 2.6454 | 2.7389 | 2.8199 | 5.5044 | 5.6236 | 5.8819 |
| (0.375, 0, −0.125) | 2.6770 | 2.7737 | 2.8193 | 5.4897 | 5.5904 | 5.9080 |
| (0.25, −0.25, −0.25) | 2.6700 | 2.7876 | 2.8191 | 5.5442 | 5.7133 | 5.8823 |
| (0, 0.375, −0.125) | 2.6813 | 2.7733 | 2.8167 | 5.4714 | 5.5987 | 5.9022 |
| (0.25, −0.25, 0.5) | 2.6919 | 2.7475 | 2.8123 | 5.7578 | 5.8230 | 5.8413 |
| (0.25, 0.125, −0.125) | 2.7188 | 2.7742 | 2.8108 | 5.3909 | 5.6939 | 5.8545 |
| (0.375, 0, 0) | 2.6963 | 2.7478 | 2.8100 | 5.4689 | 5.5906 | 5.9087 |
| (0.25, 0.25, −0.25) | 2.7134 | 2.7255 | 2.8094 | 5.5610 | 5.8105 | 5.8558 |
| (0, 0.375, 0) | 2.6995 | 2.7348 | 2.8082 | 5.4486 | 5.5982 | 5.9145 |
| (0.125, 0.25, −0.125) | 2.7090 | 2.7850 | 2.8066 | 5.3869 | 5.6918 | 5.8590 |
| (0.25, 0.5, 0.5) | 2.6805 | 2.7401 | 2.7985 | 5.7618 | 5.8350 | 5.8564 |
| (0, 0.5, 0.5) | 2.6986 | 2.7435 | 2.7977 | 5.7394 | 5.7984 | 5.8622 |
| (0.5, 0, 0.25) | 2.6999 | 2.7425 | 2.7872 | 5.5777 | 5.7002 | 5.8441 |
| (0.125, 0.25, 0) | 2.7067 | 2.7446 | 2.7849 | 5.4492 | 5.6076 | 5.8010 |
| (0.5, 0.25, 0.5) | 2.6790 | 2.7606 | 2.7838 | 5.7705 | 5.8337 | 5.8624 |
| (0.5, 0, 0) | 2.6757 | 2.7440 | 2.7836 | 5.4310 | 5.7675 | 5.8249 |
| (0, 0.5, 0.25) | 2.7037 | 2.7527 | 2.7777 | 5.5607 | 5.7057 | 5.8422 |
| (0.25, 0.25, 0.5) | 2.7046 | 2.7214 | 2.7769 | 5.7561 | 5.7845 | 5.8328 |
| (0.25, 0.5, 0.25) | 2.6404 | 2.7302 | 2.7752 | 5.6727 | 5.7613 | 5.8305 |
| (0, 0.5, 0) | 2.6731 | 2.7472 | 2.7749 | 5.4146 | 5.7730 | 5.8230 |
| (0.25, 0.125, 0) | 2.7019 | 2.7659 | 2.7742 | 5.4569 | 5.6100 | 5.7879 |
| (0.5, 0.25, 0.25) | 2.6593 | 2.7325 | 2.7741 | 5.6836 | 5.7804 | 5.8146 |
| (0.5, 0, 0.5) | 2.6961 | 2.7643 | 2.7736 | 5.7577 | 5.8084 | 5.8620 |
| (0.5, 0.25, 0) | 2.6426 | 2.7175 | 2.7733 | 5.5947 | 5.8077 | 5.8182 |
| (0.25, 0.5, 0) | 2.6262 | 2.7044 | 2.7723 | 5.5790 | 5.8090 | 5.8267 |
| (0.25, 0.5, −0.25) | 2.6846 | 2.7083 | 2.7713 | 5.6693 | 5.8183 | 5.8375 |
| (0.5, 0.25, −0.25) | 2.6885 | 2.7195 | 2.7673 | 5.6856 | 5.8153 | 5.8383 |
| (0.5, 0.5, 0.5) | 2.7011 | 2.7267 | 2.7389 | 5.8262 | 5.8630 | 5.8863 |
| (0.25, 0.25, 0) | 2.6945 | 2.7228 | 2.7293 | 5.6179 | 5.6716 | 5.7153 |
| (0.5, 0.5, 0.25) | 2.6758 | 2.7110 | 2.7260 | 5.7509 | 5.8307 | 5.8407 |
| (0.25, 0.25, 0.25) | 2.6912 | 2.6983 | 2.7211 | 5.6432 | 5.6766 | 5.8376 |
| (0.5, 0.5, 0) | 2.6490 | 2.6847 | 2.7077 | 5.7037 | 5.8025 | 5.8327 |

BoltzTraP2 returned 2.9007 eV for the valence band's top and 5.0295 eV for the conduction band's bottom. Their difference is a gap of 2.129 eV, against 2.087 eV in the run that relaxed the cell, which had rVV10 and other settings. A semilocal gap is too narrow, and a hybrid functional widens it by mixing in exact exchange. In separate runs in our DFT code, the dielectric-dependent hybrid of r²SCAN made this state's gap 1.629 eV wider than r²SCAN did, so for transport the two sides were moved that much further apart. That matters only for carriers that heat excites across it, and leaves the masses as they are.

A series can swing between its points, so 24 further k-points beside the edges were calculated and kept out of the fit:

| k | V1 calculated | V1 fitted | C1 calculated | C1 fitted |
| --- | --- | --- | --- | --- |
| (0.018, −0.007, 0.011) | 2.9003 | 2.9003 | 5.0321 | 5.0321 |
| (0.013, 0.039, −0.028) | 2.8960 | 2.8959 | 5.0393 | 5.0392 |
| (−0.048, 0.024, 0.071) | 2.8963 | 2.8963 | 5.0590 | 5.0590 |
| (−0.088, 0.102, −0.057) | 2.8877 | 2.8875 | 5.1057 | 5.1058 |
| (0.018, −0.007, 0.261) | 2.8903 | 2.8903 | 5.3268 | 5.3259 |
| (0.013, 0.039, 0.222) | 2.8918 | 2.8921 | 5.2873 | 5.2873 |
| (−0.048, 0.024, 0.321) | 2.8830 | 2.8831 | 5.4280 | 5.4239 |
| (−0.088, 0.102, 0.193) | 2.8821 | 2.8821 | 5.2547 | 5.2542 |
| (0.018, −0.007, −0.489) | 2.8797 | 2.8797 | 5.7305 | 5.7282 |
| (0.013, 0.039, 0.472) | 2.8779 | 2.8772 | 5.7314 | 5.7257 |
| (−0.048, 0.024, −0.429) | 2.8796 | 2.8794 | 5.6682 | 5.6744 |
| (−0.088, 0.102, 0.443) | 2.8693 | 2.8691 | 5.6959 | 5.6815 |
| (0.018, 0.243, 0.011) | 2.8412 | 2.8413 | 5.3211 | 5.3207 |
| (0.013, 0.289, −0.028) | 2.8319 | 2.8323 | 5.3770 | 5.3742 |
| (−0.048, 0.274, 0.071) | 2.8454 | 2.8454 | 5.3835 | 5.3831 |
| (−0.088, 0.352, −0.057) | 2.8365 | 2.8356 | 5.4413 | 5.4458 |
| (0.018, 0.243, −0.239) | 2.8436 | 2.8467 | 5.3423 | 5.3415 |
| (0.013, 0.289, −0.278) | 2.8345 | 2.8358 | 5.4292 | 5.4374 |
| (−0.048, 0.274, −0.179) | 2.8535 | 2.8488 | 5.3337 | 5.3328 |
| (−0.088, 0.352, −0.307) | 2.8393 | 2.8263 | 5.5378 | 5.5512 |
| (0.268, −0.007, 0.011) | 2.8404 | 2.8400 | 5.3553 | 5.3550 |
| (0.263, 0.039, −0.028) | 2.8243 | 2.8252 | 5.3583 | 5.3568 |
| (0.202, 0.024, 0.071) | 2.8445 | 2.8448 | 5.3114 | 5.3151 |
| (0.162, 0.102, −0.057) | 2.8307 | 2.8314 | 5.2329 | 5.2323 |

Over all the bands, weighted by how near each level is to its edge, the root mean square miss is 2.8 meV. The series doesn't overshoot the calculated edges.

#### Valleys and band edges

A valley is a minimum of a band's distance from the gap. Minima with a barrier of under 15 meV between them count as one valley, which is placed at a point of symmetry if it holds one, and its depth is that of its lowest point. These lie within 0.3 eV of their edge. Copies are those that symmetry makes, less any that are joined in that way, and more copies or bands hold more carriers at the same energy.

| Carriers | k | Depth (eV) | Copies | Bands |
| --- | --- | --- | --- | --- |
| holes | (0, 0, 0) | 0.000 | 1 | 1 |
| holes | (0, 0, 0) | 0.041 | 1 | 1 |
| holes | (0, 0, 0) | 0.060 | 1 | 1 |
| holes | (0.194, 0.194, −0.056) | 0.211 | 2 | 1 |
| holes | (0.222, 0.167, −0.028) | 0.240 | 2 | 1 |
| holes | (0.5, 0, 0.5) | 0.295 | 1 | 1 |
| electrons | (0, 0, 0) | 0.000 | 1 | 1 |

The highest valence band is 0.19 eV wide among the calculated points, and the lowest conduction band 0.80 eV.

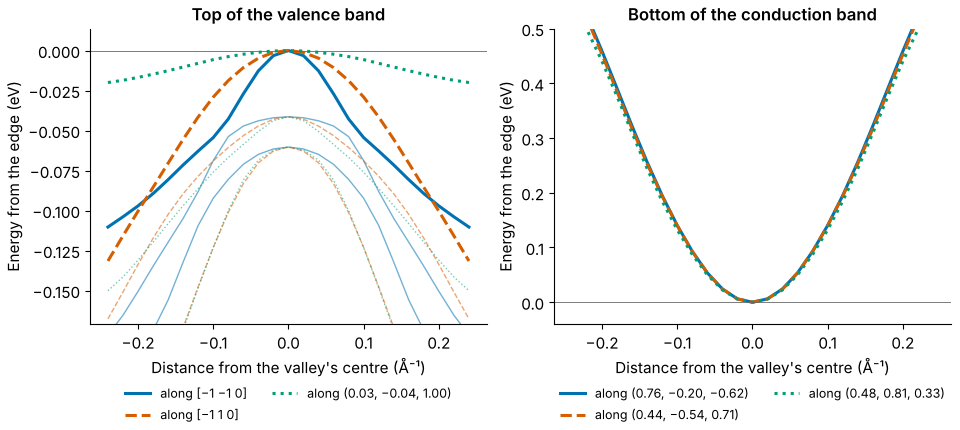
The interpolated bands of ordering F2-51 of NaZn6Cu6Ag5I24 (F2) near each edge, in r²SCAN, along the three principal axes of that side's conductivity. Thick lines are the band at the edge, and thin ones any of the next three that come into view. The two panels have their own scales.

The band at the holes' edge, in eV from that edge, through k = (0, 0, 0):

| Distance (Å⁻¹) | Along [−1 −1 0] | Along [−1 1 0] | Along (0.03, −0.04, 1.00) |
| --- | --- | --- | --- |
| −0.24 | −0.1103 | −0.1315 | −0.0200 |
| −0.22 | −0.1039 | −0.1158 | −0.0186 |
| −0.20 | −0.0971 | −0.1004 | −0.0168 |
| −0.18 | −0.0894 | −0.0855 | −0.0148 |
| −0.16 | −0.0807 | −0.0704 | −0.0126 |
| −0.14 | −0.0715 | −0.0555 | −0.0103 |
| −0.12 | −0.0628 | −0.0415 | −0.0080 |
| −0.10 | −0.0544 | −0.0291 | −0.0057 |
| −0.08 | −0.0428 | −0.0188 | −0.0038 |
| −0.06 | −0.0271 | −0.0107 | −0.0023 |
| −0.04 | −0.0127 | −0.0048 | −0.0011 |
| −0.02 | −0.0032 | −0.0012 | −0.0003 |
| 0.00 | 0.0000 | 0.0000 | 0.0000 |
| 0.02 | −0.0032 | −0.0012 | −0.0003 |
| 0.04 | −0.0127 | −0.0048 | −0.0011 |
| 0.06 | −0.0271 | −0.0107 | −0.0023 |
| 0.08 | −0.0428 | −0.0188 | −0.0038 |
| 0.10 | −0.0544 | −0.0291 | −0.0057 |
| 0.12 | −0.0628 | −0.0415 | −0.0080 |
| 0.14 | −0.0715 | −0.0555 | −0.0103 |
| 0.16 | −0.0807 | −0.0704 | −0.0126 |
| 0.18 | −0.0894 | −0.0855 | −0.0148 |
| 0.20 | −0.0971 | −0.1004 | −0.0168 |
| 0.22 | −0.1039 | −0.1158 | −0.0186 |
| 0.24 | −0.1103 | −0.1315 | −0.0200 |

Its rise is its mean move away from the gap at ±0.04 Å⁻¹, and a parabola has m/mₑ = 3.81 eV Å² × k² over that rise. These masses are the fitted series' at this one point, and the next section's average over all the warm carriers. A rise that is smaller than the fit's miss of 2.8 meV gives only a rough one.

| Along | Rise (meV) | Mass (mₑ) |
| --- | --- | --- |
| [−1 −1 0] | 12.70 | 0.48 |
| [−1 1 0] | 4.80 | 1.3 |
| (0.03, −0.04, 1.00) | 1.10 | 5.5 |

The band at the electrons' edge, in eV from that edge, through k = (0, 0, 0):

| Distance (Å⁻¹) | Along (0.76, −0.20, −0.62) | Along (0.44, −0.54, 0.71) | Along (0.48, 0.81, 0.33) |
| --- | --- | --- | --- |
| −0.24 | 0.5825 | 0.5789 | 0.5449 |
| −0.22 | 0.5239 | 0.5188 | 0.4980 |
| −0.20 | 0.4589 | 0.4529 | 0.4404 |
| −0.18 | 0.3906 | 0.3846 | 0.3760 |
| −0.16 | 0.3219 | 0.3170 | 0.3091 |
| −0.14 | 0.2560 | 0.2529 | 0.2440 |
| −0.12 | 0.1950 | 0.1937 | 0.1846 |
| −0.10 | 0.1404 | 0.1400 | 0.1324 |
| −0.08 | 0.0930 | 0.0928 | 0.0872 |
| −0.06 | 0.0537 | 0.0535 | 0.0500 |
| −0.04 | 0.0243 | 0.0242 | 0.0225 |
| −0.02 | 0.0061 | 0.0061 | 0.0057 |
| 0.00 | 0.0000 | 0.0000 | 0.0000 |
| 0.02 | 0.0061 | 0.0061 | 0.0057 |
| 0.04 | 0.0243 | 0.0242 | 0.0225 |
| 0.06 | 0.0537 | 0.0535 | 0.0500 |
| 0.08 | 0.0930 | 0.0928 | 0.0872 |
| 0.10 | 0.1404 | 0.1400 | 0.1324 |
| 0.12 | 0.1950 | 0.1937 | 0.1846 |
| 0.14 | 0.2560 | 0.2529 | 0.2440 |
| 0.16 | 0.3219 | 0.3170 | 0.3091 |
| 0.18 | 0.3906 | 0.3846 | 0.3760 |
| 0.20 | 0.4589 | 0.4529 | 0.4404 |
| 0.22 | 0.5239 | 0.5188 | 0.4980 |
| 0.24 | 0.5825 | 0.5789 | 0.5449 |

Its rises and masses are found in the same way.

| Along | Rise (meV) | Mass (mₑ) |
| --- | --- | --- |
| (0.76, −0.20, −0.62) | 24.30 | 0.25 |
| (0.44, −0.54, 0.71) | 24.20 | 0.25 |
| (0.48, 0.81, 0.33) | 22.50 | 0.27 |

#### Effective masses

The mass that counts for conduction averages over every valley and band that the carriers occupy. With one time τ between collisions, σ = ne²τ/m, so the calculated σ/τ and n give the tensor 1/m without any knowledge of τ.

For holes at 300 K, BoltzTraP2 returned these densities and conductivities, with σ/τ in 10¹⁶ S/(m s):

| Fermi level into the band (eV) | Holes per cm³ | xx | xy | xz | yy | yz | zz |
| --- | --- | --- | --- | --- | --- | --- | --- |
| −0.240 | 1.05×10¹⁶ | 0.0173 | 0.0029 | −0.0002 | 0.0179 | 0.0005 | 0.0038 |
| −0.220 | 2.28×10¹⁶ | 0.0375 | 0.0063 | −0.0005 | 0.0389 | 0.0011 | 0.0082 |
| −0.200 | 4.94×10¹⁶ | 0.0813 | 0.0137 | −0.0011 | 0.0843 | 0.0023 | 0.0178 |
| −0.180 | 1.07×10¹⁷ | 0.1762 | 0.0296 | −0.0024 | 0.1827 | 0.0049 | 0.0386 |
| −0.160 | 2.32×10¹⁷ | 0.3817 | 0.0642 | −0.0052 | 0.3958 | 0.0107 | 0.0837 |
| −0.140 | 5.03×10¹⁷ | 0.8267 | 0.1390 | −0.0111 | 0.8573 | 0.0232 | 0.1813 |
| −0.120 | 1.09×10¹⁸ | 1.7884 | 0.3003 | −0.0240 | 1.8545 | 0.0505 | 0.3925 |
| −0.100 | 2.35×10¹⁸ | 3.8604 | 0.6462 | −0.0512 | 4.0022 | 0.1101 | 0.8491 |
| −0.080 | 5.07×10¹⁸ | 8.2929 | 1.3795 | −0.1072 | 8.5945 | 0.2412 | 1.8324 |
| −0.060 | 1.08×10¹⁹ | 17.6380 | 2.8944 | −0.2159 | 18.2652 | 0.5339 | 3.9355 |
| −0.040 | 2.28×10¹⁹ | 36.7730 | 5.8662 | −0.3994 | 38.0200 | 1.2007 | 8.3710 |
| −0.020 | 4.69×10¹⁹ | 73.8946 | 11.1374 | −0.6125 | 76.1666 | 2.7395 | 17.4917 |
| 0.000 | 9.21×10¹⁹ | 139.8840 | 18.9207 | −0.5600 | 143.4110 | 6.1975 | 35.4959 |

Between those rows, the 1.0×10¹⁷ holes per cm³ of a net doping of 10¹⁷ have this σ/τ, in the same unit:

```
    0.1645     0.0277    -0.0022
    0.0277     0.1706     0.0046
   -0.0022     0.0046     0.0360
```

Dividing by ne²/mₑ = 0.2818, also in that unit, gives 1/m in 1/mₑ:

```
    0.584     0.098    -0.008
    0.098     0.605     0.016
   -0.008     0.016     0.128
```

Its principal masses are 1.4 along [1 1 0], 2.0 along [1 −1 0] and 7.9 along (0.03, −0.04, 1.00). The conductivity mass of grains side by side is their harmonic mean, 2.28 mₑ. The Fermi level lies 0.182 eV from the edge, inside the gap, where one parabolic band of free electrons would hold 2.22×10¹⁶ per cm³. The density-of-states mass is therefore (1.00×10¹⁷/2.22×10¹⁶)^(2/3) = 2.73 mₑ.

With four different tenths of the k-points left out of the fit, though never the two at the edges, the conductivity mass is 2.295, 2.270, 2.251 and 2.265. Its largest change, 0.028 mₑ, is taken as the error from the sampling.

For electrons at 300 K, BoltzTraP2 returned these densities and conductivities, with σ/τ in 10¹⁶ S/(m s):

| Fermi level into the band (eV) | Electrons per cm³ | xx | xy | xz | yy | yz | zz |
| --- | --- | --- | --- | --- | --- | --- | --- |
| −0.150 | 1.03×10¹⁶ | 0.1065 | −0.0034 | −0.0015 | 0.1026 | −0.0022 | 0.1074 |
| −0.130 | 2.22×10¹⁶ | 0.2305 | −0.0073 | −0.0032 | 0.2222 | −0.0048 | 0.2326 |
| −0.110 | 4.80×10¹⁶ | 0.4984 | −0.0157 | −0.0069 | 0.4804 | −0.0104 | 0.5028 |
| −0.090 | 1.04×10¹⁷ | 1.0740 | −0.0339 | −0.0148 | 1.0353 | −0.0225 | 1.0836 |
| −0.070 | 2.22×10¹⁷ | 2.2996 | −0.0726 | −0.0318 | 2.2164 | −0.0482 | 2.3199 |
| −0.050 | 4.69×10¹⁷ | 4.8577 | −0.1535 | −0.0673 | 4.6817 | −0.1018 | 4.9006 |
| −0.030 | 9.67×10¹⁷ | 9.9989 | −0.3165 | −0.1393 | 9.6353 | −0.2095 | 10.0867 |
| −0.010 | 1.91×10¹⁸ | 19.6709 | −0.6248 | −0.2761 | 18.9512 | −0.4114 | 19.8433 |
| +0.010 | 3.54×10¹⁸ | 36.1755 | −1.1576 | −0.5115 | 34.8400 | −0.7528 | 36.4961 |
| +0.030 | 6.05×10¹⁸ | 61.2468 | −1.9864 | −0.8693 | 58.9590 | −1.2614 | 61.8079 |
| +0.050 | 9.55×10¹⁸ | 95.3507 | −3.1579 | −1.3542 | 91.7294 | −1.9361 | 96.2653 |
| +0.070 | 1.40×10¹⁹ | 137.9080 | −4.6984 | −1.9628 | 132.5410 | −2.7603 | 139.2850 |
| +0.090 | 1.95×10¹⁹ | 187.9680 | −6.6147 | −2.7037 | 180.4200 | −3.7145 | 189.8740 |
| +0.110 | 2.58×10¹⁹ | 244.6610 | −8.8832 | −3.6082 | 234.4970 | −4.7896 | 247.0860 |
| +0.130 | 3.30×10¹⁹ | 307.3460 | −11.4356 | −4.7285 | 294.1330 | −6.0120 | 310.1690 |
| +0.150 | 4.11×10¹⁹ | 375.5420 | −14.1561 | −6.1270 | 358.8260 | −7.4624 | 378.5340 |

Between those rows, the 1.0×10¹⁷ electrons per cm³ of a net doping of 10¹⁷ have this σ/τ, in the same unit:

```
    1.0375    -0.0328    -0.0143
   -0.0328     1.0000    -0.0217
   -0.0143    -0.0217     1.0467
```

Dividing by ne²/mₑ = 0.2818, also in that unit, gives 1/m in 1/mₑ:

```
    3.682    -0.116    -0.051
   -0.116     3.549    -0.077
   -0.051    -0.077     3.714
```

Its principal masses are 0.27 along [1 −1 −1], 0.27 along (0.40, −0.53, 0.75) and 0.29 along (0.48, 0.81, 0.33). The conductivity mass of grains side by side is their harmonic mean, 0.274 mₑ. The Fermi level lies 0.091 eV from the edge, inside the gap, where one parabolic band of free electrons would hold 7.38×10¹⁷ per cm³. The density-of-states mass is therefore (1.00×10¹⁷/7.38×10¹⁷)^(2/3) = 0.264 mₑ.

With four different tenths of the k-points left out of the fit, though never the two at the edges, the conductivity mass is 0.2741, 0.2746, 0.2742 and 0.2740. Its largest change, 4.8×10⁻⁴ mₑ, is taken as the error from the sampling. BoltzTraP2's four fits and sums, for both carriers, took 22 s on 4 CPUs (Intel Xeon).

Hotter carriers reach further from the edge, where a band is no longer a parabola and other valleys begin:

| Carriers | T (K) | Lightest | Middle | Heaviest | Conductivity mass | Density-of-states mass |
| --- | --- | --- | --- | --- | --- | --- |
| holes | 300 | 1.44 | 2.01 | 7.87 | 2.28 | 2.73 |
| holes | 600 | 2.94 | 3.22 | 8.54 | 3.91 | 3.35 |
| holes | 900 | 4.98 | 5.06 | 12.0 | 6.23 | 3.67 |
| electrons | 300 | 0.266 | 0.267 | 0.290 | 0.274 | 0.264 |
| electrons | 600 | 0.289 | 0.291 | 0.318 | 0.299 | 0.276 |
| electrons | 900 | 0.321 | 0.330 | 0.368 | 0.339 | 0.296 |

#### Polarons

A carrier in a polar crystal polarises the ions round it, and drags that cloud along. The coupling comes from the gap between the electronic permittivity ε∞ and the static one ε₀, which were calculated with the infrared response:

```
    4.742    -0.009     0.001
   -0.009     4.725     0.006
    0.001     0.006     4.739
```

```
    6.534    -0.028     0.008
   -0.028     6.507    -0.001
    0.008    -0.001     6.509
```

For long waves along x, y and z the longitudinal modes are the zeros of ε(ω), and each contributes a part of 1/ε∞ − 1/ε₀, here divided by three for the mean over the directions. The strongest are:

| Wave along | Energy (meV) | Frequency (THz) | Part of 1/ε∞ − 1/ε₀ |
| --- | --- | --- | --- |
| y | 23.8 | 5.74 | 0.0050 |
| z | 23.8 | 5.75 | 0.0036 |
| x | 23.3 | 5.64 | 0.0032 |
| z | 23.2 | 5.62 | 0.0029 |
| x | 23.7 | 5.73 | 0.0028 |
| y | 23.4 | 5.67 | 0.0025 |
| z | 22.1 | 5.35 | 0.0013 |
| x | 22.7 | 5.49 | 0.0010 |
| x | 21.5 | 5.21 | 0.0009 |
| z | 21.1 | 5.11 | 0.0009 |
| y | 21.5 | 5.21 | 0.0008 |
| y | 7.3 | 1.77 | 0.0007 |
| x | 21.6 | 5.22 | 0.0007 |
| z | 22.4 | 5.41 | 0.0006 |
| x | 14.0 | 3.38 | 0.0006 |
| x | 17.5 | 4.23 | 0.0006 |
| y | 22.7 | 5.49 | 0.0005 |
| z | 22.6 | 5.48 | 0.0005 |
| z | 14.9 | 3.61 | 0.0005 |
| z | 7.4 | 1.80 | 0.0005 |
| y | 17.8 | 4.29 | 0.0005 |
| y | 6.8 | 1.64 | 0.0005 |
| z | 17.5 | 4.23 | 0.0005 |
| x | 6.8 | 1.64 | 0.0005 |
| z | 16.0 | 3.88 | 0.0005 |
| x | 17.5 | 4.24 | 0.0004 |
| y | 13.9 | 3.36 | 0.0004 |
| x | 21.3 | 5.15 | 0.0004 |
| z | 4.9 | 1.18 | 0.0004 |
| x | 21.8 | 5.28 | 0.0004 |

All of them add up to 0.0577. They are replaced by the one phonon that a slow carrier would absorb as often, which is 15.6 meV at 300 K.

For holes, with their conductivity mass at 300 K, Fröhlich's coupling is α = (1/ε∞ − 1/ε₀) √(m Ry/ħω) = 0.0577 × √(2.28 × 13.606/0.0156) = 2.58. Feynman's model ties the carrier by a spring to a second particle that stands for the cloud, and chooses its two frequencies v and w, in units of ω, to make the energy least. At 0 K they are 3.34 and 2.63, which binds the polaron by 41.6 meV. At 300 K the free energy is least for 12.47 and 9.98. The length √(ħ/mω) is 14.7 Å, so the radius is 14.7 × √(3v/(2(v² − w²))) = 8.5 Å. That is only a few atoms, so the continuum is marginal. The mass rises by a factor of about (v/w)² = 1.56, and Hellwarth and Biaggio's formula gives a mobility of 4.9 cm²/(V s).

For electrons, with their conductivity mass at 300 K, Fröhlich's coupling is α = (1/ε∞ − 1/ε₀) √(m Ry/ħω) = 0.0577 × √(0.274 × 13.606/0.0156) = 0.89. Feynman's model ties the carrier by a spring to a second particle that stands for the cloud, and chooses its two frequencies v and w, in units of ω, to make the energy least. At 0 K they are 3.10 and 2.89, which binds the polaron by 14.1 meV. At 300 K the free energy is least for 11.43 and 10.63. The length √(ħ/mω) is 42.3 Å, so the radius is 42.3 × √(3v/(2(v² − w²))) = 42 Å. That spans many atoms, so the continuum applies. The mass rises by a factor of about (v/w)² = 1.16, and Hellwarth and Biaggio's formula gives a mobility of 150 cm²/(V s).

| Carriers | T (K) | Phonon (meV) | α | v | w | Radius (Å) | Mobility (cm²/(V s)) |
| --- | --- | --- | --- | --- | --- | --- | --- |
| holes | 300 | 15.6 | 2.58 | 12.47 | 9.98 | 8.5 | 4.9 |
| holes | 600 | 15.5 | 2.58 | 23.76 | 20.33 | 7.1 | 3.6 |
| holes | 900 | 15.5 | 2.58 | 35.04 | 30.90 | 6.5 | 3.1 |
| electrons | 300 | 15.6 | 0.89 | 11.43 | 10.63 | 42 | 150 |
| electrons | 600 | 15.5 | 0.90 | 22.35 | 21.23 | 35 | 100 |
| electrons | 900 | 15.5 | 0.90 | 33.36 | 31.99 | 32 | 85 |

The model takes one round, parabolic band, with its mass at 300 K in every row, and one phonon, and leaves out the short-range pull of the lattice, which can trap a carrier even where the radius is large. Unlike the Boltzmann solver below, it allows for a collision that only deflects a carrier slightly, and doesn't follow hot carriers into other parts of the bands.

#### Deformation potentials

A sound wave scatters a carrier by moving its level. So the cell was stretched and sheared by 1% in each of the six ways, which takes 6 distinct runs, and every level was followed on a 3×3×3 mesh, without spin–orbit coupling. The atoms shift with each strain, as they would in a sound wave, by the linear response of the potential PET-MAD, at most 0.043 Å here. Without rVV10 the cell isn't quite at rest, so a strain can lower the energy. A periodic cell has no vacuum to measure from, so levels are measured from the mean electrostatic potential at the atoms' cores. The table has the highest valence and lowest conduction levels on that mesh.

For the unstrained cell VASP printed:

```
       N       E                     dE             d eps       ncg     rms          rms(c)
DAV:   1    -0.828600607233E+03   -0.82860E+03   -0.11990E+01 11250   0.157E+01    0.764E+00
DAV:   2    -0.828319038698E+03    0.28157E+00   -0.29367E+00  9840   0.173E+01    0.525E+00
DAV:   3    -0.828341555499E+03   -0.22517E-01   -0.66858E-01 12180   0.517E+00    0.290E+00
DAV:   4    -0.828344482782E+03   -0.29273E-02   -0.85066E-02 11985   0.241E+00    0.872E-01
DAV:   5    -0.828341546592E+03    0.29362E-02   -0.49579E-02  9915   0.190E+00    0.290E-01
DAV:   6    -0.828342347994E+03   -0.80140E-03   -0.94065E-03 12345   0.387E-01    0.248E-01
DAV:   7    -0.828342190667E+03    0.15733E-03   -0.63061E-04  7110   0.163E-01    0.172E-01
DAV:   8    -0.828342108062E+03    0.82605E-04   -0.46102E-04  6555   0.146E-01    0.837E-02
DAV:   9    -0.828342084431E+03    0.23631E-04   -0.21890E-04  5550   0.130E-01    0.499E-02
DAV:  10    -0.828342111425E+03   -0.26994E-04   -0.27029E-04  5940   0.696E-02    0.317E-02
DAV:  11    -0.828342110245E+03    0.11797E-05   -0.61890E-05  4785   0.694E-02
   1 F= -.82834211E+03 E0= -.82834211E+03  d E =-.271983E-79
```

Its potentials at the cores, in eV, are Zn −71.2188, Cu −60.4318, Ag −95.6969, Cu −60.4363, Zn −71.2179, Zn −71.2255, Zn −71.2200, Ag −95.7111, Na −51.1158, Ag −95.6984, Cu −60.4313, Cu −60.4350, Cu −60.4458, Zn −71.2219, Zn −71.2492, Ag −95.6841, Cu −60.4191, Ag −95.6951, I −97.9663, I −97.8311, I −97.9339, I −97.8619, I −97.9158, I −97.9224, I −97.6462, I −97.9423, I −97.9536, I −97.6742, I −97.8859, I −97.9310, I −97.6536, I −97.9550, I −97.8604, I −97.7221, I −97.8924, I −97.8710, I −97.9613, I −97.8347, I −97.8107, I −97.9429, I −97.9110 and I −97.8483. A shift in the table is the change in a level less the change in their mean.

| Strain | Energy change (meV) | Core potential (eV) | Valence top (eV) | Conduction bottom (eV) | Top's shift (meV) | Bottom's shift (meV) |
| --- | --- | --- | --- | --- | --- | --- |
| none | 0.0 | −87.3401 | 2.9000 | 5.0295 | 0.0 | 0.0 |
| +xx | −45.5 | −87.4199 | 2.8097 | 4.9140 | −10.5 | −35.7 |
| +yy | −45.2 | −87.4197 | 2.8060 | 4.9172 | −14.4 | −32.7 |
| +zz | −47.1 | −87.4198 | 2.8149 | 4.9130 | −5.3 | −36.7 |
| +yz | 4.8 | −87.3401 | 2.9030 | 5.0311 | +3.0 | +1.6 |
| +xz | 5.8 | −87.3400 | 2.9025 | 5.0307 | +2.4 | +1.1 |
| +xy | 2.6 | −87.3400 | 2.8933 | 5.0324 | −6.7 | +2.9 |

A deformation potential is the size of a level's shift over the strain. AMSET takes each level's own. To sum them up, each level counts by exp(−ΔE/30 meV), where ΔE is its distance from the edge. These levels have 88% of the weight at the holes' edge, with their potentials in eV:

| Level | k | ΔE (meV) | Weight | xx | yy | zz | yz | xz | xy |
| --- | --- | --- | --- | --- | --- | --- | --- | --- | --- |
| V1 | (0, 0, 0) | 0 | 0.272 | 1.05 | 1.44 | 0.53 | 0.30 | 0.24 | 0.67 |
| V1 | (0, 0, 0.333) | 15 | 0.164 | 0.95 | 1.55 | 0.43 | 0.15 | 0.14 | 0.67 |
| V1 | (0, 0, −0.333) | 15 | 0.164 | 0.95 | 1.55 | 0.43 | 0.15 | 0.14 | 0.67 |
| V2 | (0, 0, 0) | 41 | 0.069 | 0.63 | 0.95 | 1.51 | 0.72 | 0.29 | 0.33 |
| V3 | (0, 0, 0) | 60 | 0.037 | 1.78 | 1.13 | 1.35 | 0.17 | 0.64 | 0.41 |
| V1 | (0, 0.333, −0.333) | 74 | 0.023 | 1.18 | 0.48 | 0.95 | 0.09 | 0.66 | 0.03 |
| V1 | (0, −0.333, 0.333) | 74 | 0.023 | 1.18 | 0.48 | 0.95 | 0.09 | 0.66 | 0.03 |
| V1 | (0.333, 0, 0) | 79 | 0.019 | 0.43 | 2.02 | 0.48 | 0.32 | 0.12 | 0.20 |
| V1 | (−0.333, 0, 0) | 79 | 0.019 | 0.43 | 2.02 | 0.48 | 0.32 | 0.12 | 0.20 |
| V1 | (0, 0.333, 0) | 79 | 0.019 | 1.89 | 0.47 | 0.48 | 0.08 | 0.06 | 0.31 |
| V1 | (0, −0.333, 0) | 79 | 0.019 | 1.89 | 0.47 | 0.48 | 0.08 | 0.06 | 0.31 |
| V1 | (0.333, 0, −0.333) | 89 | 0.014 | 0.36 | 1.75 | 0.42 | 0.23 | 0.07 | 0.13 |
| V1 | (−0.333, 0, 0.333) | 89 | 0.014 | 0.36 | 1.75 | 0.42 | 0.23 | 0.07 | 0.13 |
| V2 | (0.333, 0, −0.333) | 106 | 0.008 | 0.71 | 0.80 | 1.66 | 0.41 | 0.56 | 0.01 |
| V2 | (−0.333, 0, 0.333) | 106 | 0.008 | 0.71 | 0.80 | 1.66 | 0.41 | 0.56 | 0.01 |
| V1 | (0.333, 0, 0.333) | 108 | 0.007 | 0.34 | 1.77 | 0.29 | 0.04 | 0.09 | 0.25 |

The mean over all the levels is:

```
    0.96     0.50     0.24
    0.50     1.29     0.25
    0.24     0.25     0.66
```

These levels have 100% of the weight at the electrons' edge, with their potentials in eV:

| Level | k | ΔE (meV) | Weight | xx | yy | zz | yz | xz | xy |
| --- | --- | --- | --- | --- | --- | --- | --- | --- | --- |
| C1 | (0, 0, 0) | 0 | 1.000 | 3.57 | 3.27 | 3.67 | 0.16 | 0.11 | 0.29 |

#### Mobility from the Boltzmann equation

AMSET 0.6.0 sums each state's rate of scattering into all the others, weighted by the overlaps of their orbitals (from the strained runs' mesh, without spin–orbit coupling), and then solves the Boltzmann equation with each state's own time. It counts polar optical phonons, from the permittivities and the one effective phonon above; sound waves, from the deformation potentials and the elastic constants; their piezoelectric fields; and ionised dopants, screened by the carriers. The carriers aren't allowed to screen the phonons' fields. To shorten its table of energies, AMSET is given a gap of 25 kT at most, which shows in the Fermi levels that it prints and lets heat excite too many carriers. That can spoil the conductivity and the Seebeck coefficient of the lightest doping, of which only the mobility is used. The elastic constants from the calculation of the elasticity, in GPa, were:

```
   37.6    13.5    18.7    -1.0    -1.0     2.4
   13.5    37.8    16.7    -1.7    -1.3    -0.9
   18.7    16.7    34.1     1.6     1.9    -2.5
   -1.0    -1.7     1.6     9.2    -2.4    -0.8
   -1.0    -1.3     1.9    -2.4    10.9    -0.6
    2.4    -0.9    -2.5    -0.8    -0.6     6.8
```

The piezoelectric constants from the calculation of the infrared response, in C/m², with rows for x, y and z and columns for the strains xx, yy, zz, yz, xz and xy, were:

```
   -0.103     0.007     0.104     0.032     0.092    -0.069
   -0.066     0.142    -0.074    -0.096     0.034     0.010
    0.067    -0.080     0.007    -0.073     0.110     0.019
```

For holes at 300 K the rates were summed on a 13×13×11 mesh. Its first doping is so light that it stands for the pure crystal, and a negative one means electrons. AMSET printed:

```
DOS parameters:
  ├── emin: -0.54 eV
  ├── emax: 1.09 eV
  ├── dos weight: 2
  └── n points: 380
Generating tetrahedral DOS:
  └── time: 0.2764 s
Intrinsic DOS Fermi level: 0.3231 eV
Calculated Fermi levels:
  conc [cm⁻³]    temp [K]    E_fermi [eV]
-------------  ----------  --------------
     1.00e+15         300          0.2986
     3.00e+17         300          0.1512
     1.00e+18         300          0.1200
     3.00e+18         300          0.0915
     1.00e+19         300          0.0600
     3.00e+19         300          0.0304
     1.00e+20         300         -0.0044
     3.00e+20         300         -0.0423
     1.00e+21         300         -0.0992
Calculated Fermi–Dirac cut-offs:
  ├── min: -0.317 eV
  └── max: 0.763 eV
Scattering mechanisms to be calculated: ADP, IMP, PIE, POP
Initializing deformation potential interpolator
Inverse screening length (β) and impurity concentration (Nᵢᵢ):
  conc [cm⁻³]    temp [K]    β² [a₀⁻²]    Nᵢᵢ [cm⁻³]
-------------  ----------  -----------  ------------
     1.00e+15         300     3.03e-07      1.00e+15
     3.00e+17         300     9.02e-05      3.00e+17
     1.00e+18         300     3.00e-04      1.00e+18
     3.00e+18         300     8.96e-04      3.00e+18
     1.00e+19         300     2.94e-03      1.00e+19
     3.00e+19         300     8.48e-03      3.00e+19
     1.00e+20         300     2.51e-02      1.00e+20
     3.00e+20         300     6.00e-02      3.00e+20
     1.00e+21         300     1.32e-01      1.00e+21
Initializing POP scattering
  ├── average N_po: 1.2072
  ├── ω_po: 23.7 2π THz
  └── ħω: 0.0156 eV
Forking 16 processes to calculate scattering
  └── time: 2.5038 s
Scattering information:
  └── # ir k-points: 930
Calculating rates for spin-up band 1
  ├── # k-points within Fermi–Dirac cut-offs: 0
  └── time: 0.0013 s
Calculating rates for spin-up band 2
  ├── # k-points within Fermi–Dirac cut-offs: 0
  └── time: 0.0010 s
Calculating rates for spin-up band 3
  ├── # k-points within Fermi–Dirac cut-offs: 0
  └── time: 0.0009 s
Calculating rates for spin-up band 4
  ├── # k-points within Fermi–Dirac cut-offs: 0
  └── time: 0.0054 s
Calculating rates for spin-up band 5
  ├── # k-points within Fermi–Dirac cut-offs: 0
  └── time: 0.0009 s
Calculating rates for spin-up band 6
  ├── # k-points within Fermi–Dirac cut-offs: 0
  └── time: 0.0009 s
Calculating rates for spin-up band 7
  ├── # k-points within Fermi–Dirac cut-offs: 0
  └── time: 0.0054 s
Calculating rates for spin-up band 8
  ├── # k-points within Fermi–Dirac cut-offs: 214
  └── time: 61.6587 s
Calculating rates for spin-up band 9
  ├── # k-points within Fermi–Dirac cut-offs: 1770
  └── time: 522.6808 s
Calculating rates for spin-up band 10
  ├── # k-points within Fermi–Dirac cut-offs: 1859
  └── time: 614.5440 s
Calculating rates for spin-up band 11
  ├── # k-points within Fermi–Dirac cut-offs: 1859
  └── time: 556.1885 s
Calculating rates for spin-up band 12
  ├── # k-points within Fermi–Dirac cut-offs: 1859
  └── time: 514.8115 s
Calculating rates for spin-up band 13
  ├── # k-points within Fermi–Dirac cut-offs: 1859
  └── time: 528.4307 s
Calculating rates for spin-up band 14
  ├── # k-points within Fermi–Dirac cut-offs: 1859
  └── time: 480.3131 s
Calculating rates for spin-up band 15
  ├── # k-points within Fermi–Dirac cut-offs: 59
  └── time: 2.7565 s
Interpolating missing scattering rates
  └── time: 0.1644 s
Filling scattering rates [s⁻¹] outside FD cutoffs with:
  conc [cm⁻³]    temp [K]       ADP       IMP       PIE       POP
-------------  ----------  --------  --------  --------  --------
     1.00e+15         300  7.62e+12  1.96e+12  1.60e+13  2.98e+14
     3.00e+17         300  7.62e+12  2.96e+13  1.60e+13  2.98e+14
     1.00e+18         300  7.62e+12  4.96e+13  1.60e+13  2.98e+14
     3.00e+18         300  7.62e+12  7.51e+13  1.60e+13  2.98e+14
     1.00e+19         300  7.62e+12  1.05e+14  1.60e+13  2.98e+14
     3.00e+19         300  7.62e+12  1.22e+14  1.60e+13  2.98e+14
     1.00e+20         300  7.62e+12  1.26e+14  1.60e+13  2.98e+14
     3.00e+20         300  7.62e+12  1.25e+14  1.60e+13  2.97e+14
     1.00e+21         300  7.62e+12  1.34e+14  1.60e+13  2.96e+14
Calculating conductivity, Seebeck, and electronic thermal conductivity
  └── time: 0.3859 s
Calculating overall mobility
  └── time: 0.3051 s
Average conductivity (σ), Seebeck (S) and mobility (μ) results:
  conc [cm⁻³]    temp [K]    σ [S/m]    S [µV/K]    μ [cm²/Vs]
-------------  ----------  ---------  ----------  ------------
     1.00e+15         300   5.17e-02    9.27e+02           3.0
     3.00e+17         300   1.30e+01    7.33e+02           2.7
     1.00e+18         300   4.11e+01    6.31e+02           2.6
     3.00e+18         300   1.16e+02    5.38e+02           2.4
     1.00e+19         300   3.62e+02    4.35e+02           2.3
     3.00e+19         300   1.04e+03    3.39e+02           2.2
     1.00e+20         300   3.25e+03    2.38e+02           2.0
     3.00e+20         300   8.49e+03    1.51e+02           1.8
     1.00e+21         300   1.93e+04    5.52e+01           1.2
```

Without the dopants' scattering, the mobility that it returned for the pure crystal is, in cm²/(V s):

```
    3.91     0.77    -0.04
    0.77     4.13     0.10
   -0.04     0.10     0.92
```

Its mean is 2.99, and a coarser mesh of 11×11×9 gives 3.08. Single entries are less sure, and any that symmetry forbids come from the mesh. By how much the mobility falls as each cause's rates rise, the scattering is 93% by polar optical phonons, 5% by sound waves' piezoelectric fields and 3% by sound waves' deformation of the bands. With a mass of 2.28 mₑ the time between collisions is τ = μm/e = 3.9 fs. The thermal speed √(3kT/m) is 0.77 Å/fs, so the free path is 3.0 Å. That is no more than an atomic spacing, so the Boltzmann equation has failed here, and the value shows only that the mobility is low. AMSET's two meshes together took 4770 s on 16 CPUs (AMD EPYC).

| Holes per cm³ | Fermi level into the band (eV) | μ xx | μ yy | μ zz | Mean μ | Mean without the dopants' scattering |
| --- | --- | --- | --- | --- | --- | --- |
| 3×10¹⁷ | −0.151 | 3.56 | 3.74 | 0.823 | 2.71 | 2.99 |
| 10¹⁸ | −0.120 | 3.38 | 3.54 | 0.781 | 2.57 | 2.98 |
| 3×10¹⁸ | −0.091 | 3.18 | 3.33 | 0.739 | 2.42 | 2.97 |
| 10¹⁹ | −0.060 | 2.98 | 3.10 | 0.705 | 2.26 | 2.94 |
| 3×10¹⁹ | −0.030 | 2.84 | 2.94 | 0.700 | 2.16 | 2.86 |
| 10²⁰ | +0.004 | 2.64 | 2.71 | 0.732 | 2.03 | 2.64 |
| 3×10²⁰ | +0.042 | 2.26 | 2.25 | 0.793 | 1.77 | 2.28 |
| 10²¹ | +0.099 | 1.47 | 1.39 | 0.744 | 1.20 | 1.61 |

For holes at 600 K the rates were summed on an 11×11×11 mesh. Its first doping is so light that it stands for the pure crystal, and a negative one means electrons. AMSET printed:

```
Average conductivity (σ), Seebeck (S) and mobility (μ) results:
  conc [cm⁻³]    temp [K]    σ [S/m]    S [µV/K]    μ [cm²/Vs]
-------------  ----------  ---------  ----------  ------------
     1.00e+15         600   3.99e-02   -4.52e+02           0.8
     3.00e+17         600   3.61e+00    7.94e+02           0.8
     1.00e+18         600   1.16e+01    6.90e+02           0.7
     3.00e+18         600   3.34e+01    5.96e+02           0.7
     1.00e+19         600   1.05e+02    4.93e+02           0.7
     3.00e+19         600   2.98e+02    3.97e+02           0.6
     1.00e+20         600   9.41e+02    2.92e+02           0.6
     3.00e+20         600   2.62e+03    1.97e+02           0.5
     1.00e+21         600   6.63e+03    9.04e+01           0.4
```

Without the dopants' scattering, the mobility that it returned for the pure crystal is, in cm²/(V s):

```
    0.99     0.04     0.04
    0.04     1.00     0.07
    0.04     0.07     0.39
```

Its mean is 0.793, and a coarser mesh of 9×9×9 gives 0.817. By how much the mobility falls as each cause's rates rise, the scattering is 93% by polar optical phonons, 4% by sound waves' piezoelectric fields and 3% by sound waves' deformation of the bands. With a mass of 3.91 mₑ the time between collisions is τ = μm/e = 1.8 fs. The thermal speed √(3kT/m) is 0.84 Å/fs, so the free path is 1.5 Å. That is no more than an atomic spacing, so the Boltzmann equation has failed here, and the value shows only that the mobility is low. AMSET's two meshes together took 3767 s on 16 CPUs (AMD EPYC).

| Holes per cm³ | Fermi level into the band (eV) | μ xx | μ yy | μ zz | Mean μ | Mean without the dopants' scattering |
| --- | --- | --- | --- | --- | --- | --- |
| 3×10¹⁷ | −0.374 | 0.943 | 0.944 | 0.363 | 0.750 | 0.793 |
| 10¹⁸ | −0.312 | 0.914 | 0.913 | 0.350 | 0.726 | 0.792 |
| 3×10¹⁸ | −0.255 | 0.877 | 0.874 | 0.336 | 0.695 | 0.792 |
| 10¹⁹ | −0.193 | 0.827 | 0.822 | 0.317 | 0.655 | 0.789 |
| 3×10¹⁹ | −0.135 | 0.781 | 0.774 | 0.302 | 0.619 | 0.781 |
| 10²⁰ | −0.071 | 0.738 | 0.730 | 0.295 | 0.588 | 0.755 |
| 3×10²⁰ | −0.009 | 0.677 | 0.665 | 0.291 | 0.544 | 0.690 |
| 10²¹ | +0.072 | 0.502 | 0.485 | 0.254 | 0.414 | 0.519 |

For holes at 900 K the rates were summed on an 11×11×9 mesh. Its first doping is so light that it stands for the pure crystal, and a negative one means electrons. AMSET printed:

```
Average conductivity (σ), Seebeck (S) and mobility (μ) results:
  conc [cm⁻³]    temp [K]    σ [S/m]    S [µV/K]    μ [cm²/Vs]
-------------  ----------  ---------  ----------  ------------
     1.00e+15         900   6.74e-02   -9.68e+02           0.3
     3.00e+17         900   1.49e+00    8.23e+02           0.3
     1.00e+18         900   4.84e+00    7.19e+02           0.3
     3.00e+18         900   1.40e+01    6.25e+02           0.3
     1.00e+19         900   4.41e+01    5.21e+02           0.3
     3.00e+19         900   1.25e+02    4.26e+02           0.3
     1.00e+20         900   3.92e+02    3.21e+02           0.2
     3.00e+20         900   1.11e+03    2.25e+02           0.2
     1.00e+21         900   3.02e+03    1.18e+02           0.2
```

Without the dopants' scattering, the mobility that it returned for the pure crystal is, in cm²/(V s):

```
    0.40     0.00     0.02
    0.00     0.40     0.03
    0.02     0.03     0.18
```

Its mean is 0.325, and a coarser mesh of 9×9×7 gives 0.329. By how much the mobility falls as each cause's rates rise, the scattering is 93% by polar optical phonons, 4% by sound waves' piezoelectric fields and 3% by sound waves' deformation of the bands. With a mass of 6.23 mₑ the time between collisions is τ = μm/e = 1.2 fs. The thermal speed √(3kT/m) is 0.81 Å/fs, so the free path is 0.93 Å. That is no more than an atomic spacing, so the Boltzmann equation has failed here, and the value shows only that the mobility is low. AMSET's two meshes together took 3773 s on 16 CPUs (AMD EPYC).

| Holes per cm³ | Fermi level into the band (eV) | μ xx | μ yy | μ zz | Mean μ | Mean without the dopants' scattering |
| --- | --- | --- | --- | --- | --- | --- |
| 3×10¹⁷ | −0.621 | 0.382 | 0.377 | 0.172 | 0.310 | 0.325 |
| 10¹⁸ | −0.528 | 0.372 | 0.367 | 0.167 | 0.302 | 0.325 |
| 3×10¹⁸ | −0.442 | 0.359 | 0.354 | 0.160 | 0.291 | 0.324 |
| 10¹⁹ | −0.349 | 0.340 | 0.334 | 0.152 | 0.275 | 0.324 |
| 3×10¹⁹ | −0.263 | 0.321 | 0.315 | 0.143 | 0.260 | 0.322 |
| 10²⁰ | −0.168 | 0.302 | 0.296 | 0.137 | 0.245 | 0.314 |
| 3×10²⁰ | −0.079 | 0.282 | 0.276 | 0.132 | 0.230 | 0.294 |
| 10²¹ | +0.030 | 0.227 | 0.222 | 0.116 | 0.189 | 0.235 |

For electrons at 300 K the rates were summed on a 29×29×27 mesh. Its first doping is so light that it stands for the pure crystal, and a negative one means electrons. AMSET printed:

```
DOS parameters:
  ├── emin: -0.19 eV
  ├── emax: 1.35 eV
  ├── dos weight: 2
  └── n points: 358
Generating tetrahedral DOS:
  └── time: 1.0919 s
Intrinsic DOS Fermi level: 0.3231 eV
Calculated Fermi levels:
  conc [cm⁻³]    temp [K]    E_fermi [eV]
-------------  ----------  --------------
    -1.00e+15         300          0.4389
    -3.00e+17         300          0.5870
    -1.00e+18         300          0.6200
    -3.00e+18         300          0.6534
    -1.00e+19         300          0.7011
    -3.00e+19         300          0.7704
    -1.00e+20         300          0.9068
Calculated Fermi–Dirac cut-offs:
  ├── min: 0.635 eV
  └── max: 1.150 eV
Scattering mechanisms to be calculated: ADP, IMP, PIE, POP
Initializing deformation potential interpolator
Inverse screening length (β) and impurity concentration (Nᵢᵢ):
  conc [cm⁻³]    temp [K]    β² [a₀⁻²]    Nᵢᵢ [cm⁻³]
-------------  ----------  -----------  ------------
    -1.00e+15         300     3.03e-07      1.00e+15
    -3.00e+17         300     8.76e-05      3.00e+17
    -1.00e+18         300     2.74e-04      1.00e+18
    -3.00e+18         300     7.01e-04      3.00e+18
    -1.00e+19         300     1.60e-03      1.00e+19
    -3.00e+19         300     2.85e-03      3.00e+19
    -1.00e+20         300     5.18e-03      1.00e+20
Initializing POP scattering
  ├── average N_po: 1.2072
  ├── ω_po: 23.7 2π THz
  └── ħω: 0.0156 eV
Forking 16 processes to calculate scattering
  └── time: 1.6601 s
Scattering information:
  └── # ir k-points: 11354
Calculating rates for spin-up band 1
  ├── # k-points within Fermi–Dirac cut-offs: 0
  └── time: 0.0121 s
Calculating rates for spin-up band 2
  ├── # k-points within Fermi–Dirac cut-offs: 9399
  └── time: 6704.0455 s
Calculating rates for spin-up band 3
  ├── # k-points within Fermi–Dirac cut-offs: 348
  └── time: 398.0593 s
Calculating rates for spin-up band 4
  ├── # k-points within Fermi–Dirac cut-offs: 0
  └── time: 0.0073 s
Interpolating missing scattering rates
  └── time: 0.0852 s
Filling scattering rates [s⁻¹] outside FD cutoffs with:
  conc [cm⁻³]    temp [K]       ADP       IMP       PIE       POP
-------------  ----------  --------  --------  --------  --------
    -1.00e+15         300  1.17e+13  8.40e+10  1.53e+12  9.93e+13
    -3.00e+17         300  1.17e+13  1.99e+12  1.53e+12  9.93e+13
    -1.00e+18         300  1.17e+13  4.21e+12  1.53e+12  9.93e+13
    -3.00e+18         300  1.17e+13  8.29e+12  1.53e+12  9.92e+13
    -1.00e+19         300  1.17e+13  1.75e+13  1.53e+12  9.92e+13
    -3.00e+19         300  1.17e+13  3.57e+13  1.53e+12  9.91e+13
    -1.00e+20         300  1.17e+13  7.40e+13  1.53e+12  9.90e+13
Calculating conductivity, Seebeck, and electronic thermal conductivity
  └── time: 0.7283 s
Calculating overall mobility
  └── time: 0.5709 s
Average conductivity (σ), Seebeck (S) and mobility (μ) results:
  conc [cm⁻³]    temp [K]    σ [S/m]    S [µV/K]    μ [cm²/Vs]
-------------  ----------  ---------  ----------  ------------
    -1.00e+15         300   1.19e+00   -9.03e+02          74.2
    -3.00e+17         300   3.19e+02   -4.24e+02          66.4
    -1.00e+18         300   1.00e+03   -3.25e+02          62.5
    -3.00e+18         300   2.80e+03   -2.38e+02          58.2
    -1.00e+19         300   8.42e+03   -1.52e+02          52.5
    -3.00e+19         300   2.21e+04   -9.11e+01          45.9
    -1.00e+20         300   5.84e+04   -4.17e+01          36.5
```

Without the dopants' scattering, the mobility that it returned for the pure crystal is, in cm²/(V s):

```
   74.88     0.99    -0.50
    0.99    74.11    -0.72
   -0.50    -0.72    75.75
```

Its mean is 74.9, and a coarser mesh of 23×23×21 gives 79.3. By how much the mobility falls as each cause's rates rise, the scattering is 95% by polar optical phonons, 3% by sound waves' piezoelectric fields and 2% by sound waves' deformation of the bands. With a mass of 0.274 mₑ the time between collisions is τ = μm/e = 12 fs. The thermal speed √(3kT/m) is 2.2 Å/fs, so the free path is 26 Å. AMSET's two meshes together took 9363 s on 16 CPUs (Intel Xeon @ 2.80GHz).

| Electrons per cm³ | Fermi level into the band (eV) | μ xx | μ yy | μ zz | Mean μ | Mean without the dopants' scattering |
| --- | --- | --- | --- | --- | --- | --- |
| 3×10¹⁷ | −0.059 | 66.5 | 65.8 | 67.0 | 66.4 | 74.4 |
| 10¹⁸ | −0.026 | 62.6 | 61.9 | 62.9 | 62.5 | 73.4 |
| 3×10¹⁸ | +0.007 | 58.5 | 57.6 | 58.7 | 58.2 | 71.5 |
| 10¹⁹ | +0.055 | 52.9 | 51.7 | 53.1 | 52.5 | 68.7 |
| 3×10¹⁹ | +0.124 | 46.4 | 44.9 | 46.5 | 45.9 | 65.8 |
| 10²⁰ | +0.261 | 37.2 | 35.1 | 37.1 | 36.5 | 58.1 |

For electrons at 600 K the rates were summed on a 17×17×17 mesh. Its first doping is so light that it stands for the pure crystal, and a negative one means electrons. AMSET printed:

```
Average conductivity (σ), Seebeck (S) and mobility (μ) results:
  conc [cm⁻³]    temp [K]    σ [S/m]    S [µV/K]    μ [cm²/Vs]
-------------  ----------  ---------  ----------  ------------
    -1.00e+15         600   5.79e-01   -9.95e+02          34.9
    -3.00e+17         600   1.60e+02   -5.14e+02          33.3
    -1.00e+18         600   5.16e+02   -4.13e+02          32.2
    -3.00e+18         600   1.48e+03   -3.22e+02          30.8
    -1.00e+19         600   4.58e+03   -2.26e+02          28.6
    -3.00e+19         600   1.23e+04   -1.46e+02          25.6
    -1.00e+20         600   3.14e+04   -6.75e+01          19.6
```

Without the dopants' scattering, the mobility that it returned for the pure crystal is, in cm²/(V s):

```
   35.33     0.68    -0.41
    0.68    34.91    -0.53
   -0.41    -0.53    34.88
```

Its mean is 35.0, and a coarser mesh of 13×13×13 gives 37.8. By how much the mobility falls as each cause's rates rise, the scattering is 93% by polar optical phonons, 4% by sound waves' deformation of the bands and 2% by sound waves' piezoelectric fields. With a mass of 0.299 mₑ the time between collisions is τ = μm/e = 5.9 fs. The thermal speed √(3kT/m) is 3.0 Å/fs, so the free path is 18 Å. AMSET's two meshes together took 5889 s on 16 CPUs (AMD EPYC).

| Electrons per cm³ | Fermi level into the band (eV) | μ xx | μ yy | μ zz | Mean μ | Mean without the dopants' scattering |
| --- | --- | --- | --- | --- | --- | --- |
| 3×10¹⁷ | −0.176 | 33.5 | 33.1 | 33.2 | 33.3 | 35.0 |
| 10¹⁸ | −0.113 | 32.4 | 32.0 | 32.1 | 32.2 | 34.8 |
| 3×10¹⁸ | −0.053 | 31.0 | 30.5 | 30.8 | 30.8 | 34.3 |
| 10¹⁹ | +0.021 | 28.8 | 28.2 | 28.7 | 28.6 | 33.1 |
| 3×10¹⁹ | +0.106 | 25.9 | 24.9 | 25.9 | 25.6 | 31.0 |
| 10²⁰ | +0.246 | 19.9 | 18.5 | 20.4 | 19.6 | 25.3 |

For electrons at 900 K the rates were summed on a 13×13×13 mesh. Its first doping is so light that it stands for the pure crystal, and a negative one means electrons. AMSET printed:

```
Average conductivity (σ), Seebeck (S) and mobility (μ) results:
  conc [cm⁻³]    temp [K]    σ [S/m]    S [µV/K]    μ [cm²/Vs]
-------------  ----------  ---------  ----------  ------------
    -1.00e+15         900   3.57e-01   -1.04e+03          20.2
    -3.00e+17         900   9.41e+01   -5.63e+02          19.6
    -1.00e+18         900   3.06e+02   -4.61e+02          19.1
    -3.00e+18         900   8.87e+02   -3.69e+02          18.5
    -1.00e+19         900   2.77e+03   -2.69e+02          17.3
    -3.00e+19         900   7.41e+03   -1.82e+02          15.4
    -1.00e+20         900   1.86e+04   -9.52e+01          11.6
    -3.00e+20         900   3.02e+04   -2.74e+01           6.3
```

Without the dopants' scattering, the mobility that it returned for the pure crystal is, in cm²/(V s):

```
   20.38     0.31    -0.51
    0.31    19.86    -0.67
   -0.51    -0.67    20.40
```

Its mean is 20.2, and a coarser mesh of 11×11×9 gives 21.2. By how much the mobility falls as each cause's rates rise, the scattering is 92% by polar optical phonons, 6% by sound waves' deformation of the bands and 2% by sound waves' piezoelectric fields. With a mass of 0.339 mₑ the time between collisions is τ = μm/e = 3.9 fs. The thermal speed √(3kT/m) is 3.5 Å/fs, so the free path is 14 Å. AMSET's two meshes together took 5995 s on 16 CPUs (Intel Xeon @ 2.80GHz).

| Electrons per cm³ | Fermi level into the band (eV) | μ xx | μ yy | μ zz | Mean μ | Mean without the dopants' scattering |
| --- | --- | --- | --- | --- | --- | --- |
| 3×10¹⁷ | −0.320 | 19.7 | 19.2 | 19.8 | 19.6 | 20.2 |
| 10¹⁸ | −0.226 | 19.3 | 18.8 | 19.3 | 19.1 | 20.1 |
| 3×10¹⁸ | −0.138 | 18.6 | 18.1 | 18.7 | 18.5 | 19.9 |
| 10¹⁹ | −0.038 | 17.4 | 16.8 | 17.6 | 17.3 | 19.3 |
| 3×10¹⁹ | +0.067 | 15.5 | 14.8 | 15.9 | 15.4 | 17.7 |
| 10²⁰ | +0.212 | 11.7 | 10.8 | 12.3 | 11.6 | 13.8 |
| 3×10²⁰ | +0.375 | 6.18 | 5.46 | 7.22 | 6.28 | 7.65 |

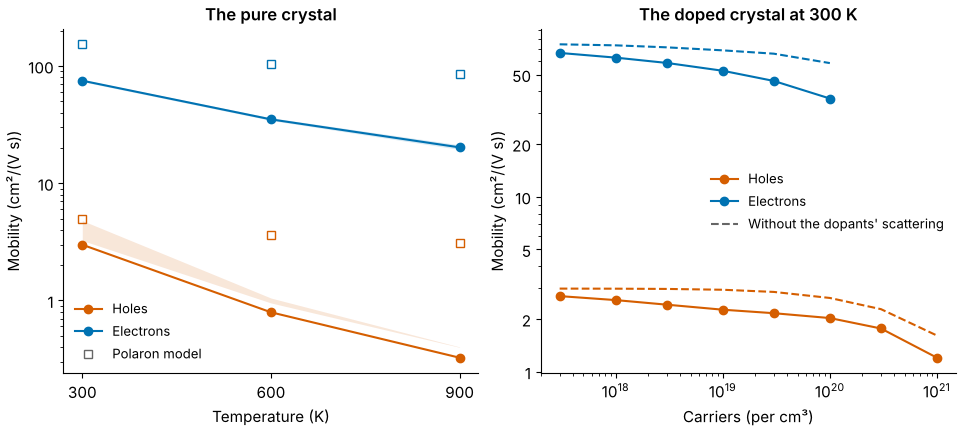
The mobility of holes and electrons in ordering F2-51 of NaZn6Cu6Ag5I24 (F2), from the Boltzmann equation with calculated scattering rates. Lines are means over the three directions, and the shading on the left runs from the worst direction to the best, leaving out any along which the mass is over 3 at 300 K. Open squares are the polaron model's values, which count polar phonons alone and keep the mass at 300 K. On the right each carrier comes from one singly charged dopant. The free path is too short for the Boltzmann equation for holes at 300, 600 and 900 K.

#### Rates of scattering

A carrier can emit a polar phonon only once it has that much energy, so that rate steps up there. Dopants scatter slow carriers most.

At 300 K AMSET returned these rates for holes, per ps, averaged over the states in each range of energy. The dopants' are for 10¹⁹ per cm³.

| Energy from the edge (eV) | States | Deformation | Dopants | Piezoelectric | Polar phonons |
| --- | --- | --- | --- | --- | --- |
| 0.007 | 15 | 1.33 | 110 | 14.7 | 157 |
| 0.014 | 32 | 2.81 | 144 | 19.1 | 156 |
| 0.025 | 56 | 5.12 | 161 | 21.6 | 205 |
| 0.034 | 60 | 6.14 | 93.9 | 12.0 | 272 |
| 0.044 | 69 | 6.28 | 68.0 | 9.66 | 291 |
| 0.053 | 108 | 6.46 | 70.3 | 9.95 | 258 |
| 0.063 | 137 | 6.82 | 57.4 | 8.34 | 262 |
| 0.073 | 142 | 7.05 | 58.5 | 8.61 | 263 |
| 0.083 | 180 | 7.17 | 48.6 | 7.63 | 281 |
| 0.093 | 186 | 8.60 | 57.1 | 8.77 | 289 |
| 0.102 | 262 | 10.6 | 90.5 | 13.5 | 291 |
| 0.112 | 282 | 11.3 | 95.2 | 14.5 | 282 |
| 0.121 | 262 | 10.4 | 75.8 | 11.9 | 314 |
| 0.131 | 256 | 9.42 | 63.5 | 10.1 | 334 |
| 0.140 | 280 | 9.88 | 67.2 | 10.9 | 327 |
| 0.151 | 286 | 11.8 | 90.4 | 14.6 | 316 |
| 0.160 | 376 | 12.6 | 116 | 17.4 | 293 |
| 0.170 | 356 | 10.0 | 129 | 18.5 | 294 |
| 0.179 | 256 | 6.31 | 78.7 | 11.4 | 330 |
| 0.189 | 212 | 4.45 | 66.6 | 9.49 | 323 |
| 0.199 | 378 | 6.71 | 197 | 29.6 | 217 |
| 0.208 | 416 | 8.74 | 211 | 30.4 | 201 |
| 0.217 | 286 | 5.89 | 96.5 | 15.3 | 335 |
| 0.228 | 260 | 4.94 | 86.8 | 13.4 | 331 |

At 300 K AMSET returned these rates for electrons, per ps, averaged over the states in each range of energy. The dopants' are for 10¹⁹ per cm³.

| Energy from the edge (eV) | States | Deformation | Dopants | Piezoelectric | Polar phonons |
| --- | --- | --- | --- | --- | --- |
| 0.007 | 13 | 0.474 | 51.0 | 7.14 | 52.5 |
| 0.017 | 12 | 0.864 | 55.3 | 4.23 | 50.0 |
| 0.025 | 24 | 1.08 | 55.2 | 3.49 | 88.9 |
| 0.034 | 20 | 1.37 | 48.7 | 2.80 | 92.7 |
| 0.042 | 28 | 1.57 | 44.7 | 2.53 | 94.3 |
| 0.055 | 36 | 1.85 | 39.7 | 2.19 | 93.1 |
| 0.063 | 48 | 2.12 | 36.6 | 2.03 | 94.0 |
| 0.073 | 26 | 2.39 | 33.1 | 1.88 | 93.2 |
| 0.081 | 26 | 2.48 | 31.3 | 1.79 | 92.0 |
| 0.091 | 68 | 2.88 | 28.7 | 1.68 | 90.8 |
| 0.102 | 60 | 2.98 | 26.1 | 1.57 | 90.7 |
| 0.110 | 38 | 3.41 | 24.6 | 1.51 | 89.8 |
| 0.122 | 38 | 3.57 | 22.8 | 1.44 | 88.5 |
| 0.131 | 84 | 3.87 | 21.3 | 1.38 | 87.8 |
| 0.139 | 64 | 4.02 | 20.6 | 1.35 | 87.4 |
| 0.150 | 54 | 4.27 | 19.0 | 1.28 | 86.6 |
| 0.159 | 64 | 4.58 | 17.8 | 1.23 | 86.0 |
| 0.170 | 56 | 4.79 | 17.3 | 1.23 | 85.3 |
| 0.178 | 94 | 5.08 | 16.0 | 1.17 | 84.4 |
| 0.189 | 86 | 5.30 | 15.4 | 1.15 | 83.9 |
| 0.198 | 62 | 5.60 | 14.8 | 1.12 | 83.4 |
| 0.208 | 96 | 5.80 | 14.0 | 1.09 | 82.8 |
| 0.217 | 80 | 6.21 | 13.3 | 1.07 | 82.3 |
| 0.229 | 94 | 6.56 | 12.8 | 1.05 | 81.9 |

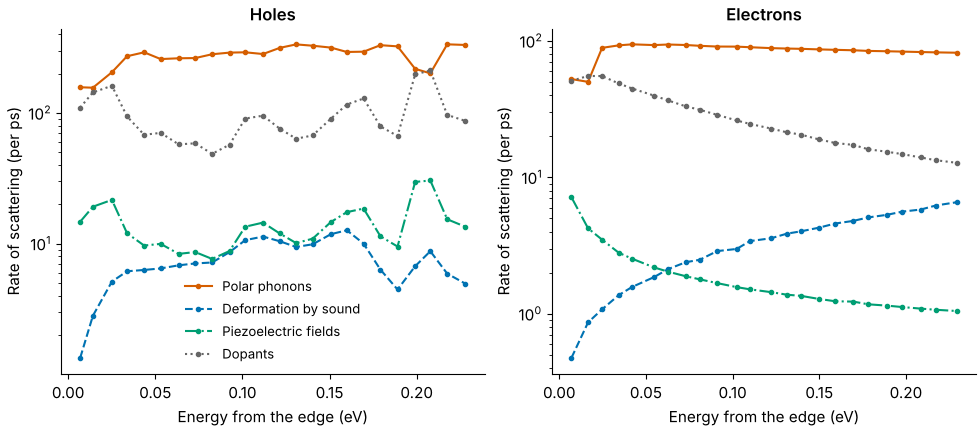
The rates at which holes and electrons in ordering F2-51 of NaZn6Cu6Ag5I24 (F2) are scattered at 300 K, by cause, averaged over the states at each energy. The dopants' rate is for the doping that the table gives.

#### The undoped crystal, and its dopants

A band holds carriers as N = 2(m kT/2πħ²)^(3/2) levels at its edge would, with m the density-of-states mass above. Heat then excites nᵢ = √(N_c N_v) exp(−E_g/2kT) of each kind. The gap is 2.129 + 1.629 = 3.758 eV, with the correction from the dielectric-dependent hybrid of r²SCAN, and is kept at its value for atoms at rest. The conductivity is nᵢe times the sum of the two mobilities. Hybrids differ in how much exact exchange they mix in, and so in the gap. In the calculation of this polymorph's optics, HSE06 widens it by 3.043 − 2.106 = 0.937 eV. That would multiply nᵢ at 300 K by exp((1.629 − 0.937) eV/2kT), which is about 6.5×10⁵, and shows how uncertain nᵢ is.

| T (K) | N_c (per cm³) | N_v (per cm³) | E_g/2kT | nᵢ (per cm³) | Fermi level above the valence top (eV) | Conductivity (S/cm) |
| --- | --- | --- | --- | --- | --- | --- |
| 300 | 3.40×10¹⁸ | 1.13×10²⁰ | 72.68 | 5.35×10⁻¹³ | 1.924 | 6.68×10⁻³⁰ |
| 600 | 1.03×10¹⁹ | 4.35×10²⁰ | 36.34 | 11000 | 1.976 | 6.34×10⁻¹⁴ |
| 900 | 2.10×10¹⁹ | 9.18×10²⁰ | 24.23 | 4.18×10⁹ | 2.025 | 1.37×10⁻⁸ |

A singly charged acceptor that kept the band's shape would hold one of its holes as a hydrogen atom does. With the mean static permittivity of 6.517, it is bound by 13.606 eV × 2.28/6.517² = 730 meV, at a radius of 0.529 Å × 6.517/2.28 = 1.5 Å. That is under 5 Å, too small for this picture, so the real level depends on the dopant and is likely to be deep.

A singly charged donor that kept the band's shape would hold one of its electrons as a hydrogen atom does. With the mean static permittivity of 6.517, it is bound by 13.606 eV × 0.274/6.517² = 87.8 meV, at a radius of 0.529 Å × 6.517/0.274 = 13 Å.

Doping fills the band, which moves the absorption edge up once the Fermi level is inside it, and the free carriers reflect light below their plasma energy ħ√((σ/τ)/(ε_vac ε∞)), where ε_vac is the vacuum's permittivity. Carriers with a mass over 3 are left out. With a mean ε∞ of 4.74, at 300 K:

| Carriers | Per cm³ | Fermi level into the band (eV) | Mean σ/τ (10¹⁶ S/(m s)) | Plasma energy (eV) |
| --- | --- | --- | --- | --- |
| holes | 10¹⁸ | −0.122 | 1.24 | 0.0113 |
| holes | 10¹⁹ | −0.062 | 12.3 | 0.0356 |
| holes | 10²⁰ | +0.003 | 115 | 0.109 |
| holes | 10²¹ | +0.099 | 745 | 0.278 |
| electrons | 10¹⁸ | −0.029 | 10.2 | 0.0325 |
| electrons | 10¹⁹ | +0.052 | 98.8 | 0.101 |
| electrons | 10²⁰ | +0.259 | 803 | 0.288 |

#### The Hall effect

With one kind of carrier alone, a Hall measurement gives n/r in place of the carriers' density n. With one time between collisions, the factor r is 1 for a single parabolic band, and departs from it where bands are warped or where light and heavy carriers conduct together. The sums were taken on a mesh of 49×49×45. For each carrier, S is the sum of v²(−∂f/∂E) along an axis, in 1/mₑ, and A is that of the slopes times the band's curvature in the plane of two axes, in 1/mₑ². For a field along axis 3, r₃ = A₁₂/(S₁S₂), and likewise for the others. None is given where the carriers would have to move along an axis with a mass over 3, since they would hop. A time that changes with energy would raise r.

For holes, axes 1, 2 and 3 lie along [−1 −1 0], [−1 1 0] and (0.03, −0.04, 1.00).

| T (K) | Per cm³ | S₁ | S₂ | S₃ | A₂₃ | A₁₃ | A₁₂ | r₃ |
| --- | --- | --- | --- | --- | --- | --- | --- | --- |
| 300 | 10¹⁷ | 0.6931 | 0.4964 | 0.1270 | 0.07492 | 0.05873 | 0.3194 | 0.93 |
| 300 | 10¹⁹ | 0.6841 | 0.4937 | 0.1279 | 0.07549 | 0.05854 | 0.3126 | 0.93 |
| 300 | 10²⁰ | 0.6141 | 0.4720 | 0.1363 | 0.08110 | 0.05824 | 0.2625 | 0.91 |
| 600 | 10¹⁷ | 0.3389 | 0.3106 | 0.1185 | 0.06867 | 0.04200 | 0.1281 | 1.22 |
| 600 | 10¹⁹ | 0.3369 | 0.3095 | 0.1184 | 0.06863 | 0.04191 | 0.1270 | 1.22 |
| 600 | 10²⁰ | 0.3188 | 0.2997 | 0.1178 | 0.06818 | 0.04100 | 0.1174 | 1.23 |
| 900 | 10¹⁷ | 0.1989 | 0.1975 | 0.08516 | 0.04678 | 0.02594 | 0.06653 | 1.69 |
| 900 | 10¹⁹ | 0.1981 | 0.1969 | 0.08502 | 0.04669 | 0.02586 | 0.06616 | 1.70 |
| 900 | 10²⁰ | 0.1911 | 0.1918 | 0.08373 | 0.04583 | 0.02517 | 0.06291 | 1.72 |

For electrons, axes 1, 2 and 3 lie along [1 −1 −2], [2 −1 2] and (0.48, 0.81, 0.32).

| T (K) | Per cm³ | S₁ | S₂ | S₃ | A₂₃ | A₁₃ | A₁₂ | r₁ | r₂ | r₃ |
| --- | --- | --- | --- | --- | --- | --- | --- | --- | --- | --- |
| 300 | 10¹⁷ | 3.751 | 3.736 | 3.448 | 12.91 | 12.96 | 14.04 | 1.00 | 1.00 | 1.00 |
| 300 | 10¹⁹ | 3.611 | 3.597 | 3.308 | 11.93 | 11.97 | 13.01 | 1.00 | 1.00 | 1.00 |
| 300 | 10²⁰ | 2.983 | 2.927 | 2.641 | 7.726 | 7.874 | 8.670 | 1.00 | 1.00 | 0.99 |
| 600 | 10¹⁷ | 3.462 | 3.438 | 3.144 | 10.94 | 11.01 | 12.00 | 1.01 | 1.01 | 1.01 |
| 600 | 10¹⁹ | 3.375 | 3.347 | 3.052 | 10.35 | 10.42 | 11.39 | 1.01 | 1.01 | 1.01 |
| 600 | 10²⁰ | 2.813 | 2.736 | 2.386 | 6.766 | 6.939 | 7.859 | 1.04 | 1.03 | 1.02 |
| 900 | 10¹⁷ | 3.094 | 3.046 | 2.720 | 8.819 | 8.924 | 9.873 | 1.06 | 1.06 | 1.05 |
| 900 | 10¹⁹ | 3.022 | 2.968 | 2.637 | 8.386 | 8.498 | 9.438 | 1.07 | 1.07 | 1.05 |
| 900 | 10²⁰ | 2.484 | 2.390 | 1.995 | 5.472 | 5.641 | 6.573 | 1.15 | 1.14 | 1.11 |

### Ordering F2-199

#### The bands

The cell, in Å, is the one relaxed in r²SCAN+rVV10, with 42 atoms. Tensors below are in its Cartesian frame, directions in square brackets are the nearest short multiples of its vectors, within 8°, and k-points are fractions of its reciprocal vectors.

```
   11.4936     0.0188     0.0287
   -3.2786    10.9530    -0.0179
   -3.2486    -4.3925    10.9198
```

The density was found in r²SCAN without spin–orbit coupling, in VASP, with plane waves to 500 eV on a 3×3×3 mesh. rVV10, which serves the forces, is left out.

VASP printed these iterations, with the energy, its change and the residuals:

```
       N       E                     dE             d eps       ncg     rms          rms(c)
DAV:   1    -0.828559769750E+03   -0.82856E+03   -0.12086E+01 11340   0.161E+01    0.756E+00
DAV:   2    -0.828274725080E+03    0.28504E+00   -0.29275E+00  9990   0.173E+01    0.526E+00
DAV:   3    -0.828295899138E+03   -0.21174E-01   -0.65533E-01 12015   0.524E+00    0.293E+00
DAV:   4    -0.828298580336E+03   -0.26812E-02   -0.78585E-02 11985   0.228E+00    0.773E-01
DAV:   5    -0.828296730260E+03    0.18501E-02   -0.41572E-02 10050   0.174E+00    0.280E-01
DAV:   6    -0.828297320583E+03   -0.59032E-03   -0.77496E-03 12105   0.412E-01    0.228E-01
DAV:   7    -0.828297227236E+03    0.93347E-04   -0.57731E-04  7665   0.159E-01    0.158E-01
DAV:   8    -0.828297133474E+03    0.93762E-04   -0.28875E-04  5385   0.153E-01    0.810E-02
DAV:   9    -0.828297119626E+03    0.13848E-04   -0.30876E-04  5940   0.141E-01    0.455E-02
DAV:  10    -0.828297141605E+03   -0.21979E-04   -0.25826E-04  5535   0.774E-02    0.379E-02
DAV:  11    -0.828297146514E+03   -0.49089E-05   -0.72861E-05  4785   0.688E-02
   1 F= -.82829715E+03 E0= -.82829715E+03  d E =-.412062E-13
```

Transport needs the bands' slopes within a few kT of each edge, which a uniform mesh smooths over where a valley is narrow. So the levels were found on a 4×4×4 mesh, and its spacing was then halved, up to three times, wherever a band bends sharply near an edge. That gave 122 distinct k-points, 36 of them on the uniform mesh. 31 valence and 6 conduction bands come within 1.2 eV of the edges, and BoltzTraP2 fitted each by a Fourier series that reaches 161 Å in real space.

These are the levels in eV that VASP returned at those k-points, beginning with the nearest to either edge. V1 is the highest valence level and C1 the lowest conduction level.

| k | V3 | V2 | V1 | C1 | C2 | C3 |
| --- | --- | --- | --- | --- | --- | --- |
| (0, 0, 0) | 2.8440 | 2.8611 | 2.8893 | 5.0366 | 5.7502 | 5.8531 |
| (0, 0, 0.062) | 2.8394 | 2.8525 | 2.8870 | 5.0560 | 5.7448 | 5.8413 |
| (0.062, 0, 0) | 2.8330 | 2.8574 | 2.8860 | 5.0581 | 5.7406 | 5.8537 |
| (0.062, 0, −0.062) | 2.8344 | 2.8548 | 2.8850 | 5.0628 | 5.7456 | 5.8616 |
| (0.062, −0.062, 0) | 2.8318 | 2.8563 | 2.8835 | 5.0643 | 5.7349 | 5.8801 |
| (0.062, 0, 0.062) | 2.8170 | 2.8494 | 2.8832 | 5.0906 | 5.7263 | 5.8255 |
| (0.062, −0.062, 0.062) | 2.8193 | 2.8552 | 2.8824 | 5.0827 | 5.7316 | 5.8653 |
| (0.125, −0.062, 0) | 2.8038 | 2.8486 | 2.8817 | 5.1113 | 5.7145 | 5.9007 |
| (0, 0, 0.125) | 2.8177 | 2.8366 | 2.8814 | 5.1116 | 5.7314 | 5.8119 |
| (0.062, −0.062, −0.062) | 2.8274 | 2.8488 | 2.8812 | 5.0828 | 5.7280 | 5.8725 |
| (0, 0.062, −0.062) | 2.8375 | 2.8555 | 2.8801 | 5.0627 | 5.7480 | 5.8586 |
| (0.125, 0, 0) | 2.8010 | 2.8458 | 2.8796 | 5.1191 | 5.7101 | 5.8603 |
| (0.125, 0, −0.062) | 2.8064 | 2.8504 | 2.8796 | 5.1100 | 5.7289 | 5.8809 |
| (0.125, −0.062, 0.062) | 2.7848 | 2.8458 | 2.8796 | 5.1411 | 5.6989 | 5.8757 |
| (0.062, 0, −0.125) | 2.8250 | 2.8392 | 2.8789 | 5.1048 | 5.7405 | 5.8472 |
| (0, 0.062, 0) | 2.8411 | 2.8562 | 2.8785 | 5.0580 | 5.7406 | 5.8550 |
| (0.062, 0, 0.125) | 2.7844 | 2.8363 | 2.8784 | 5.1560 | 5.7081 | 5.7880 |
| (0, 0.062, 0.062) | 2.8322 | 2.8390 | 2.8779 | 5.0906 | 5.7236 | 5.8309 |
| (0.062, −0.062, −0.125) | 2.8050 | 2.8351 | 2.8773 | 5.1361 | 5.7141 | 5.8469 |
| (0.188, −0.062, 0) | 2.7615 | 2.8331 | 2.8772 | 5.1922 | 5.6764 | 5.9202 |
| (0.062, −0.062, 0.125) | 2.7915 | 2.8481 | 2.8764 | 5.1360 | 5.7206 | 5.8343 |
| (0, 0.062, 0.125) | 2.7968 | 2.8259 | 2.8763 | 5.1561 | 5.7030 | 5.7967 |
| (0, 0.062, −0.125) | 2.8201 | 2.8457 | 2.8759 | 5.1046 | 5.7448 | 5.8406 |
| (0.125, 0, 0.062) | 2.7784 | 2.8380 | 2.8757 | 5.1616 | 5.6862 | 5.8265 |
| (0.188, −0.062, 0.062) | 2.7411 | 2.8280 | 2.8743 | 5.2297 | 5.6521 | 5.8942 |
| (0.125, 0, −0.125) | 2.7993 | 2.8466 | 2.8741 | 5.1363 | 5.7383 | 5.8806 |
| (0, 0, 0.188) | 2.7789 | 2.8206 | 2.8737 | 5.1976 | 5.7167 | 5.7775 |
| (0.188, 0, −0.062) | 2.7642 | 2.8365 | 2.8735 | 5.1908 | 5.6921 | 5.9028 |
| (0.062, 0.062, −0.062) | 2.8323 | 2.8501 | 2.8729 | 5.0842 | 5.7493 | 5.8509 |
| (0.188, 0, 0) | 2.7559 | 2.8264 | 2.8727 | 5.2113 | 5.6609 | 5.8781 |
| (0.125, 0, 0.125) | 2.7436 | 2.8271 | 2.8700 | 5.2319 | 5.6646 | 5.7905 |
| (0.062, 0, −0.188) | 2.7990 | 2.8208 | 2.8696 | 5.1798 | 5.7298 | 5.8188 |
| (0.062, 0.062, 0.062) | 2.8062 | 2.8342 | 2.8684 | 5.1380 | 5.7129 | 5.7893 |
| (0.125, −0.125, 0) | 2.7968 | 2.8427 | 2.8681 | 5.1436 | 5.7112 | 5.9319 |
| (0.062, 0.062, 0) | 2.8283 | 2.8492 | 2.8676 | 5.0937 | 5.7341 | 5.8270 |
| (0.062, −0.062, 0.188) | 2.7547 | 2.8348 | 2.8675 | 5.2184 | 5.7085 | 5.7989 |
| (0.062, −0.125, 0) | 2.8189 | 2.8465 | 2.8667 | 5.1112 | 5.7146 | 5.9049 |
| (0.062, −0.125, −0.062) | 2.8027 | 2.8398 | 2.8663 | 5.1411 | 5.6952 | 5.8886 |
| (0, 0.062, −0.188) | 2.7886 | 2.8324 | 2.8662 | 5.1797 | 5.7355 | 5.8101 |
| (0.25, 0, 0) | 2.7105 | 2.8009 | 2.8655 | 5.3230 | 5.6029 | 5.9054 |
| (0, 0.125, −0.125) | 2.8062 | 2.8438 | 2.8654 | 5.1360 | 5.7455 | 5.8709 |
| (0.125, 0.062, −0.062) | 2.8004 | 2.8413 | 2.8649 | 5.1443 | 5.7308 | 5.8479 |
| (0, 0, 0.25) | 2.7386 | 2.8009 | 2.8645 | 5.3058 | 5.7083 | 5.7501 |
| (0.125, −0.125, −0.125) | 2.7653 | 2.8350 | 2.8639 | 5.2066 | 5.6958 | 5.9100 |
| (0.125, −0.125, 0.125) | 2.7537 | 2.8446 | 2.8631 | 5.2064 | 5.7032 | 5.8872 |
| (0.25, 0, −0.125) | 2.7206 | 2.8272 | 2.8623 | 5.2925 | 5.6795 | 5.9390 |
| (0.25, −0.125, 0) | 2.7166 | 2.8131 | 2.8616 | 5.3047 | 5.6546 | 5.9108 |
| (0, 0.125, −0.062) | 2.8236 | 2.8478 | 2.8616 | 5.1098 | 5.7326 | 5.8784 |
| (0, 0.125, 0.125) | 2.7620 | 2.8156 | 2.8607 | 5.2319 | 5.6583 | 5.8052 |
| (0.125, 0.062, 0) | 2.7926 | 2.8339 | 2.8592 | 5.1663 | 5.7062 | 5.8134 |
| (0, 0.125, 0.062) | 2.8013 | 2.8296 | 2.8588 | 5.1615 | 5.6824 | 5.8374 |
| (0.125, 0.125, −0.125) | 2.7812 | 2.8181 | 2.8571 | 5.2122 | 5.7499 | 5.8491 |
| (0.125, 0, 0.25) | 2.6860 | 2.7902 | 2.8560 | 5.4272 | 5.6558 | 5.7491 |
| (0, 0.125, 0) | 2.8262 | 2.8422 | 2.8553 | 5.1190 | 5.7098 | 5.8653 |
| (0, 0.125, 0.25) | 2.6944 | 2.7756 | 2.8551 | 5.4270 | 5.6507 | 5.7645 |
| (0.25, −0.125, 0.125) | 2.6841 | 2.8069 | 2.8551 | 5.3845 | 5.6226 | 5.9045 |
| (0.125, −0.125, −0.25) | 2.7154 | 2.8036 | 2.8528 | 5.3715 | 5.6897 | 5.8479 |
| (0.062, 0.125, −0.062) | 2.8206 | 2.8315 | 2.8520 | 5.1441 | 5.7328 | 5.8476 |
| (0.062, −0.188, 0.062) | 2.7833 | 2.8384 | 2.8515 | 5.1835 | 5.7038 | 5.9317 |
| (0.375, 0, 0) | 2.6573 | 2.7409 | 2.8512 | 5.4660 | 5.5966 | 5.9205 |
| (0.062, −0.188, 0) | 2.7848 | 2.8298 | 2.8510 | 5.1919 | 5.6763 | 5.9327 |
| (0.125, 0, −0.25) | 2.7648 | 2.8110 | 2.8508 | 5.2851 | 5.7372 | 5.8321 |
| (0.375, −0.125, 0) | 2.6552 | 2.7615 | 2.8501 | 5.5025 | 5.5874 | 5.8831 |
| (0.25, 0, 0.125) | 2.6786 | 2.7839 | 2.8496 | 5.4339 | 5.5676 | 5.8515 |
| (0.375, 0, −0.125) | 2.6624 | 2.7779 | 2.8479 | 5.4928 | 5.5893 | 5.9176 |
| (0, 0.188, −0.062) | 2.7880 | 2.8334 | 2.8448 | 5.1904 | 5.6956 | 5.9045 |
| (0, 0, 0.375) | 2.7062 | 2.7583 | 2.8445 | 5.5557 | 5.7329 | 5.7449 |
| (0.5, 0, 0) | 2.6588 | 2.7030 | 2.8444 | 5.4305 | 5.7572 | 5.8514 |
| (0, 0.125, −0.25) | 2.7490 | 2.8247 | 2.8432 | 5.2845 | 5.7475 | 5.8160 |
| (0.125, −0.125, 0.25) | 2.6961 | 2.8256 | 2.8429 | 5.3711 | 5.6990 | 5.8223 |
| (0.375, −0.125, 0.125) | 2.6587 | 2.7495 | 2.8415 | 5.5188 | 5.6278 | 5.8818 |
| (0, 0.188, 0) | 2.7864 | 2.8221 | 2.8394 | 5.2110 | 5.6602 | 5.8888 |
| (0.25, 0, −0.25) | 2.7217 | 2.8237 | 2.8390 | 5.3728 | 5.7467 | 5.9160 |
| (0.062, 0.125, 0) | 2.8181 | 2.8265 | 2.8390 | 5.1662 | 5.7051 | 5.8176 |
| (0.125, −0.25, 0) | 2.7329 | 2.8089 | 2.8387 | 5.3043 | 5.6536 | 5.9127 |
| (0, 0.25, −0.25) | 2.7055 | 2.8136 | 2.8380 | 5.3713 | 5.7631 | 5.8876 |
| (0, 0.25, −0.125) | 2.7319 | 2.8226 | 2.8367 | 5.2916 | 5.6865 | 5.9331 |
| (0, 0, 0.5) | 2.7037 | 2.7437 | 2.8340 | 5.7694 | 5.7834 | 5.7988 |
| (0.25, 0.125, −0.125) | 2.7071 | 2.7924 | 2.8336 | 5.3988 | 5.6821 | 5.8697 |
| (0.125, −0.25, −0.125) | 2.6964 | 2.8085 | 2.8309 | 5.3840 | 5.6157 | 5.9218 |
| (0.125, 0.125, 0.125) | 2.7090 | 2.7857 | 2.8306 | 5.3816 | 5.6554 | 5.7031 |
| (0.125, 0.125, 0) | 2.7792 | 2.8108 | 2.8296 | 5.2464 | 5.6974 | 5.7743 |
| (0, 0.25, 0) | 2.7394 | 2.7942 | 2.8275 | 5.3227 | 5.6013 | 5.9240 |
| (0.25, 0, 0.25) | 2.6782 | 2.7653 | 2.8267 | 5.5602 | 5.6278 | 5.8277 |
| (0.125, 0, −0.375) | 2.7354 | 2.7664 | 2.8263 | 5.5169 | 5.7507 | 5.7905 |
| (0.125, −0.125, 0.375) | 2.7006 | 2.7769 | 2.8261 | 5.5848 | 5.7419 | 5.7992 |
| (0.25, 0.25, −0.25) | 2.6927 | 2.7478 | 2.8234 | 5.5750 | 5.7861 | 5.8811 |
| (0, 0.125, −0.375) | 2.7149 | 2.7821 | 2.8218 | 5.5161 | 5.7565 | 5.7794 |
| (0.25, 0.125, 0) | 2.6987 | 2.7589 | 2.8199 | 5.4598 | 5.6086 | 5.7993 |
| (0.25, −0.25, 0) | 2.6902 | 2.7961 | 2.8198 | 5.4156 | 5.6893 | 5.8556 |
| (0.125, −0.375, 0) | 2.6626 | 2.7505 | 2.8193 | 5.5097 | 5.5742 | 5.8833 |
| (0.25, −0.25, −0.25) | 2.6759 | 2.7886 | 2.8180 | 5.5489 | 5.7123 | 5.8865 |
| (0, 0.25, 0.125) | 2.6909 | 2.7824 | 2.8141 | 5.4338 | 5.5622 | 5.8776 |
| (0.125, 0.25, −0.125) | 2.7177 | 2.7844 | 2.8133 | 5.3982 | 5.6850 | 5.8711 |
| (0.25, −0.25, 0.25) | 2.6697 | 2.7950 | 2.8130 | 5.5491 | 5.7266 | 5.8824 |
| (0.5, 0, 0.25) | 2.6687 | 2.7616 | 2.8125 | 5.5809 | 5.7019 | 5.8532 |
| (0.125, −0.375, 0.125) | 2.6561 | 2.7807 | 2.8119 | 5.5009 | 5.6320 | 5.8730 |
| (0, 0.25, 0.25) | 2.6687 | 2.7511 | 2.8106 | 5.5603 | 5.6257 | 5.8521 |
| (0, 0.375, −0.125) | 2.6687 | 2.7666 | 2.8104 | 5.4972 | 5.5860 | 5.9066 |
| (0, 0.375, 0) | 2.6813 | 2.7260 | 2.8023 | 5.4710 | 5.5867 | 5.9182 |
| (0.5, 0.25, 0.5) | 2.6879 | 2.7514 | 2.7969 | 5.7769 | 5.8514 | 5.8888 |
| (0.5, 0.25, 0) | 2.6369 | 2.7158 | 2.7968 | 5.5902 | 5.7963 | 5.8476 |
| (0, 0.25, 0.5) | 2.7117 | 2.7510 | 2.7939 | 5.7406 | 5.8064 | 5.8619 |
| (0, 0.5, 0.5) | 2.6743 | 2.7448 | 2.7934 | 5.7551 | 5.8408 | 5.8906 |
| (0.25, 0.25, 0.5) | 2.6943 | 2.7271 | 2.7934 | 5.7826 | 5.8089 | 5.8448 |
| (0.25, 0.5, 0.5) | 2.6959 | 2.7458 | 2.7917 | 5.7797 | 5.8529 | 5.8907 |
| (0.25, 0, 0.5) | 2.7241 | 2.7540 | 2.7912 | 5.7501 | 5.7867 | 5.8527 |
| (0.25, −0.25, 0.5) | 2.7138 | 2.7457 | 2.7892 | 5.7750 | 5.8210 | 5.8839 |
| (0.5, 0, 0.5) | 2.7199 | 2.7430 | 2.7882 | 5.7627 | 5.8273 | 5.8648 |
| (0, 0.5, 0) | 2.6694 | 2.6985 | 2.7868 | 5.4331 | 5.7451 | 5.8456 |
| (0.125, 0.25, 0) | 2.7272 | 2.7468 | 2.7843 | 5.4601 | 5.6042 | 5.8111 |
| (0.5, 0.25, −0.25) | 2.6929 | 2.7230 | 2.7817 | 5.6859 | 5.8122 | 5.8652 |
| (0.25, 0.5, 0) | 2.6313 | 2.7056 | 2.7802 | 5.5893 | 5.7806 | 5.8565 |
| (0.5, 0.25, 0.25) | 2.6468 | 2.7582 | 2.7787 | 5.6757 | 5.7954 | 5.8183 |
| (0, 0.5, 0.25) | 2.6592 | 2.7511 | 2.7780 | 5.5918 | 5.6937 | 5.8460 |
| (0.25, 0.25, 0) | 2.6852 | 2.7019 | 2.7735 | 5.6184 | 5.6706 | 5.7298 |
| (0.25, 0.5, 0.25) | 2.6436 | 2.7481 | 2.7622 | 5.6864 | 5.7844 | 5.8478 |
| (0.25, 0.5, −0.25) | 2.6708 | 2.7309 | 2.7605 | 5.6864 | 5.7829 | 5.8705 |
| (0.5, 0.5, 0.5) | 2.7118 | 2.7272 | 2.7545 | 5.8405 | 5.8832 | 5.8972 |
| (0.25, 0.25, 0.25) | 2.6550 | 2.7223 | 2.7523 | 5.6455 | 5.6999 | 5.8414 |
| (0.5, 0.5, 0) | 2.6214 | 2.7144 | 2.7493 | 5.7280 | 5.7452 | 5.8696 |
| (0.5, 0.5, 0.25) | 2.6489 | 2.7297 | 2.7470 | 5.7585 | 5.8080 | 5.8756 |

BoltzTraP2 returned 2.8893 eV for the valence band's top and 5.0366 eV for the conduction band's bottom. Their difference is a gap of 2.147 eV, against 2.105 eV in the run that relaxed the cell, which had rVV10 and other settings. A semilocal gap is too narrow, and a hybrid functional widens it by mixing in exact exchange. In separate runs in our DFT code, the dielectric-dependent hybrid of r²SCAN made this state's gap 1.626 eV wider than r²SCAN did, so for transport the two sides were moved that much further apart. That matters only for carriers that heat excites across it, and leaves the masses as they are.

A series can swing between its points, so 28 further k-points beside the edges were calculated and kept out of the fit:

| k | V1 calculated | V1 fitted | C1 calculated | C1 fitted |
| --- | --- | --- | --- | --- |
| (0.018, −0.007, 0.011) | 2.8891 | 2.8891 | 5.0392 | 5.0392 |
| (0.013, 0.039, −0.028) | 2.8842 | 2.8841 | 5.0465 | 5.0464 |
| (−0.048, 0.024, 0.071) | 2.8852 | 2.8853 | 5.0663 | 5.0662 |
| (−0.088, 0.102, −0.057) | 2.8746 | 2.8747 | 5.1122 | 5.1122 |
| (0.018, −0.007, 0.261) | 2.8628 | 2.8627 | 5.3335 | 5.3322 |
| (0.013, 0.039, 0.222) | 2.8696 | 2.8702 | 5.2934 | 5.2930 |
| (−0.048, 0.024, 0.321) | 2.8508 | 2.8513 | 5.4352 | 5.4290 |
| (−0.088, 0.102, 0.193) | 2.8652 | 2.8653 | 5.2617 | 5.2598 |
| (0.018, 0.243, 0.011) | 2.8218 | 2.8220 | 5.3301 | 5.3295 |
| (0.013, 0.289, −0.028) | 2.8189 | 2.8185 | 5.3895 | 5.3880 |
| (−0.048, 0.274, 0.071) | 2.8261 | 2.8246 | 5.3931 | 5.3942 |
| (−0.088, 0.352, −0.057) | 2.8247 | 2.8242 | 5.4586 | 5.4689 |
| (0.018, 0.243, −0.239) | 2.8411 | 2.8411 | 5.3540 | 5.3532 |
| (0.013, 0.289, −0.278) | 2.8305 | 2.8307 | 5.4427 | 5.4521 |
| (−0.048, 0.274, −0.179) | 2.8326 | 2.8345 | 5.3441 | 5.3451 |
| (−0.088, 0.352, −0.307) | 2.8212 | 2.8082 | 5.5517 | 5.5654 |
| (0.268, −0.007, 0.011) | 2.8641 | 2.8642 | 5.3583 | 5.3576 |
| (0.263, 0.039, −0.028) | 2.8550 | 2.8547 | 5.3624 | 5.3609 |
| (0.202, 0.024, 0.071) | 2.8578 | 2.8577 | 5.3148 | 5.3185 |
| (0.162, 0.102, −0.057) | 2.8438 | 2.8442 | 5.2399 | 5.2393 |
| (0.268, −0.007, −0.239) | 2.8394 | 2.8396 | 5.3812 | 5.3809 |
| (0.263, 0.039, −0.278) | 2.8357 | 2.8338 | 5.4225 | 5.4314 |
| (0.202, 0.024, −0.179) | 2.8587 | 2.8591 | 5.2580 | 5.2546 |
| (0.162, 0.102, −0.307) | 2.8336 | 2.8335 | 5.3978 | 5.4134 |
| (−0.482, −0.007, 0.011) | 2.8443 | 2.8443 | 5.4321 | 5.4338 |
| (−0.487, 0.039, −0.028) | 2.8437 | 2.8433 | 5.4369 | 5.4444 |
| (0.452, 0.024, 0.071) | 2.8393 | 2.8377 | 5.4422 | 5.4607 |
| (0.412, 0.102, −0.057) | 2.8295 | 2.8282 | 5.4867 | 5.5066 |

Over all the bands, weighted by how near each level is to its edge, the root mean square miss is 2.6 meV. The series doesn't overshoot the calculated edges.

#### Valleys and band edges

A valley is a minimum of a band's distance from the gap. Minima with a barrier of under 15 meV between them count as one valley, which is placed at a point of symmetry if it holds one, and its depth is that of its lowest point. These lie within 0.3 eV of their edge. Copies are those that symmetry makes, less any that are joined in that way, and more copies or bands hold more carriers at the same energy.

| Carriers | k | Depth (eV) | Copies | Bands |
| --- | --- | --- | --- | --- |
| holes | (0, 0, 0) | 0.000 | 1 | 1 |
| holes | (0, 0, 0) | 0.028 | 1 | 1 |
| holes | (0, 0, 0) | 0.045 | 1 | 1 |
| holes | (0.056, 0.083, −0.333) | 0.218 | 2 | 1 |
| electrons | (0, 0, 0) | 0.000 | 1 | 1 |

The highest valence band is 0.14 eV wide among the calculated points, and the lowest conduction band 0.80 eV.

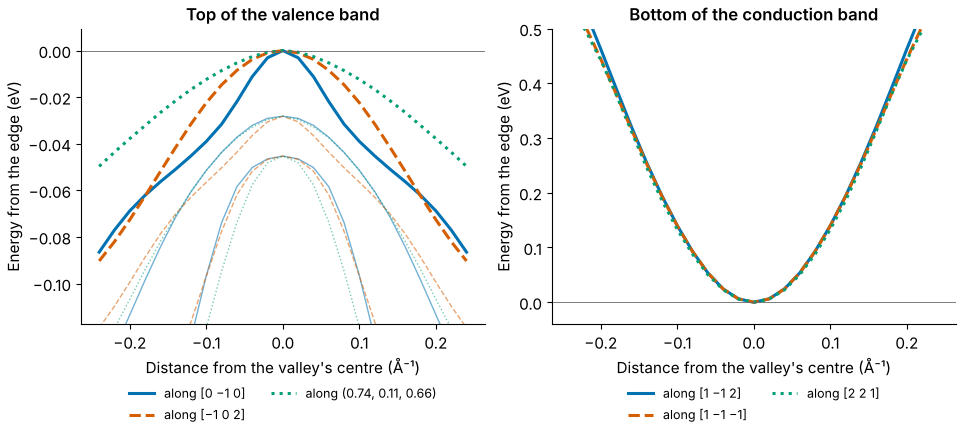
The interpolated bands of ordering F2-199 of NaZn6Cu6Ag5I24 (F2) near each edge, in r²SCAN, along the three principal axes of that side's conductivity. Thick lines are the band at the edge, and thin ones any of the next three that come into view. The two panels have their own scales.

The band at the holes' edge, in eV from that edge, through k = (0, 0, 0):

| Distance (Å⁻¹) | Along [0 −1 0] | Along [−1 0 2] | Along (0.74, 0.11, 0.66) |
| --- | --- | --- | --- |
| −0.24 | −0.0865 | −0.0903 | −0.0497 |
| −0.22 | −0.0770 | −0.0820 | −0.0436 |
| −0.20 | −0.0688 | −0.0726 | −0.0378 |
| −0.18 | −0.0621 | −0.0624 | −0.0322 |
| −0.16 | −0.0563 | −0.0519 | −0.0266 |
| −0.14 | −0.0509 | −0.0415 | −0.0215 |
| −0.12 | −0.0452 | −0.0315 | −0.0167 |
| −0.10 | −0.0390 | −0.0224 | −0.0124 |
| −0.08 | −0.0316 | −0.0147 | −0.0086 |
| −0.06 | −0.0219 | −0.0085 | −0.0053 |
| −0.04 | −0.0112 | −0.0038 | −0.0026 |
| −0.02 | −0.0031 | −0.0010 | −0.0007 |
| 0.00 | 0.0000 | 0.0000 | 0.0000 |
| 0.02 | −0.0031 | −0.0010 | −0.0007 |
| 0.04 | −0.0112 | −0.0038 | −0.0026 |
| 0.06 | −0.0219 | −0.0085 | −0.0053 |
| 0.08 | −0.0316 | −0.0147 | −0.0086 |
| 0.10 | −0.0390 | −0.0224 | −0.0124 |
| 0.12 | −0.0452 | −0.0315 | −0.0167 |
| 0.14 | −0.0509 | −0.0415 | −0.0215 |
| 0.16 | −0.0563 | −0.0519 | −0.0266 |
| 0.18 | −0.0621 | −0.0624 | −0.0322 |
| 0.20 | −0.0688 | −0.0726 | −0.0378 |
| 0.22 | −0.0770 | −0.0820 | −0.0436 |
| 0.24 | −0.0865 | −0.0903 | −0.0497 |

Its rise is its mean move away from the gap at ±0.04 Å⁻¹, and a parabola has m/mₑ = 3.81 eV Å² × k² over that rise. These masses are the fitted series' at this one point, and the next section's average over all the warm carriers.

| Along | Rise (meV) | Mass (mₑ) |
| --- | --- | --- |
| [0 −1 0] | 11.20 | 0.54 |
| [−1 0 2] | 3.80 | 1.6 |
| (0.74, 0.11, 0.66) | 2.60 | 2.3 |

The band at the electrons' edge, in eV from that edge, through k = (0, 0, 0):

| Distance (Å⁻¹) | Along [1 −1 2] | Along [1 −1 −1] | Along [2 2 1] |
| --- | --- | --- | --- |
| −0.24 | 0.5937 | 0.5587 | 0.5384 |
| −0.22 | 0.5316 | 0.5044 | 0.4969 |
| −0.20 | 0.4628 | 0.4446 | 0.4429 |
| −0.18 | 0.3914 | 0.3811 | 0.3799 |
| −0.16 | 0.3212 | 0.3163 | 0.3126 |
| −0.14 | 0.2550 | 0.2529 | 0.2463 |
| −0.12 | 0.1943 | 0.1935 | 0.1859 |
| −0.10 | 0.1400 | 0.1397 | 0.1331 |
| −0.08 | 0.0927 | 0.0926 | 0.0876 |
| −0.06 | 0.0535 | 0.0535 | 0.0502 |
| −0.04 | 0.0242 | 0.0242 | 0.0226 |
| −0.02 | 0.0061 | 0.0061 | 0.0057 |
| 0.00 | 0.0000 | 0.0000 | 0.0000 |
| 0.02 | 0.0061 | 0.0061 | 0.0057 |
| 0.04 | 0.0242 | 0.0242 | 0.0226 |
| 0.06 | 0.0535 | 0.0535 | 0.0502 |
| 0.08 | 0.0927 | 0.0926 | 0.0876 |
| 0.10 | 0.1400 | 0.1397 | 0.1331 |
| 0.12 | 0.1943 | 0.1935 | 0.1859 |
| 0.14 | 0.2550 | 0.2529 | 0.2463 |
| 0.16 | 0.3212 | 0.3163 | 0.3126 |
| 0.18 | 0.3914 | 0.3811 | 0.3799 |
| 0.20 | 0.4628 | 0.4446 | 0.4429 |
| 0.22 | 0.5316 | 0.5044 | 0.4969 |
| 0.24 | 0.5937 | 0.5587 | 0.5384 |

Its rises and masses are found in the same way.

| Along | Rise (meV) | Mass (mₑ) |
| --- | --- | --- |
| [1 −1 2] | 24.20 | 0.25 |
| [1 −1 −1] | 24.20 | 0.25 |
| [2 2 1] | 22.60 | 0.27 |

#### Effective masses

The mass that counts for conduction averages over every valley and band that the carriers occupy. With one time τ between collisions, σ = ne²τ/m, so the calculated σ/τ and n give the tensor 1/m without any knowledge of τ.

For holes at 300 K, BoltzTraP2 returned these densities and conductivities, with σ/τ in 10¹⁶ S/(m s):

| Fermi level into the band (eV) | Holes per cm³ | xx | xy | xz | yy | yz | zz |
| --- | --- | --- | --- | --- | --- | --- | --- |
| −0.240 | 1.23×10¹⁶ | 0.0101 | −0.0018 | −0.0012 | 0.0188 | 0.0004 | 0.0100 |
| −0.220 | 2.67×10¹⁶ | 0.0218 | −0.0038 | −0.0025 | 0.0409 | 0.0008 | 0.0217 |
| −0.200 | 5.79×10¹⁶ | 0.0473 | −0.0083 | −0.0055 | 0.0886 | 0.0017 | 0.0471 |
| −0.180 | 1.26×10¹⁷ | 0.1025 | −0.0181 | −0.0119 | 0.1919 | 0.0036 | 0.1021 |
| −0.160 | 2.72×10¹⁷ | 0.2221 | −0.0392 | −0.0258 | 0.4158 | 0.0079 | 0.2212 |
| −0.140 | 5.90×10¹⁷ | 0.4812 | −0.0848 | −0.0558 | 0.9005 | 0.0171 | 0.4791 |
| −0.120 | 1.28×10¹⁸ | 1.0416 | −0.1837 | −0.1206 | 1.9482 | 0.0371 | 1.0371 |
| −0.100 | 2.76×10¹⁸ | 2.2513 | −0.3976 | −0.2599 | 4.2048 | 0.0808 | 2.2409 |
| −0.080 | 5.95×10¹⁸ | 4.8499 | −0.8585 | −0.5564 | 9.0313 | 0.1774 | 4.8247 |
| −0.060 | 1.28×10¹⁹ | 10.3756 | −1.8454 | −1.1746 | 19.2006 | 0.3941 | 10.3088 |
| −0.040 | 2.70×10¹⁹ | 21.8876 | −3.9289 | −2.4098 | 39.9951 | 0.8934 | 21.6901 |
| −0.020 | 5.60×10¹⁹ | 44.9537 | −8.1993 | −4.6765 | 80.2075 | 2.0739 | 44.3170 |

Between those rows, the 1.0×10¹⁷ holes per cm³ of a net doping of 10¹⁷ have this σ/τ, in the same unit:

```
    0.0816    -0.0144    -0.0095
   -0.0144     0.1528     0.0029
   -0.0095     0.0029     0.0813
```

Dividing by ne²/mₑ = 0.2818, also in that unit, gives 1/m in 1/mₑ:

```
    0.290    -0.051    -0.034
   -0.051     0.542     0.010
   -0.034     0.010     0.288
```

Its principal masses are 1.8 along [0 1 0], 3.2 along [−1 0 2] and 4.0 along (0.74, 0.11, 0.66). The conductivity mass of grains side by side is their harmonic mean, 2.68 mₑ. The Fermi level lies 0.186 eV from the edge, inside the gap, where one parabolic band of free electrons would hold 1.89×10¹⁶ per cm³. The density-of-states mass is therefore (1.00×10¹⁷/1.89×10¹⁶)^(2/3) = 3.04 mₑ.

With four different tenths of the k-points left out of the fit, though never the two at the edges, the conductivity mass is 2.694, 2.708, 2.669 and 2.667. Its largest change, 0.031 mₑ, is taken as the error from the sampling.

For electrons at 300 K, BoltzTraP2 returned these densities and conductivities, with σ/τ in 10¹⁶ S/(m s):

| Fermi level into the band (eV) | Electrons per cm³ | xx | xy | xz | yy | yz | zz |
| --- | --- | --- | --- | --- | --- | --- | --- |
| −0.150 | 1.03×10¹⁶ | 0.1066 | −0.0026 | −0.0015 | 0.1035 | −0.0029 | 0.1063 |
| −0.130 | 2.22×10¹⁶ | 0.2307 | −0.0056 | −0.0033 | 0.2241 | −0.0064 | 0.2302 |
| −0.110 | 4.81×10¹⁶ | 0.4987 | −0.0121 | −0.0071 | 0.4845 | −0.0138 | 0.4977 |
| −0.090 | 1.04×10¹⁷ | 1.0748 | −0.0262 | −0.0153 | 1.0442 | −0.0296 | 1.0726 |
| −0.070 | 2.22×10¹⁷ | 2.3012 | −0.0560 | −0.0327 | 2.2356 | −0.0635 | 2.2965 |
| −0.050 | 4.69×10¹⁷ | 4.8612 | −0.1183 | −0.0694 | 4.7227 | −0.1341 | 4.8511 |
| −0.030 | 9.68×10¹⁷ | 10.0066 | −0.2436 | −0.1435 | 9.7210 | −0.2762 | 9.9853 |
| −0.010 | 1.91×10¹⁸ | 19.6880 | −0.4800 | −0.2846 | 19.1246 | −0.5435 | 19.6445 |
| +0.010 | 3.54×10¹⁸ | 36.2126 | −0.8878 | −0.5274 | 35.1714 | −0.9991 | 36.1305 |
| +0.030 | 6.06×10¹⁸ | 61.3220 | −1.5240 | −0.8945 | 59.5444 | −1.6885 | 61.1815 |
| +0.050 | 9.56×10¹⁸ | 95.4819 | −2.4309 | −1.3814 | 92.6794 | −2.6240 | 95.2617 |
| +0.070 | 1.40×10¹⁹ | 138.0910 | −3.6317 | −1.9652 | 133.9740 | −3.8008 | 137.7750 |
| +0.090 | 1.95×10¹⁹ | 188.1760 | −5.1209 | −2.6283 | 182.4680 | −5.2247 | 187.7520 |
| +0.110 | 2.58×10¹⁹ | 244.8740 | −6.8715 | −3.3701 | 237.3150 | −6.9288 | 244.2940 |
| +0.130 | 3.31×10¹⁹ | 307.5200 | −8.8326 | −4.2076 | 297.9160 | −8.9657 | 306.6480 |
| +0.150 | 4.12×10¹⁹ | 375.5720 | −10.9018 | −5.1940 | 363.8580 | −11.3949 | 374.1640 |

Between those rows, the 1.0×10¹⁷ electrons per cm³ of a net doping of 10¹⁷ have this σ/τ, in the same unit:

```
    1.0375    -0.0253    -0.0147
   -0.0253     1.0080    -0.0286
   -0.0147    -0.0286     1.0355
```

Dividing by ne²/mₑ = 0.2818, also in that unit, gives 1/m in 1/mₑ:

```
    3.682    -0.090    -0.052
   -0.090     3.577    -0.102
   -0.052    -0.102     3.675
```

Its principal masses are 0.27 along [1 −1 2], 0.27 along [2 −1 −2] and 0.29 along [2 2 1]. The conductivity mass of grains side by side is their harmonic mean, 0.274 mₑ. The Fermi level lies 0.091 eV from the edge, inside the gap, where one parabolic band of free electrons would hold 7.37×10¹⁷ per cm³. The density-of-states mass is therefore (1.00×10¹⁷/7.37×10¹⁷)^(2/3) = 0.264 mₑ.

With four different tenths of the k-points left out of the fit, though never the two at the edges, the conductivity mass is 0.2744, 0.2746, 0.2745 and 0.2743. Its largest change, 2.3×10⁻⁴ mₑ, is taken as the error from the sampling. BoltzTraP2's four fits and sums, for both carriers, took 30 s on 4 CPUs (Intel Xeon @ 2.80GHz).

Hotter carriers reach further from the edge, where a band is no longer a parabola and other valleys begin:

| Carriers | T (K) | Lightest | Middle | Heaviest | Conductivity mass | Density-of-states mass |
| --- | --- | --- | --- | --- | --- | --- |
| holes | 300 | 1.81 | 3.18 | 3.96 | 2.68 | 3.04 |
| holes | 600 | 3.64 | 5.95 | 6.10 | 4.94 | 3.79 |
| holes | 900 | 6.11 | 9.22 | 9.55 | 7.96 | 4.07 |
| electrons | 300 | 0.267 | 0.268 | 0.289 | 0.274 | 0.264 |
| electrons | 600 | 0.290 | 0.291 | 0.316 | 0.299 | 0.276 |
| electrons | 900 | 0.321 | 0.332 | 0.365 | 0.338 | 0.296 |

#### Polarons

A carrier in a polar crystal polarises the ions round it, and drags that cloud along. The coupling comes from the gap between the electronic permittivity ε∞ and the static one ε₀, which were calculated with the infrared response:

```
    4.735     0.004     0.005
    0.004     4.728     0.000
    0.005     0.000     4.737
```

```
    6.501     0.000    -0.004
    0.000     6.505     0.007
   -0.004     0.007     6.523
```

For long waves along x, y and z the longitudinal modes are the zeros of ε(ω), and each contributes a part of 1/ε∞ − 1/ε₀, here divided by three for the mean over the directions. The strongest are:

| Wave along | Energy (meV) | Frequency (THz) | Part of 1/ε∞ − 1/ε₀ |
| --- | --- | --- | --- |
| y | 23.8 | 5.76 | 0.0063 |
| x | 23.8 | 5.76 | 0.0061 |
| z | 23.7 | 5.72 | 0.0039 |
| x | 21.6 | 5.22 | 0.0013 |
| z | 23.2 | 5.62 | 0.0013 |
| z | 21.8 | 5.27 | 0.0012 |
| y | 21.6 | 5.22 | 0.0011 |
| z | 21.9 | 5.30 | 0.0010 |
| x | 20.9 | 5.05 | 0.0008 |
| y | 17.6 | 4.26 | 0.0008 |
| y | 20.7 | 5.00 | 0.0007 |
| x | 16.8 | 4.05 | 0.0007 |
| z | 23.3 | 5.64 | 0.0007 |
| x | 22.6 | 5.47 | 0.0006 |
| z | 14.7 | 3.55 | 0.0006 |
| y | 23.2 | 5.61 | 0.0006 |
| y | 7.5 | 1.81 | 0.0006 |
| y | 23.4 | 5.66 | 0.0005 |
| x | 14.5 | 3.51 | 0.0005 |
| y | 8.0 | 1.93 | 0.0005 |
| z | 22.9 | 5.53 | 0.0005 |
| x | 22.2 | 5.37 | 0.0005 |
| z | 7.5 | 1.80 | 0.0005 |
| z | 14.8 | 3.59 | 0.0005 |
| x | 21.3 | 5.16 | 0.0005 |
| z | 22.5 | 5.45 | 0.0005 |
| y | 13.9 | 3.37 | 0.0005 |
| y | 16.6 | 4.02 | 0.0004 |
| y | 22.1 | 5.36 | 0.0004 |
| z | 22.1 | 5.35 | 0.0004 |

All of them add up to 0.0577. They are replaced by the one phonon that a slow carrier would absorb as often, which is 15.6 meV at 300 K.

For holes, with their conductivity mass at 300 K, Fröhlich's coupling is α = (1/ε∞ − 1/ε₀) √(m Ry/ħω) = 0.0577 × √(2.68 × 13.606/0.0156) = 2.79. Feynman's model ties the carrier by a spring to a second particle that stands for the cloud, and chooses its two frequencies v and w, in units of ω, to make the energy least. At 0 K they are 3.38 and 2.60, which binds the polaron by 45.2 meV. At 300 K the free energy is least for 12.61 and 9.88. The length √(ħ/mω) is 13.5 Å, so the radius is 13.5 × √(3v/(2(v² − w²))) = 7.5 Å. That is only a few atoms, so the continuum is marginal. The mass rises by a factor of about (v/w)² = 1.63, and Hellwarth and Biaggio's formula gives a mobility of 3.7 cm²/(V s).

For electrons, with their conductivity mass at 300 K, Fröhlich's coupling is α = (1/ε∞ − 1/ε₀) √(m Ry/ħω) = 0.0577 × √(0.274 × 13.606/0.0156) = 0.89. Feynman's model ties the carrier by a spring to a second particle that stands for the cloud, and chooses its two frequencies v and w, in units of ω, to make the energy least. At 0 K they are 3.10 and 2.89, which binds the polaron by 14.1 meV. At 300 K the free energy is least for 11.42 and 10.62. The length √(ħ/mω) is 42.2 Å, so the radius is 42.2 × √(3v/(2(v² − w²))) = 42 Å. That spans many atoms, so the continuum applies. The mass rises by a factor of about (v/w)² = 1.16, and Hellwarth and Biaggio's formula gives a mobility of 150 cm²/(V s).

| Carriers | T (K) | Phonon (meV) | α | v | w | Radius (Å) | Mobility (cm²/(V s)) |
| --- | --- | --- | --- | --- | --- | --- | --- |
| holes | 300 | 15.6 | 2.79 | 12.61 | 9.88 | 7.5 | 3.7 |
| holes | 600 | 15.5 | 2.79 | 23.93 | 20.20 | 6.3 | 2.8 |
| holes | 900 | 15.5 | 2.80 | 35.25 | 30.74 | 5.7 | 2.4 |
| electrons | 300 | 15.6 | 0.89 | 11.42 | 10.62 | 42 | 150 |
| electrons | 600 | 15.5 | 0.89 | 22.34 | 21.22 | 35 | 100 |
| electrons | 900 | 15.5 | 0.90 | 33.34 | 31.97 | 32 | 85 |

The model takes one round, parabolic band, with its mass at 300 K in every row, and one phonon, and leaves out the short-range pull of the lattice, which can trap a carrier even where the radius is large.

#### The undoped crystal, and its dopants

A band holds carriers as N = 2(m kT/2πħ²)^(3/2) levels at its edge would, with m the density-of-states mass above. Heat then excites nᵢ = √(N_c N_v) exp(−E_g/2kT) of each kind. The gap is 2.147 + 1.626 = 3.773 eV, with the correction from the dielectric-dependent hybrid of r²SCAN, and is kept at its value for atoms at rest. Hybrids differ in how much exact exchange they mix in, and so in the gap. In the calculation of this polymorph's optics, HSE06 widens it by 3.043 − 2.106 = 0.937 eV. That would multiply nᵢ at 300 K by exp((1.626 − 0.937) eV/2kT), which is about 6.1×10⁵, and shows how uncertain nᵢ is.

| T (K) | N_c (per cm³) | N_v (per cm³) | E_g/2kT | nᵢ (per cm³) | Fermi level above the valence top (eV) |
| --- | --- | --- | --- | --- | --- |
| 300 | 3.40×10¹⁸ | 1.33×10²⁰ | 72.98 | 4.30×10⁻¹³ | 1.934 |
| 600 | 1.03×10¹⁹ | 5.24×10²⁰ | 36.49 | 10400 | 1.988 |
| 900 | 2.10×10¹⁹ | 1.07×10²¹ | 24.33 | 4.08×10⁹ | 2.039 |

A singly charged acceptor that kept the band's shape would hold one of its holes as a hydrogen atom does. With the mean static permittivity of 6.510, it is bound by 13.606 eV × 2.68/6.510² = 860 meV, at a radius of 0.529 Å × 6.510/2.68 = 1.3 Å. That is under 5 Å, too small for this picture, so the real level depends on the dopant and is likely to be deep.

A singly charged donor that kept the band's shape would hold one of its electrons as a hydrogen atom does. With the mean static permittivity of 6.510, it is bound by 13.606 eV × 0.274/6.510² = 88.1 meV, at a radius of 0.529 Å × 6.510/0.274 = 13 Å.

Doping fills the band, which moves the absorption edge up once the Fermi level is inside it, and the free carriers reflect light below their plasma energy ħ√((σ/τ)/(ε_vac ε∞)), where ε_vac is the vacuum's permittivity. Carriers with a mass over 3 are left out. With a mean ε∞ of 4.73, at 300 K:

| Carriers | Per cm³ | Fermi level into the band (eV) | Mean σ/τ (10¹⁶ S/(m s)) | Plasma energy (eV) |
| --- | --- | --- | --- | --- |
| holes | 10¹⁸ | −0.126 | 1.05 | 0.0104 |
| holes | 10¹⁹ | −0.066 | 10.4 | 0.0329 |
| holes | 10²⁰ | −0.003 | 97.9 | 0.101 |
| holes | 10²¹ | +0.085 | 603 | 0.250 |
| electrons | 10¹⁸ | −0.029 | 10.2 | 0.0325 |
| electrons | 10¹⁹ | +0.052 | 98.7 | 0.101 |
| electrons | 10²⁰ | +0.259 | 804 | 0.288 |

#### The Hall effect

With one kind of carrier alone, a Hall measurement gives n/r in place of the carriers' density n. With one time between collisions, the factor r is 1 for a single parabolic band, and departs from it where bands are warped or where light and heavy carriers conduct together. The sums were taken on a mesh of 49×49×45. For each carrier, S is the sum of v²(−∂f/∂E) along an axis, in 1/mₑ, and A is that of the slopes times the band's curvature in the plane of two axes, in 1/mₑ². For a field along axis 3, r₃ = A₁₂/(S₁S₂), and likewise for the others. None is given where the carriers would have to move along an axis with a mass over 3, since they would hop. A time that changes with energy would raise r.

For electrons, axes 1, 2 and 3 lie along [1 −1 2], [2 −1 −2] and [2 2 1].

| T (K) | Per cm³ | S₁ | S₂ | S₃ | A₂₃ | A₁₃ | A₁₂ | r₁ | r₂ | r₃ |
| --- | --- | --- | --- | --- | --- | --- | --- | --- | --- | --- |
| 300 | 10¹⁷ | 3.733 | 3.728 | 3.462 | 12.94 | 12.95 | 13.94 | 1.00 | 1.00 | 1.00 |
| 300 | 10¹⁹ | 3.595 | 3.587 | 3.326 | 11.96 | 11.98 | 12.91 | 1.00 | 1.00 | 1.00 |
| 300 | 10²⁰ | 2.961 | 2.939 | 2.664 | 7.827 | 7.888 | 8.629 | 1.00 | 1.00 | 0.99 |
| 600 | 10¹⁷ | 3.444 | 3.432 | 3.163 | 10.98 | 11.02 | 11.91 | 1.01 | 1.01 | 1.01 |
| 600 | 10¹⁹ | 3.357 | 3.343 | 3.072 | 10.40 | 10.44 | 11.30 | 1.01 | 1.01 | 1.01 |
| 600 | 10²⁰ | 2.784 | 2.765 | 2.409 | 6.897 | 6.943 | 7.830 | 1.04 | 1.04 | 1.02 |
| 900 | 10¹⁷ | 3.071 | 3.056 | 2.739 | 8.896 | 8.936 | 9.811 | 1.06 | 1.06 | 1.05 |
| 900 | 10¹⁹ | 2.998 | 2.982 | 2.657 | 8.470 | 8.512 | 9.380 | 1.07 | 1.07 | 1.05 |
| 900 | 10²⁰ | 2.449 | 2.432 | 2.011 | 5.604 | 5.638 | 6.550 | 1.15 | 1.15 | 1.10 |

### The polymorph's means

Each ordering counts by the share that it stands for at 300 K, among those that have the value.

| Ordering | Share | Holes' mass | Holes' mobility | Electrons' mass | Electrons' mobility |
| --- | --- | --- | --- | --- | --- |
| F2-1 | 0.147 | 1.94 | none | 0.272 | none |
| F2-51 | 0.477 | 2.28 | 2.99 | 0.274 | 74.9 |
| F2-199 | 0.310 | 2.68 | none | 0.274 | none |
| Mean | 0.935 | 2.36 | 2.99 | 0.274 | 74.9 |

#### Limits

A mass's error bar is its largest change when a tenth of the k-points is left out of the fit. An error bar on a value with calculated scattering is its change on a coarser mesh. That covers the sampling alone, and not the functional or the model. Spin–orbit coupling is left out of F2-1, F2-51 and F2-199, though heavy elements make up much of a band edge in the run that relaxed the cell, so that side's mass is uncertain. No Boltzmann mobility of F2-1 is given. It would need the elastic constants of this cell from DFT. Scattering by optical phonons' short-range forces, by other defects and by grain boundaries is left out, which makes a mobility too high. AMSET counts each collision with a polar phonon in full, though most only deflect a carrier slightly, which makes it too low. These mobilities are of carriers that stay in their bands. One that traps itself on a site hops in every direction, and its band's mobility then doesn't apply. AMSET can't tell whether that happens. Whether the crystal can be doped is a question for its defects.

Further known sources of error: a numerical error that none of the above covers.

## Thermoelectric transport

The bands are VASP's, in r²SCAN, with a Hubbard U where the polymorph has one.

### Thermoelectric transport in NaZn6Cu6Ag5I24 (F2)

The values are means over the orderings F2-1 (15%), F2-51 (48%) and F2-199 (31%), by the shares that they stand for at 300 K. The other 6% of the polymorph is left out, and may differ. Each is treated as a perfect crystal, so the scattering by disorder among them is left out. The bands, and any rates of scattering, are those of the calculation of the carriers.

### Ordering F2-1

#### From the bands alone

The Seebeck coefficient S is the mean entropy that a carrier takes with it, over its charge. It depends on how the time between collisions changes with energy, and not on its size, so with few carriers, all of one kind, the bands nearly settle it. Rigid bands are filled to each doping. Two simple models show how much it hangs on the scattering: one time for all carriers, and a rate in proportion to the density of states, as sound waves give. σ/τ is the conductivity for each second of that one time. A mean S is tr(σS)/tr σ, in which each direction counts by its conductivity, so off-diagonal terms can put it outside the three entries shown. The second model's rate can turn the sign of S, which is that model's doing and no prediction. Where heat excites about as many carriers as the doping gives, electrons and holes cancel in S, which then hangs on the gap and on the ratio of their times.

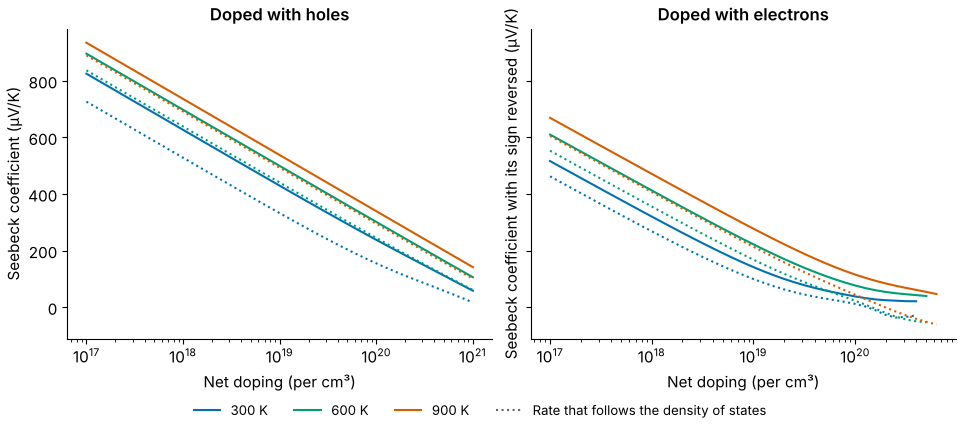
The Seebeck coefficient of ordering F2-1 of NaZn6Cu6Ag5I24 (F2) from its bands alone, for grains side by side. Solid lines give every carrier the same time between collisions, and dotted ones a rate of scattering in proportion to the density of states.

With holes, BoltzTraP2's sums give the following, with S in μV/K:

| T (K) | Net doping per cm³ | Fermi level into the band (eV) | S xx | S yy | S zz | Mean S | Mean S in the second model | σ/τ (S/(m s)) |
| --- | --- | --- | --- | --- | --- | --- | --- | --- |
| 300 | 10¹⁷ | −0.178 | +844 | +829 | +812 | +825 | +727 | 1.45×10¹⁵ |
| 300 | 3×10¹⁷ | −0.150 | +749 | +734 | +717 | +731 | +632 | 4.35×10¹⁵ |
| 300 | 10¹⁸ | −0.119 | +646 | +630 | +614 | +627 | +529 | 1.45×10¹⁶ |
| 300 | 3×10¹⁸ | −0.090 | +551 | +536 | +519 | +533 | +434 | 4.35×10¹⁶ |
| 300 | 10¹⁹ | −0.059 | +448 | +433 | +416 | +430 | +333 | 1.44×10¹⁷ |
| 300 | 3×10¹⁹ | −0.029 | +355 | +340 | +324 | +337 | +243 | 4.28×10¹⁷ |
| 300 | 10²⁰ | +0.006 | +254 | +240 | +226 | +238 | +155 | 1.37×10¹⁸ |
| 300 | 3×10²⁰ | +0.043 | +165 | +152 | +141 | +152 | +88 | 3.77×10¹⁸ |
| 300 | 10²¹ | +0.098 | +68 | +54 | +52 | +59 | +17 | 9.10×10¹⁸ |
| 600 | 10¹⁷ | −0.434 | +907 | +895 | +889 | +896 | +837 | 8.35×10¹⁴ |
| 600 | 3×10¹⁷ | −0.377 | +813 | +800 | +794 | +802 | +743 | 2.51×10¹⁵ |
| 600 | 10¹⁸ | −0.315 | +709 | +696 | +691 | +698 | +639 | 8.35×10¹⁵ |
| 600 | 3×10¹⁸ | −0.258 | +614 | +602 | +596 | +603 | +544 | 2.50×10¹⁶ |
| 600 | 10¹⁹ | −0.195 | +511 | +498 | +492 | +500 | +441 | 8.32×10¹⁶ |
| 600 | 3×10¹⁹ | −0.138 | +416 | +403 | +398 | +405 | +347 | 2.48×10¹⁷ |
| 600 | 10²⁰ | −0.074 | +312 | +300 | +295 | +302 | +245 | 8.05×10¹⁷ |
| 600 | 3×10²⁰ | −0.012 | +218 | +206 | +202 | +208 | +156 | 2.24×10¹⁸ |
| 600 | 10²¹ | +0.066 | +115 | +103 | +102 | +106 | +61 | 5.84×10¹⁸ |
| 900 | 10¹⁷ | −0.714 | +943 | +933 | +930 | +935 | +890 | 5.12×10¹⁴ |
| 900 | 3×10¹⁷ | −0.629 | +848 | +838 | +836 | +840 | +795 | 1.54×10¹⁵ |
| 900 | 10¹⁸ | −0.536 | +744 | +734 | +732 | +736 | +692 | 5.12×10¹⁵ |
| 900 | 3×10¹⁸ | −0.451 | +650 | +640 | +637 | +642 | +597 | 1.53×10¹⁶ |
| 900 | 10¹⁹ | −0.357 | +546 | +536 | +534 | +538 | +493 | 5.11×10¹⁶ |
| 900 | 3×10¹⁹ | −0.271 | +451 | +441 | +439 | +443 | +399 | 1.52×10¹⁷ |
| 900 | 10²⁰ | −0.177 | +348 | +338 | +335 | +340 | +295 | 4.98×10¹⁷ |
| 900 | 3×10²⁰ | −0.088 | +253 | +243 | +241 | +245 | +202 | 1.42×10¹⁸ |
| 900 | 10²¹ | +0.018 | +149 | +139 | +139 | +142 | +101 | 3.93×10¹⁸ |

With four different tenths of the k-points left out of the fit, the mean S at 300 K and 10¹⁹ holes per cm³ is +428.2, +429.5, +429.4 and +428.4.

With electrons, BoltzTraP2's sums give the following, with S in μV/K:

| T (K) | Net doping per cm³ | Fermi level into the band (eV) | S xx | S yy | S zz | Mean S | Mean S in the second model | σ/τ (S/(m s)) |
| --- | --- | --- | --- | --- | --- | --- | --- | --- |
| 300 | 10¹⁷ | −0.091 | −517 | −517 | −517 | −517 | −463 | 1.04×10¹⁶ |
| 300 | 3×10¹⁷ | −0.062 | −423 | −423 | −423 | −423 | −369 | 3.11×10¹⁶ |
| 300 | 10¹⁸ | −0.029 | −321 | −321 | −321 | −321 | −269 | 1.03×10¹⁷ |
| 300 | 3×10¹⁸ | +0.005 | −231 | −231 | −231 | −231 | −182 | 3.07×10¹⁷ |
| 300 | 10¹⁹ | +0.053 | −142 | −142 | −142 | −142 | −100 | 9.97×10¹⁷ |
| 300 | 3×10¹⁹ | +0.123 | −81 | −80 | −80 | −80 | −47 | 2.80×10¹⁸ |
| 300 | 10²⁰ | +0.261 | −38 | −39 | −38 | −38 | −12 | 8.04×10¹⁸ |
| 300 | 3×10²⁰ | +0.434 | −11 | −14 | −31 | −22 | +35 | 1.56×10¹⁹ |
| 600 | 10¹⁷ | −0.239 | −610 | −610 | −611 | −610 | −553 | 9.51×10¹⁵ |
| 600 | 3×10¹⁷ | −0.182 | −516 | −516 | −516 | −516 | −459 | 2.85×10¹⁶ |
| 600 | 10¹⁸ | −0.118 | −413 | −413 | −413 | −413 | −356 | 9.49×10¹⁶ |
| 600 | 3×10¹⁸ | −0.058 | −320 | −320 | −320 | −320 | −264 | 2.83×10¹⁷ |
| 600 | 10¹⁹ | +0.015 | −222 | −222 | −223 | −222 | −168 | 9.25×10¹⁷ |
| 600 | 3×10¹⁹ | +0.102 | −142 | −143 | −144 | −143 | −92 | 2.64×10¹⁸ |
| 600 | 10²⁰ | +0.243 | −73 | −75 | −82 | −77 | −23 | 7.47×10¹⁸ |
| 600 | 3×10²⁰ | +0.410 | −35 | −35 | −59 | −47 | +41 | 1.47×10¹⁹ |
| 900 | 10¹⁷ | −0.414 | −667 | −668 | −673 | −669 | −605 | 8.37×10¹⁵ |
| 900 | 3×10¹⁷ | −0.328 | −572 | −573 | −578 | −575 | −511 | 2.51×10¹⁶ |
| 900 | 10¹⁸ | −0.234 | −469 | −470 | −475 | −472 | −407 | 8.35×10¹⁶ |
| 900 | 3×10¹⁸ | −0.147 | −375 | −376 | −381 | −378 | −314 | 2.49×10¹⁷ |
| 900 | 10¹⁹ | −0.046 | −275 | −276 | −282 | −278 | −214 | 8.15×10¹⁷ |
| 900 | 3×10¹⁹ | +0.060 | −189 | −190 | −197 | −193 | −128 | 2.32×10¹⁸ |
| 900 | 10²⁰ | +0.207 | −109 | −111 | −124 | −116 | −44 | 6.48×10¹⁸ |
| 900 | 3×10²⁰ | +0.370 | −61 | −58 | −81 | −70 | +26 | 1.30×10¹⁹ |

With four different tenths of the k-points left out of the fit, the mean S at 300 K and 10¹⁹ electrons per cm³ is −142.0, −142.2, −142.4 and −142.0.

### Ordering F2-51

#### From the bands alone

The Seebeck coefficient S is the mean entropy that a carrier takes with it, over its charge. It depends on how the time between collisions changes with energy, and not on its size, so with few carriers, all of one kind, the bands nearly settle it. Rigid bands are filled to each doping. Two simple models show how much it hangs on the scattering: one time for all carriers, and a rate in proportion to the density of states, as sound waves give. σ/τ is the conductivity for each second of that one time. A mean S is tr(σS)/tr σ, in which each direction counts by its conductivity, so off-diagonal terms can put it outside the three entries shown. The second model's rate can turn the sign of S, which is that model's doing and no prediction. Where heat excites about as many carriers as the doping gives, electrons and holes cancel in S, which then hangs on the gap and on the ratio of their times.

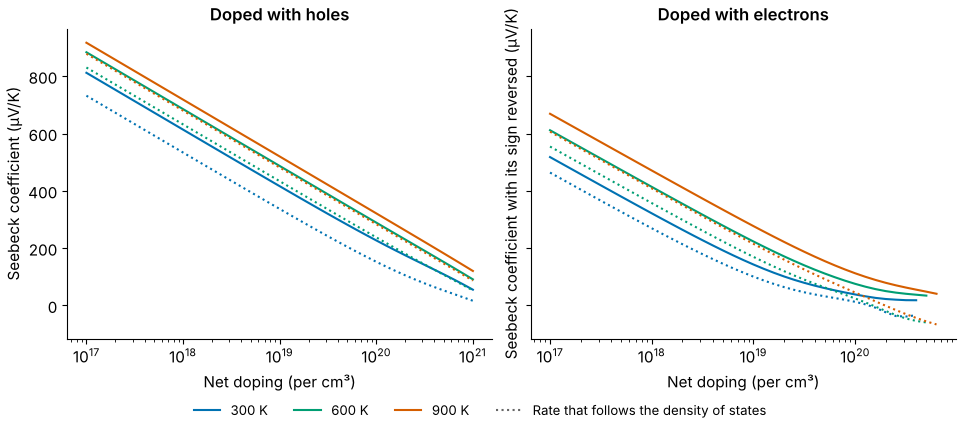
The Seebeck coefficient of ordering F2-51 of NaZn6Cu6Ag5I24 (F2) from its bands alone, for grains side by side. Solid lines give every carrier the same time between collisions, and dotted ones a rate of scattering in proportion to the density of states.

With holes, BoltzTraP2's sums give the following, with S in μV/K:

| T (K) | Net doping per cm³ | Fermi level into the band (eV) | S xx | S yy | S zz | Mean S | Mean S in the second model | σ/τ (S/(m s)) |
| --- | --- | --- | --- | --- | --- | --- | --- | --- |
| 300 | 10¹⁷ | −0.182 | +809 | +802 | +894 | +812 | +732 | 1.24×10¹⁵ |
| 300 | 3×10¹⁷ | −0.153 | +715 | +708 | +799 | +717 | +637 | 3.71×10¹⁵ |
| 300 | 10¹⁸ | −0.122 | +611 | +604 | +696 | +614 | +534 | 1.24×10¹⁶ |
| 300 | 3×10¹⁸ | −0.094 | +517 | +509 | +601 | +519 | +439 | 3.70×10¹⁶ |
| 300 | 10¹⁹ | −0.062 | +413 | +406 | +498 | +416 | +337 | 1.23×10¹⁷ |
| 300 | 3×10¹⁹ | −0.032 | +321 | +314 | +403 | +324 | +246 | 3.62×10¹⁷ |
| 300 | 10²⁰ | +0.003 | +223 | +216 | +300 | +227 | +152 | 1.15×10¹⁸ |
| 300 | 3×10²⁰ | +0.041 | +140 | +134 | +201 | +145 | +80 | 3.08×10¹⁸ |
| 300 | 10²¹ | +0.099 | +49 | +45 | +82 | +55 | +16 | 7.45×10¹⁸ |
| 600 | 10¹⁷ | −0.433 | +878 | +876 | +921 | +884 | +830 | 7.22×10¹⁴ |
| 600 | 3×10¹⁷ | −0.376 | +783 | +781 | +826 | +789 | +736 | 2.16×10¹⁵ |
| 600 | 10¹⁸ | −0.314 | +680 | +677 | +722 | +685 | +632 | 7.21×10¹⁵ |
| 600 | 3×10¹⁸ | −0.257 | +585 | +583 | +628 | +591 | +537 | 2.16×10¹⁶ |
| 600 | 10¹⁹ | −0.195 | +481 | +479 | +524 | +487 | +434 | 7.18×10¹⁶ |
| 600 | 3×10¹⁹ | −0.137 | +387 | +385 | +429 | +392 | +340 | 2.14×10¹⁷ |
| 600 | 10²⁰ | −0.073 | +283 | +282 | +324 | +289 | +238 | 6.92×10¹⁷ |
| 600 | 3×10²⁰ | −0.010 | +189 | +188 | +226 | +195 | +148 | 1.91×10¹⁸ |
| 600 | 10²¹ | +0.071 | +84 | +86 | +112 | +91 | +53 | 4.86×10¹⁸ |
| 900 | 10¹⁷ | −0.708 | +911 | +913 | +938 | +917 | +878 | 4.53×10¹⁴ |
| 900 | 3×10¹⁷ | −0.622 | +816 | +818 | +844 | +822 | +784 | 1.36×10¹⁵ |
| 900 | 10¹⁸ | −0.529 | +713 | +714 | +740 | +718 | +680 | 4.52×10¹⁵ |
| 900 | 3×10¹⁸ | −0.444 | +618 | +620 | +645 | +624 | +585 | 1.36×10¹⁶ |
| 900 | 10¹⁹ | −0.350 | +514 | +516 | +541 | +520 | +481 | 4.51×10¹⁶ |
| 900 | 3×10¹⁹ | −0.265 | +419 | +421 | +446 | +425 | +387 | 1.34×10¹⁷ |
| 900 | 10²⁰ | −0.170 | +315 | +318 | +342 | +321 | +283 | 4.38×10¹⁷ |
| 900 | 3×10²⁰ | −0.080 | +220 | +223 | +245 | +226 | +190 | 1.23×10¹⁸ |
| 900 | 10²¹ | +0.029 | +114 | +119 | +135 | +120 | +87 | 3.32×10¹⁸ |

With four different tenths of the k-points left out of the fit, the mean S at 300 K and 10¹⁹ holes per cm³ is +416.8, +415.8, +413.9 and +414.9.

With electrons, BoltzTraP2's sums give the following, with S in μV/K:

| T (K) | Net doping per cm³ | Fermi level into the band (eV) | S xx | S yy | S zz | Mean S | Mean S in the second model | σ/τ (S/(m s)) |
| --- | --- | --- | --- | --- | --- | --- | --- | --- |
| 300 | 10¹⁷ | −0.091 | −518 | −518 | −518 | −518 | −464 | 1.03×10¹⁶ |
| 300 | 3×10¹⁷ | −0.062 | −424 | −423 | −424 | −424 | −370 | 3.08×10¹⁶ |
| 300 | 10¹⁸ | −0.029 | −322 | −321 | −322 | −322 | −269 | 1.02×10¹⁷ |
| 300 | 3×10¹⁸ | +0.004 | −232 | −231 | −232 | −232 | −183 | 3.05×10¹⁷ |
| 300 | 10¹⁹ | +0.052 | −143 | −143 | −143 | −143 | −101 | 9.88×10¹⁷ |
| 300 | 3×10¹⁹ | +0.122 | −82 | −81 | −81 | −81 | −48 | 2.78×10¹⁸ |
| 300 | 10²⁰ | +0.259 | −39 | −37 | −40 | −38 | −13 | 8.03×10¹⁸ |
| 300 | 3×10²⁰ | +0.437 | −13 | −6 | −26 | −19 | +39 | 1.52×10¹⁹ |
| 600 | 10¹⁷ | −0.239 | −612 | −610 | −612 | −612 | −555 | 9.44×10¹⁵ |
| 600 | 3×10¹⁷ | −0.182 | −517 | −516 | −518 | −517 | −460 | 2.83×10¹⁶ |
| 600 | 10¹⁸ | −0.119 | −414 | −413 | −415 | −414 | −357 | 9.41×10¹⁶ |
| 600 | 3×10¹⁸ | −0.059 | −321 | −320 | −322 | −321 | −265 | 2.81×10¹⁷ |
| 600 | 10¹⁹ | +0.015 | −224 | −222 | −224 | −223 | −170 | 9.18×10¹⁷ |
| 600 | 3×10¹⁹ | +0.101 | −144 | −141 | −145 | −144 | −93 | 2.62×10¹⁸ |
| 600 | 10²⁰ | +0.242 | −74 | −70 | −81 | −76 | −24 | 7.45×10¹⁸ |
| 600 | 3×10²⁰ | +0.412 | −33 | −27 | −51 | −42 | +43 | 1.43×10¹⁹ |
| 900 | 10¹⁷ | −0.414 | −668 | −665 | −673 | −669 | −606 | 8.32×10¹⁵ |
| 900 | 3×10¹⁷ | −0.329 | −573 | −570 | −578 | −574 | −512 | 2.49×10¹⁶ |
| 900 | 10¹⁸ | −0.235 | −470 | −467 | −475 | −471 | −409 | 8.30×10¹⁶ |
| 900 | 3×10¹⁸ | −0.147 | −376 | −373 | −382 | −377 | −315 | 2.48×10¹⁷ |
| 900 | 10¹⁹ | −0.046 | −276 | −272 | −281 | −277 | −215 | 8.10×10¹⁷ |
| 900 | 3×10¹⁹ | +0.059 | −190 | −186 | −197 | −191 | −129 | 2.31×10¹⁸ |
| 900 | 10²⁰ | +0.207 | −109 | −104 | −121 | −112 | −45 | 6.45×10¹⁸ |
| 900 | 3×10²⁰ | +0.373 | −56 | −51 | −73 | −64 | +27 | 1.27×10¹⁹ |

With four different tenths of the k-points left out of the fit, the mean S at 300 K and 10¹⁹ electrons per cm³ is −143.2, −143.4, −143.1 and −143.0.

#### With calculated scattering

The power factor S²σ needs the time between collisions, which the calculation of the mobility gave state by state. The figure of merit is zT = S²σT/(κₑ + κₗ), where κₑ is the heat that the carriers conduct and κₗ the lattice's. The means are for grains side by side, which is the most that a polycrystal can conduct. In their Seebeck coefficient each direction counts by its conductivity, whereas AMSET's printout, shown with the mobility, has the plain mean. By convention here, the highest power factor is sought only where the Seebeck coefficient is at least 100 μV/K in size, and the highest zT at any doping. L = κₑ/σT is the Lorenz number, which tends to π²k²/3e² in a metal. The lattice's conductivity is the polymorph's mean from its phonons in the learned potential, with that calculation's limits, which grow when it is hot: 0.49 W/(m K) at 300 K, 0.32 W/(m K) at 600 K and 0.27 W/(m K) at 900 K.

With holes at 300 K, the tensors that AMSET returned give:

| Holes per cm³ | σ (S/cm) | S (μV/K) | S²σ (μW/(cm K²)) | κₑ (W/(m K)) | L (10⁻⁸ V²/K²) | zT |
| --- | --- | --- | --- | --- | --- | --- |
| 3×10¹⁷ | 0.130 | +709 | 0.0654 | 5.11×10⁻⁵ | 1.31 | 0.0040 |
| 10¹⁸ | 0.411 | +608 | 0.152 | 1.61×10⁻⁴ | 1.30 | 0.0093 |
| 3×10¹⁸ | 1.16 | +515 | 0.308 | 4.54×10⁻⁴ | 1.30 | 0.019 |
| 10¹⁹ | 3.62 | +412 | 0.616 | 0.00142 | 1.31 | 0.038 |
| 3×10¹⁹ | 10.4 | +318 | 1.05 | 0.00409 | 1.31 | 0.064 |
| 10²⁰ | 32.5 | +220 | 1.57 | 0.0127 | 1.31 | 0.094 |
| 3×10²⁰ | 84.9 | +139 | 1.65 | 0.0324 | 1.27 | 0.095 |
| 10²¹ | 193 | +53 | 0.537 | 0.0716 | 1.24 | 0.029 |

The power factor peaks, between those rows, at 1.73 μW/(cm K²), with 2.1×10²⁰ holes per cm³ and S = +165 μV/K. The coarser mesh gives 1.75. The figure of merit peaks, between those rows, at 0.101, with 2.0×10²⁰ holes per cm³ and S = +169 μV/K. The coarser mesh gives 0.102. The best row has zT = 1.65×10⁻⁴ W/(m K²) × 300 K / (0.0324 + 0.489) W/(m K) = 0.095.

With holes at 600 K, the tensors that AMSET returned give:

| Holes per cm³ | σ (S/cm) | S (μV/K) | S²σ (μW/(cm K²)) | κₑ (W/(m K)) | L (10⁻⁸ V²/K²) | zT |
| --- | --- | --- | --- | --- | --- | --- |
| 3×10¹⁷ | 0.0361 | +786 | 0.0223 | 1.42×10⁻⁵ | 0.66 | 0.0042 |
| 10¹⁸ | 0.116 | +683 | 0.0542 | 4.42×10⁻⁵ | 0.63 | 0.010 |
| 3×10¹⁸ | 0.334 | +589 | 0.116 | 1.25×10⁻⁴ | 0.62 | 0.022 |
| 10¹⁹ | 1.05 | +485 | 0.247 | 3.90×10⁻⁴ | 0.62 | 0.046 |
| 3×10¹⁹ | 2.98 | +390 | 0.454 | 0.00111 | 0.62 | 0.085 |
| 10²⁰ | 9.41 | +286 | 0.771 | 0.00358 | 0.63 | 0.14 |
| 3×10²⁰ | 26.2 | +192 | 0.963 | 0.0102 | 0.65 | 0.17 |
| 10²¹ | 66.3 | +88 | 0.514 | 0.0283 | 0.71 | 0.088 |

The power factor peaks, between those rows, at 0.965 μW/(cm K²), with 2.8×10²⁰ holes per cm³ and S = +199 μV/K. The coarser mesh gives 0.977. The figure of merit peaks, between those rows, at 0.175, with 2.6×10²⁰ holes per cm³ and S = +205 μV/K. The coarser mesh gives 0.177. The best row has zT = 9.63×10⁻⁵ W/(m K²) × 600 K / (0.0102 + 0.321) W/(m K) = 0.17.

With holes at 900 K, the tensors that AMSET returned give:

| Holes per cm³ | σ (S/cm) | S (μV/K) | S²σ (μW/(cm K²)) | κₑ (W/(m K)) | L (10⁻⁸ V²/K²) | zT |
| --- | --- | --- | --- | --- | --- | --- |
| 3×10¹⁷ | 0.0149 | +819 | 0.0100 | 7.15×10⁻⁶ | 0.53 | 0.0034 |
| 10¹⁸ | 0.0484 | +716 | 0.0248 | 1.90×10⁻⁵ | 0.44 | 0.0083 |
| 3×10¹⁸ | 0.140 | +621 | 0.0540 | 5.31×10⁻⁵ | 0.42 | 0.018 |
| 10¹⁹ | 0.441 | +518 | 0.118 | 1.65×10⁻⁴ | 0.41 | 0.040 |
| 3×10¹⁹ | 1.25 | +423 | 0.223 | 4.65×10⁻⁴ | 0.41 | 0.075 |
| 10²⁰ | 3.92 | +318 | 0.398 | 0.00150 | 0.42 | 0.13 |
| 3×10²⁰ | 11.1 | +223 | 0.549 | 0.00442 | 0.44 | 0.18 |
| 10²¹ | 30.2 | +116 | 0.408 | 0.0136 | 0.50 | 0.13 |

The power factor peaks, between those rows, at 0.555 μW/(cm K²), with 3.9×10²⁰ holes per cm³ and S = +200 μV/K. The coarser mesh gives 0.566. The figure of merit peaks, between those rows, at 0.182, with 3.6×10²⁰ holes per cm³ and S = +206 μV/K. The coarser mesh gives 0.186. The best row has zT = 5.49×10⁻⁵ W/(m K²) × 900 K / (0.00442 + 0.269) W/(m K) = 0.18.

With electrons at 300 K, the tensors that AMSET returned give:

| Electrons per cm³ | σ (S/cm) | S (μV/K) | S²σ (μW/(cm K²)) | κₑ (W/(m K)) | L (10⁻⁸ V²/K²) | zT |
| --- | --- | --- | --- | --- | --- | --- |
| 3×10¹⁷ | 3.19 | −424 | 0.574 | 0.00184 | 1.92 | 0.035 |
| 10¹⁸ | 10.0 | −325 | 1.06 | 0.00587 | 1.96 | 0.064 |
| 3×10¹⁸ | 28.0 | −238 | 1.59 | 0.0169 | 2.01 | 0.094 |
| 10¹⁹ | 84.2 | −152 | 1.95 | 0.0530 | 2.10 | 0.11 |
| 3×10¹⁹ | 221 | −91 | 1.83 | 0.146 | 2.21 | 0.087 |
| 10²⁰ | 584 | −42 | 1.02 | 0.380 | 2.17 | 0.035 |

The power factor peaks, between those rows, at 1.97 μW/(cm K²), with 1.4×10¹⁹ electrons per cm³ and S = −133 μV/K. The coarser mesh gives 1.98. The figure of merit peaks, between those rows, at 0.108, with 8.9×10¹⁸ electrons per cm³ and S = −160 μV/K. The coarser mesh gives 0.108. The best row has zT = 1.95×10⁻⁴ W/(m K²) × 300 K / (0.0530 + 0.489) W/(m K) = 0.11.

With electrons at 600 K, the tensors that AMSET returned give:

| Electrons per cm³ | σ (S/cm) | S (μV/K) | S²σ (μW/(cm K²)) | κₑ (W/(m K)) | L (10⁻⁸ V²/K²) | zT |
| --- | --- | --- | --- | --- | --- | --- |
| 3×10¹⁷ | 1.60 | −514 | 0.422 | 0.00166 | 1.73 | 0.079 |
| 10¹⁸ | 5.16 | −413 | 0.880 | 0.00536 | 1.73 | 0.16 |
| 3×10¹⁸ | 14.8 | −322 | 1.54 | 0.0155 | 1.74 | 0.27 |
| 10¹⁹ | 45.8 | −226 | 2.35 | 0.0487 | 1.77 | 0.38 |
| 3×10¹⁹ | 123 | −146 | 2.63 | 0.132 | 1.79 | 0.35 |
| 10²⁰ | 314 | −68 | 1.46 | 0.332 | 1.76 | 0.13 |

The power factor peaks, between those rows, at 2.66 μW/(cm K²), with 2.3×10¹⁹ electrons per cm³ and S = −164 μV/K. The coarser mesh gives 2.62. The figure of merit peaks, between those rows, at 0.391, with 1.4×10¹⁹ electrons per cm³ and S = −199 μV/K. The coarser mesh gives 0.387. The best row has zT = 2.35×10⁻⁴ W/(m K²) × 600 K / (0.0487 + 0.321) W/(m K) = 0.38.

With electrons at 900 K, the tensors that AMSET returned give:

| Electrons per cm³ | σ (S/cm) | S (μV/K) | S²σ (μW/(cm K²)) | κₑ (W/(m K)) | L (10⁻⁸ V²/K²) | zT |
| --- | --- | --- | --- | --- | --- | --- |
| 3×10¹⁷ | 0.941 | −563 | 0.298 | 0.00119 | 1.41 | 0.10 |
| 10¹⁸ | 3.06 | −461 | 0.651 | 0.00387 | 1.40 | 0.22 |
| 3×10¹⁸ | 8.87 | −369 | 1.21 | 0.0112 | 1.40 | 0.39 |
| 10¹⁹ | 27.7 | −270 | 2.01 | 0.0351 | 1.41 | 0.60 |
| 3×10¹⁹ | 74.1 | −183 | 2.48 | 0.0944 | 1.42 | 0.61 |
| 10²⁰ | 186 | −96 | 1.73 | 0.237 | 1.42 | 0.31 |
| 3×10²⁰ | 302 | −31 | 0.290 | 0.407 | 1.50 | 0.039 |

The power factor peaks, between those rows, at 2.48 μW/(cm K²), with 3.0×10¹⁹ electrons per cm³ and S = −183 μV/K. The coarser mesh gives 2.46. The figure of merit peaks, between those rows, at 0.644, with 1.9×10¹⁹ electrons per cm³ and S = −219 μV/K. The coarser mesh gives 0.642. The best row has zT = 2.48×10⁻⁴ W/(m K²) × 900 K / (0.0944 + 0.269) W/(m K) = 0.61.

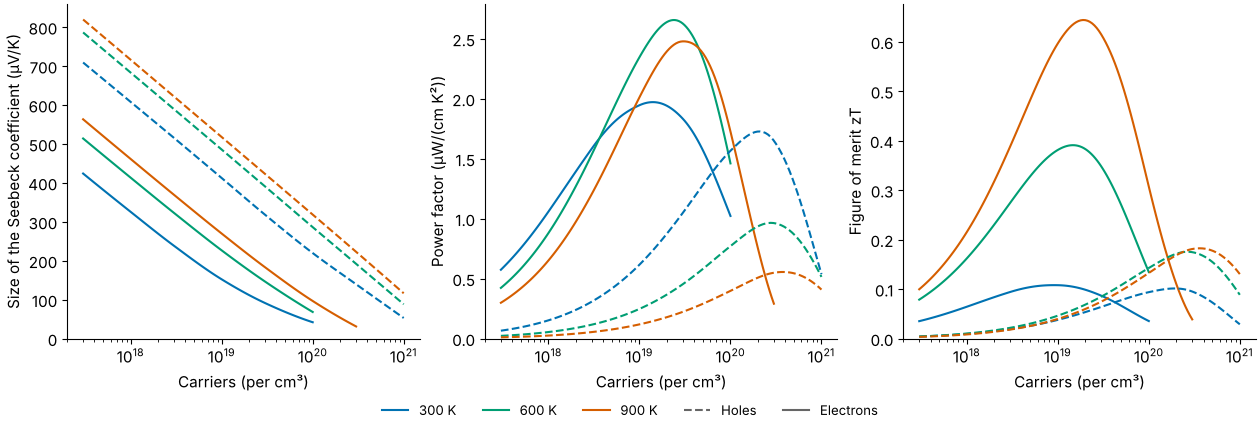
The Seebeck coefficient, power factor and figure of merit of ordering F2-51 of NaZn6Cu6Ag5I24 (F2) against doping, for grains side by side, with calculated scattering rates. Each curve ends at 10²¹ per cm³, or sooner where the Fermi level lies too deep in the band for these sums. The free path is too short for the Boltzmann equation for holes at 300, 600 and 900 K.

### Ordering F2-199

#### From the bands alone

The Seebeck coefficient S is the mean entropy that a carrier takes with it, over its charge. It depends on how the time between collisions changes with energy, and not on its size, so with few carriers, all of one kind, the bands nearly settle it. Rigid bands are filled to each doping. Two simple models show how much it hangs on the scattering: one time for all carriers, and a rate in proportion to the density of states, as sound waves give. σ/τ is the conductivity for each second of that one time. A mean S is tr(σS)/tr σ, in which each direction counts by its conductivity, so off-diagonal terms can put it outside the three entries shown. The second model's rate can turn the sign of S, which is that model's doing and no prediction. Where heat excites about as many carriers as the doping gives, electrons and holes cancel in S, which then hangs on the gap and on the ratio of their times.

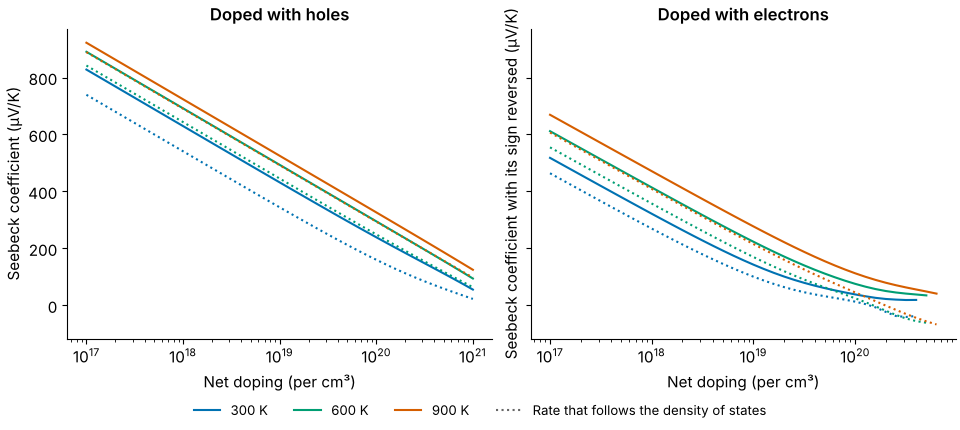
The Seebeck coefficient of ordering F2-199 of NaZn6Cu6Ag5I24 (F2) from its bands alone, for grains side by side. Solid lines give every carrier the same time between collisions, and dotted ones a rate of scattering in proportion to the density of states.

With holes, BoltzTraP2's sums give the following, with S in μV/K:

| T (K) | Net doping per cm³ | Fermi level into the band (eV) | S xx | S yy | S zz | Mean S | Mean S in the second model | σ/τ (S/(m s)) |
| --- | --- | --- | --- | --- | --- | --- | --- | --- |
| 300 | 10¹⁷ | −0.186 | +851 | +809 | +840 | +828 | +739 | 1.05×10¹⁵ |
| 300 | 3×10¹⁷ | −0.157 | +756 | +715 | +745 | +733 | +645 | 3.16×10¹⁵ |
| 300 | 10¹⁸ | −0.126 | +653 | +611 | +642 | +630 | +541 | 1.05×10¹⁶ |
| 300 | 3×10¹⁸ | −0.098 | +558 | +517 | +547 | +535 | +447 | 3.15×10¹⁶ |
| 300 | 10¹⁹ | −0.066 | +455 | +414 | +444 | +432 | +344 | 1.04×10¹⁷ |
| 300 | 3×10¹⁹ | −0.037 | +361 | +321 | +350 | +339 | +253 | 3.08×10¹⁷ |
| 300 | 10²⁰ | −0.003 | +259 | +223 | +248 | +239 | +160 | 9.79×10¹⁷ |
| 300 | 3×10²⁰ | +0.032 | +167 | +138 | +158 | +152 | +88 | 2.60×10¹⁸ |
| 300 | 10²¹ | +0.085 | +64 | +47 | +59 | +56 | +23 | 6.03×10¹⁸ |
| 600 | 10¹⁷ | −0.443 | +899 | +879 | +898 | +890 | +842 | 5.70×10¹⁴ |
| 600 | 3×10¹⁷ | −0.386 | +805 | +785 | +804 | +796 | +747 | 1.71×10¹⁵ |
| 600 | 10¹⁸ | −0.324 | +701 | +681 | +700 | +692 | +644 | 5.70×10¹⁵ |
| 600 | 3×10¹⁸ | −0.267 | +606 | +586 | +605 | +597 | +549 | 1.71×10¹⁶ |
| 600 | 10¹⁹ | −0.204 | +503 | +483 | +501 | +494 | +445 | 5.68×10¹⁶ |
| 600 | 3×10¹⁹ | −0.147 | +408 | +388 | +407 | +399 | +351 | 1.69×10¹⁷ |
| 600 | 10²⁰ | −0.083 | +304 | +285 | +303 | +295 | +249 | 5.47×10¹⁷ |
| 600 | 3×10²⁰ | −0.021 | +208 | +190 | +208 | +200 | +159 | 1.52×10¹⁸ |
| 600 | 10²¹ | +0.058 | +98 | +85 | +104 | +94 | +64 | 3.86×10¹⁸ |
| 900 | 10¹⁷ | −0.720 | +926 | +914 | +931 | +922 | +889 | 3.54×10¹⁴ |
| 900 | 3×10¹⁷ | −0.635 | +832 | +819 | +836 | +828 | +794 | 1.06×10¹⁵ |
| 900 | 10¹⁸ | −0.541 | +728 | +716 | +732 | +724 | +691 | 3.54×10¹⁵ |
| 900 | 3×10¹⁸ | −0.456 | +633 | +621 | +638 | +629 | +596 | 1.06×10¹⁶ |
| 900 | 10¹⁹ | −0.362 | +530 | +517 | +534 | +525 | +492 | 3.53×10¹⁶ |
| 900 | 3×10¹⁹ | −0.277 | +435 | +422 | +439 | +431 | +398 | 1.05×10¹⁷ |
| 900 | 10²⁰ | −0.182 | +331 | +318 | +335 | +327 | +294 | 3.43×10¹⁷ |
| 900 | 3×10²⁰ | −0.093 | +235 | +223 | +240 | +231 | +200 | 9.71×10¹⁷ |
| 900 | 10²¹ | +0.015 | +127 | +117 | +135 | +125 | +98 | 2.63×10¹⁸ |

With four different tenths of the k-points left out of the fit, the mean S at 300 K and 10¹⁹ holes per cm³ is +431.6, +431.6, +429.7 and +431.2.

With electrons, BoltzTraP2's sums give the following, with S in μV/K:

| T (K) | Net doping per cm³ | Fermi level into the band (eV) | S xx | S yy | S zz | Mean S | Mean S in the second model | σ/τ (S/(m s)) |
| --- | --- | --- | --- | --- | --- | --- | --- | --- |
| 300 | 10¹⁷ | −0.091 | −518 | −518 | −518 | −518 | −464 | 1.03×10¹⁶ |
| 300 | 3×10¹⁷ | −0.062 | −424 | −424 | −424 | −424 | −370 | 3.08×10¹⁶ |
| 300 | 10¹⁸ | −0.029 | −322 | −322 | −322 | −322 | −270 | 1.02×10¹⁷ |
| 300 | 3×10¹⁸ | +0.004 | −232 | −232 | −232 | −232 | −183 | 3.04×10¹⁷ |
| 300 | 10¹⁹ | +0.052 | −143 | −143 | −143 | −143 | −101 | 9.87×10¹⁷ |
| 300 | 3×10¹⁹ | +0.122 | −82 | −82 | −81 | −81 | −48 | 2.78×10¹⁸ |
| 300 | 10²⁰ | +0.259 | −38 | −39 | −39 | −39 | −13 | 8.04×10¹⁸ |
| 300 | 3×10²⁰ | +0.438 | −9 | −8 | −28 | −19 | +41 | 1.53×10¹⁹ |
| 600 | 10¹⁷ | −0.239 | −611 | −611 | −612 | −612 | −555 | 9.43×10¹⁵ |
| 600 | 3×10¹⁷ | −0.182 | −517 | −517 | −518 | −517 | −460 | 2.83×10¹⁶ |
| 600 | 10¹⁸ | −0.119 | −414 | −414 | −415 | −414 | −358 | 9.41×10¹⁶ |
| 600 | 3×10¹⁸ | −0.059 | −321 | −321 | −322 | −321 | −265 | 2.81×10¹⁷ |
| 600 | 10¹⁹ | +0.015 | −223 | −223 | −224 | −223 | −170 | 9.18×10¹⁷ |
| 600 | 3×10¹⁹ | +0.100 | −142 | −143 | −145 | −144 | −94 | 2.62×10¹⁸ |
| 600 | 10²⁰ | +0.243 | −71 | −73 | −81 | −76 | −25 | 7.47×10¹⁸ |
| 600 | 3×10²⁰ | +0.413 | −29 | −28 | −55 | −42 | +43 | 1.44×10¹⁹ |
| 900 | 10¹⁷ | −0.414 | −666 | −667 | −674 | −669 | −607 | 8.33×10¹⁵ |
| 900 | 3×10¹⁷ | −0.329 | −572 | −572 | −579 | −575 | −512 | 2.50×10¹⁶ |
| 900 | 10¹⁸ | −0.235 | −468 | −469 | −476 | −471 | −409 | 8.31×10¹⁶ |
| 900 | 3×10¹⁸ | −0.147 | −374 | −375 | −382 | −378 | −315 | 2.48×10¹⁷ |
| 900 | 10¹⁹ | −0.046 | −274 | −275 | −282 | −277 | −215 | 8.11×10¹⁷ |
| 900 | 3×10¹⁹ | +0.059 | −187 | −188 | −197 | −192 | −130 | 2.31×10¹⁸ |
| 900 | 10²⁰ | +0.207 | −105 | −106 | −123 | −113 | −46 | 6.47×10¹⁸ |
| 900 | 3×10²⁰ | +0.373 | −51 | −51 | −78 | −65 | +27 | 1.28×10¹⁹ |

With four different tenths of the k-points left out of the fit, the mean S at 300 K and 10¹⁹ electrons per cm³ is −143.5, −143.5, −143.2 and −143.1.

#### Limits

The error bar on a Seebeck coefficient from the bands alone is its largest change when a tenth of the k-points is left out of the fit. That covers the sampling alone, and not the functional or the model. Spin–orbit coupling is left out of F2-1, F2-51 and F2-199, though heavy elements make up much of a band edge in the run that relaxed the cell, so that side's mass is uncertain. No power factor of F2-1 is given. It would need the elastic constants of this cell from DFT. The bands are taken as rigid, and as they are at 0 K. Whether the crystal can be doped so far, or survives these temperatures, isn't decided here.

## The gap against temperature of NaZn6Cu6Ag5I24 in polymorph F2

Structure: F2-51 (P1), 42 atoms, which stands for 48% of the polymorph's weight at 300 K; these results are for that ordering alone

Atoms move even at 0 K, and that moves the band edges. The shift is found here by freezing the motion. In a supercell every phonon is given its root mean square amplitude at a temperature, with a random sign, and DFT gives the levels of that one arrangement. Each pattern of signs is calculated forward and reversed, which cancels every term that is odd in the displacements, and several patterns show how much is left of the cross terms between modes. The same signs serve at every temperature. Freezing the atoms is sound between levels that lie far more than a phonon's energy apart, and is rough for closer ones.

The levels are from VASP with r²SCAN+rVV10 at a cutoff of 500 eV. The density is summed at the one wave vector (¼, ¼, ¼) of the supercell, which can split degenerate levels a little, and the wave vectors of the band edges are added with no weight. The weighted point alone sets the Fermi level, so the occupations that VASP prints at the others mean nothing, and the edges are found by counting bands. Only differences from the same supercell at rest are used. A single edge's shift is measured from the cell's mean electrostatic potential, and only the gap's is free of that reference.

### The supercells and their phonons

A displaced supercell samples only the phonons whose waves fit it, so it should be wide in every direction. Among the multiples of the cell of its size, the roundest was taken. There is no smaller one to check it against.

| Supercell | Atoms | Rows, in the cell's vectors | Lengths (Å) | Volume (Å³) |
| --- | --- | --- | --- | --- |
| Main | 42 | 0 −1 0; −1 0 0; 0 0 −1 | 11.42, 11.44, 12.30 | 1377 |

The phonons come from PET-MAD, a potential learned from r²SCAN, which is the one meant here unless another is named, by displacements of 0.02 Å at DFT's lattice. Its atoms were first relaxed, and moved by at most 0.026 Å. The modes are then laid on DFT's own positions. The main supercell has 123 modes besides the translations, all real. Their frequencies in THz are:

```
0.72 0.76 0.80 0.80 0.84 0.86 0.88 0.89 0.90 0.93 0.95 0.97 1.00 1.01 1.09 1.09
1.14 1.15 1.17 1.19 1.21 1.25 1.26 1.31 1.31 1.37 1.39 1.46 1.47 1.48 1.50 1.53
1.56 1.57 1.62 1.62 1.64 1.68 1.69 1.71 1.75 1.77 1.79 1.80 1.84 1.84 1.86 1.92
1.94 2.09 2.11 2.39 2.59 2.73 2.82 2.93 2.95 3.02 3.06 3.06 3.11 3.18 3.22 3.24
3.28 3.30 3.35 3.40 3.42 3.47 3.47 3.56 3.58 3.60 3.61 3.65 3.68 3.72 3.76 3.80
3.83 3.85 3.87 3.91 3.95 3.96 3.98 4.03 4.06 4.12 4.13 4.15 4.17 4.20 4.21 4.24
4.24 4.27 4.28 4.33 4.33 4.38 5.03 5.09 5.11 5.17 5.20 5.21 5.22 5.28 5.29 5.32
5.34 5.41 5.44 5.46 5.55 5.62 5.67 5.70 5.71 5.75 5.82
```

A mode of angular frequency ω has the mean square amplitude σ² = (ħ/2ω) coth(ħω/2kT), in coordinates weighted by the square root of the mass. Summed over the modes, that gives each element's root mean square displacement along one axis, in pm:

| T (K) | Zn | Cu | Ag | Na | I |
| --- | --- | --- | --- | --- | --- |
| 0 | 5.0 | 5.7 | 5.4 | 8.0 | 4.4 |
| 75 | 7.0 | 8.1 | 9.2 | 11.6 | 6.8 |
| 150 | 9.3 | 10.9 | 12.8 | 15.5 | 9.3 |
| 300 | 12.9 | 15.2 | 18.0 | 21.6 | 13.1 |
| 600 | 18.2 | 21.4 | 25.4 | 30.3 | 18.5 |

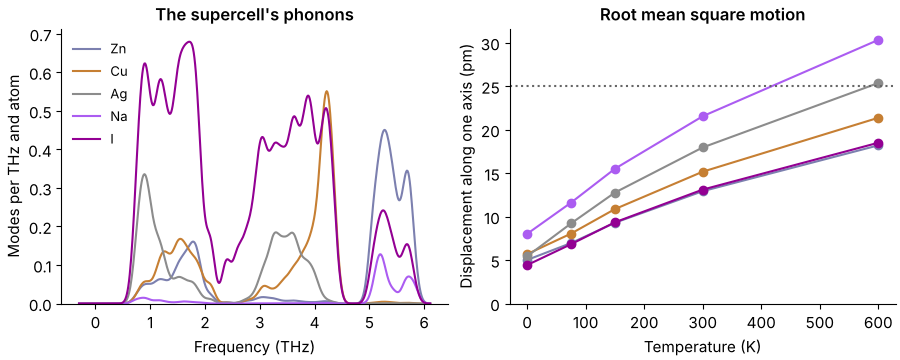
The phonons from which the supercell of 42 atoms is displaced, divided among the elements by their shares of each mode's kinetic energy (left), and each element's harmonic motion (right). Temperatures at which any element passes the dotted line aren't used.

Harmonic motion is taken as a guide only up to 25 pm, and the supercells are displaced as at 0, 150 and 300 K.

### The main supercell, of 42 atoms

At rest its 408 electrons fill 204 bands. VASP's settings, its cycles and its levels round the gap were:

```
ENCUT = 500
EDIFF = 1.26e-05
NBANDS = 242
ISMEAR = 0
SIGMA = 0.02
METAGGA = R2SCAN
LUSE_VDW = True
BPARAM = 11.95
CPARAM = 0.0093
ISYM = -1
```

```
       N       E                     dE             d eps       ncg     rms          rms(c)
DAV:   1    -0.814960019604E+03   -0.81496E+03   -0.11753E+01  1635   0.159E+01    0.706E+00
DAV:   2    -0.814684640887E+03    0.27538E+00   -0.27241E+00  1440   0.168E+01    0.489E+00
DAV:   3    -0.814707209603E+03   -0.22569E-01   -0.60500E-01  1725   0.509E+00    0.276E+00
DAV:   4    -0.814709461435E+03   -0.22518E-02   -0.66417E-02  1785   0.179E+00    0.552E-01
DAV:   5    -0.814709483934E+03   -0.22498E-04   -0.20315E-02  1665   0.131E+00    0.301E-01
DAV:   6    -0.814709640257E+03   -0.15632E-03   -0.37427E-03  1755   0.432E-01    0.233E-01
DAV:   7    -0.814709655301E+03   -0.15045E-04   -0.89986E-04  1680   0.126E-01    0.176E-01
DAV:   8    -0.814709563397E+03    0.91905E-04   -0.30613E-04  1455   0.201E-01    0.566E-02
DAV:   9    -0.814709557186E+03    0.62107E-05   -0.13086E-04  1320   0.131E-01    0.301E-02
DAV:  10    -0.814709552627E+03    0.45593E-05   -0.30987E-05   900   0.641E-02    0.140E-02
DAV:  11    -0.814709552811E+03   -0.18458E-06   -0.26425E-05   795   0.307E-02    0.793E-03
DAV:  12    -0.814709553560E+03   -0.74826E-06   -0.10647E-05   690   0.305E-02
   1 F= -.81470955E+03 E0= -.81470955E+03  d E =-.186267E-35
```

```
 k-point     2 :       0.0000    0.0000    0.0000
  band No.  band energies     occupation
    199       2.5091      2.00000
    200       2.5537      2.00000
    201       2.5633      2.00000
    202       2.8257      1.99987
    203       2.8442      1.98837
    204       2.8856      0.68491
    205       4.9672      0.00000
    206       5.7485      0.00000
    207       5.7908      0.00000
    208       6.0460      0.00000
    209       6.0644      0.00000
    210       6.2564      0.00000
```

In the supercell's zone the valence edge lies at Γ, and the conduction edge at Γ. The gap at rest is 4.9672 − 2.8856 = 2.0816 eV, the energy is −814.7096 eV, and the root mean square force 0.008 eV/Å.

Vibrations mix levels that are closer than a phonon's energy, which here reaches 24 meV. So each edge is followed as the mean of a group of levels, cut off at the widest spacing that starts within 35 meV of the edge and ends beyond 35 meV. That is one level for the valence edge, at 2.8856 eV, and one level for the conduction edge, at 4.9672 eV. Their separation at rest is 2.0816 eV, and its change is taken as the gap's shift.

#### Main supercell at 0 K

Pattern 1, forward: 12 cycles, energy −814.3258 eV, root mean square force 0.211 eV/Å.

```
 k-point     2 :       0.0000    0.0000    0.0000
  band No.  band energies     occupation
    199       2.5354      2.00000
    200       2.5432      2.00000
    201       2.6043      2.00000
    202       2.8272      1.99996
    203       2.8389      1.99901
    204       2.8853      1.01407
    205       4.9775      0.00000
    206       5.7273      0.00000
    207       5.8642      0.00000
    208       6.0331      0.00000
    209       6.1119      0.00000
    210       6.2787      0.00000
```

Pattern 1, reversed: 12 cycles, energy −814.3607 eV, root mean square force 0.180 eV/Å.

```
 k-point     2 :       0.0000    0.0000    0.0000
  band No.  band energies     occupation
    199       2.5145      2.00000
    200       2.5315      2.00000
    201       2.5738      2.00000
    202       2.8081      2.00000
    203       2.8534      1.99391
    204       2.8890      1.17957
    205       4.9342      0.00000
    206       5.6855      0.00000
    207       5.7280      0.00000
    208       5.9484      0.00000
    209       6.0255      0.00000
    210       6.2235      0.00000
```

Pattern 2, forward: 12 cycles, energy −814.3476 eV, root mean square force 0.180 eV/Å.

```
 k-point     2 :       0.0000    0.0000    0.0000
  band No.  band energies     occupation
    199       2.5570      2.00000
    200       2.5796      2.00000
    201       2.6005      2.00000
    202       2.8386      1.36182
    203       2.8462      0.94705
    204       2.8939      0.00058
    205       4.9650      0.00000
    206       5.7460      0.00000
    207       5.8526      0.00000
    208       6.0368      0.00000
    209       6.1151      0.00000
    210       6.2690      0.00000
```

Pattern 2, reversed: 12 cycles, energy −814.3431 eV, root mean square force 0.178 eV/Å.

```
 k-point     2 :       0.0000    0.0000    0.0000
  band No.  band energies     occupation
    199       2.4719      2.00000
    200       2.5116      2.00000
    201       2.5356      2.00000
    202       2.7812      2.00000
    203       2.8271      2.00000
    204       2.8646      1.97113
    205       4.9541      0.00000
    206       5.6988      0.00000
    207       5.7399      0.00000
    208       5.9692      0.00000
    209       6.0389      0.00000
    210       6.2151      0.00000
```

Pattern 3, forward: 12 cycles, energy −814.3223 eV, root mean square force 0.221 eV/Å.

```
 k-point     2 :       0.0000    0.0000    0.0000
  band No.  band energies     occupation
    199       2.5232      2.00000
    200       2.5406      2.00000
    201       2.5655      2.00000
    202       2.8248      1.98377
    203       2.8506      1.43789
    204       2.8736      0.29664
    205       4.9562      0.00000
    206       5.7131      0.00000
    207       5.7589      0.00000
    208       5.9667      0.00000
    209       6.0184      0.00000
    210       6.2778      0.00000
```

Pattern 3, reversed: 12 cycles, energy −814.3544 eV, root mean square force 0.181 eV/Å.

```
 k-point     2 :       0.0000    0.0000    0.0000
  band No.  band energies     occupation
    199       2.5373      2.00000
    200       2.5490      2.00000
    201       2.5894      2.00000
    202       2.8232      1.99989
    203       2.8348      1.99774
    204       2.8951      0.22471
    205       4.9535      0.00000
    206       5.6947      0.00000
    207       5.8234      0.00000
    208       5.9927      0.00000
    209       6.1051      0.00000
    210       6.2580      0.00000
```

| Pattern | Separation, forward (eV) | Reversed (eV) | Their mean (eV) | Less that at rest (meV) | Valence edge's shift (meV) | Conduction edge's shift (meV) |
| --- | --- | --- | --- | --- | --- | --- |
| 1 | 2.0922 | 2.0452 | 2.0687 | −12.9 | +1.5 | −11.4 |
| 2 | 2.0711 | 2.0895 | 2.0803 | −1.3 | −6.4 | −7.6 |
| 3 | 2.0826 | 2.0584 | 2.0705 | −11.1 | −1.3 | −12.3 |

The mean shift of the gap is −8.4 meV, with a standard error of 3.6 meV over the 3 patterns.

#### Main supercell at 150 K

Pattern 1, forward: 12 cycles, energy −813.8179 eV, root mean square force 0.286 eV/Å.

```
 k-point     2 :       0.0000    0.0000    0.0000
  band No.  band energies     occupation
    199       2.5248      2.00000
    200       2.5508      2.00000
    201       2.6289      2.00000
    202       2.7991      2.00000
    203       2.8484      2.00000
    204       2.8769      2.00000
    205       4.9522      0.00000
    206       5.6928      0.00000
    207       5.8461      0.00000
    208       5.9717      0.00000
    209       6.0714      0.00000
    210       6.2181      0.00000
```

Pattern 1, reversed: 12 cycles, energy −813.8998 eV, root mean square force 0.235 eV/Å.

```
 k-point     2 :       0.0000    0.0000    0.0000
  band No.  band energies     occupation
    199       2.5027      2.00000
    200       2.5393      2.00000
    201       2.5988      2.00000
    202       2.7868      2.00000
    203       2.8486      1.99991
    204       2.9031      1.04320
    205       4.8959      0.00000
    206       5.6155      0.00000
    207       5.6981      0.00000
    208       5.8572      0.00000
    209       5.9790      0.00000
    210       6.1620      0.00000
```

Pattern 2, forward: 12 cycles, energy −813.8695 eV, root mean square force 0.237 eV/Å.

```
 k-point     2 :       0.0000    0.0000    0.0000
  band No.  band energies     occupation
    199       2.5781      2.00000
    200       2.6088      2.00000
    201       2.6146      2.00000
    202       2.8221      2.00000
    203       2.8368      1.99972
    204       2.8952      0.62340
    205       4.9364      0.00000
    206       5.7187      0.00000
    207       5.8468      0.00000
    208       5.9645      0.00000
    209       6.1096      0.00000
    210       6.2221      0.00000
```

Pattern 2, reversed: 12 cycles, energy −813.8720 eV, root mean square force 0.237 eV/Å.

```
 k-point     2 :       0.0000    0.0000    0.0000
  band No.  band energies     occupation
    199       2.4675      2.00000
    200       2.5032      2.00000
    201       2.5385      2.00000
    202       2.7374      2.00000
    203       2.8164      1.99860
    204       2.8521      1.49856
    205       4.9265      0.00000
    206       5.6297      0.00000
    207       5.7067      0.00000
    208       5.8898      0.00000
    209       6.0252      0.00000
    210       6.1895      0.00000
```

Pattern 3, forward: 12 cycles, energy −813.8371 eV, root mean square force 0.295 eV/Å.

```
 k-point     2 :       0.0000    0.0000    0.0000
  band No.  band energies     occupation
    199       2.5170      2.00000
    200       2.5521      2.00000
    201       2.5759      2.00000
    202       2.8107      2.00000
    203       2.8335      1.99746
    204       2.8652      1.56244
    205       4.9218      0.00000
    206       5.6449      0.00000
    207       5.7136      0.00000
    208       5.8702      0.00000
    209       5.9476      0.00000
    210       6.2328      0.00000
```

Pattern 3, reversed: 12 cycles, energy −813.8914 eV, root mean square force 0.237 eV/Å.

```
 k-point     2 :       0.0000    0.0000    0.0000
  band No.  band energies     occupation
    199       2.5460      2.00000
    200       2.5529      2.00000
    201       2.6014      2.00000
    202       2.8174      2.00000
    203       2.8217      2.00000
    204       2.8980      0.94713
    205       4.9191      0.00000
    206       5.6426      0.00000
    207       5.8088      0.00000
    208       5.9229      0.00000
    209       6.0934      0.00000
    210       6.1621      0.00000
```

| Pattern | Separation, forward (eV) | Reversed (eV) | Their mean (eV) | Less that at rest (meV) | Valence edge's shift (meV) | Conduction edge's shift (meV) |
| --- | --- | --- | --- | --- | --- | --- |
| 1 | 2.0753 | 1.9928 | 2.0341 | −47.5 | +4.4 | −43.1 |
| 2 | 2.0412 | 2.0744 | 2.0578 | −23.8 | −12.0 | −35.8 |
| 3 | 2.0566 | 2.0211 | 2.0389 | −42.7 | −4.0 | −46.7 |

The mean shift of the gap is −38.0 meV, with a standard error of 7.3 meV over the 3 patterns.

#### Main supercell at 300 K

Pattern 1, forward: 12 cycles, energy −813.0043 eV, root mean square force 0.407 eV/Å.

```
 k-point     2 :       0.0000    0.0000    0.0000
  band No.  band energies     occupation
    199       2.5140      2.00000
    200       2.5601      2.00000
    201       2.6488      2.00000
    202       2.7734      2.00000
    203       2.8519      2.00000
    204       2.8701      1.99995
    205       4.9227      0.00000
    206       5.6420      0.00000
    207       5.8202      0.00000
    208       5.9143      0.00000
    209       6.0273      0.00000
    210       6.1738      0.00000
```

Pattern 1, reversed: 12 cycles, energy −813.1965 eV, root mean square force 0.315 eV/Å.

```
 k-point     2 :       0.0000    0.0000    0.0000
  band No.  band energies     occupation
    199       2.5015      2.00000
    200       2.5482      2.00000
    201       2.6180      2.00000
    202       2.7653      2.00000
    203       2.8506      1.99999
    204       2.9100      1.27788
    205       4.8413      0.00000
    206       5.5237      0.00000
    207       5.6444      0.00000
    208       5.7496      0.00000
    209       5.9215      0.00000
    210       6.0918      0.00000
```

Pattern 2, forward: 12 cycles, energy −813.1245 eV, root mean square force 0.323 eV/Å.

```
 k-point     2 :       0.0000    0.0000    0.0000
  band No.  band energies     occupation
    199       2.5890      2.00000
    200       2.6259      2.00000
    201       2.6396      2.00000
    202       2.7970      2.00000
    203       2.8250      2.00000
    204       2.8937      1.86558
    205       4.9017      0.00000
    206       5.6841      0.00000
    207       5.8285      0.00000
    208       5.8885      0.00000
    209       6.1051      0.00000
    210       6.1839      0.00000
```

Pattern 2, reversed: 12 cycles, energy −813.1453 eV, root mean square force 0.323 eV/Å.

```
 k-point     2 :       0.0000    0.0000    0.0000
  band No.  band energies     occupation
    199       2.4513      2.00000
    200       2.4982      2.00000
    201       2.5406      2.00000
    202       2.6887      2.00000
    203       2.8059      1.99999
    204       2.8313      1.99432
    205       4.8910      0.00000
    206       5.5434      0.00000
    207       5.6650      0.00000
    208       5.8094      0.00000
    209       5.9928      0.00000
    210       6.1498      0.00000
```

Pattern 3, forward: 12 cycles, energy −813.0642 eV, root mean square force 0.419 eV/Å.

```
 k-point     2 :       0.0000    0.0000    0.0000
  band No.  band energies     occupation
    199       2.5107      2.00000
    200       2.5594      2.00000
    201       2.5891      2.00000
    202       2.7948      2.00000
    203       2.8176      2.00000
    204       2.8569      1.99999
    205       4.8765      0.00000
    206       5.5530      0.00000
    207       5.6596      0.00000
    208       5.7555      0.00000
    209       5.8875      0.00000
    210       6.1918      0.00000
```

Pattern 3, reversed: 12 cycles, energy −813.1898 eV, root mean square force 0.315 eV/Å.

```
 k-point     2 :       0.0000    0.0000    0.0000
  band No.  band energies     occupation
    199       2.5487      2.00000
    200       2.5708      2.00000
    201       2.6164      2.00000
    202       2.8074      2.00000
    203       2.8130      2.00000
    204       2.9013      1.39243
    205       4.8731      0.00000
    206       5.5723      0.00000
    207       5.7591      0.00000
    208       5.8578      0.00000
    209       5.9809      0.00000
    210       6.1143      0.00000
```

| Pattern | Separation, forward (eV) | Reversed (eV) | Their mean (eV) | Less that at rest (meV) | Valence edge's shift (meV) | Conduction edge's shift (meV) |
| --- | --- | --- | --- | --- | --- | --- |
| 1 | 2.0526 | 1.9313 | 1.9920 | −89.6 | +4.4 | −85.2 |
| 2 | 2.0080 | 2.0597 | 2.0339 | −47.7 | −23.1 | −70.9 |
| 3 | 2.0196 | 1.9718 | 1.9957 | −85.9 | −6.5 | −92.4 |

The mean shift of the gap is −74.4 meV, with a standard error of 13.4 meV over the 3 patterns.

### Wider groups of levels

Displacements also make the edge's levels repel those a little further out. That narrows the gap in the real crystal too, but a supercell holds only a few of those levels, and one that happens to lie close can push far too hard. In a flat band the outermost level is also just that of the site which the displacements favour most. The mean of a wider group, cut off at the widest spacing between 0.15 and 0.35 eV from the edge, has none of these effects among its own levels, real or not, though it keeps those with deeper ones, and may take in other bands that move differently. Its difference from the edge's own shift is counted as an error. In the main supercell the wide groups have 3 and 1 of the valence and conduction levels, whose means lie 2.1154 eV apart at rest.

| Supercell | T (K) | Pattern | Separation, forward (eV) | Reversed (eV) | Their mean less that at rest (meV) |
| --- | --- | --- | --- | --- | --- |
| Main | 0 | 1 | 2.1270 | 2.0840 | −9.8 |
| Main | 0 | 2 | 2.1054 | 2.1298 | +2.3 |
| Main | 0 | 3 | 2.1065 | 2.1025 | −10.9 |
| Main | 150 | 1 | 2.1107 | 2.0497 | −35.1 |
| Main | 150 | 2 | 2.0850 | 2.1245 | −10.6 |
| Main | 150 | 3 | 2.0853 | 2.0734 | −36.0 |
| Main | 300 | 1 | 2.0909 | 1.9993 | −70.2 |
| Main | 300 | 2 | 2.0631 | 2.1157 | −25.9 |
| Main | 300 | 3 | 2.0534 | 2.0325 | −72.4 |

### The amplitudes against DFT's forces

The displaced supercells also test the amplitudes. DFT's forces F do the work W = −F·u against the displacements u, which for harmonic motion is twice the energy E above rest. So 2E − W/2 is the quadratic part of DFT's energy, which should equal the potential's harmonic energy, and W/2 − E is the quartic part.

| T (K) | Pattern | Potential's harmonic energy (eV) | E, mean of the pair (eV) | W, mean of the pair (eV) | Quadratic part (eV) | Quartic part (eV) |
| --- | --- | --- | --- | --- | --- | --- |
| 0 | 1 | 0.381 | 0.366 | 0.733 | 0.366 | 0.000 |
| 0 | 2 | 0.381 | 0.364 | 0.732 | 0.362 | 0.002 |
| 0 | 3 | 0.381 | 0.371 | 0.747 | 0.369 | 0.002 |
| 150 | 1 | 0.870 | 0.851 | 1.716 | 0.843 | 0.007 |
| 150 | 2 | 0.870 | 0.839 | 1.692 | 0.832 | 0.007 |
| 150 | 3 | 0.870 | 0.845 | 1.690 | 0.846 | 0.000 |
| 300 | 1 | 1.628 | 1.609 | 3.262 | 1.587 | 0.022 |
| 300 | 2 | 1.628 | 1.575 | 3.139 | 1.580 | −0.005 |
| 300 | 3 | 1.628 | 1.583 | 3.167 | 1.581 | 0.001 |

The mean work over twice the potential's mean harmonic energy is r = 0.968 at 0 K, r = 0.977 at 150 K and r = 0.979 at 300 K. A ratio above 1, from either part, means that DFT's own amplitudes would be smaller. Their squares, and with them the shift, go as 1/√r at 0 K and nearer to 1/r when warm.

### Polar waves longer than the supercell

A periodic supercell holds no wave longer than itself, and so misses the long-range field of those longitudinal optical phonons, which binds a free electron and a free hole. That part is added by Fröhlich's model, to lowest order, over a sphere of wave vectors with the volume of the supercell's zone. Its radius is q = (6π²/1377)^(1/3) = 0.3504 Å⁻¹. A phonon of energy ħω and strength s moves an edge of mass m into the gap by s (e²k/π) [(n + 1) arctan(q/k) + (n/2) ln|(q − k)/(q + k)|], where k = √(2mω/ħ), n is its Bose occupation and e² = 14.400 eV Å. The second term, for absorption, works against the first, so this part need not grow on warming. Its singularity at q = k is rounded off over a tenth of k.

The phonons and strengths are the poles of the inverse of the direction-averaged permittivity, from this structure's Born charges, modes at Γ and electronic permittivity, ε∞ = 4.735. Those three are taken from the calculation of the permittivity and Born charges, by perturbation theory and finite displacements. The strengths add up to 0.0559, which is 1/ε∞ less the inverse of the static permittivity. The bands' curvatures are second differences of VASP's r²SCAN levels in the relaxed structure, at each edge and 0.05 Å⁻¹ to either side of it:

| Inverse mass (1/mₑ) | Along x | Along y | Along z |
| --- | --- | --- | --- |
| Holes | 1.165 | 1.302 | 0.157 |
| Electrons | 3.990 | 3.864 | 4.042 |

The masses are the inverses of these. The formula is averaged over 400 directions d, along each of which the inverse mass is the sum of d²/m over x, y and z.

| Phonon (meV) | Strength s | Hole at 0 K (meV) | Electron at 0 K (meV) | Hole at 150 K (meV) | Electron at 150 K (meV) | Hole at 300 K (meV) | Electron at 300 K (meV) |
| --- | --- | --- | --- | --- | --- | --- | --- |
| 3.02 | 0.0002 | 0.1 | 0.0 | 0.2 | 0.1 | 0.4 | 0.2 |
| 3.39 | 0.0001 | 0.0 | 0.0 | 0.1 | 0.0 | 0.2 | 0.1 |
| 3.55 | 0.0002 | 0.0 | 0.0 | 0.1 | 0.1 | 0.3 | 0.1 |
| 4.05 | 0.0002 | 0.0 | 0.0 | 0.1 | 0.1 | 0.2 | 0.1 |
| 4.33 | 0.0004 | 0.1 | 0.0 | 0.3 | 0.2 | 0.6 | 0.3 |
| 4.41 | 0.0001 | 0.0 | 0.0 | 0.1 | 0.1 | 0.2 | 0.1 |
| 4.63 | 0.0002 | 0.1 | 0.0 | 0.2 | 0.1 | 0.3 | 0.1 |
| 4.85 | 0.0004 | 0.1 | 0.0 | 0.3 | 0.1 | 0.6 | 0.3 |
| 4.91 | 0.0005 | 0.1 | 0.1 | 0.4 | 0.2 | 0.7 | 0.3 |
| 5.16 | 0.0002 | 0.0 | 0.0 | 0.1 | 0.1 | 0.2 | 0.1 |
| 5.34 | 0.0002 | 0.1 | 0.0 | 0.2 | 0.1 | 0.3 | 0.1 |
| 5.36 | 0.0001 | 0.0 | 0.0 | 0.1 | 0.0 | 0.2 | 0.1 |
| 5.63 | 0.0002 | 0.0 | 0.0 | 0.1 | 0.1 | 0.2 | 0.1 |
| 5.98 | 0.0002 | 0.0 | 0.0 | 0.1 | 0.1 | 0.2 | 0.1 |
| 6.11 | 0.0002 | 0.1 | 0.0 | 0.1 | 0.1 | 0.2 | 0.1 |
| 6.79 | 0.0010 | 0.3 | 0.1 | 0.7 | 0.4 | 1.3 | 0.6 |
| 6.91 | 0.0003 | 0.1 | 0.1 | 0.3 | 0.1 | 0.4 | 0.2 |
| 7.04 | 0.0002 | 0.1 | 0.0 | 0.2 | 0.1 | 0.3 | 0.1 |
| 7.24 | 0.0004 | 0.1 | 0.1 | 0.3 | 0.1 | 0.4 | 0.2 |
| 7.30 | 0.0010 | 0.3 | 0.2 | 0.7 | 0.4 | 1.3 | 0.6 |
| 7.41 | 0.0008 | 0.3 | 0.1 | 0.6 | 0.3 | 1.0 | 0.5 |
| 7.64 | 0.0004 | 0.1 | 0.1 | 0.3 | 0.1 | 0.5 | 0.3 |
| 7.66 | 0.0002 | 0.1 | 0.0 | 0.1 | 0.1 | 0.2 | 0.1 |
| 7.73 | 0.0003 | 0.1 | 0.0 | 0.2 | 0.1 | 0.4 | 0.2 |
| 7.93 | 0.0002 | 0.1 | 0.0 | 0.1 | 0.1 | 0.2 | 0.1 |
| 8.03 | 0.0002 | 0.1 | 0.0 | 0.1 | 0.1 | 0.2 | 0.1 |
| 8.67 | 0.0002 | 0.1 | 0.0 | 0.1 | 0.1 | 0.2 | 0.1 |
| 8.72 | 0.0002 | 0.1 | 0.0 | 0.1 | 0.1 | 0.2 | 0.1 |
| 12.59 | 0.0001 | 0.0 | 0.0 | 0.1 | 0.0 | 0.1 | 0.0 |
| 12.95 | 0.0002 | 0.1 | 0.0 | 0.1 | 0.1 | 0.2 | 0.1 |
| 13.08 | 0.0002 | 0.1 | 0.0 | 0.1 | 0.1 | 0.2 | 0.1 |
| 13.32 | 0.0005 | 0.2 | 0.1 | 0.3 | 0.1 | 0.4 | 0.2 |
| 13.45 | 0.0006 | 0.2 | 0.1 | 0.4 | 0.2 | 0.5 | 0.3 |
| 13.66 | 0.0004 | 0.2 | 0.1 | 0.2 | 0.1 | 0.4 | 0.2 |
| 13.79 | 0.0001 | 0.0 | 0.0 | 0.1 | 0.0 | 0.1 | 0.0 |
| 13.91 | 0.0010 | 0.4 | 0.2 | 0.6 | 0.3 | 0.9 | 0.5 |
| 14.09 | 0.0002 | 0.1 | 0.0 | 0.1 | 0.1 | 0.2 | 0.1 |
| 14.14 | 0.0003 | 0.1 | 0.1 | 0.2 | 0.1 | 0.3 | 0.1 |
| 14.43 | 0.0003 | 0.1 | 0.1 | 0.2 | 0.1 | 0.3 | 0.1 |
| 14.59 | 0.0002 | 0.1 | 0.0 | 0.1 | 0.1 | 0.2 | 0.1 |
| 14.69 | 0.0002 | 0.1 | 0.0 | 0.1 | 0.1 | 0.2 | 0.1 |
| 14.75 | 0.0006 | 0.3 | 0.1 | 0.4 | 0.2 | 0.6 | 0.3 |
| 14.87 | 0.0006 | 0.3 | 0.1 | 0.4 | 0.2 | 0.6 | 0.3 |
| 14.97 | 0.0005 | 0.2 | 0.1 | 0.3 | 0.1 | 0.4 | 0.2 |
| 15.14 | 0.0002 | 0.1 | 0.0 | 0.1 | 0.1 | 0.2 | 0.1 |
| 15.44 | 0.0001 | 0.1 | 0.0 | 0.1 | 0.0 | 0.1 | 0.1 |
| 15.56 | 0.0009 | 0.4 | 0.2 | 0.6 | 0.3 | 0.8 | 0.4 |
| 15.64 | 0.0002 | 0.1 | 0.0 | 0.1 | 0.1 | 0.2 | 0.1 |
| 15.73 | 0.0005 | 0.2 | 0.1 | 0.3 | 0.2 | 0.5 | 0.2 |
| 15.90 | 0.0003 | 0.2 | 0.1 | 0.2 | 0.1 | 0.3 | 0.2 |
| 16.02 | 0.0004 | 0.2 | 0.1 | 0.2 | 0.1 | 0.3 | 0.2 |
| 16.18 | 0.0003 | 0.2 | 0.1 | 0.2 | 0.1 | 0.3 | 0.2 |
| 16.30 | 0.0003 | 0.1 | 0.1 | 0.2 | 0.1 | 0.3 | 0.1 |
| 16.61 | 0.0002 | 0.1 | 0.1 | 0.2 | 0.1 | 0.2 | 0.1 |
| 16.80 | 0.0001 | 0.1 | 0.0 | 0.1 | 0.0 | 0.1 | 0.1 |
| 16.95 | 0.0005 | 0.2 | 0.1 | 0.3 | 0.2 | 0.4 | 0.2 |
| 17.04 | 0.0005 | 0.2 | 0.1 | 0.3 | 0.1 | 0.4 | 0.2 |
| 17.11 | 0.0004 | 0.2 | 0.1 | 0.2 | 0.1 | 0.3 | 0.2 |
| 17.14 | 0.0005 | 0.3 | 0.1 | 0.3 | 0.2 | 0.5 | 0.2 |
| 17.19 | 0.0002 | 0.1 | 0.0 | 0.1 | 0.0 | 0.1 | 0.1 |
| 17.30 | 0.0006 | 0.3 | 0.1 | 0.4 | 0.2 | 0.5 | 0.3 |
| 17.41 | 0.0001 | 0.1 | 0.0 | 0.1 | 0.0 | 0.1 | 0.0 |
| 17.48 | 0.0012 | 0.6 | 0.3 | 0.7 | 0.4 | 1.1 | 0.5 |
| 17.54 | 0.0005 | 0.2 | 0.1 | 0.3 | 0.1 | 0.4 | 0.2 |
| 17.73 | 0.0006 | 0.3 | 0.1 | 0.4 | 0.2 | 0.6 | 0.3 |
| 20.44 | 0.0001 | 0.1 | 0.0 | 0.1 | 0.0 | 0.1 | 0.1 |
| 20.86 | 0.0005 | 0.2 | 0.1 | 0.3 | 0.1 | 0.4 | 0.2 |
| 20.97 | 0.0004 | 0.2 | 0.1 | 0.2 | 0.1 | 0.3 | 0.2 |
| 21.07 | 0.0004 | 0.2 | 0.1 | 0.2 | 0.1 | 0.3 | 0.2 |
| 21.14 | 0.0005 | 0.2 | 0.1 | 0.3 | 0.1 | 0.4 | 0.2 |
| 21.18 | 0.0015 | 0.8 | 0.4 | 0.9 | 0.5 | 1.3 | 0.7 |
| 21.34 | 0.0003 | 0.2 | 0.1 | 0.2 | 0.1 | 0.3 | 0.2 |
| 21.41 | 0.0005 | 0.3 | 0.1 | 0.3 | 0.1 | 0.4 | 0.2 |
| 21.49 | 0.0007 | 0.4 | 0.2 | 0.4 | 0.2 | 0.6 | 0.3 |
| 21.62 | 0.0015 | 0.8 | 0.4 | 0.9 | 0.5 | 1.3 | 0.7 |
| 21.83 | 0.0008 | 0.4 | 0.2 | 0.5 | 0.2 | 0.7 | 0.3 |
| 21.94 | 0.0004 | 0.2 | 0.1 | 0.2 | 0.1 | 0.3 | 0.2 |
| 21.99 | 0.0007 | 0.4 | 0.2 | 0.5 | 0.2 | 0.6 | 0.3 |
| 22.48 | 0.0011 | 0.6 | 0.3 | 0.7 | 0.3 | 0.9 | 0.5 |
| 22.68 | 0.0019 | 1.0 | 0.5 | 1.2 | 0.6 | 1.6 | 0.8 |
| 22.78 | 0.0003 | 0.2 | 0.1 | 0.2 | 0.1 | 0.3 | 0.1 |
| 22.93 | 0.0004 | 0.2 | 0.1 | 0.2 | 0.1 | 0.3 | 0.2 |
| 23.06 | 0.0007 | 0.4 | 0.2 | 0.4 | 0.2 | 0.5 | 0.3 |
| 23.33 | 0.0092 | 5.0 | 2.4 | 5.7 | 2.9 | 7.6 | 3.9 |
| 23.75 | 0.0111 | 6.0 | 2.9 | 6.9 | 3.4 | 9.1 | 4.7 |
| Sum | 0.0559 | 27.0 | 12.9 | 36.0 | 17.7 | 52.0 | 26.4 |

Both edges move into the gap, so its shift is minus their sum. A band isn't parabolic over the whole sphere, so the sum is repeated with every mass halved and doubled, and the larger change is its error bar.

| T (K) | Shift of the gap (meV) | With the masses halved | Doubled | Error bar |
| --- | --- | --- | --- | --- |
| 0 | −39.9 | −29.4 | −53.2 | 13.3 |
| 150 | −53.7 | −40.0 | −70.4 | 16.7 |
| 300 | −78.4 | −59.1 | −100.6 | 22.2 |

Fröhlich's coupling constant, the sum of s e²k/2ħω averaged over directions, is 1.90 for holes and 0.82 for electrons with these masses. The carriers' calculation uses its own bands' thermally averaged masses and one effective phonon, so its constants differ.

### Thermal expansion

The supercells keep the static lattice. In the calculation of compression and biaxial strain, VASP's relaxations under pressure changed this polymorph's gap by dE/d ln V = −2.33 eV. The calculation of thermal expansion and heat capacity works to first order in the phonons' Grüneisen tensors, in the structure search's learned potential, which isn't PET-MAD. It gave the volume's expansion coefficient, in 10⁻⁶/K, as 41.6 at 100 K, 49.5 at 200 K and 51.2 at 300 K. That is joined by straight lines from zero at 0 K and integrated. This leaves out the expansion by zero-point motion, and takes the cell to swell in the shape in which it shrinks under pressure.

| T (K) | ΔV/V | Shift of the gap (meV) |
| --- | --- | --- |
| 150 | 0.00426 | −2.33 eV × 0.00426 = −9.9 |
| 300 | 0.01167 | −2.33 eV × 0.01167 = −27.2 |

### Error bars and the sum

The sampling error is the standard error over the patterns. The error from the choice of levels is the difference from the wide groups' mean shifts, of −6.1 meV at 0 K, −27.2 meV at 150 K and −56.2 meV at 300 K. The error from the amplitudes is the shift times |1/√r − 1| at 0 K, and times |1/r − 1| above.

| T (K) | Sampling (meV) | Choice of levels (meV) | Supercell's size, by the wider groups (meV) | Amplitudes (meV) | In quadrature (meV) | DFT's restoring work over the harmonic one |
| --- | --- | --- | --- | --- | --- | --- |
| 0 | 3.6 | 2.3 | not tested | 0.1 | 4.3 | 0.97 |
| 150 | 7.3 | 10.8 | not tested | 0.9 | 13.0 | 0.98 |
| 300 | 13.4 | 18.2 | not tested | 1.6 | 22.7 | 0.98 |

The parts add up as follows, and their bars in quadrature.

| T (K) | In the supercell (meV) | By longer polar waves (meV) | By expansion (meV) | In all (meV) |
| --- | --- | --- | --- | --- |
| 0 | −8 ± 4 | −40 ± 13 | 0 | −48 ± 14 |
| 150 | −38 ± 13 | −54 ± 17 | −10 | −102 ± 21 |
| 300 | −74 ± 23 | −78 ± 22 | −27 | −179 ± 32 |

Between 150 and 300 K the slope is (−179 − (−102))/150 = −0.513 meV/K. The patterns' own slopes in the supercell are −0.281, −0.160 and −0.288 meV/K, with a standard error of 0.042. The errors from the levels, the size and the amplitudes change between those temperatures by 0.050, 0.000 and 0.004 meV/K, and all four in quadrature give ±0.065 meV/K.

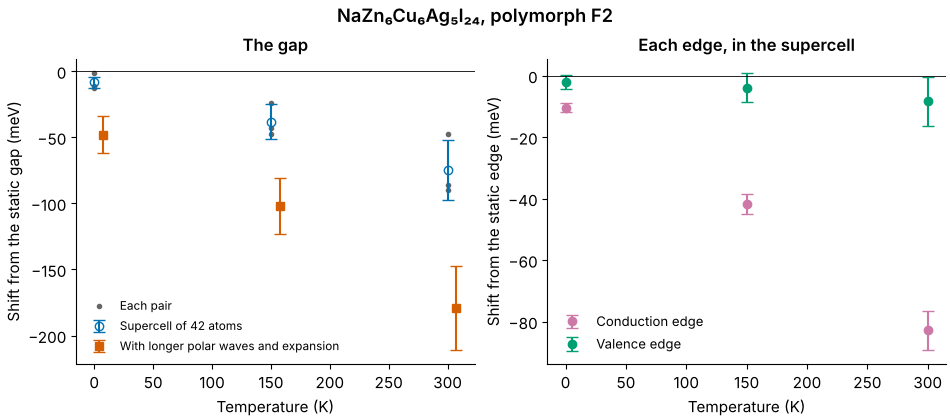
The gap's shift from its value with the atoms at rest, with its error bars (left), and each edge's shift in the main supercell, with its standard error (right). Points of one temperature are set a little apart.

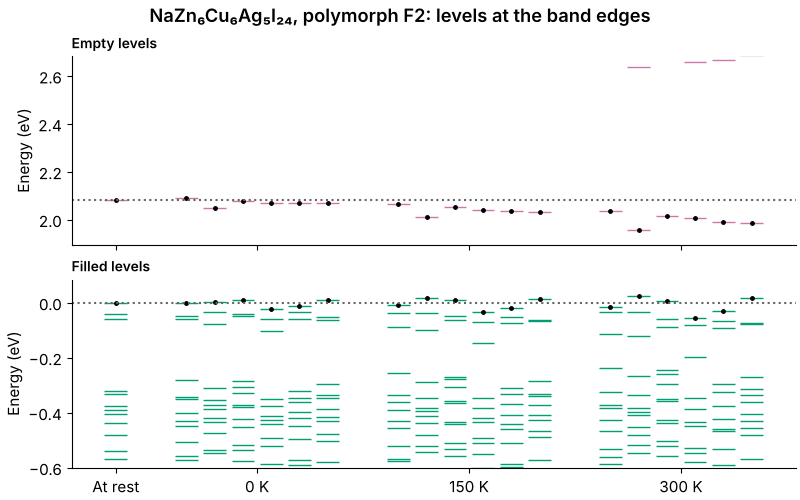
The levels at each band edge's wave vector in the main supercell, at rest and in each displaced arrangement that is used, measured from the highest filled level at rest. Black dots are the means that stand for the edges, and the dotted lines are those at rest.

### Limits

No bar covers the functional's error in the coupling, or the error of the expansion's part. Self-trapping and spin–orbit coupling are left out. Each edge is followed at one wave vector, and another may pass it.

The longer polar waves' part is for a free electron and a free hole, and would be smaller for a bound pair. Its bar is from halving and doubling the masses.

The expansion by zero-point motion is left out.

Harmonic motion would pass 25 pm at 600 K, so no harmonic displacements were made above 300 K.

### Wall time and hardware

Phonons by finite displacements in PET-MAD, supercells of 42 atoms: 79 s of wall time on 16 virtual x86-64 CPUs (Intel(R) Xeon(R) Processor @ 2.80GHz), loading included

## Molecular dynamics of NaZn6Cu6Ag5I24, polymorph F2

Classical molecular dynamics in a learned interatomic potential, by velocity Verlet with stochastic rescaling of the velocities and of the cell, which sample the constant-temperature, constant-pressure ensemble. It asks whether the structure survives heat, where it melts, and how its atoms move. The nuclei are classical, which overstates the heat capacity and the expansion of light or stiffly bound atoms near room temperature, and understates their motion. The potential has no explicit electrons. The runs last tens of picoseconds in small boxes, so surviving them shows that nothing happens quickly, and says nothing of slow decomposition.

Polymorph F2 has several orderings. Those run were F2-51 (48%) and F2-199 (31%), with the shares that they stand for at 300 K, by which the averages are weighted. No run is long enough for the orderings to come to equilibrium, so each keeps the one that it began with unless atoms are seen to move.

### Ordering F2-51

#### The box

Relaxed again in the learned potential, the cell has 42 atoms, with a = 11.409, b = 11.421 and c = 12.267 Å, α = 105.7°, β = 105.5° and γ = 106.6°. Its volume is 32.573 Å³ per atom, 0.6% less than in r²SCAN+rVV10. This is the smallest cell with its shortest edges, and all directions below refer to it.

| Atom | Element | x | y | z |
| --- | --- | --- | --- | --- |
| 1 | Zn | 0.5051 | 0.4967 | 0.2651 |
| 2 | Cu | 0.2536 | 0.2480 | 0.3786 |
| 3 | Ag | 0.5872 | 0.9190 | 0.3832 |
| 4 | Cu | 0.9163 | 0.5856 | 0.3781 |
| 5 | Zn | 0.1698 | 0.8385 | 0.7362 |
| 6 | Zn | 0.5005 | 0.5007 | 0.7371 |
| 7 | Zn | 0.8381 | 0.1686 | 0.7488 |
| 8 | Ag | 0.0035 | 0.0049 | 0.0049 |
| 9 | Na | 0.3357 | 0.6732 | 0.9983 |
| 10 | Ag | 0.6663 | 0.3336 | 0.0001 |
| 11 | Cu | 0.9997 | 0.0005 | 0.4964 |
| 12 | Cu | 0.3324 | 0.6628 | 0.5021 |
| 13 | Cu | 0.6701 | 0.3320 | 0.4984 |
| 14 | Zn | 0.1624 | 0.8344 | 0.2629 |
| 15 | Zn | 0.8326 | 0.1668 | 0.2495 |
| 16 | Ag | 0.2534 | 0.2544 | 0.8748 |
| 17 | Cu | 0.5853 | 0.9192 | 0.8660 |
| 18 | Ag | 0.9193 | 0.5819 | 0.8726 |
| 19 | I | 0.2911 | 0.4548 | 0.3163 |
| 20 | I | 0.4545 | 0.2839 | 0.0819 |
| 21 | I | 0.2240 | 0.0392 | 0.1998 |
| 22 | I | 0.3674 | 0.8759 | 0.4498 |
| 23 | I | 0.6216 | 0.1302 | 0.3045 |
| 24 | I | 0.7752 | 0.9521 | 0.0634 |
| 25 | I | 0.5659 | 0.6970 | 0.1990 |
| 26 | I | 0.7163 | 0.5468 | 0.4502 |
| 27 | I | 0.9474 | 0.7884 | 0.3102 |
| 28 | I | 0.1152 | 0.6177 | 0.0872 |
| 29 | I | 0.8904 | 0.3795 | 0.1987 |
| 30 | I | 0.0408 | 0.2055 | 0.4329 |
| 31 | I | 0.2797 | 0.4492 | 0.7736 |
| 32 | I | 0.4638 | 0.2872 | 0.5610 |
| 33 | I | 0.2157 | 0.0412 | 0.6709 |
| 34 | I | 0.3800 | 0.9068 | 0.9282 |
| 35 | I | 0.6209 | 0.1186 | 0.7935 |
| 36 | I | 0.8079 | 0.9558 | 0.5775 |
| 37 | I | 0.5497 | 0.7126 | 0.6820 |
| 38 | I | 0.6967 | 0.5576 | 0.9369 |
| 39 | I | 0.9611 | 0.7953 | 0.7954 |
| 40 | I | 0.1232 | 0.6199 | 0.5612 |
| 41 | I | 0.8827 | 0.3652 | 0.6737 |
| 42 | I | 0.0375 | 0.2335 | 0.9490 |

It was repeated 2×2×2 times, which gives 336 atoms and a box 20.3 Å wide at its narrowest. The time step was 3 fs, set by the lightest atom.

#### Heating until it flows

Three independent runs began at 100 K and were heated at 20 K/ps at zero pressure, with the cell free to change size and shape. The first run's table has every element. Each row is a mean over 2 ps. An element's order is the projection of its 20 strongest Bragg amplitudes on those of the crystal at rest, Re Σ F(hkl) F₀(hkl)* / Σ |F₀(hkl)|². Vibration lowers it gently, and melting takes it to 0. Its move is the mean squared shift, in Å², of its atoms' mean positions since two rows before. The order counts as lost from where its mean over the atoms stays under 0.25, which sliding layers or turning groups can bring about too. The box flows from where every element's move stays over 1.5 Å².

| T (K) | Enthalpy (meV/atom) | V (Å³/atom) | Zn order | Cu order | Ag order | Na order | I order | Mean order | Zn move | Cu move | Ag move | Na move | I move |
| --- | --- | --- | --- | --- | --- | --- | --- | --- | --- | --- | --- | --- | --- |
| 120 | 0.0 | 32.759 | 0.98 | 0.97 | 0.95 | 0.99 | 0.96 | 0.97 | 0.00 | 0.00 | 0.00 | 0.00 | 0.00 |
| 160 | 8.9 | 32.926 | 0.98 | 0.96 | 0.94 | 0.98 | 0.95 | 0.96 | 0.00 | 0.00 | 0.01 | 0.00 | 0.00 |
| 199 | 18.8 | 32.949 | 0.98 | 0.94 | 0.93 | 0.98 | 0.94 | 0.95 | 0.00 | 0.00 | 0.00 | 0.00 | 0.00 |
| 239 | 29.0 | 33.001 | 0.97 | 0.93 | 0.91 | 0.98 | 0.93 | 0.94 | 0.00 | 0.00 | 0.01 | 0.01 | 0.00 |
| 279 | 40.4 | 33.211 | 0.97 | 0.92 | 0.90 | 0.98 | 0.92 | 0.93 | 0.00 | 0.00 | 0.01 | 0.01 | 0.00 |
| 319 | 52.1 | 33.130 | 0.96 | 0.91 | 0.89 | 0.97 | 0.91 | 0.92 | 0.00 | 0.01 | 0.01 | 0.02 | 0.00 |
| 358 | 62.8 | 33.378 | 0.96 | 0.90 | 0.87 | 0.96 | 0.90 | 0.91 | 0.00 | 0.01 | 0.01 | 0.04 | 0.00 |
| 398 | 73.3 | 33.407 | 0.95 | 0.88 | 0.85 | 0.96 | 0.89 | 0.90 | 0.00 | 0.01 | 0.02 | 0.04 | 0.00 |
| 438 | 85.7 | 33.359 | 0.95 | 0.86 | 0.83 | 0.91 | 0.88 | 0.88 | 0.00 | 0.03 | 0.03 | 0.20 | 0.01 |
| 478 | 103.2 | 33.415 | 0.94 | 0.84 | 0.78 | 0.90 | 0.86 | 0.86 | 0.01 | 0.02 | 0.06 | 0.27 | 0.01 |
| 518 | 111.1 | 33.392 | 0.93 | 0.82 | 0.78 | 0.92 | 0.85 | 0.85 | 0.01 | 0.03 | 0.05 | 0.24 | 0.01 |
| 557 | 125.6 | 33.797 | 0.93 | 0.79 | 0.76 | 0.91 | 0.84 | 0.84 | 0.01 | 0.05 | 0.09 | 0.44 | 0.01 |
| 597 | 139.6 | 33.894 | 0.92 | 0.75 | 0.70 | 0.88 | 0.83 | 0.82 | 0.02 | 0.09 | 0.14 | 0.43 | 0.01 |
| 637 | 147.7 | 33.927 | 0.92 | 0.75 | 0.70 | 0.81 | 0.83 | 0.81 | 0.02 | 0.66 | 0.51 | 0.87 | 0.02 |
| 677 | 161.8 | 34.584 | 0.91 | 0.69 | 0.66 | 0.82 | 0.81 | 0.79 | 0.03 | 0.64 | 0.78 | 0.45 | 0.02 |
| 716 | 178.1 | 34.662 | 0.90 | 0.65 | 0.54 | 0.87 | 0.78 | 0.75 | 0.03 | 0.53 | 1.33 | 1.01 | 0.03 |
| 756 | 196.2 | 34.887 | 0.87 | 0.60 | 0.46 | 0.67 | 0.74 | 0.71 | 0.05 | 0.19 | 3.22 | 2.19 | 0.04 |
| 796 | 215.1 | 35.426 | 0.85 | 0.55 | 0.46 | 0.52 | 0.72 | 0.68 | 0.08 | 0.99 | 4.72 | 4.71 | 0.06 |
| 836 | 220.3 | 35.537 | 0.85 | 0.53 | 0.42 | 0.44 | 0.71 | 0.66 | 0.12 | 1.73 | 4.83 | 4.39 | 0.06 |
| 876 | 240.6 | 35.499 | 0.82 | 0.42 | 0.38 | 0.37 | 0.69 | 0.62 | 0.11 | 4.50 | 4.55 | 3.57 | 0.08 |
| 915 | 266.0 | 35.853 | 0.80 | 0.36 | 0.33 | 0.16 | 0.65 | 0.58 | 0.21 | 5.41 | 5.75 | 5.10 | 0.11 |
| 955 | 289.6 | 35.991 | 0.67 | 0.25 | 0.22 | 0.17 | 0.61 | 0.51 | 0.65 | 7.03 | 9.45 | 11.64 | 0.17 |
| 995 | 298.2 | 36.346 | 0.59 | 0.20 | 0.18 | 0.21 | 0.53 | 0.44 | 1.03 | 8.90 | 10.02 | 9.44 | 0.28 |
| 1035 | 322.1 | 36.756 | 0.46 | 0.13 | 0.14 | 0.11 | 0.42 | 0.34 | 1.58 | 8.37 | 12.84 | 8.27 | 0.51 |
| 1074 | 349.0 | 37.394 | 0.30 | 0.05 | 0.08 | 0.09 | 0.30 | 0.23 | 3.14 | 12.29 | 17.02 | 11.01 | 1.02 |
| 1114 | 364.6 | 38.637 | 0.20 | 0.02 | 0.04 | 0.16 | 0.20 | 0.15 | 3.11 | 14.24 | 17.05 | 16.14 | 1.88 |
| 1154 | 385.8 | 40.804 | 0.09 | 0.02 | 0.01 | 0.06 | 0.08 | 0.06 | 4.44 | 12.29 | 21.16 | 7.93 | 3.65 |
| 1194 | 412.0 | 42.526 | 0.04 | 0.01 | 0.01 | 0.03 | 0.01 | 0.01 | 5.49 | 15.10 | 17.93 | 13.42 | 5.31 |
| 1234 | 413.0 | 43.030 | 0.01 | 0.01 | 0.03 | 0.00 | -0.01 | 0.00 | 7.08 | 16.57 | 21.62 | 23.45 | 7.82 |
| 1273 | 425.3 | 42.558 | 0.01 | 0.01 | 0.02 | -0.04 | -0.01 | 0.00 | 9.86 | 16.67 | 23.98 | 22.14 | 8.99 |

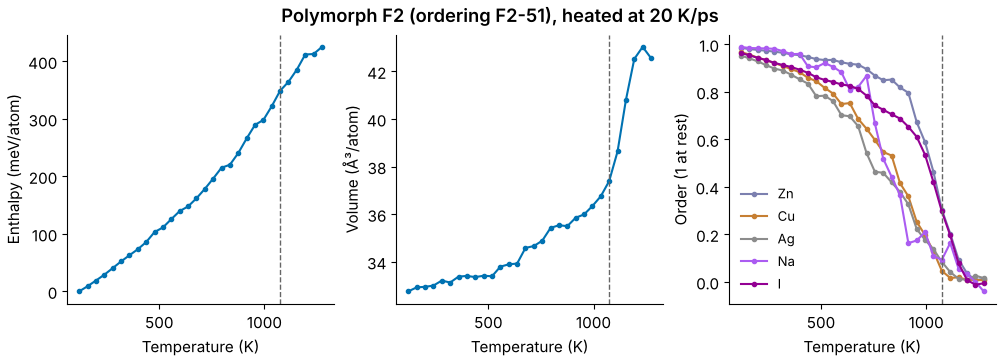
The enthalpy (from the first point), volume and each element's order as polymorph F2 (ordering F2-51) is heated at 20 K/ps in the learned potential. The dashed line, at 1074 K, is where the order's mean over the atoms falls under 0.25 for good.

Heated at 20 K/ps, the crystal lost its order at about 1074 K, and all its atoms flowed from about 1114 K. A perfect crystal with no surface superheats at this rate, so it would melt below where it flowed.

Another run, with the order's mean over the atoms, and the least move among the elements:

| T (K) | Enthalpy (meV/atom) | V (Å³/atom) | Mean order | Move |
| --- | --- | --- | --- | --- |
| 120 | 0.0 | 32.680 | 0.97 | 0.00 |
| 160 | 9.5 | 32.750 | 0.96 | 0.00 |
| 199 | 21.1 | 33.078 | 0.95 | 0.00 |
| 239 | 31.9 | 33.010 | 0.94 | 0.00 |
| 279 | 43.1 | 33.016 | 0.93 | 0.00 |
| 319 | 50.9 | 33.169 | 0.93 | 0.00 |
| 358 | 64.1 | 33.144 | 0.91 | 0.00 |
| 398 | 74.3 | 33.330 | 0.90 | 0.00 |
| 438 | 85.6 | 33.207 | 0.88 | 0.01 |
| 478 | 98.1 | 33.618 | 0.88 | 0.01 |
| 518 | 112.1 | 33.766 | 0.86 | 0.01 |
| 557 | 123.3 | 34.016 | 0.85 | 0.01 |
| 597 | 136.9 | 34.181 | 0.83 | 0.01 |
| 637 | 149.6 | 33.861 | 0.81 | 0.01 |
| 677 | 163.9 | 34.038 | 0.78 | 0.02 |
| 716 | 176.7 | 34.382 | 0.76 | 0.03 |
| 756 | 194.0 | 34.493 | 0.74 | 0.04 |
| 796 | 215.8 | 34.743 | 0.70 | 0.05 |
| 836 | 233.3 | 35.559 | 0.60 | 0.10 |
| 876 | 267.2 | 35.746 | 0.52 | 0.15 |
| 915 | 283.3 | 35.807 | 0.47 | 0.20 |
| 955 | 302.2 | 36.335 | 0.41 | 0.37 |
| 995 | 317.5 | 37.186 | 0.33 | 0.59 |
| 1035 | 338.1 | 37.977 | 0.21 | 1.04 |
| 1074 | 356.2 | 39.065 | 0.09 | 2.57 |
| 1114 | 371.6 | 40.093 | 0.03 | 4.29 |
| 1154 | 387.2 | 41.974 | 0.01 | 5.29 |
| 1194 | 407.0 | 41.985 | 0.00 | 6.16 |
| 1234 | 416.1 | 42.804 | 0.00 | 5.99 |

Another run, with the order's mean over the atoms, and the least move among the elements:

| T (K) | Enthalpy (meV/atom) | V (Å³/atom) | Mean order | Move |
| --- | --- | --- | --- | --- |
| 120 | 0.0 | 32.699 | 0.97 | 0.00 |
| 160 | 10.5 | 32.831 | 0.96 | 0.00 |
| 199 | 20.7 | 32.981 | 0.95 | 0.00 |
| 239 | 29.6 | 32.961 | 0.94 | 0.00 |
| 279 | 41.9 | 32.976 | 0.93 | 0.00 |
| 319 | 54.7 | 33.168 | 0.92 | 0.00 |
| 358 | 63.9 | 33.134 | 0.90 | 0.00 |
| 398 | 74.5 | 33.354 | 0.89 | 0.01 |
| 438 | 86.2 | 33.341 | 0.88 | 0.00 |
| 478 | 101.4 | 33.636 | 0.87 | 0.01 |
| 518 | 114.3 | 33.928 | 0.86 | 0.01 |
| 557 | 125.2 | 33.715 | 0.85 | 0.01 |
| 597 | 137.6 | 33.785 | 0.83 | 0.01 |
| 637 | 157.7 | 34.066 | 0.79 | 0.02 |
| 677 | 172.9 | 34.209 | 0.77 | 0.03 |
| 716 | 186.4 | 34.118 | 0.74 | 0.04 |
| 756 | 203.5 | 34.712 | 0.72 | 0.04 |
| 796 | 211.0 | 35.177 | 0.67 | 0.08 |
| 836 | 243.3 | 35.677 | 0.63 | 0.08 |
| 876 | 253.2 | 35.596 | 0.58 | 0.11 |
| 915 | 274.3 | 36.043 | 0.49 | 0.22 |
| 955 | 288.3 | 36.224 | 0.46 | 0.25 |
| 995 | 311.8 | 36.729 | 0.41 | 0.27 |
| 1035 | 316.5 | 37.085 | 0.32 | 0.47 |
| 1074 | 334.9 | 37.603 | 0.27 | 0.81 |
| 1114 | 364.1 | 37.634 | 0.19 | 1.38 |
| 1154 | 380.1 | 39.122 | 0.10 | 2.09 |
| 1194 | 405.0 | 41.275 | 0.02 | 5.88 |
| 1234 | 412.9 | 42.502 | 0.00 | 8.92 |
| 1273 | 423.5 | 42.516 | 0.01 | 7.72 |
| 1313 | 455.4 | 43.401 | 0.00 | 9.09 |

Read in the same way, the runs give:

| Run | Order lost (K) | Flows (K) |
| --- | --- | --- |
| 1 | 1074 | 1114 |
| 2 | 1035 | 1074 |
| 3 | 1114 | 1154 |

Over 3 independent heating runs the order was lost at 1074 ± 23 K. That error is the runs' scatter, and leaves out the potential's own. It is the standard error of the mean, or half the step between rows if that is larger.

#### The crystal beside its own melt

A second copy of the box was melted, and cooled to 800 K. That melt and the crystal were each followed there for 8 ps at zero pressure. The enthalpy is from the crystal at rest. Errors are from five blocks, and are doubled, since blocks so short are correlated.

|  | Enthalpy (meV/atom) | V (Å³/atom) |
| --- | --- | --- |
| Crystal | 257.8 ± 2.2 | 35.295 ± 0.325 |
| Melt | 308.5 ± 5.4 | 39.536 ± 0.437 |

So the heat of melting at that temperature is 308.5 − 257.8 = 51 ± 6 meV per atom, and the volume changes by 39.536/35.295 − 1 = 12%. A melt that is thick at that temperature may not have had time to settle, which those errors leave out.

A surface takes away the barrier to melting, so such a melt was stacked on a slab of the crystal 45.1 Å thick, cut across the c axis where that leaves the least dipole. That gave 1008 atoms, 72.0 Å long, with two interfaces of 527 Å². Copies settled for 4 ps at each temperature and then ran for 40 ps at zero pressure. Melting takes up heat and freezing gives it out, so the enthalpy shows which side grows. The table has it in meV per atom, from the mean of each run's first three values.

| Time (ps) | 620 K | 700 K | 780 K | 860 K | 940 K | 1010 K |
| --- | --- | --- | --- | --- | --- | --- |
| 1 | 2.9 | 5.0 | -1.3 | -3.6 | -9.0 | -7.0 |
| 3 | -0.9 | -3.2 | 4.0 | 1.1 | -3.4 | -0.5 |
| 5 | -2.0 | -1.8 | -2.6 | 2.5 | 12.4 | 7.5 |
| 7 | -4.0 | 0.9 | -2.4 | 7.6 | 9.3 | 3.9 |
| 9 | -1.8 | 0.8 | -0.1 | 2.6 | 7.7 | 3.4 |
| 11 | -2.0 | -2.6 | 2.0 | 5.9 | 9.7 | 4.7 |
| 13 | -2.1 | 3.3 | 1.4 | 4.8 | 12.8 | 16.1 |
| 15 | 2.0 | 2.5 | -2.5 | 3.4 | 14.4 | 11.2 |
| 17 | -0.2 | 1.1 | -1.2 | 4.7 | 15.2 | 16.6 |
| 19 | 2.3 | 4.1 | 2.2 | 7.9 | 17.6 | 12.1 |
| 21 | 5.6 | -1.0 | 9.2 | 8.8 | 16.2 | 14.7 |
| 23 | 3.8 | 0.0 | 7.0 | 15.8 | 18.9 | 7.5 |
| 25 | -0.4 | 5.9 | 4.9 | 19.5 | 22.9 | 14.8 |
| 27 | -0.5 | 10.0 | 9.5 | 15.8 | 17.3 | 15.2 |
| 29 | -2.6 | 8.7 | 8.8 | 16.6 | 20.3 | 22.4 |
| 31 | -2.9 | 8.9 | 11.6 | 21.2 | 23.9 | 20.8 |
| 33 | -3.3 | 12.8 | 9.0 | 21.6 | 20.2 | 20.5 |
| 35 | -3.3 | 9.9 | 11.5 | 25.9 | 19.6 | 22.5 |
| 37 | 2.5 | 8.8 | 10.2 | 23.3 | 23.1 | 23.2 |
| 39 | -5.0 | 8.6 | 9.4 | 28.1 | 21.1 | 20.6 |

The mean of the last three values, over the heat of melting of 51 meV per atom, is the run's rise, which is about the share of the box that melted between those times. It misses what melted sooner, so it can be small in a hot run whose slab has gone. Its error is from the scatter between successive values, taken 1.6 times since they are correlated. The table also gives the share of each element's atoms in the slab that ended within 1.5 Å of where they began, and the share of the melt's atoms within 0.7 Å of the crystal's lattice, carried on beyond its faces, at the start and at the end. A run melts if its rise is over 6% and over twice its error. If instead no element kept 30% of its places, its slab counts as gone, by melting while it settled, provided that a colder run melted. Otherwise it has only left its places, as sliding would do too. It grows if half the melt ends on the lattice, or if the enthalpy fell by 6% and the share on the lattice rose by 10 points, since a cold melt also gives out heat by relaxing.

| T (K) | Rise (%) | Zn kept (%) | Cu kept (%) | Ag kept (%) | Na kept (%) | I kept (%) | Melt on the lattice (%) | Verdict |
| --- | --- | --- | --- | --- | --- | --- | --- | --- |
| 620 | -4 ± 6 | 92 | 68 | 62 | 44 | 93 | 4 to 6 | steady |
| 700 | 18 ± 6 | 69 | 33 | 14 | 19 | 82 | 2 to 3 | melts |
| 780 | 20 ± 6 | 59 | 7 | 5 | 6 | 69 | 1 to 1 | melts |
| 860 | 51 ± 6 | 16 | 1 | 0 | 0 | 18 | 2 to 1 | melts |
| 940 | 42 ± 8 | 6 | 0 | 0 | 0 | 5 | 1 to 2 | melts |
| 1010 | 44 ± 9 | 3 | 0 | 1 | 0 | 2 | 2 to 2 | melts |

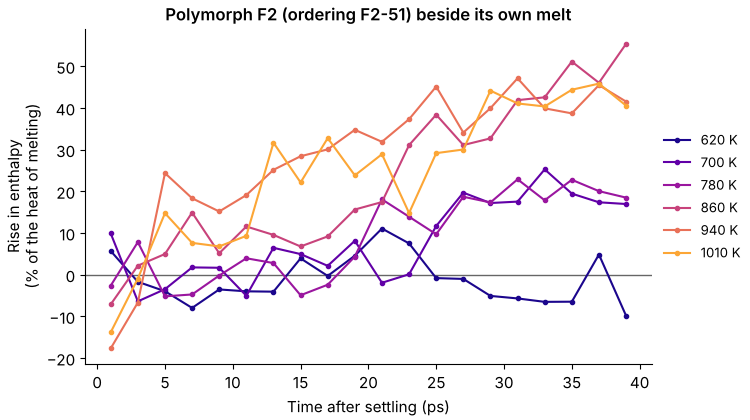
The enthalpy of a box of polymorph F2 (ordering F2-51) and its melt against time, at 6 temperatures, from each run's start and as a share of the heat of melting. A rising line is melting, and a falling one is growth or a relaxing melt. A level line is a slab that neither melts nor grows, or one that has already gone.

Beside its own melt it melted from 700 K, and at 620 K did not clearly melt in 40 ps. It was never seen to grow, so the melting point may be well below 700 K, and below runs in which the slab stood. A complex crystal grows far more slowly than it melts, and a slab this thin can melt a little below the bulk. This is melting to a liquid of the same composition, and a real sample may first split into other compounds, which takes longer than any of these runs.

#### Runs at fixed temperatures

Independent runs began from the crystal at rest. Each settled for 10 ps and was measured for 20 ps at zero pressure, and then ran for 20 ps in its mean cell with a weak thermostat, so that the vibrations are undisturbed. The temperatures were chosen from the runs above. The enthalpy is measured from the crystal at rest, and errors are from five blocks.

| T set (K) | T found (K) | Enthalpy (meV/atom) | V (Å³/atom) | a (Å) | b (Å) | c (Å) | α (°) | β (°) | γ (°) |
| --- | --- | --- | --- | --- | --- | --- | --- | --- | --- |
| 300 | 296 | 78.8 ± 0.9 | 33.093 ± 0.028 | 11.473 ± 0.015 | 11.474 ± 0.016 | 12.354 ± 0.015 | 105.85 ± 0.08 | 105.24 ± 0.07 | 106.86 ± 0.16 |
| 400 | 399 | 107.9 ± 1.2 | 33.317 ± 0.035 | 11.559 ± 0.017 | 11.518 ± 0.015 | 12.266 ± 0.011 | 105.54 ± 0.13 | 105.27 ± 0.09 | 106.81 ± 0.23 |
| 475 | 482 | 132.8 ± 1.6 | 33.572 ± 0.057 | 11.579 ± 0.033 | 11.576 ± 0.011 | 12.307 ± 0.022 | 105.75 ± 0.07 | 105.44 ± 0.21 | 106.75 ± 0.09 |
| 550 | 552 | 153.5 ± 0.8 | 33.722 ± 0.063 | 11.584 ± 0.026 | 11.562 ± 0.013 | 12.360 ± 0.016 | 105.72 ± 0.11 | 105.20 ± 0.12 | 106.88 ± 0.14 |
| 650 | 650 | 193.8 ± 3.4 | 34.356 ± 0.041 | 11.651 ± 0.024 | 11.591 ± 0.020 | 12.504 ± 0.038 | 105.54 ± 0.17 | 105.77 ± 0.15 | 106.66 ± 0.26 |

A run that is still changing shows a drift. These are successive tenths of each measured stretch, as the enthalpy in meV per atom and V in Å³ per atom.

| Tenth | 300 K | 400 K | 475 K | 550 K | 650 K |
| --- | --- | --- | --- | --- | --- |
| 1 | 77.4, 32.923 | 106.5, 33.253 | 137.4, 33.698 | 153.9, 33.787 | 186.6, 34.029 |
| 2 | 79.0, 33.146 | 111.4, 33.260 | 127.7, 33.328 | 154.3, 33.682 | 185.4, 34.366 |
| 3 | 82.4, 33.048 | 106.2, 33.368 | 129.7, 33.861 | 157.5, 33.793 | 190.3, 34.193 |
| 4 | 78.7, 33.229 | 108.3, 33.106 | 139.8, 33.643 | 153.1, 33.580 | 188.1, 34.544 |
| 5 | 80.8, 33.171 | 108.8, 33.340 | 138.0, 33.716 | 152.2, 33.366 | 185.5, 34.502 |
| 6 | 81.8, 33.136 | 111.6, 33.464 | 137.5, 33.600 | 149.0, 33.656 | 194.4, 34.318 |
| 7 | 77.7, 33.109 | 113.0, 33.281 | 131.1, 33.511 | 154.8, 33.853 | 199.3, 34.388 |
| 8 | 74.6, 32.925 | 106.3, 33.516 | 125.3, 33.394 | 152.5, 33.941 | 199.8, 34.456 |
| 9 | 78.4, 33.072 | 105.5, 33.323 | 129.8, 33.374 | 154.3, 33.934 | 205.2, 34.486 |
| 10 | 77.5, 33.171 | 101.4, 33.255 | 131.3, 33.595 | 153.7, 33.632 | 203.1, 34.279 |

Straight lines were put through the runs at 300, 400, 475 and 550 K. They take the two coldest runs, and further ones for as long as the framework stands, no element diffuses and the relaxed frame stays within 3 meV per atom of the coldest's (below). A line's slope is Σ (T − T̄) y / Σ (T − T̄)², where T is the temperature found and Σ (T − T̄)² = 36485 K². With y = ln V, the volume's expansion is 2.746/36485 = 75 ± 7 × 10⁻⁶/K. The same for a, b and c gives 37 ± 11, 33 ± 10 and 3 ± 23 × 10⁻⁶/K. With y the enthalpy in meV, the heat capacity is 10661/36485 = 0.2922 meV/K per atom, or 3.39 ± 0.06 k. The errors are from the blocks' errors, or from the points' scatter about the line where that is larger. These are means over that range with classical nuclei, and a classical harmonic crystal has exactly 3 k.

#### Whether it survives

The last frame of each run was relaxed at 0 K, cell and all. A crystal that only vibrated returns to its starting energy, one that gathered defects ends above it, and an end below it is a lower structure or distortion that this box can hold. The framework counts as standing if the order's mean over the atoms is over 0.2 and some element's is over 0.3.

| T (K) | Zn order | Cu order | Ag order | Na order | I order | Mean order | Relaxed energy (meV/atom) | Relaxed V (Å³/atom) | Atoms off their sites |
| --- | --- | --- | --- | --- | --- | --- | --- | --- | --- |
| 300 | 0.97 | 0.91 | 0.89 | 0.97 | 0.92 | 0.92 | 0.0 | 32.572 | 0 |
| 400 | 0.95 | 0.87 | 0.83 | 0.95 | 0.88 | 0.89 | 0.0 | 32.570 | 0 |
| 475 | 0.94 | 0.84 | 0.79 | 0.95 | 0.87 | 0.87 | 0.0 | 32.564 | 0 |
| 550 | 0.93 | 0.79 | 0.74 | 0.87 | 0.83 | 0.83 | 0.6 | 32.545 | 1 Na |
| 650 | 0.91 | 0.65 | 0.54 | 0.24 | 0.80 | 0.75 | 15.6 | 32.619 | 1 Zn, 9 Cu, 13 Ag, 7 Na, 1 I |

The framework stood for 50 ps at 300, 400, 475, 550 and 650 K. Relaxed at 0 K, the last frame from 300, 400 and 475 K returned to the starting structure. That from 650 K ended 15.6 meV per atom above the starting structure, with 31 atoms more than 0.7 Å from any starting site of their element, and 550 K gave a higher state too. Most Cu atoms were at some time over 1 Å from their first site at 650 K, though no D was resolved. Wide swings, groups that turn or tilt, and a few hops can each do that. Ag diffused through the standing framework at 650 K, with D = 6.9 × 10⁻⁶ cm²/s at 650 K. Most Na atoms were at some time over 1 Å from their first site at 475, 550 and 650 K, though no D was resolved. Wide swings, groups that turn or tilt, and a few hops can each do that.

#### Thermal motion

The atoms' paths were followed over the last 40 ps of each run.

The mean squared displacement of Zn, in Å²:

| Time (ps) | 300 K | 400 K | 475 K | 550 K | 650 K |
| --- | --- | --- | --- | --- | --- |
| 0.05 | 0.025 | 0.034 | 0.040 | 0.047 | 0.055 |
| 0.10 | 0.062 | 0.086 | 0.102 | 0.120 | 0.145 |
| 0.15 | 0.079 | 0.113 | 0.134 | 0.161 | 0.203 |
| 0.26 | 0.152 | 0.210 | 0.245 | 0.290 | 0.356 |
| 0.46 | 0.181 | 0.256 | 0.310 | 0.371 | 0.487 |
| 0.77 | 0.150 | 0.216 | 0.274 | 0.340 | 0.479 |
| 1.33 | 0.121 | 0.174 | 0.221 | 0.286 | 0.433 |
| 2.29 | 0.134 | 0.193 | 0.237 | 0.292 | 0.416 |
| 3.98 | 0.128 | 0.187 | 0.228 | 0.288 | 0.445 |
| 6.02 | 0.133 | 0.192 | 0.229 | 0.304 | 0.456 |
| 8.01 | 0.129 | 0.200 | 0.230 | 0.297 | 0.461 |
| 10.00 | 0.128 | 0.188 | 0.228 | 0.291 | 0.465 |
| 11.98 | 0.129 | 0.193 | 0.239 | 0.303 | 0.468 |
| 13.97 | 0.127 | 0.197 | 0.239 | 0.305 | 0.478 |
| 16.01 | 0.133 | 0.190 | 0.239 | 0.307 | 0.460 |

The mean squared displacement of Cu, in Å²:

| Time (ps) | 300 K | 400 K | 475 K | 550 K | 650 K |
| --- | --- | --- | --- | --- | --- |
| 0.05 | 0.027 | 0.038 | 0.045 | 0.052 | 0.062 |
| 0.10 | 0.087 | 0.123 | 0.144 | 0.168 | 0.199 |
| 0.15 | 0.143 | 0.207 | 0.245 | 0.291 | 0.352 |
| 0.26 | 0.221 | 0.340 | 0.412 | 0.511 | 0.664 |
| 0.46 | 0.317 | 0.497 | 0.614 | 0.787 | 1.116 |
| 0.77 | 0.208 | 0.350 | 0.457 | 0.623 | 1.113 |
| 1.33 | 0.223 | 0.367 | 0.466 | 0.628 | 1.205 |
| 2.29 | 0.215 | 0.346 | 0.450 | 0.613 | 1.378 |
| 3.98 | 0.212 | 0.344 | 0.446 | 0.620 | 1.749 |
| 6.02 | 0.215 | 0.358 | 0.450 | 0.627 | 2.153 |
| 8.01 | 0.219 | 0.365 | 0.448 | 0.612 | 2.605 |
| 10.00 | 0.206 | 0.351 | 0.463 | 0.621 | 3.069 |
| 11.98 | 0.218 | 0.350 | 0.436 | 0.636 | 3.497 |
| 13.97 | 0.211 | 0.364 | 0.472 | 0.628 | 3.844 |
| 16.01 | 0.204 | 0.344 | 0.480 | 0.634 | 4.400 |

The mean squared displacement of Ag, in Å²:

| Time (ps) | 300 K | 400 K | 475 K | 550 K | 650 K |
| --- | --- | --- | --- | --- | --- |
| 0.05 | 0.017 | 0.023 | 0.028 | 0.032 | 0.037 |
| 0.10 | 0.060 | 0.081 | 0.098 | 0.112 | 0.131 |
| 0.15 | 0.111 | 0.152 | 0.185 | 0.212 | 0.250 |
| 0.26 | 0.213 | 0.300 | 0.371 | 0.435 | 0.530 |
| 0.46 | 0.416 | 0.599 | 0.751 | 0.899 | 1.159 |
| 0.77 | 0.393 | 0.612 | 0.811 | 1.070 | 1.666 |
| 1.33 | 0.226 | 0.332 | 0.460 | 0.727 | 1.737 |
| 2.29 | 0.280 | 0.425 | 0.590 | 0.843 | 2.171 |
| 3.98 | 0.269 | 0.416 | 0.581 | 0.868 | 2.968 |
| 6.02 | 0.259 | 0.414 | 0.590 | 0.884 | 3.941 |
| 8.01 | 0.287 | 0.432 | 0.574 | 0.823 | 4.733 |
| 10.00 | 0.265 | 0.428 | 0.584 | 0.805 | 5.681 |
| 11.98 | 0.285 | 0.433 | 0.604 | 0.858 | 6.550 |
| 13.97 | 0.279 | 0.436 | 0.596 | 0.844 | 7.296 |
| 16.01 | 0.283 | 0.429 | 0.608 | 0.876 | 7.832 |

The mean squared displacement of Na, in Å²:

| Time (ps) | 300 K | 400 K | 475 K | 550 K | 650 K |
| --- | --- | --- | --- | --- | --- |
| 0.05 | 0.072 | 0.095 | 0.111 | 0.137 | 0.156 |
| 0.10 | 0.165 | 0.225 | 0.277 | 0.348 | 0.417 |
| 0.15 | 0.176 | 0.261 | 0.345 | 0.454 | 0.582 |
| 0.26 | 0.286 | 0.421 | 0.554 | 0.720 | 0.911 |
| 0.46 | 0.475 | 0.728 | 0.990 | 1.323 | 1.686 |
| 0.77 | 0.470 | 0.796 | 1.233 | 1.764 | 2.444 |
| 1.33 | 0.335 | 0.651 | 1.211 | 1.979 | 3.073 |
| 2.29 | 0.378 | 0.675 | 1.296 | 2.292 | 3.594 |
| 3.98 | 0.375 | 0.670 | 1.414 | 2.495 | 4.118 |
| 6.02 | 0.351 | 0.625 | 1.440 | 2.552 | 5.335 |
| 8.01 | 0.369 | 0.618 | 1.364 | 2.460 | 5.943 |
| 10.00 | 0.365 | 0.651 | 1.340 | 2.418 | 6.672 |
| 11.98 | 0.364 | 0.688 | 1.333 | 2.409 | 7.758 |
| 13.97 | 0.396 | 0.579 | 1.191 | 2.353 | 8.309 |
| 16.01 | 0.388 | 0.646 | 1.412 | 2.183 | 9.361 |

The mean squared displacement of I, in Å²:

| Time (ps) | 300 K | 400 K | 475 K | 550 K | 650 K |
| --- | --- | --- | --- | --- | --- |
| 0.05 | 0.014 | 0.020 | 0.023 | 0.027 | 0.032 |
| 0.10 | 0.046 | 0.064 | 0.077 | 0.089 | 0.104 |
| 0.15 | 0.079 | 0.111 | 0.134 | 0.157 | 0.186 |
| 0.26 | 0.132 | 0.186 | 0.224 | 0.266 | 0.324 |
| 0.46 | 0.194 | 0.276 | 0.334 | 0.395 | 0.492 |
| 0.77 | 0.165 | 0.241 | 0.302 | 0.369 | 0.486 |
| 1.33 | 0.126 | 0.182 | 0.229 | 0.294 | 0.415 |
| 2.29 | 0.137 | 0.197 | 0.246 | 0.297 | 0.390 |
| 3.98 | 0.130 | 0.190 | 0.237 | 0.294 | 0.415 |
| 6.02 | 0.132 | 0.194 | 0.243 | 0.305 | 0.426 |
| 8.01 | 0.137 | 0.197 | 0.243 | 0.299 | 0.432 |
| 10.00 | 0.132 | 0.200 | 0.246 | 0.294 | 0.436 |
| 11.98 | 0.136 | 0.195 | 0.244 | 0.312 | 0.444 |
| 13.97 | 0.137 | 0.201 | 0.259 | 0.317 | 0.443 |
| 16.01 | 0.140 | 0.200 | 0.258 | 0.315 | 0.449 |

U is the variance of an atom's position along one direction, for the atoms that kept to one site, with their mean position over each picosecond within 1 Å of it, and B = 8π²U is the thermal factor that diffraction would measure. Their errors are from the scatter among copies of one site, and from how far the run was off its temperature, and are doubled, since the copies don't move independently. The counts and the furthest move compare an atom's mean position in the last picosecond with that in the first, so they leave out vibration and fast turning. D is a sixth of the slope of the mean squared displacement, between a tenth and four tenths of the run. It is resolved if it's over three times its error, from resampling the atoms, and ten atoms went beyond 2 Å, or if it's over twice its error and five went beyond 6 Å. The element then diffuses if two went beyond 6 Å, and otherwise D is an upper limit. Short of that, it changes place if any atom went beyond 2 Å, and strays if over a quarter of its atoms didn't keep to one site. Otherwise it vibrates, off its site if half its atoms ended over 0.5 Å from any.

| T (K) | Element | Atoms | Kept one site | Median from a site (Å) | U (Å²) | B (Å²) | Over 2 Å | Over 6 Å | Furthest (Å) | D (cm²/s) | Verdict |
| --- | --- | --- | --- | --- | --- | --- | --- | --- | --- | --- | --- |
| 300 | Zn | 48 | 48 | 0.07 | 0.0224 ± 0.0008 | 1.77 ± 0.06 | 0 | 0 | 0.2 | not resolved | vibrates |
| 300 | Cu | 48 | 48 | 0.09 | 0.0365 ± 0.0015 | 2.88 ± 0.12 | 0 | 0 | 0.5 | not resolved | vibrates |
| 300 | Ag | 40 | 40 | 0.13 | 0.0472 ± 0.0020 | 3.73 ± 0.16 | 0 | 0 | 0.4 | not resolved | vibrates |
| 300 | Na | 8 | 7 | 0.16 | 0.0603 ± 0.0094 | 4.76 ± 0.74 | 0 | 0 | 0.6 | not resolved | vibrates |
| 300 | I | 192 | 192 | 0.07 | 0.0230 ± 0.0007 | 1.81 ± 0.05 | 0 | 0 | 0.4 | not resolved | vibrates |
| 400 | Zn | 48 | 48 | 0.09 | 0.0323 ± 0.0008 | 2.55 ± 0.06 | 0 | 0 | 0.3 | not resolved | vibrates |
| 400 | Cu | 48 | 48 | 0.12 | 0.0593 ± 0.0017 | 4.68 ± 0.14 | 0 | 0 | 0.4 | not resolved | vibrates |
| 400 | Ag | 40 | 38 | 0.18 | 0.0718 ± 0.0022 | 5.67 ± 0.17 | 0 | 0 | 0.5 | not resolved | vibrates |
| 400 | Na | 8 | 4 | 0.20 | 0.0876 ± 0.0178 | 6.92 ± 1.40 | 0 | 0 | 0.6 | not resolved | strays |
| 400 | I | 192 | 192 | 0.10 | 0.0333 ± 0.0005 | 2.63 ± 0.04 | 0 | 0 | 0.4 | not resolved | vibrates |
| 475 | Zn | 48 | 48 | 0.11 | 0.0402 ± 0.0014 | 3.17 ± 0.11 | 0 | 0 | 0.5 | not resolved | vibrates |
| 475 | Cu | 48 | 48 | 0.16 | 0.0762 ± 0.0034 | 6.01 ± 0.27 | 0 | 0 | 0.6 | not resolved | vibrates |
| 475 | Ag | 40 | 37 | 0.19 | 0.0953 ± 0.0047 | 7.52 ± 0.37 | 0 | 0 | 1.2 | not resolved | vibrates |
| 475 | Na | 8 | 0 | 0.13 | none | none | 0 | 0 | 1.1 | not resolved | strays |
| 475 | I | 192 | 192 | 0.10 | 0.0414 ± 0.0013 | 3.27 ± 0.11 | 0 | 0 | 0.5 | not resolved | vibrates |
| 550 | Zn | 48 | 48 | 0.12 | 0.0498 ± 0.0012 | 3.93 ± 0.09 | 0 | 0 | 0.4 | not resolved | vibrates |
| 550 | Cu | 48 | 46 | 0.17 | 0.0989 ± 0.0034 | 7.81 ± 0.27 | 0 | 0 | 0.6 | not resolved | vibrates |
| 550 | Ag | 40 | 21 | 0.23 | 0.1189 ± 0.0046 | 9.39 ± 0.37 | 0 | 0 | 1.4 | not resolved | strays |
| 550 | Na | 8 | 0 | 0.33 | none | none | 2 | 0 | 2.6 | not resolved | changes place |
| 550 | I | 192 | 192 | 0.13 | 0.0508 ± 0.0008 | 4.01 ± 0.06 | 0 | 0 | 0.5 | not resolved | vibrates |
| 650 | Zn | 48 | 44 | 0.22 | 0.0735 ± 0.0027 | 5.81 ± 0.21 | 0 | 0 | 0.7 | not resolved | vibrates |
| 650 | Cu | 48 | 21 | 0.38 | 0.1425 ± 0.0069 | 11.25 ± 0.55 | 11 | 1 | 8.8 | not resolved | changes place |
| 650 | Ag | 40 | 1 | 0.65 | none | none | 18 | 4 | 7.6 | 6.88e-6 ± 1.42e-6 | diffuses |
| 650 | Na | 8 | 0 | 4.58 | none | none | 4 | 0 | 5.5 | not resolved | changes place |
| 650 | I | 192 | 192 | 0.23 | 0.0706 ± 0.0014 | 5.58 ± 0.11 | 0 | 0 | 0.9 | not resolved | vibrates |

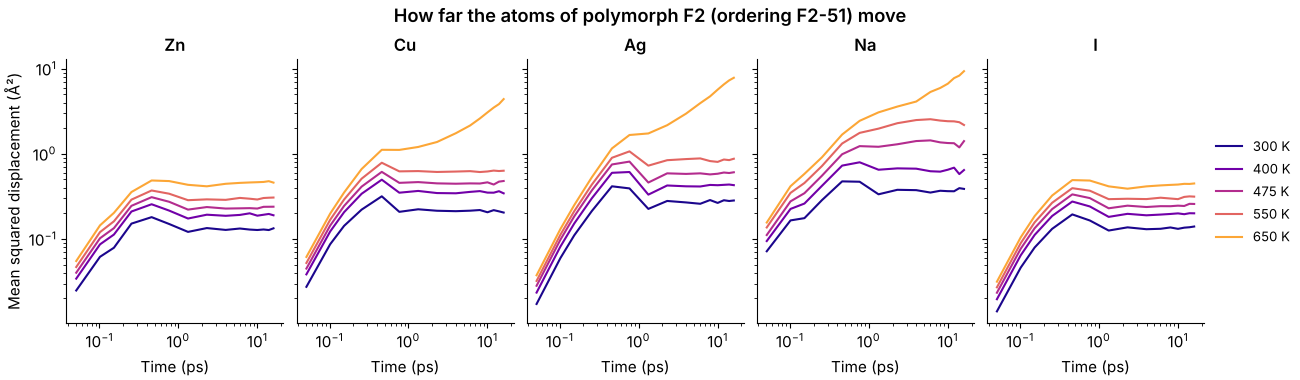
Each element's mean squared displacement against time in polymorph F2 (ordering F2-51), with no defects put in. A level line is bounded motion, such as vibration or a group's turning, and one that keeps rising is hopping, diffusion or the sliding of layers or chains.

#### Radial distributions

g(r) is the density of one element's atoms at a distance r from another's, over their mean density. It was gathered in the mean cell in steps of 0.05 Å, and is printed in steps of 0.1 Å from the first that isn't empty.

At 300 K:

| r (Å) | Zn–Zn | Zn–Cu | Zn–Ag | Zn–Na | Zn–I | Cu–Cu | Cu–Ag | Cu–Na | Cu–I | Ag–Ag | Ag–Na | Ag–I | Na–Na | Na–I | I–I |
| --- | --- | --- | --- | --- | --- | --- | --- | --- | --- | --- | --- | --- | --- | --- | --- |
| 2.35 | 0 | 0 | 0 | 0 | 0.02 | 0 | 0 | 0 | 0.06 | 0 | 0 | 0 | 0 | 0 | 0 |
| 2.45 | 0 | 0 | 0 | 0 | 1.04 | 0 | 0 | 0 | 2.09 | 0 | 0 | 0 | 0 | 0 | 0 |
| 2.55 | 0 | 0 | 0 | 0 | 9.30 | 0 | 0 | 0 | 7.82 | 0 | 0 | 0.16 | 0 | 0 | 0 |
| 2.65 | 0 | 0 | 0 | 0 | 11.77 | 0 | 0 | 0 | 8.93 | 0 | 0 | 2.58 | 0 | 0.03 | 0 |
| 2.75 | 0 | 0 | 0 | 0 | 3.86 | 0.02 | 0 | 0 | 4.85 | 0 | 0 | 7.29 | 0 | 0.86 | 0 |
| 2.85 | 0 | 0 | 0 | 0 | 0.64 | 0 | 0 | 0 | 1.75 | 0 | 0 | 7.32 | 0 | 4.03 | 0 |
| 2.95 | 0 | 0 | 0 | 0 | 0.05 | 0 | 0 | 0 | 0.53 | 0 | 0 | 3.74 | 0 | 5.96 | 0 |
| 3.05 | 0 | 0 | 0 | 0 | 0 | 0 | 0 | 0 | 0.17 | 0 | 0.06 | 1.30 | 0 | 5.28 | 0 |
| 3.15 | 0 | 0 | 0 | 0 | 0 | 0 | 0 | 0.05 | 0.05 | 0 | 0 | 0.39 | 0 | 2.68 | 0 |
| 3.25 | 0 | 0 | 0 | 0 | 0 | 0.02 | 0.01 | 0 | 0.02 | 0 | 0.05 | 0.12 | 0 | 0.97 | 0 |
| 3.35 | 0 | 0 | 0 | 0 | 0 | 0 | 0.02 | 0 | 0.01 | 0 | 0 | 0.04 | 0 | 0.37 | 0 |
| 3.45 | 0 | 0 | 0 | 0.08 | 0 | 0.01 | 0.03 | 0 | 0 | 0.02 | 0 | 0.02 | 0 | 0.19 | 0 |
| 3.55 | 0 | 0.03 | 0.01 | 0.04 | 0 | 0.02 | 0.07 | 0 | 0 | 0.05 | 0.22 | 0 | 0 | 0.02 | 0.01 |
| 3.65 | 0 | 0.12 | 0.03 | 0.04 | 0 | 0.06 | 0.15 | 0.21 | 0 | 0.12 | 0.26 | 0 | 0 | 0.02 | 0.09 |
| 3.75 | 0 | 0.34 | 0.16 | 0.17 | 0 | 0.19 | 0.17 | 0.20 | 0 | 0.22 | 0.56 | 0 | 0 | 0.06 | 0.30 |
| 3.85 | 0 | 0.97 | 0.41 | 0.28 | 0 | 0.58 | 0.50 | 0.25 | 0 | 0.50 | 1.25 | 0 | 0 | 0.02 | 0.72 |
| 3.95 | 0 | 2.45 | 1.05 | 0.49 | 0 | 1.38 | 0.84 | 0.66 | 0 | 1.07 | 1.63 | 0.01 | 0 | 0.04 | 1.55 |
| 4.05 | 0 | 4.49 | 2.05 | 0.83 | 0 | 2.21 | 1.44 | 1.09 | 0.01 | 1.58 | 2.24 | 0.02 | 0 | 0.06 | 2.72 |
| 4.15 | 0 | 6.31 | 3.91 | 1.63 | 0 | 3.33 | 2.16 | 0.82 | 0.02 | 1.89 | 3.54 | 0.06 | 0 | 0.10 | 4.04 |
| 4.25 | 0 | 7.63 | 5.56 | 3.35 | 0.02 | 3.56 | 2.70 | 1.10 | 0.08 | 2.71 | 4.84 | 0.09 | 0 | 0.18 | 5.00 |
| 4.35 | 0 | 7.27 | 6.52 | 4.99 | 0.05 | 4.04 | 2.75 | 1.39 | 0.15 | 2.60 | 4.30 | 0.22 | 0 | 0.39 | 4.72 |
| 4.45 | 0 | 5.10 | 6.80 | 5.60 | 0.14 | 3.36 | 2.52 | 0.95 | 0.36 | 2.49 | 4.25 | 0.41 | 0 | 0.46 | 3.65 |
| 4.55 | 0 | 3.06 | 5.12 | 5.82 | 0.33 | 2.25 | 2.00 | 1.14 | 0.69 | 2.10 | 4.26 | 0.73 | 0 | 0.77 | 2.41 |
| 4.65 | 0 | 1.65 | 3.42 | 5.55 | 0.70 | 1.14 | 1.15 | 0.85 | 1.20 | 1.62 | 2.67 | 1.16 | 0 | 1.00 | 1.54 |
| 4.75 | 0 | 0.59 | 1.86 | 3.53 | 1.33 | 0.64 | 0.64 | 0.63 | 1.86 | 1.05 | 1.83 | 1.68 | 0 | 1.63 | 1.11 |
| 4.85 | 0 | 0.19 | 0.77 | 1.94 | 2.04 | 0.26 | 0.28 | 0.34 | 2.50 | 0.35 | 1.37 | 2.27 | 0 | 2.00 | 0.73 |
| 4.95 | 0 | 0.06 | 0.34 | 1.12 | 2.79 | 0.09 | 0.15 | 0.08 | 3.12 | 0.18 | 0.72 | 2.77 | 0 | 2.28 | 0.39 |
| 5.05 | 0.01 | 0.03 | 0.11 | 0.44 | 3.20 | 0.02 | 0.10 | 0.04 | 3.23 | 0.11 | 0.29 | 3.00 | 0 | 2.67 | 0.23 |
| 5.15 | 0.02 | 0.01 | 0.05 | 0.30 | 3.16 | 0 | 0.01 | 0 | 2.95 | 0.03 | 0.24 | 2.81 | 0 | 2.61 | 0.11 |
| 5.25 | 0.03 | 0 | 0.01 | 0.12 | 2.55 | 0 | 0.04 | 0.03 | 2.33 | 0.05 | 0.16 | 2.27 | 0 | 2.20 | 0.07 |
| 5.35 | 0.07 | 0 | 0.02 | 0.16 | 1.94 | 0.01 | 0.05 | 0.03 | 1.58 | 0.04 | 0.12 | 1.70 | 0 | 1.86 | 0.05 |
| 5.45 | 0.16 | 0.03 | 0.03 | 0.22 | 1.23 | 0.02 | 0.14 | 0.08 | 0.95 | 0.05 | 0.10 | 1.17 | 0 | 1.30 | 0.06 |
| 5.55 | 0.43 | 0.05 | 0.06 | 0.31 | 0.69 | 0.04 | 0.34 | 0.15 | 0.47 | 0.14 | 0.44 | 0.64 | 0 | 0.89 | 0.11 |
| 5.65 | 0.71 | 0.12 | 0.15 | 0.60 | 0.45 | 0.16 | 0.43 | 0.18 | 0.20 | 0.23 | 0.30 | 0.37 | 0 | 0.54 | 0.23 |
| 5.75 | 1.16 | 0.26 | 0.28 | 0.73 | 0.26 | 0.27 | 0.71 | 0.45 | 0.08 | 0.28 | 0.61 | 0.17 | 0 | 0.28 | 0.42 |
| 5.85 | 1.52 | 0.45 | 0.43 | 0.91 | 0.14 | 0.53 | 1.07 | 0.87 | 0.03 | 0.38 | 0.89 | 0.08 | 0 | 0.15 | 0.64 |
| 5.95 | 2.20 | 0.55 | 0.55 | 1.39 | 0.08 | 0.76 | 1.48 | 1.02 | 0.04 | 0.49 | 1.35 | 0.05 | 0 | 0.12 | 0.87 |

At 400 K:

| r (Å) | Zn–Zn | Zn–Cu | Zn–Ag | Zn–Na | Zn–I | Cu–Cu | Cu–Ag | Cu–Na | Cu–I | Ag–Ag | Ag–Na | Ag–I | Na–Na | Na–I | I–I |
| --- | --- | --- | --- | --- | --- | --- | --- | --- | --- | --- | --- | --- | --- | --- | --- |
| 2.35 | 0 | 0 | 0 | 0 | 0.04 | 0 | 0 | 0 | 0.27 | 0 | 0 | 0 | 0 | 0 | 0 |
| 2.45 | 0 | 0 | 0 | 0 | 1.58 | 0 | 0 | 0 | 2.93 | 0 | 0 | 0.01 | 0 | 0 | 0 |
| 2.55 | 0 | 0 | 0 | 0 | 8.66 | 0 | 0 | 0 | 7.10 | 0 | 0 | 0.45 | 0 | 0 | 0 |
| 2.65 | 0 | 0 | 0 | 0 | 10.64 | 0 | 0 | 0 | 7.38 | 0 | 0 | 3.08 | 0 | 0.10 | 0 |
| 2.75 | 0 | 0 | 0 | 0 | 4.57 | 0 | 0 | 0 | 4.39 | 0 | 0 | 6.47 | 0 | 1.24 | 0 |
| 2.85 | 0 | 0 | 0 | 0 | 1.05 | 0 | 0 | 0 | 2.11 | 0 | 0 | 6.06 | 0 | 3.66 | 0 |
| 2.95 | 0 | 0 | 0 | 0 | 0.18 | 0 | 0 | 0.05 | 1.08 | 0 | 0 | 3.77 | 0 | 5.40 | 0 |
| 3.05 | 0 | 0 | 0 | 0 | 0.03 | 0.02 | 0 | 0 | 0.46 | 0.02 | 0 | 1.75 | 0 | 4.66 | 0 |
| 3.15 | 0 | 0 | 0.01 | 0.05 | 0 | 0 | 0.03 | 0 | 0.21 | 0.02 | 0 | 0.72 | 0 | 2.84 | 0 |
| 3.25 | 0 | 0 | 0.01 | 0.05 | 0 | 0 | 0.04 | 0.04 | 0.09 | 0.02 | 0.05 | 0.35 | 0 | 1.51 | 0 |
| 3.35 | 0 | 0.03 | 0.02 | 0.04 | 0 | 0.07 | 0.08 | 0.08 | 0.06 | 0.06 | 0.15 | 0.13 | 0 | 0.66 | 0 |
| 3.45 | 0 | 0.08 | 0.02 | 0.08 | 0 | 0.11 | 0.13 | 0.08 | 0.04 | 0.04 | 0.29 | 0.07 | 0 | 0.21 | 0.01 |
| 3.55 | 0 | 0.09 | 0.08 | 0.04 | 0 | 0.18 | 0.15 | 0.07 | 0.02 | 0.31 | 0.36 | 0.02 | 0 | 0.10 | 0.05 |
| 3.65 | 0 | 0.36 | 0.22 | 0.11 | 0 | 0.26 | 0.34 | 0.11 | 0 | 0.24 | 0.43 | 0.02 | 0 | 0.07 | 0.16 |
| 3.75 | 0 | 0.73 | 0.47 | 0.30 | 0 | 0.48 | 0.44 | 0.47 | 0.02 | 0.53 | 0.97 | 0.02 | 0 | 0.06 | 0.45 |
| 3.85 | 0 | 1.38 | 0.85 | 0.38 | 0 | 0.94 | 0.62 | 0.35 | 0.02 | 0.69 | 1.04 | 0.01 | 0 | 0.08 | 0.92 |
| 3.95 | 0 | 2.79 | 1.65 | 1.00 | 0 | 1.38 | 1.07 | 0.54 | 0.02 | 1.08 | 1.60 | 0.03 | 0 | 0.07 | 1.67 |
| 4.05 | 0 | 4.28 | 2.54 | 1.32 | 0.01 | 1.83 | 1.38 | 0.52 | 0.05 | 1.28 | 2.42 | 0.08 | 0 | 0.14 | 2.69 |
| 4.15 | 0 | 5.66 | 3.87 | 2.52 | 0.01 | 2.55 | 1.75 | 0.77 | 0.09 | 1.66 | 3.14 | 0.10 | 0 | 0.17 | 3.72 |
| 4.25 | 0 | 6.31 | 4.61 | 3.36 | 0.04 | 3.28 | 1.92 | 1.15 | 0.18 | 2.00 | 3.36 | 0.24 | 0 | 0.31 | 4.36 |
| 4.35 | 0 | 6.03 | 5.59 | 4.56 | 0.12 | 2.89 | 2.26 | 1.27 | 0.31 | 2.12 | 3.84 | 0.37 | 0 | 0.48 | 4.26 |
| 4.45 | 0 | 5.15 | 5.25 | 4.59 | 0.21 | 2.82 | 2.30 | 1.12 | 0.52 | 2.19 | 3.74 | 0.64 | 0 | 0.57 | 3.62 |
| 4.55 | 0 | 3.22 | 4.61 | 4.37 | 0.45 | 2.47 | 1.83 | 0.87 | 0.83 | 1.95 | 3.37 | 0.87 | 0 | 0.89 | 2.61 |
| 4.65 | 0 | 2.01 | 3.56 | 4.90 | 0.86 | 1.55 | 1.34 | 0.90 | 1.32 | 1.73 | 2.63 | 1.23 | 0 | 1.30 | 1.79 |
| 4.75 | 0 | 1.23 | 2.42 | 3.44 | 1.35 | 1.00 | 0.87 | 0.55 | 1.87 | 1.12 | 2.14 | 1.65 | 0 | 1.40 | 1.24 |
| 4.85 | 0.01 | 0.53 | 1.29 | 2.58 | 1.93 | 0.64 | 0.58 | 0.26 | 2.21 | 0.66 | 1.79 | 2.04 | 0 | 1.79 | 0.81 |
| 4.95 | 0.01 | 0.25 | 0.67 | 1.49 | 2.44 | 0.37 | 0.36 | 0.29 | 2.58 | 0.59 | 1.07 | 2.34 | 0 | 2.09 | 0.51 |
| 5.05 | 0 | 0.12 | 0.37 | 0.80 | 2.77 | 0.20 | 0.19 | 0.15 | 2.69 | 0.24 | 1.10 | 2.48 | 0 | 2.08 | 0.30 |
| 5.15 | 0.02 | 0.05 | 0.17 | 0.45 | 2.80 | 0.05 | 0.11 | 0.14 | 2.61 | 0.09 | 0.49 | 2.34 | 0 | 2.22 | 0.17 |
| 5.25 | 0.07 | 0.05 | 0.07 | 0.31 | 2.55 | 0.04 | 0.11 | 0.15 | 2.16 | 0.06 | 0.33 | 2.08 | 0 | 1.92 | 0.10 |
| 5.35 | 0.15 | 0.04 | 0.07 | 0.30 | 1.99 | 0.04 | 0.24 | 0.13 | 1.70 | 0.10 | 0.22 | 1.77 | 0 | 1.77 | 0.09 |
| 5.45 | 0.30 | 0.06 | 0.11 | 0.38 | 1.42 | 0.09 | 0.28 | 0.19 | 1.20 | 0.11 | 0.29 | 1.32 | 0 | 1.53 | 0.11 |
| 5.55 | 0.55 | 0.09 | 0.11 | 0.29 | 0.97 | 0.13 | 0.43 | 0.24 | 0.76 | 0.23 | 0.48 | 0.93 | 0 | 0.99 | 0.16 |
| 5.65 | 0.82 | 0.17 | 0.15 | 0.53 | 0.56 | 0.18 | 0.63 | 0.61 | 0.42 | 0.17 | 0.59 | 0.56 | 0 | 0.72 | 0.27 |
| 5.75 | 1.14 | 0.27 | 0.27 | 0.70 | 0.34 | 0.31 | 0.90 | 0.72 | 0.23 | 0.23 | 0.64 | 0.35 | 0 | 0.51 | 0.42 |
| 5.85 | 1.60 | 0.38 | 0.29 | 0.66 | 0.21 | 0.52 | 1.26 | 0.80 | 0.13 | 0.40 | 0.80 | 0.21 | 0 | 0.29 | 0.60 |
| 5.95 | 2.08 | 0.51 | 0.44 | 1.12 | 0.14 | 0.62 | 1.23 | 0.91 | 0.15 | 0.39 | 1.14 | 0.15 | 0 | 0.21 | 0.74 |

At 475 K:

| r (Å) | Zn–Zn | Zn–Cu | Zn–Ag | Zn–Na | Zn–I | Cu–Cu | Cu–Ag | Cu–Na | Cu–I | Ag–Ag | Ag–Na | Ag–I | Na–Na | Na–I | I–I |
| --- | --- | --- | --- | --- | --- | --- | --- | --- | --- | --- | --- | --- | --- | --- | --- |
| 2.25 | 0 | 0 | 0 | 0 | 0 | 0 | 0 | 0 | 0.01 | 0 | 0 | 0 | 0 | 0 | 0 |
| 2.35 | 0 | 0 | 0 | 0 | 0.09 | 0 | 0 | 0 | 0.37 | 0 | 0 | 0 | 0 | 0 | 0 |
| 2.45 | 0 | 0 | 0 | 0 | 2.02 | 0 | 0 | 0 | 3.15 | 0 | 0 | 0.01 | 0 | 0 | 0 |
| 2.55 | 0 | 0 | 0 | 0 | 8.58 | 0 | 0 | 0 | 6.95 | 0 | 0 | 0.63 | 0 | 0 | 0 |
| 2.65 | 0 | 0 | 0 | 0 | 9.53 | 0 | 0.01 | 0 | 6.70 | 0 | 0 | 3.39 | 0 | 0.10 | 0 |
| 2.75 | 0 | 0 | 0 | 0 | 4.64 | 0 | 0 | 0 | 4.40 | 0 | 0 | 5.88 | 0 | 1.02 | 0 |
| 2.85 | 0 | 0 | 0 | 0 | 1.58 | 0.02 | 0.01 | 0.12 | 2.28 | 0 | 0 | 5.80 | 0 | 3.32 | 0 |
| 2.95 | 0 | 0 | 0 | 0 | 0.32 | 0 | 0.02 | 0.06 | 1.13 | 0 | 0 | 3.62 | 0 | 5.31 | 0 |
| 3.05 | 0 | 0 | 0 | 0 | 0.09 | 0.05 | 0.06 | 0 | 0.53 | 0.03 | 0 | 1.81 | 0 | 4.82 | 0 |
| 3.15 | 0 | 0.01 | 0 | 0.05 | 0.01 | 0.05 | 0.04 | 0 | 0.30 | 0.07 | 0.40 | 0.92 | 0 | 3.05 | 0 |
| 3.25 | 0 | 0.02 | 0.02 | 0.09 | 0.01 | 0.03 | 0.08 | 0.09 | 0.15 | 0.07 | 0.17 | 0.41 | 0 | 1.60 | 0 |
| 3.35 | 0 | 0.04 | 0.03 | 0.09 | 0 | 0.14 | 0.09 | 0.04 | 0.09 | 0.12 | 0.05 | 0.20 | 0 | 0.65 | 0 |
| 3.45 | 0 | 0.08 | 0.09 | 0.24 | 0 | 0.19 | 0.16 | 0 | 0.06 | 0.21 | 0.29 | 0.12 | 0 | 0.30 | 0.02 |
| 3.55 | 0 | 0.21 | 0.20 | 0.19 | 0 | 0.28 | 0.24 | 0.19 | 0.04 | 0.24 | 0.45 | 0.05 | 0 | 0.13 | 0.04 |
| 3.65 | 0 | 0.40 | 0.27 | 0.15 | 0 | 0.37 | 0.39 | 0.14 | 0.02 | 0.55 | 0.52 | 0.05 | 0 | 0.14 | 0.16 |
| 3.75 | 0 | 0.92 | 0.55 | 0.41 | 0 | 0.51 | 0.57 | 0.24 | 0.04 | 0.42 | 0.85 | 0.04 | 0 | 0.15 | 0.48 |
| 3.85 | 0 | 1.78 | 0.99 | 0.58 | 0 | 1.00 | 0.79 | 0.42 | 0.03 | 0.66 | 1.50 | 0.04 | 0 | 0.07 | 0.94 |
| 3.95 | 0 | 2.81 | 1.65 | 0.86 | 0 | 1.26 | 1.01 | 0.52 | 0.05 | 1.06 | 1.94 | 0.09 | 0 | 0.12 | 1.71 |
| 4.05 | 0 | 3.93 | 2.49 | 1.17 | 0 | 2.13 | 1.41 | 0.61 | 0.07 | 1.17 | 1.88 | 0.11 | 0 | 0.15 | 2.67 |
| 4.15 | 0 | 5.09 | 3.59 | 2.05 | 0.02 | 2.18 | 1.67 | 0.77 | 0.14 | 1.71 | 2.49 | 0.21 | 0 | 0.21 | 3.49 |
| 4.25 | 0 | 5.72 | 4.57 | 3.72 | 0.04 | 2.55 | 1.91 | 0.68 | 0.23 | 1.80 | 3.64 | 0.27 | 0 | 0.23 | 4.11 |
| 4.35 | 0 | 5.67 | 5.23 | 3.93 | 0.12 | 2.94 | 1.89 | 0.93 | 0.41 | 1.71 | 3.69 | 0.45 | 0 | 0.48 | 4.10 |
| 4.45 | 0 | 4.87 | 4.64 | 4.41 | 0.29 | 2.38 | 1.84 | 1.16 | 0.63 | 1.78 | 3.09 | 0.63 | 0 | 0.63 | 3.58 |
| 4.55 | 0 | 3.72 | 4.45 | 4.29 | 0.48 | 2.33 | 1.67 | 0.79 | 0.93 | 1.77 | 3.21 | 0.93 | 0 | 0.88 | 2.77 |
| 4.65 | 0 | 2.21 | 3.37 | 4.68 | 0.82 | 1.74 | 1.51 | 0.88 | 1.22 | 1.67 | 2.38 | 1.24 | 0 | 1.23 | 1.93 |
| 4.75 | 0 | 1.42 | 2.52 | 3.15 | 1.32 | 1.10 | 0.98 | 0.55 | 1.68 | 1.19 | 2.28 | 1.50 | 0 | 1.37 | 1.31 |
| 4.85 | 0 | 0.77 | 1.77 | 2.78 | 1.88 | 0.87 | 0.68 | 0.73 | 2.01 | 0.97 | 1.85 | 1.90 | 0 | 1.76 | 0.88 |
| 4.95 | 0.01 | 0.39 | 0.98 | 1.66 | 2.29 | 0.46 | 0.43 | 0.35 | 2.40 | 0.60 | 1.57 | 2.12 | 0 | 1.96 | 0.56 |
| 5.05 | 0.01 | 0.21 | 0.48 | 0.86 | 2.63 | 0.22 | 0.30 | 0.26 | 2.45 | 0.40 | 1.04 | 2.18 | 0 | 2.08 | 0.37 |
| 5.15 | 0.03 | 0.13 | 0.34 | 0.84 | 2.69 | 0.21 | 0.22 | 0.27 | 2.39 | 0.32 | 0.56 | 2.28 | 0 | 2.11 | 0.22 |
| 5.25 | 0.09 | 0.07 | 0.12 | 0.50 | 2.42 | 0.18 | 0.26 | 0.17 | 2.14 | 0.21 | 0.52 | 2.10 | 0 | 2.05 | 0.14 |
| 5.35 | 0.21 | 0.06 | 0.14 | 0.27 | 2.03 | 0.10 | 0.29 | 0.30 | 1.77 | 0.18 | 0.20 | 1.74 | 0 | 1.59 | 0.11 |
| 5.45 | 0.37 | 0.07 | 0.11 | 0.43 | 1.53 | 0.12 | 0.28 | 0.37 | 1.29 | 0.12 | 0.39 | 1.33 | 0 | 1.25 | 0.14 |
| 5.55 | 0.55 | 0.12 | 0.13 | 0.45 | 1.07 | 0.20 | 0.49 | 0.40 | 0.89 | 0.19 | 0.50 | 1.02 | 0 | 1.12 | 0.18 |
| 5.65 | 0.76 | 0.17 | 0.19 | 0.60 | 0.68 | 0.19 | 0.71 | 0.37 | 0.55 | 0.24 | 0.54 | 0.68 | 0 | 0.76 | 0.29 |
| 5.75 | 1.27 | 0.27 | 0.32 | 0.65 | 0.44 | 0.28 | 0.85 | 0.66 | 0.36 | 0.28 | 0.74 | 0.46 | 0 | 0.57 | 0.42 |
| 5.85 | 1.49 | 0.35 | 0.39 | 0.85 | 0.25 | 0.55 | 1.18 | 0.78 | 0.27 | 0.34 | 0.99 | 0.29 | 0 | 0.46 | 0.55 |
| 5.95 | 1.90 | 0.47 | 0.35 | 0.89 | 0.18 | 0.56 | 1.27 | 0.75 | 0.22 | 0.35 | 0.92 | 0.26 | 0 | 0.31 | 0.72 |

At 550 K:

| r (Å) | Zn–Zn | Zn–Cu | Zn–Ag | Zn–Na | Zn–I | Cu–Cu | Cu–Ag | Cu–Na | Cu–I | Ag–Ag | Ag–Na | Ag–I | Na–Na | Na–I | I–I |
| --- | --- | --- | --- | --- | --- | --- | --- | --- | --- | --- | --- | --- | --- | --- | --- |
| 2.25 | 0 | 0 | 0 | 0 | 0 | 0 | 0 | 0 | 0.03 | 0 | 0 | 0 | 0 | 0 | 0 |
| 2.35 | 0 | 0 | 0 | 0 | 0.11 | 0.03 | 0 | 0 | 0.64 | 0 | 0 | 0 | 0 | 0 | 0 |
| 2.45 | 0 | 0 | 0 | 0 | 2.58 | 0 | 0 | 0 | 3.67 | 0 | 0 | 0.06 | 0 | 0 | 0 |
| 2.55 | 0 | 0 | 0 | 0 | 8.11 | 0.02 | 0 | 0 | 6.51 | 0 | 0 | 0.85 | 0 | 0 | 0 |
| 2.65 | 0 | 0.01 | 0.03 | 0 | 8.77 | 0.05 | 0 | 0 | 6.33 | 0 | 0 | 3.61 | 0 | 0.35 | 0 |
| 2.75 | 0 | 0.01 | 0.01 | 0 | 4.94 | 0.02 | 0.05 | 0 | 3.90 | 0 | 0.07 | 5.62 | 0 | 1.68 | 0 |
| 2.85 | 0 | 0 | 0.01 | 0 | 1.72 | 0.04 | 0.04 | 0 | 2.23 | 0.08 | 0.07 | 5.22 | 0 | 2.90 | 0 |
| 2.95 | 0 | 0 | 0 | 0.22 | 0.47 | 0.04 | 0.03 | 0.22 | 1.12 | 0.13 | 0.27 | 3.36 | 0 | 4.33 | 0 |
| 3.05 | 0 | 0.05 | 0.03 | 0.21 | 0.14 | 0.10 | 0.04 | 0.16 | 0.65 | 0.20 | 0.12 | 1.83 | 0 | 3.94 | 0 |
| 3.15 | 0 | 0.01 | 0.08 | 0.29 | 0.04 | 0.02 | 0.10 | 0.20 | 0.40 | 0.14 | 0.35 | 1.05 | 0 | 3.06 | 0 |
| 3.25 | 0 | 0.06 | 0.08 | 0.36 | 0.02 | 0.09 | 0.15 | 0 | 0.24 | 0.35 | 0.38 | 0.56 | 0 | 1.99 | 0 |
| 3.35 | 0 | 0.06 | 0.08 | 0.60 | 0 | 0.20 | 0.21 | 0.34 | 0.17 | 0.16 | 0.61 | 0.30 | 0 | 1.09 | 0 |
| 3.45 | 0 | 0.21 | 0.23 | 0.57 | 0 | 0.20 | 0.15 | 0.32 | 0.09 | 0.31 | 0.48 | 0.17 | 0 | 0.71 | 0.02 |
| 3.55 | 0 | 0.41 | 0.24 | 0.61 | 0 | 0.44 | 0.26 | 0.23 | 0.06 | 0.42 | 0.64 | 0.13 | 0 | 0.48 | 0.07 |
| 3.65 | 0 | 0.52 | 0.40 | 0.61 | 0 | 0.53 | 0.39 | 0.25 | 0.05 | 0.54 | 0.95 | 0.11 | 0 | 0.47 | 0.23 |
| 3.75 | 0 | 1.33 | 0.70 | 0.68 | 0 | 0.87 | 0.59 | 0.34 | 0.06 | 0.57 | 0.90 | 0.10 | 0 | 0.38 | 0.52 |
| 3.85 | 0 | 2.08 | 1.28 | 1.04 | 0.01 | 1.16 | 0.87 | 0.39 | 0.06 | 0.73 | 1.13 | 0.13 | 0 | 0.28 | 1.03 |
| 3.95 | 0 | 2.86 | 1.88 | 0.77 | 0.01 | 1.23 | 1.03 | 0.25 | 0.09 | 1.03 | 1.59 | 0.13 | 0 | 0.41 | 1.80 |
| 4.05 | 0 | 3.92 | 2.56 | 1.20 | 0.02 | 1.74 | 1.23 | 0.41 | 0.13 | 1.09 | 1.68 | 0.19 | 0 | 0.33 | 2.51 |
| 4.15 | 0 | 4.69 | 3.21 | 1.61 | 0.06 | 2.09 | 1.47 | 0.61 | 0.22 | 1.53 | 1.96 | 0.28 | 0 | 0.40 | 3.46 |
| 4.25 | 0 | 4.97 | 4.06 | 3.07 | 0.09 | 2.46 | 1.60 | 0.64 | 0.36 | 1.58 | 2.63 | 0.37 | 0 | 0.52 | 3.86 |
| 4.35 | 0 | 4.88 | 4.33 | 2.36 | 0.16 | 2.51 | 1.81 | 0.99 | 0.46 | 1.72 | 2.37 | 0.56 | 0 | 0.49 | 3.90 |
| 4.45 | 0 | 4.50 | 4.65 | 3.02 | 0.35 | 2.52 | 1.63 | 0.68 | 0.70 | 1.77 | 2.85 | 0.65 | 0 | 0.74 | 3.46 |
| 4.55 | 0 | 3.47 | 4.08 | 3.01 | 0.61 | 1.94 | 1.48 | 0.83 | 0.95 | 1.53 | 2.24 | 0.92 | 0 | 0.83 | 2.73 |
| 4.65 | 0 | 2.47 | 3.15 | 3.33 | 0.91 | 1.56 | 1.27 | 0.62 | 1.20 | 1.33 | 2.24 | 1.16 | 0 | 1.06 | 2.08 |
| 4.75 | 0 | 1.61 | 2.57 | 3.01 | 1.33 | 1.15 | 1.10 | 0.61 | 1.60 | 1.22 | 2.14 | 1.54 | 0 | 1.03 | 1.41 |
| 4.85 | 0.01 | 1.00 | 1.73 | 3.18 | 1.80 | 0.77 | 0.97 | 0.81 | 1.94 | 0.86 | 1.83 | 1.71 | 0 | 1.40 | 0.97 |
| 4.95 | 0.02 | 0.58 | 1.14 | 2.42 | 2.18 | 0.52 | 0.57 | 0.49 | 2.12 | 0.69 | 1.93 | 1.94 | 0 | 1.39 | 0.64 |
| 5.05 | 0.03 | 0.42 | 0.82 | 1.52 | 2.34 | 0.48 | 0.48 | 0.57 | 2.25 | 0.42 | 1.49 | 2.03 | 0 | 1.45 | 0.39 |
| 5.15 | 0.08 | 0.25 | 0.50 | 1.32 | 2.45 | 0.34 | 0.38 | 0.67 | 2.15 | 0.41 | 1.19 | 2.00 | 0 | 1.49 | 0.26 |
| 5.25 | 0.16 | 0.12 | 0.31 | 1.08 | 2.22 | 0.20 | 0.35 | 0.28 | 2.04 | 0.25 | 0.92 | 1.92 | 0 | 1.43 | 0.17 |
| 5.35 | 0.29 | 0.13 | 0.26 | 0.75 | 2.02 | 0.22 | 0.42 | 0.30 | 1.72 | 0.21 | 0.82 | 1.59 | 0 | 1.36 | 0.14 |
| 5.45 | 0.33 | 0.14 | 0.19 | 0.74 | 1.57 | 0.27 | 0.42 | 0.52 | 1.31 | 0.19 | 0.81 | 1.38 | 0 | 1.29 | 0.18 |
| 5.55 | 0.63 | 0.19 | 0.20 | 0.65 | 1.14 | 0.24 | 0.54 | 0.59 | 0.96 | 0.25 | 0.71 | 1.08 | 0 | 1.06 | 0.21 |
| 5.65 | 0.86 | 0.24 | 0.28 | 0.72 | 0.76 | 0.36 | 0.71 | 0.71 | 0.71 | 0.35 | 0.86 | 0.80 | 0 | 0.88 | 0.30 |
| 5.75 | 1.19 | 0.34 | 0.30 | 0.85 | 0.52 | 0.36 | 0.81 | 0.78 | 0.51 | 0.27 | 0.89 | 0.58 | 0 | 0.84 | 0.43 |
| 5.85 | 1.37 | 0.32 | 0.34 | 0.53 | 0.35 | 0.41 | 0.99 | 0.55 | 0.34 | 0.38 | 0.82 | 0.42 | 0 | 0.66 | 0.56 |
| 5.95 | 1.74 | 0.45 | 0.44 | 0.69 | 0.28 | 0.53 | 1.23 | 0.85 | 0.33 | 0.37 | 1.04 | 0.34 | 0 | 0.68 | 0.67 |

At 650 K:

| r (Å) | Zn–Zn | Zn–Cu | Zn–Ag | Zn–Na | Zn–I | Cu–Cu | Cu–Ag | Cu–Na | Cu–I | Ag–Ag | Ag–Na | Ag–I | Na–Na | Na–I | I–I |
| --- | --- | --- | --- | --- | --- | --- | --- | --- | --- | --- | --- | --- | --- | --- | --- |
| 2.25 | 0 | 0 | 0 | 0 | 0 | 0 | 0 | 0 | 0.04 | 0 | 0 | 0 | 0 | 0 | 0 |
| 2.35 | 0 | 0.02 | 0 | 0 | 0.29 | 0.03 | 0 | 0 | 1.02 | 0 | 0 | 0 | 0 | 0 | 0 |
| 2.45 | 0 | 0.03 | 0.02 | 0 | 3.14 | 0.14 | 0 | 0 | 3.86 | 0 | 0 | 0.08 | 0 | 0 | 0 |
| 2.55 | 0 | 0.11 | 0.01 | 0 | 7.43 | 0.17 | 0.03 | 0 | 6.13 | 0.04 | 0 | 1.13 | 0 | 0.02 | 0 |
| 2.65 | 0 | 0.15 | 0.04 | 0 | 7.98 | 0.14 | 0.17 | 0 | 5.51 | 0.07 | 0 | 3.49 | 0 | 0.35 | 0 |
| 2.75 | 0 | 0.23 | 0.09 | 0 | 4.75 | 0.28 | 0.19 | 0 | 3.58 | 0.12 | 0 | 5.29 | 0 | 1.22 | 0 |
| 2.85 | 0 | 0.27 | 0.05 | 0.06 | 2.09 | 0.16 | 0.29 | 0.06 | 2.14 | 0.43 | 0 | 4.72 | 0 | 2.79 | 0 |
| 2.95 | 0 | 0.30 | 0.12 | 0.17 | 0.89 | 0.17 | 0.32 | 0.11 | 1.28 | 0.40 | 0.13 | 3.11 | 0 | 4.01 | 0 |
| 3.05 | 0 | 0.28 | 0.23 | 0.57 | 0.29 | 0.35 | 0.30 | 0.31 | 0.75 | 0.23 | 0.19 | 1.80 | 0 | 4.14 | 0 |
| 3.15 | 0 | 0.39 | 0.28 | 0.69 | 0.15 | 0.36 | 0.38 | 0.15 | 0.52 | 0.31 | 0.36 | 1.21 | 0 | 3.23 | 0 |
| 3.25 | 0 | 0.47 | 0.41 | 1.02 | 0.09 | 0.29 | 0.41 | 0.09 | 0.34 | 0.20 | 0.83 | 0.77 | 0 | 2.22 | 0 |
| 3.35 | 0 | 0.57 | 0.48 | 1.13 | 0.03 | 0.45 | 0.39 | 0.22 | 0.25 | 0.54 | 0.89 | 0.43 | 0 | 1.56 | 0.01 |
| 3.45 | 0 | 0.63 | 0.60 | 0.90 | 0.01 | 0.31 | 0.50 | 0.25 | 0.21 | 0.46 | 0.79 | 0.36 | 0 | 1.31 | 0.03 |
| 3.55 | 0 | 0.82 | 0.70 | 1.20 | 0.01 | 0.40 | 0.48 | 0.27 | 0.18 | 0.45 | 0.93 | 0.32 | 0 | 0.96 | 0.08 |
| 3.65 | 0 | 0.99 | 0.82 | 1.40 | 0.01 | 0.62 | 0.57 | 0.22 | 0.17 | 0.54 | 0.79 | 0.28 | 0 | 0.65 | 0.26 |
| 3.75 | 0 | 1.48 | 1.14 | 1.39 | 0.01 | 0.54 | 0.63 | 0.49 | 0.14 | 0.65 | 1.04 | 0.25 | 0 | 0.70 | 0.57 |
| 3.85 | 0 | 2.10 | 1.55 | 1.15 | 0.01 | 0.90 | 0.74 | 0.23 | 0.15 | 0.63 | 0.94 | 0.27 | 0.39 | 0.52 | 1.07 |
| 3.95 | 0 | 2.49 | 1.88 | 1.16 | 0.02 | 1.36 | 0.98 | 0.47 | 0.20 | 0.69 | 1.09 | 0.30 | 0.38 | 0.49 | 1.72 |
| 4.05 | 0 | 2.98 | 2.35 | 0.98 | 0.05 | 1.37 | 1.22 | 0.48 | 0.22 | 0.96 | 1.29 | 0.35 | 0.35 | 0.45 | 2.39 |
| 4.15 | 0 | 3.61 | 2.63 | 1.39 | 0.08 | 1.40 | 1.33 | 0.59 | 0.28 | 1.10 | 1.16 | 0.42 | 0 | 0.47 | 3.11 |
| 4.25 | 0 | 4.04 | 3.39 | 1.49 | 0.15 | 1.86 | 1.44 | 0.68 | 0.39 | 0.92 | 1.39 | 0.52 | 0 | 0.49 | 3.50 |
| 4.35 | 0 | 3.89 | 3.56 | 1.55 | 0.25 | 1.75 | 1.63 | 0.64 | 0.59 | 1.19 | 1.27 | 0.59 | 0.93 | 0.60 | 3.65 |
| 4.45 | 0.01 | 3.42 | 3.37 | 2.25 | 0.40 | 1.90 | 1.70 | 0.59 | 0.72 | 1.02 | 1.24 | 0.72 | 0 | 0.56 | 3.45 |
| 4.55 | 0 | 2.85 | 3.23 | 1.91 | 0.62 | 1.60 | 1.48 | 0.85 | 0.90 | 1.13 | 1.04 | 0.92 | 0.29 | 0.70 | 2.82 |
| 4.65 | 0 | 2.30 | 2.80 | 2.39 | 0.88 | 1.39 | 1.52 | 1.02 | 1.17 | 1.15 | 2.00 | 1.01 | 0.27 | 0.75 | 2.22 |
| 4.75 | 0.01 | 1.76 | 2.26 | 2.51 | 1.24 | 1.06 | 1.24 | 0.76 | 1.37 | 1.15 | 1.77 | 1.28 | 0 | 0.76 | 1.64 |
| 4.85 | 0.05 | 1.21 | 1.88 | 2.06 | 1.56 | 1.01 | 1.16 | 1.24 | 1.62 | 0.87 | 1.42 | 1.35 | 0.50 | 0.90 | 1.13 |
| 4.95 | 0.07 | 0.91 | 1.38 | 2.29 | 1.87 | 0.76 | 0.93 | 0.78 | 1.72 | 0.89 | 1.87 | 1.51 | 0 | 0.97 | 0.81 |
| 5.05 | 0.09 | 0.59 | 1.07 | 2.03 | 2.14 | 0.58 | 0.80 | 1.30 | 1.90 | 0.58 | 1.91 | 1.66 | 0.46 | 0.97 | 0.51 |
| 5.15 | 0.09 | 0.47 | 0.74 | 1.40 | 2.23 | 0.60 | 0.62 | 1.09 | 1.86 | 0.75 | 1.55 | 1.71 | 0 | 1.03 | 0.37 |
| 5.25 | 0.15 | 0.32 | 0.72 | 1.44 | 2.19 | 0.64 | 0.61 | 1.01 | 1.82 | 0.63 | 1.64 | 1.62 | 0.21 | 1.11 | 0.26 |
| 5.35 | 0.22 | 0.27 | 0.49 | 1.25 | 1.94 | 0.52 | 0.60 | 0.85 | 1.62 | 0.64 | 1.64 | 1.45 | 0.62 | 1.13 | 0.22 |
| 5.45 | 0.44 | 0.26 | 0.42 | 1.25 | 1.69 | 0.48 | 0.62 | 0.79 | 1.39 | 0.61 | 1.28 | 1.29 | 0.20 | 1.01 | 0.19 |
| 5.55 | 0.48 | 0.23 | 0.43 | 0.87 | 1.30 | 0.51 | 0.60 | 1.05 | 1.19 | 0.60 | 1.29 | 1.18 | 0.38 | 1.03 | 0.25 |
| 5.65 | 0.80 | 0.25 | 0.43 | 0.55 | 0.97 | 0.59 | 0.71 | 0.75 | 0.95 | 0.78 | 1.34 | 1.02 | 0.73 | 0.90 | 0.30 |
| 5.75 | 1.08 | 0.28 | 0.36 | 0.52 | 0.72 | 0.46 | 0.74 | 0.96 | 0.75 | 0.62 | 1.31 | 0.79 | 0.53 | 0.83 | 0.41 |
| 5.85 | 1.32 | 0.35 | 0.41 | 0.46 | 0.52 | 0.53 | 0.85 | 0.76 | 0.62 | 0.60 | 1.06 | 0.68 | 0.34 | 0.92 | 0.53 |
| 5.95 | 1.50 | 0.40 | 0.44 | 0.41 | 0.40 | 0.61 | 0.90 | 0.91 | 0.53 | 0.58 | 0.88 | 0.64 | 0.16 | 0.85 | 0.61 |

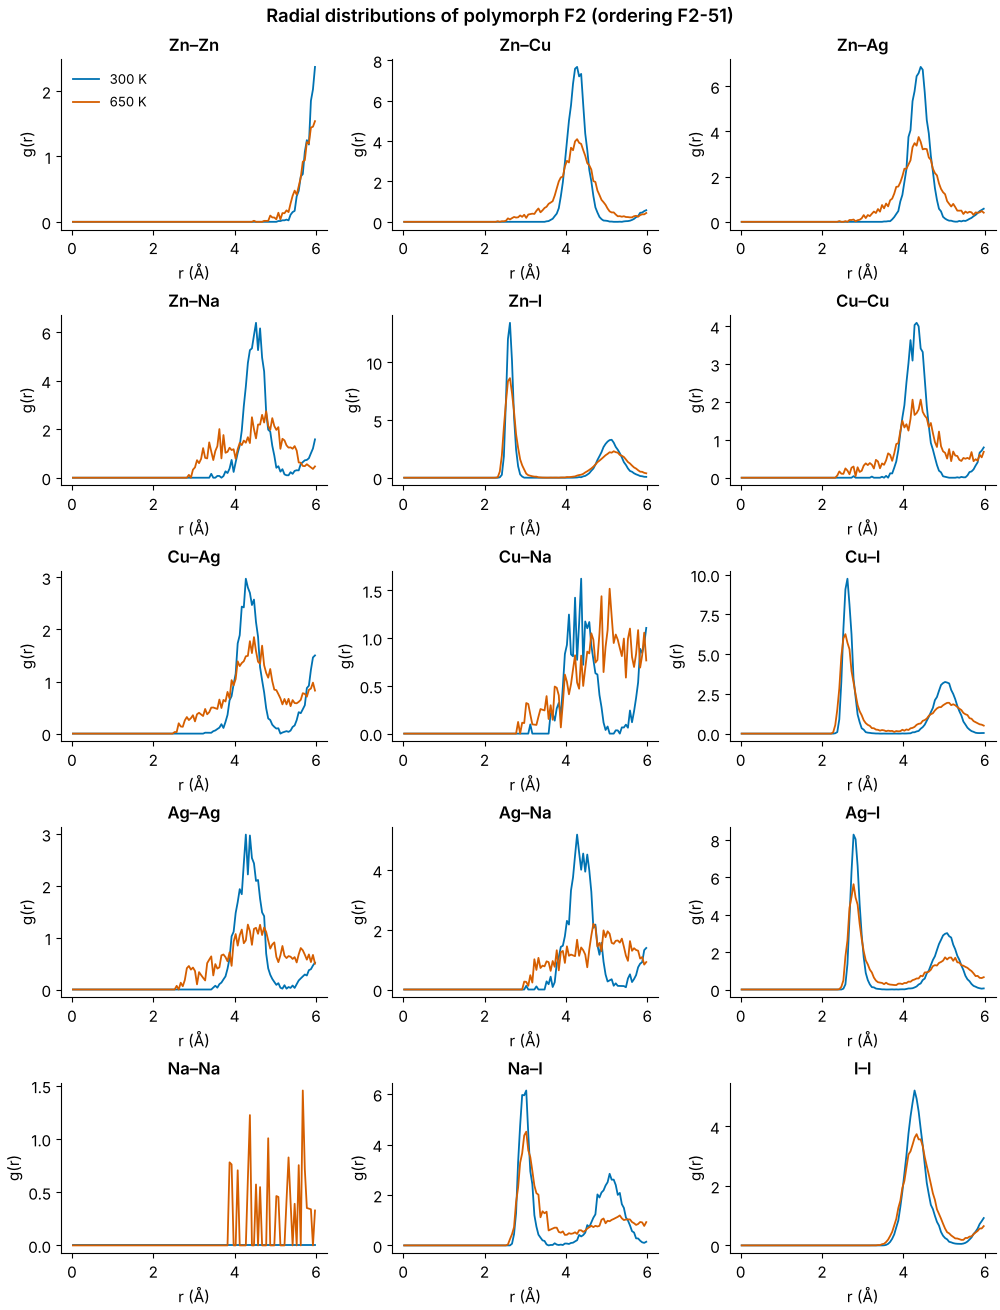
The radial distribution of each pair of elements in polymorph F2 (ordering F2-51), at 300 and 650 K.

The number of neighbours is the integral of 4πr²ρ g(r) out to the minimum after the first peak, on the finer steps. A peak under 0.8 doesn't count, and a pair is left out unless g(r), smoothed, then falls to under 1 and under 0.6 of the peak within the range gathered.

| T (K) | Pair | Peak (Å) | Height | Minimum (Å) | Of the second round the first | Of the first round the second |
| --- | --- | --- | --- | --- | --- | --- |
| 300 | Zn–Cu | 4.28 | 7.7 | 5.30 | 4.00 | 4.00 |
| 400 | Zn–Cu | 4.28 | 6.6 | 5.30 | 4.00 | 4.00 |
| 475 | Zn–Cu | 4.23 | 5.8 | 5.35 | 4.00 | 4.00 |
| 550 | Zn–Cu | 4.23 | 5.0 | 5.35 | 3.99 | 3.99 |
| 650 | Zn–Cu | 4.28 | 4.1 | 5.60 | 3.82 | 3.82 |
| 300 | Zn–Ag | 4.42 | 6.9 | 5.35 | 3.33 | 4.00 |
| 400 | Zn–Ag | 4.38 | 6.1 | 5.35 | 3.33 | 4.00 |
| 475 | Zn–Ag | 4.38 | 5.4 | 5.45 | 3.34 | 4.01 |
| 550 | Zn–Ag | 4.42 | 4.7 | 5.50 | 3.34 | 4.00 |
| 650 | Zn–Ag | 4.38 | 3.8 | 5.75 | 3.37 | 4.04 |
| 300 | Zn–Na | 4.53 | 6.4 | 5.35 | 0.67 | 4.02 |
| 400 | Zn–Na | 4.67 | 5.0 | 5.30 | 0.67 | 4.01 |
| 475 | Zn–Na | 4.62 | 5.4 | 5.45 | 0.68 | 4.07 |
| 300 | Zn–I | 2.62 | 13.4 | 3.20 | 4.00 | 1.00 |
| 400 | Zn–I | 2.62 | 11.9 | 3.55 | 4.00 | 1.00 |
| 475 | Zn–I | 2.62 | 10.4 | 3.45 | 4.00 | 1.00 |
| 550 | Zn–I | 2.62 | 9.6 | 3.70 | 4.00 | 1.00 |
| 650 | Zn–I | 2.62 | 8.6 | 3.60 | 3.99 | 1.00 |
| 300 | Cu–Cu | 4.33 | 4.1 | 5.25 | 2.33 | 2.33 |
| 400 | Cu–Cu | 4.28 | 3.4 | 5.25 | 2.33 | 2.33 |
| 475 | Cu–Cu | 4.33 | 3.0 | 5.40 | 2.34 | 2.34 |
| 550 | Cu–Cu | 4.38 | 2.6 | 5.35 | 2.33 | 2.33 |
| 650 | Cu–Cu | 4.42 | 2.1 | 5.45 | 2.26 | 2.26 |
| 300 | Cu–Ag | 4.28 | 3.0 | 5.25 | 1.50 | 1.80 |
| 400 | Cu–Ag | 4.42 | 2.4 | 5.20 | 1.50 | 1.80 |
| 475 | Cu–Ag | 4.28 | 2.1 | 5.20 | 1.50 | 1.80 |
| 550 | Cu–Ag | 4.38 | 1.8 | 5.25 | 1.51 | 1.81 |
| 650 | Cu–Ag | 4.48 | 1.9 | 5.50 | 1.92 | 2.31 |
| 300 | Cu–Na | 4.38 | 1.6 | 5.20 | 0.17 | 1.00 |
| 400 | Cu–Na | 4.38 | 1.4 | 5.25 | 0.17 | 1.01 |
| 475 | Cu–Na | 4.48 | 1.2 | 5.20 | 0.17 | 1.01 |
| 550 | Cu–Na | 4.33 | 1.1 | 5.30 | 0.19 | 1.12 |
| 300 | Cu–I | 2.62 | 9.7 | 3.70 | 4.00 | 1.00 |
| 400 | Cu–I | 2.62 | 8.1 | 3.70 | 4.00 | 1.00 |
| 475 | Cu–I | 2.58 | 7.7 | 3.65 | 3.99 | 1.00 |
| 550 | Cu–I | 2.58 | 7.1 | 3.70 | 3.98 | 0.99 |
| 650 | Cu–I | 2.58 | 6.3 | 3.80 | 3.99 | 1.00 |
| 300 | Ag–Ag | 4.28 | 3.0 | 5.30 | 1.61 | 1.61 |
| 400 | Ag–Ag | 4.42 | 2.5 | 5.30 | 1.60 | 1.60 |
| 475 | Ag–Ag | 4.53 | 1.9 | 5.50 | 1.64 | 1.64 |
| 550 | Ag–Ag | 4.33 | 2.0 | 5.45 | 1.62 | 1.62 |
| 300 | Ag–Na | 4.28 | 5.2 | 5.40 | 0.60 | 3.02 |
| 400 | Ag–Na | 4.42 | 4.4 | 5.40 | 0.60 | 3.01 |
| 475 | Ag–Na | 4.38 | 4.0 | 5.40 | 0.60 | 2.99 |
| 550 | Ag–Na | 4.28 | 3.3 | 5.55 | 0.62 | 3.08 |
| 300 | Ag–I | 2.78 | 8.3 | 3.65 | 4.00 | 0.83 |
| 400 | Ag–I | 2.78 | 6.7 | 3.70 | 4.00 | 0.83 |
| 475 | Ag–I | 2.78 | 6.5 | 3.80 | 4.00 | 0.83 |
| 550 | Ag–I | 2.83 | 5.8 | 3.75 | 4.00 | 0.83 |
| 650 | Ag–I | 2.78 | 5.6 | 3.80 | 4.08 | 0.85 |
| 300 | Na–I | 3.03 | 6.1 | 3.65 | 3.99 | 0.17 |
| 400 | Na–I | 2.98 | 5.4 | 3.90 | 4.06 | 0.17 |
| 475 | Na–I | 3.03 | 5.4 | 3.90 | 4.09 | 0.17 |
| 550 | Na–I | 2.98 | 4.7 | 3.85 | 4.34 | 0.18 |
| 650 | Na–I | 3.03 | 4.5 | 4.05 | 5.14 | 0.21 |
| 300 | I–I | 4.28 | 5.2 | 5.40 | 12.01 | 12.01 |
| 400 | I–I | 4.28 | 4.5 | 5.35 | 12.00 | 12.00 |
| 475 | I–I | 4.33 | 4.2 | 5.40 | 12.03 | 12.03 |
| 550 | I–I | 4.33 | 4.0 | 5.40 | 12.03 | 12.03 |
| 650 | I–I | 4.33 | 3.7 | 5.45 | 12.08 | 12.08 |

#### Vibrational spectra

Each element's spectrum is the power of the Fourier transform of its velocities, in overlapping windows of 4 ps, with the frequencies corrected for the time step. For comparison the 1008 harmonic modes of the same box were found at 0 K by finite displacements, up to 6.0 THz, and none is imaginary beyond 0.3i THz. The difference between the two is from expansion and anharmonic motion.

The spectrum of Zn in 1/THz, smoothed by a Gaussian of σ = 0.15 THz, up to 6.9 THz and without the empty rows:

| THz | Harmonic | 300 K | 400 K | 475 K | 550 K | 650 K |
| --- | --- | --- | --- | --- | --- | --- |
| 0.12 | 0.004 | 0.004 | 0.005 | 0.006 | 0.008 | 0.012 |
| 0.38 | 0.016 | 0.024 | 0.028 | 0.031 | 0.037 | 0.045 |
| 0.62 | 0.061 | 0.068 | 0.075 | 0.077 | 0.084 | 0.099 |
| 0.88 | 0.109 | 0.109 | 0.120 | 0.119 | 0.126 | 0.148 |
| 1.12 | 0.132 | 0.148 | 0.170 | 0.157 | 0.172 | 0.187 |
| 1.38 | 0.192 | 0.221 | 0.255 | 0.222 | 0.228 | 0.221 |
| 1.62 | 0.319 | 0.270 | 0.284 | 0.242 | 0.235 | 0.220 |
| 1.88 | 0.247 | 0.188 | 0.181 | 0.158 | 0.160 | 0.163 |
| 2.12 | 0.051 | 0.070 | 0.073 | 0.072 | 0.081 | 0.098 |
| 2.38 | 0.009 | 0.031 | 0.041 | 0.042 | 0.050 | 0.068 |
| 2.62 | 0.017 | 0.029 | 0.039 | 0.038 | 0.044 | 0.062 |
| 2.88 | 0.027 | 0.031 | 0.037 | 0.037 | 0.043 | 0.062 |
| 3.12 | 0.029 | 0.029 | 0.034 | 0.035 | 0.042 | 0.064 |
| 3.38 | 0.021 | 0.023 | 0.031 | 0.034 | 0.044 | 0.071 |
| 3.62 | 0.014 | 0.020 | 0.031 | 0.037 | 0.052 | 0.086 |
| 3.88 | 0.011 | 0.021 | 0.038 | 0.049 | 0.071 | 0.114 |
| 4.12 | 0.010 | 0.027 | 0.057 | 0.082 | 0.110 | 0.157 |
| 4.38 | 0.003 | 0.050 | 0.110 | 0.167 | 0.185 | 0.211 |
| 4.62 | 0.002 | 0.165 | 0.260 | 0.321 | 0.310 | 0.256 |
| 4.88 | 0.100 | 0.453 | 0.478 | 0.492 | 0.432 | 0.271 |
| 5.12 | 0.677 | 0.701 | 0.574 | 0.536 | 0.446 | 0.264 |
| 5.38 | 0.915 | 0.641 | 0.456 | 0.405 | 0.346 | 0.248 |
| 5.62 | 0.677 | 0.354 | 0.252 | 0.230 | 0.222 | 0.215 |
| 5.88 | 0.318 | 0.127 | 0.117 | 0.120 | 0.135 | 0.172 |
| 6.12 | 0.037 | 0.052 | 0.066 | 0.071 | 0.085 | 0.129 |
| 6.38 | 0.001 | 0.031 | 0.044 | 0.046 | 0.054 | 0.088 |
| 6.62 | 0.000 | 0.021 | 0.029 | 0.030 | 0.035 | 0.056 |
| 6.88 | 0.000 | 0.014 | 0.017 | 0.019 | 0.024 | 0.036 |

The spectrum of Cu in 1/THz, smoothed by a Gaussian of σ = 0.15 THz, up to 6.9 THz and without the empty rows:

| THz | Harmonic | 300 K | 400 K | 475 K | 550 K | 650 K |
| --- | --- | --- | --- | --- | --- | --- |
| 0.12 | 0.004 | 0.005 | 0.009 | 0.011 | 0.018 | 0.049 |
| 0.38 | 0.016 | 0.033 | 0.041 | 0.048 | 0.068 | 0.115 |
| 0.62 | 0.068 | 0.104 | 0.126 | 0.140 | 0.181 | 0.232 |
| 0.88 | 0.168 | 0.228 | 0.269 | 0.291 | 0.340 | 0.362 |
| 1.12 | 0.293 | 0.360 | 0.400 | 0.409 | 0.437 | 0.410 |
| 1.38 | 0.364 | 0.375 | 0.399 | 0.386 | 0.381 | 0.342 |
| 1.62 | 0.300 | 0.281 | 0.287 | 0.270 | 0.259 | 0.239 |
| 1.88 | 0.199 | 0.165 | 0.164 | 0.160 | 0.166 | 0.162 |
| 2.12 | 0.055 | 0.079 | 0.096 | 0.105 | 0.117 | 0.122 |
| 2.38 | 0.010 | 0.065 | 0.097 | 0.106 | 0.113 | 0.114 |
| 2.62 | 0.026 | 0.095 | 0.125 | 0.129 | 0.131 | 0.120 |
| 2.88 | 0.053 | 0.140 | 0.163 | 0.160 | 0.155 | 0.128 |
| 3.12 | 0.090 | 0.210 | 0.214 | 0.206 | 0.179 | 0.137 |
| 3.38 | 0.178 | 0.318 | 0.260 | 0.250 | 0.194 | 0.145 |
| 3.62 | 0.364 | 0.413 | 0.271 | 0.257 | 0.196 | 0.151 |
| 3.88 | 0.674 | 0.375 | 0.242 | 0.222 | 0.183 | 0.149 |
| 4.12 | 0.881 | 0.231 | 0.191 | 0.173 | 0.158 | 0.140 |
| 4.38 | 0.221 | 0.123 | 0.139 | 0.132 | 0.129 | 0.130 |
| 4.62 | 0.007 | 0.079 | 0.101 | 0.102 | 0.106 | 0.118 |
| 4.88 | 0.001 | 0.064 | 0.079 | 0.083 | 0.090 | 0.102 |
| 5.12 | 0.007 | 0.054 | 0.064 | 0.068 | 0.074 | 0.087 |
| 5.38 | 0.008 | 0.042 | 0.048 | 0.055 | 0.058 | 0.074 |
| 5.62 | 0.005 | 0.028 | 0.035 | 0.042 | 0.045 | 0.062 |
| 5.88 | 0.003 | 0.020 | 0.027 | 0.031 | 0.036 | 0.050 |
| 6.12 | 0.000 | 0.015 | 0.022 | 0.024 | 0.029 | 0.039 |
| 6.38 | 0.000 | 0.014 | 0.019 | 0.020 | 0.024 | 0.031 |
| 6.62 | 0.000 | 0.012 | 0.016 | 0.017 | 0.020 | 0.026 |
| 6.88 | 0.000 | 0.011 | 0.014 | 0.015 | 0.016 | 0.022 |

The spectrum of Ag in 1/THz, smoothed by a Gaussian of σ = 0.15 THz, up to 6.9 THz and without the empty rows:

| THz | Harmonic | 300 K | 400 K | 475 K | 550 K | 650 K |
| --- | --- | --- | --- | --- | --- | --- |
| 0.12 | 0.008 | 0.017 | 0.026 | 0.033 | 0.059 | 0.152 |
| 0.38 | 0.051 | 0.130 | 0.162 | 0.182 | 0.244 | 0.341 |
| 0.62 | 0.316 | 0.432 | 0.486 | 0.509 | 0.556 | 0.557 |
| 0.88 | 0.704 | 0.652 | 0.659 | 0.676 | 0.642 | 0.560 |
| 1.12 | 0.553 | 0.509 | 0.472 | 0.478 | 0.426 | 0.373 |
| 1.38 | 0.254 | 0.267 | 0.254 | 0.250 | 0.231 | 0.221 |
| 1.62 | 0.169 | 0.152 | 0.151 | 0.150 | 0.145 | 0.144 |
| 1.88 | 0.093 | 0.089 | 0.092 | 0.095 | 0.099 | 0.103 |
| 2.12 | 0.020 | 0.057 | 0.073 | 0.078 | 0.086 | 0.094 |
| 2.38 | 0.007 | 0.072 | 0.096 | 0.095 | 0.109 | 0.104 |
| 2.62 | 0.031 | 0.127 | 0.145 | 0.136 | 0.142 | 0.122 |
| 2.88 | 0.116 | 0.220 | 0.209 | 0.188 | 0.166 | 0.141 |
| 3.12 | 0.354 | 0.299 | 0.245 | 0.216 | 0.180 | 0.147 |
| 3.38 | 0.523 | 0.289 | 0.223 | 0.199 | 0.176 | 0.139 |
| 3.62 | 0.420 | 0.211 | 0.176 | 0.165 | 0.155 | 0.132 |
| 3.88 | 0.256 | 0.145 | 0.140 | 0.136 | 0.132 | 0.122 |
| 4.12 | 0.097 | 0.103 | 0.106 | 0.107 | 0.106 | 0.105 |
| 4.38 | 0.011 | 0.066 | 0.074 | 0.078 | 0.080 | 0.085 |
| 4.62 | 0.000 | 0.040 | 0.050 | 0.054 | 0.059 | 0.067 |
| 4.88 | 0.000 | 0.028 | 0.035 | 0.039 | 0.043 | 0.053 |
| 5.12 | 0.002 | 0.020 | 0.025 | 0.028 | 0.031 | 0.040 |
| 5.38 | 0.003 | 0.015 | 0.018 | 0.020 | 0.023 | 0.030 |
| 5.62 | 0.002 | 0.010 | 0.013 | 0.015 | 0.017 | 0.023 |
| 5.88 | 0.001 | 0.007 | 0.011 | 0.012 | 0.013 | 0.017 |
| 6.12 | 0.000 | 0.006 | 0.009 | 0.009 | 0.010 | 0.013 |
| 6.38 | 0.000 | 0.006 | 0.008 | 0.008 | 0.009 | 0.010 |
| 6.62 | 0.000 | 0.005 | 0.007 | 0.006 | 0.008 | 0.008 |
| 6.88 | 0.000 | 0.004 | 0.005 | 0.005 | 0.006 | 0.007 |

The spectrum of Na in 1/THz, smoothed by a Gaussian of σ = 0.15 THz, up to 6.9 THz and without the empty rows:

| THz | Harmonic | 300 K | 400 K | 475 K | 550 K | 650 K |
| --- | --- | --- | --- | --- | --- | --- |
| 0.12 | 0.002 | 0.005 | 0.010 | 0.017 | 0.043 | 0.070 |
| 0.38 | 0.012 | 0.029 | 0.042 | 0.050 | 0.083 | 0.110 |
| 0.62 | 0.060 | 0.083 | 0.095 | 0.101 | 0.126 | 0.132 |
| 0.88 | 0.131 | 0.121 | 0.134 | 0.133 | 0.136 | 0.132 |
| 1.12 | 0.136 | 0.105 | 0.129 | 0.125 | 0.114 | 0.117 |
| 1.38 | 0.084 | 0.073 | 0.102 | 0.102 | 0.094 | 0.099 |
| 1.62 | 0.071 | 0.056 | 0.074 | 0.081 | 0.080 | 0.090 |
| 1.88 | 0.047 | 0.038 | 0.045 | 0.055 | 0.070 | 0.090 |
| 2.12 | 0.011 | 0.021 | 0.029 | 0.038 | 0.063 | 0.098 |
| 2.38 | 0.001 | 0.019 | 0.028 | 0.037 | 0.072 | 0.107 |
| 2.62 | 0.002 | 0.024 | 0.033 | 0.045 | 0.088 | 0.114 |
| 2.88 | 0.004 | 0.032 | 0.043 | 0.059 | 0.094 | 0.127 |
| 3.12 | 0.007 | 0.047 | 0.054 | 0.081 | 0.108 | 0.140 |
| 3.38 | 0.008 | 0.066 | 0.072 | 0.112 | 0.139 | 0.155 |
| 3.62 | 0.008 | 0.090 | 0.101 | 0.142 | 0.157 | 0.172 |
| 3.88 | 0.016 | 0.127 | 0.143 | 0.179 | 0.170 | 0.191 |
| 4.12 | 0.028 | 0.199 | 0.211 | 0.233 | 0.216 | 0.204 |
| 4.38 | 0.008 | 0.318 | 0.322 | 0.310 | 0.260 | 0.217 |
| 4.62 | 0.008 | 0.450 | 0.424 | 0.375 | 0.267 | 0.228 |
| 4.88 | 0.338 | 0.483 | 0.416 | 0.367 | 0.267 | 0.228 |
| 5.12 | 1.248 | 0.410 | 0.332 | 0.318 | 0.262 | 0.214 |
| 5.38 | 0.766 | 0.336 | 0.275 | 0.258 | 0.231 | 0.180 |
| 5.62 | 0.670 | 0.270 | 0.227 | 0.189 | 0.194 | 0.145 |
| 5.88 | 0.309 | 0.187 | 0.165 | 0.138 | 0.158 | 0.120 |
| 6.12 | 0.024 | 0.112 | 0.115 | 0.099 | 0.111 | 0.099 |
| 6.38 | 0.000 | 0.065 | 0.083 | 0.068 | 0.070 | 0.080 |
| 6.62 | 0.000 | 0.040 | 0.060 | 0.049 | 0.050 | 0.059 |
| 6.88 | 0.000 | 0.028 | 0.043 | 0.036 | 0.041 | 0.044 |

The spectrum of I in 1/THz, smoothed by a Gaussian of σ = 0.15 THz, up to 6.9 THz and without the empty rows:

| THz | Harmonic | 300 K | 400 K | 475 K | 550 K | 650 K |
| --- | --- | --- | --- | --- | --- | --- |
| 0.12 | 0.008 | 0.008 | 0.010 | 0.012 | 0.017 | 0.024 |
| 0.38 | 0.035 | 0.061 | 0.065 | 0.070 | 0.084 | 0.095 |
| 0.62 | 0.154 | 0.181 | 0.186 | 0.193 | 0.204 | 0.216 |
| 0.88 | 0.304 | 0.299 | 0.301 | 0.309 | 0.307 | 0.322 |
| 1.12 | 0.344 | 0.348 | 0.346 | 0.345 | 0.350 | 0.356 |
| 1.38 | 0.339 | 0.350 | 0.355 | 0.338 | 0.349 | 0.341 |
| 1.62 | 0.357 | 0.320 | 0.325 | 0.301 | 0.310 | 0.310 |
| 1.88 | 0.257 | 0.222 | 0.227 | 0.219 | 0.235 | 0.251 |
| 2.12 | 0.072 | 0.128 | 0.154 | 0.160 | 0.181 | 0.196 |
| 2.38 | 0.059 | 0.129 | 0.162 | 0.164 | 0.182 | 0.178 |
| 2.62 | 0.132 | 0.173 | 0.196 | 0.196 | 0.202 | 0.184 |
| 2.88 | 0.180 | 0.215 | 0.225 | 0.220 | 0.216 | 0.194 |
| 3.12 | 0.239 | 0.243 | 0.240 | 0.229 | 0.216 | 0.199 |
| 3.38 | 0.266 | 0.247 | 0.233 | 0.231 | 0.208 | 0.199 |
| 3.62 | 0.262 | 0.245 | 0.216 | 0.228 | 0.193 | 0.187 |
| 3.88 | 0.292 | 0.211 | 0.177 | 0.182 | 0.154 | 0.153 |
| 4.12 | 0.284 | 0.128 | 0.114 | 0.113 | 0.106 | 0.113 |
| 4.38 | 0.069 | 0.063 | 0.072 | 0.078 | 0.080 | 0.087 |
| 4.62 | 0.002 | 0.052 | 0.066 | 0.074 | 0.075 | 0.073 |
| 4.88 | 0.015 | 0.076 | 0.077 | 0.081 | 0.076 | 0.061 |
| 5.12 | 0.093 | 0.097 | 0.077 | 0.076 | 0.068 | 0.051 |
| 5.38 | 0.112 | 0.084 | 0.059 | 0.056 | 0.051 | 0.043 |
| 5.62 | 0.077 | 0.047 | 0.034 | 0.034 | 0.034 | 0.035 |
| 5.88 | 0.035 | 0.020 | 0.019 | 0.020 | 0.022 | 0.027 |
| 6.12 | 0.004 | 0.010 | 0.012 | 0.013 | 0.015 | 0.021 |
| 6.38 | 0.000 | 0.007 | 0.009 | 0.010 | 0.011 | 0.015 |
| 6.62 | 0.000 | 0.005 | 0.007 | 0.007 | 0.008 | 0.011 |
| 6.88 | 0.000 | 0.004 | 0.005 | 0.005 | 0.006 | 0.008 |

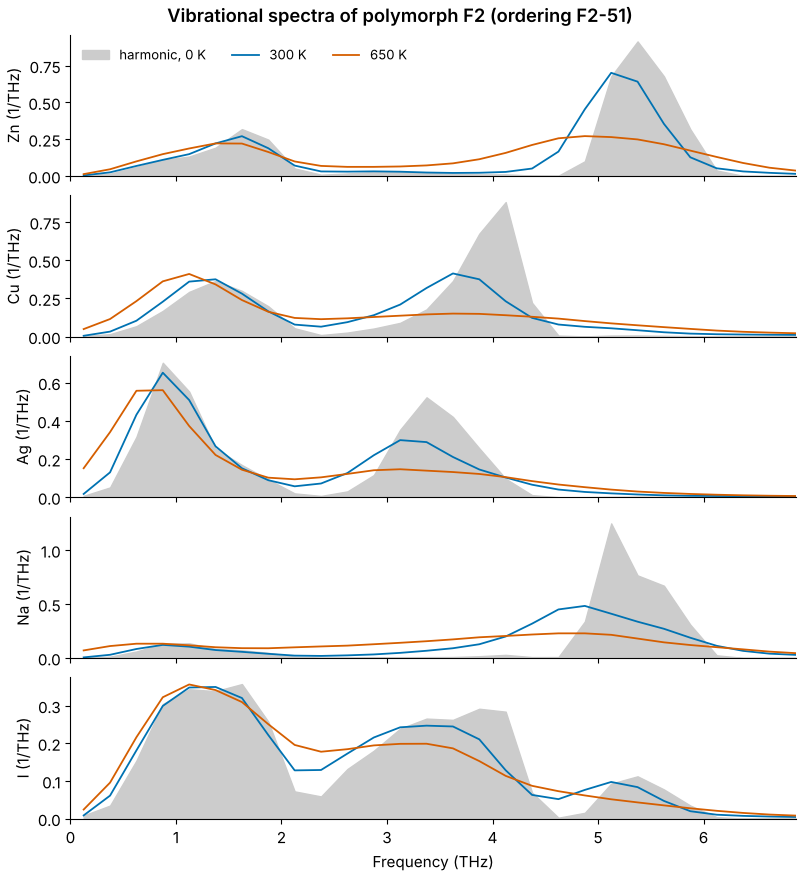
Each element's vibrational spectrum in polymorph F2 (ordering F2-51), from its velocities at 300 and 650 K, over the harmonic spectrum of the same box at 0 K (grey). Each curve has an area of 1.

Each element's mean frequency is the first moment of its spectrum before smoothing, from 0.2 THz to a quarter above the highest harmonic mode. Broad tails count in it, so it can rise while the peaks fall. The table has it in THz, with the error from the scatter between parts of the run, and its change from the harmonic one.

| Element | Harmonic | 300 K | 400 K | 475 K | 550 K | 650 K |
| --- | --- | --- | --- | --- | --- | --- |
| Zn | 4.22 | 4.07 ± 0.02 (−3.4%) | 3.90 ± 0.03 (−7.5%) | 3.96 ± 0.03 (−6.2%) | 3.88 ± 0.03 (−8.1%) | 3.76 ± 0.06 (−10.9%) |
| Cu | 2.96 | 2.78 ± 0.02 (−5.9%) | 2.69 ± 0.04 (−9.1%) | 2.67 ± 0.02 (−9.6%) | 2.59 ± 0.01 (−12.5%) | 2.59 ± 0.01 (−12.5%) |
| Ag | 2.15 | 2.07 ± 0.02 (−4.1%) | 2.03 ± 0.02 (−5.8%) | 1.99 ± 0.01 (−7.6%) | 1.96 ± 0.03 (−9.1%) | 1.92 ± 0.06 (−10.8%) |
| Na | 4.72 | 4.38 ± 0.03 (−7.2%) | 4.23 ± 0.04 (−10.4%) | 4.08 ± 0.02 (−13.6%) | 3.90 ± 0.02 (−17.4%) | 3.69 ± 0.06 (−21.9%) |
| I | 2.62 | 2.54 ± 0.01 (−3.1%) | 2.48 ± 0.02 (−5.4%) | 2.49 ± 0.01 (−5.0%) | 2.43 ± 0.02 (−7.2%) | 2.40 ± 0.02 (−8.5%) |

### Ordering F2-199

#### The box

Relaxed again in the learned potential, the cell has 42 atoms, with a = 11.415, b = 11.455 and c = 12.212 Å, α = 105.4°, β = 105.6° and γ = 106.6°. Its volume is 32.576 Å³ per atom, 0.6% less than in r²SCAN+rVV10. This is the smallest cell with its shortest edges, and all directions below refer to it.

| Atom | Element | x | y | z |
| --- | --- | --- | --- | --- |
| 1 | Zn | 0.4939 | 0.5058 | 0.2383 |
| 2 | Ag | 0.2530 | 0.2518 | 0.3761 |
| 3 | Cu | 0.5878 | 0.9173 | 0.3711 |
| 4 | Ag | 0.9188 | 0.5848 | 0.3689 |
| 5 | Zn | 0.1696 | 0.8390 | 0.7526 |
| 6 | Zn | 0.4961 | 0.5062 | 0.7650 |
| 7 | Zn | 0.8361 | 0.1551 | 0.7495 |
| 8 | Cu | 0.0030 | 0.9993 | 0.9970 |
| 9 | Cu | 0.3338 | 0.6741 | 0.0016 |
| 10 | Ag | 0.6642 | 0.3220 | 0.9952 |
| 11 | Cu | 0.0031 | 0.0024 | 0.5035 |
| 12 | Ag | 0.3398 | 0.6786 | 0.5033 |
| 13 | Na | 0.6605 | 0.3293 | 0.4936 |
| 14 | Zn | 0.1761 | 0.8430 | 0.2505 |
| 15 | Zn | 0.8373 | 0.1561 | 0.2446 |
| 16 | Cu | 0.2465 | 0.2501 | 0.8732 |
| 17 | Cu | 0.5873 | 0.9115 | 0.8785 |
| 18 | Ag | 0.9162 | 0.5872 | 0.8789 |
| 19 | I | 0.2841 | 0.4614 | 0.2949 |
| 20 | I | 0.4450 | 0.2851 | 0.0656 |
| 21 | I | 0.2176 | 0.0382 | 0.1743 |
| 22 | I | 0.3869 | 0.9024 | 0.4411 |
| 23 | I | 0.6152 | 0.1021 | 0.2790 |
| 24 | I | 0.7975 | 0.9500 | 0.0601 |
| 25 | I | 0.5469 | 0.7143 | 0.1816 |
| 26 | I | 0.6984 | 0.5683 | 0.4340 |
| 27 | I | 0.9660 | 0.8084 | 0.3069 |
| 28 | I | 0.1371 | 0.6277 | 0.0779 |
| 29 | I | 0.8944 | 0.3632 | 0.1844 |
| 30 | I | 0.0329 | 0.2122 | 0.4459 |
| 31 | I | 0.2839 | 0.4610 | 0.8173 |
| 32 | I | 0.4483 | 0.2873 | 0.5928 |
| 33 | I | 0.2130 | 0.0445 | 0.6889 |
| 34 | I | 0.3784 | 0.8798 | 0.9377 |
| 35 | I | 0.6190 | 0.1032 | 0.7954 |
| 36 | I | 0.7905 | 0.9515 | 0.5583 |
| 37 | I | 0.5589 | 0.7069 | 0.6981 |
| 38 | I | 0.7037 | 0.5585 | 0.9556 |
| 39 | I | 0.9552 | 0.7999 | 0.8015 |
| 40 | I | 0.1250 | 0.6211 | 0.5794 |
| 41 | I | 0.8963 | 0.3654 | 0.6968 |
| 42 | I | 0.0430 | 0.2089 | 0.9408 |

It was repeated 2×2×2 times, which gives 336 atoms and a box 20.3 Å wide at its narrowest. The time step was 3 fs, set by the lightest atom.

#### Heating until it flows

Three independent runs began at 100 K and were heated at 20 K/ps at zero pressure, with the cell free to change size and shape. The first run's table has every element. Each row is a mean over 2 ps. An element's order is the projection of its 20 strongest Bragg amplitudes on those of the crystal at rest, Re Σ F(hkl) F₀(hkl)* / Σ |F₀(hkl)|². Vibration lowers it gently, and melting takes it to 0. Its move is the mean squared shift, in Å², of its atoms' mean positions since two rows before. The order counts as lost from where its mean over the atoms stays under 0.25, which sliding layers or turning groups can bring about too. The box flows from where every element's move stays over 1.5 Å².

| T (K) | Enthalpy (meV/atom) | V (Å³/atom) | Zn order | Ag order | Cu order | Na order | I order | Mean order | Zn move | Ag move | Cu move | Na move | I move |
| --- | --- | --- | --- | --- | --- | --- | --- | --- | --- | --- | --- | --- | --- |
| 120 | 0.0 | 32.762 | 0.99 | 0.96 | 0.97 | 0.99 | 0.97 | 0.97 | 0.00 | 0.00 | 0.00 | 0.00 | 0.00 |
| 160 | 10.3 | 32.819 | 0.98 | 0.95 | 0.96 | 0.99 | 0.96 | 0.96 | 0.00 | 0.00 | 0.00 | 0.00 | 0.00 |
| 199 | 19.9 | 32.967 | 0.98 | 0.94 | 0.94 | 0.99 | 0.95 | 0.95 | 0.00 | 0.00 | 0.00 | 0.01 | 0.00 |
| 239 | 31.0 | 32.872 | 0.97 | 0.91 | 0.94 | 0.98 | 0.94 | 0.94 | 0.00 | 0.01 | 0.00 | 0.01 | 0.00 |
| 279 | 42.2 | 33.026 | 0.97 | 0.90 | 0.91 | 0.98 | 0.92 | 0.93 | 0.00 | 0.01 | 0.01 | 0.01 | 0.00 |
| 319 | 53.2 | 33.030 | 0.97 | 0.87 | 0.90 | 0.97 | 0.91 | 0.92 | 0.00 | 0.01 | 0.01 | 0.02 | 0.00 |
| 358 | 66.3 | 33.124 | 0.96 | 0.85 | 0.89 | 0.96 | 0.90 | 0.90 | 0.00 | 0.02 | 0.01 | 0.03 | 0.00 |
| 398 | 75.9 | 33.250 | 0.95 | 0.85 | 0.86 | 0.96 | 0.89 | 0.89 | 0.00 | 0.02 | 0.02 | 0.03 | 0.01 |
| 438 | 84.8 | 33.496 | 0.95 | 0.81 | 0.85 | 0.94 | 0.88 | 0.88 | 0.00 | 0.04 | 0.02 | 0.13 | 0.01 |
| 478 | 99.6 | 33.594 | 0.94 | 0.79 | 0.83 | 0.92 | 0.87 | 0.87 | 0.01 | 0.05 | 0.03 | 0.25 | 0.01 |
| 518 | 110.4 | 33.569 | 0.94 | 0.79 | 0.82 | 0.93 | 0.85 | 0.85 | 0.01 | 0.04 | 0.03 | 0.18 | 0.01 |
| 557 | 126.4 | 34.000 | 0.92 | 0.72 | 0.77 | 0.89 | 0.83 | 0.82 | 0.01 | 0.12 | 0.06 | 0.55 | 0.01 |
| 597 | 133.9 | 33.829 | 0.92 | 0.72 | 0.78 | 0.88 | 0.83 | 0.83 | 0.01 | 0.10 | 0.05 | 0.42 | 0.01 |
| 637 | 149.4 | 33.992 | 0.92 | 0.71 | 0.73 | 0.93 | 0.82 | 0.81 | 0.01 | 0.15 | 0.08 | 0.34 | 0.02 |
| 677 | 162.8 | 34.068 | 0.91 | 0.67 | 0.69 | 0.84 | 0.80 | 0.78 | 0.02 | 0.16 | 0.29 | 0.26 | 0.02 |
| 716 | 176.9 | 33.945 | 0.91 | 0.64 | 0.67 | 0.81 | 0.79 | 0.77 | 0.02 | 0.22 | 0.27 | 0.53 | 0.02 |
| 756 | 188.3 | 34.662 | 0.89 | 0.60 | 0.58 | 0.79 | 0.77 | 0.74 | 0.05 | 0.55 | 1.20 | 1.10 | 0.04 |
| 796 | 214.2 | 34.934 | 0.87 | 0.48 | 0.50 | 0.64 | 0.73 | 0.68 | 0.07 | 1.90 | 2.40 | 3.47 | 0.05 |
| 836 | 223.2 | 35.190 | 0.85 | 0.40 | 0.50 | 0.50 | 0.72 | 0.66 | 0.10 | 4.05 | 1.98 | 7.05 | 0.06 |
| 876 | 248.2 | 35.461 | 0.82 | 0.29 | 0.40 | 0.35 | 0.68 | 0.61 | 0.18 | 5.24 | 3.34 | 15.44 | 0.09 |
| 915 | 263.4 | 36.114 | 0.74 | 0.29 | 0.29 | 0.27 | 0.64 | 0.55 | 0.51 | 9.42 | 6.69 | 13.80 | 0.17 |
| 955 | 296.2 | 36.404 | 0.63 | 0.18 | 0.22 | 0.23 | 0.55 | 0.46 | 1.08 | 13.34 | 7.58 | 7.90 | 0.24 |
| 995 | 300.0 | 36.645 | 0.61 | 0.15 | 0.18 | 0.07 | 0.51 | 0.42 | 1.12 | 12.24 | 7.50 | 16.02 | 0.34 |
| 1035 | 318.0 | 37.396 | 0.54 | 0.10 | 0.16 | 0.06 | 0.47 | 0.38 | 1.99 | 14.91 | 10.61 | 20.60 | 0.57 |
| 1074 | 348.5 | 37.823 | 0.43 | 0.06 | 0.09 | 0.00 | 0.33 | 0.27 | 2.35 | 15.27 | 10.06 | 19.17 | 1.05 |
| 1114 | 380.3 | 38.842 | 0.22 | 0.02 | 0.03 | 0.03 | 0.14 | 0.12 | 3.51 | 19.10 | 15.72 | 15.99 | 2.44 |
| 1154 | 385.9 | 39.839 | 0.03 | -0.01 | 0.01 | 0.04 | 0.04 | 0.03 | 6.52 | 21.44 | 19.88 | 23.92 | 5.44 |
| 1194 | 399.4 | 40.587 | 0.02 | 0.01 | 0.01 | -0.01 | 0.00 | 0.00 | 8.18 | 18.53 | 19.96 | 40.46 | 7.23 |
| 1234 | 411.0 | 41.365 | 0.04 | 0.00 | 0.01 | 0.00 | 0.01 | 0.01 | 10.17 | 15.95 | 16.21 | 28.19 | 8.85 |
| 1273 | 427.6 | 42.389 | -0.01 | 0.02 | 0.01 | -0.04 | -0.01 | 0.00 | 9.42 | 17.74 | 20.62 | 32.12 | 9.80 |

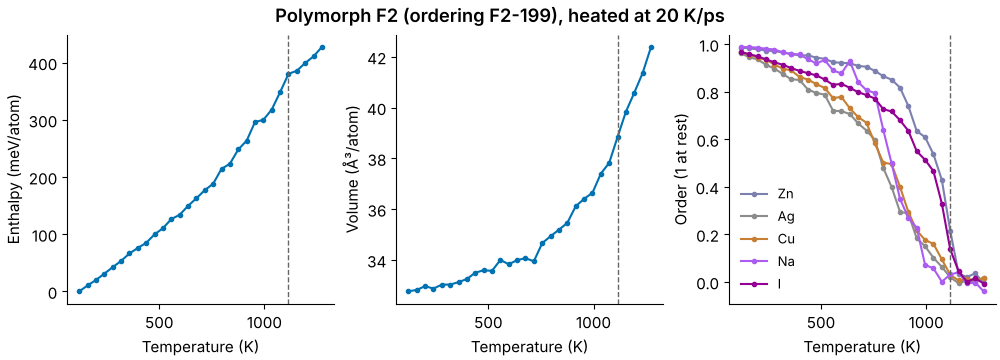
The enthalpy (from the first point), volume and each element's order as polymorph F2 (ordering F2-199) is heated at 20 K/ps in the learned potential. The dashed line, at 1114 K, is where the order's mean over the atoms falls under 0.25 for good.

Heated at 20 K/ps, the crystal lost its order at about 1114 K and flowed from there. A perfect crystal with no surface superheats at this rate, so it would melt below where it flowed.

Another run, with the order's mean over the atoms, and the least move among the elements:

| T (K) | Enthalpy (meV/atom) | V (Å³/atom) | Mean order | Move |
| --- | --- | --- | --- | --- |
| 120 | 0.0 | 32.784 | 0.97 | 0.00 |
| 160 | 10.4 | 32.678 | 0.96 | 0.00 |
| 199 | 22.0 | 32.873 | 0.95 | 0.00 |
| 239 | 31.9 | 33.003 | 0.94 | 0.00 |
| 279 | 41.7 | 32.915 | 0.93 | 0.00 |
| 319 | 55.1 | 33.097 | 0.92 | 0.00 |
| 358 | 66.2 | 33.029 | 0.91 | 0.00 |
| 398 | 74.9 | 33.196 | 0.90 | 0.00 |
| 438 | 87.6 | 33.355 | 0.89 | 0.00 |
| 478 | 100.8 | 33.531 | 0.88 | 0.01 |
| 518 | 111.1 | 33.646 | 0.86 | 0.01 |
| 557 | 124.8 | 33.666 | 0.85 | 0.01 |
| 597 | 137.9 | 33.901 | 0.83 | 0.01 |
| 637 | 148.8 | 33.889 | 0.79 | 0.02 |
| 677 | 164.4 | 34.120 | 0.76 | 0.03 |
| 716 | 182.6 | 34.175 | 0.74 | 0.03 |
| 756 | 195.0 | 34.278 | 0.74 | 0.04 |
| 796 | 215.5 | 34.690 | 0.68 | 0.06 |
| 836 | 233.8 | 35.593 | 0.64 | 0.09 |
| 876 | 236.5 | 35.283 | 0.63 | 0.09 |
| 915 | 265.7 | 35.736 | 0.55 | 0.15 |
| 955 | 278.3 | 35.981 | 0.49 | 0.23 |
| 995 | 303.5 | 36.669 | 0.39 | 0.34 |
| 1035 | 321.1 | 37.124 | 0.36 | 0.39 |
| 1074 | 336.7 | 37.410 | 0.32 | 0.56 |
| 1114 | 363.5 | 37.960 | 0.19 | 1.57 |
| 1154 | 377.0 | 38.628 | 0.07 | 3.30 |
| 1194 | 404.1 | 40.131 | 0.01 | 5.45 |
| 1234 | 412.6 | 41.504 | 0.00 | 6.35 |
| 1273 | 433.4 | 41.982 | -0.01 | 7.61 |

Another run, with the order's mean over the atoms, and the least move among the elements:

| T (K) | Enthalpy (meV/atom) | V (Å³/atom) | Mean order | Move |
| --- | --- | --- | --- | --- |
| 120 | 0.0 | 32.689 | 0.97 | 0.00 |
| 160 | 10.4 | 32.817 | 0.96 | 0.00 |
| 199 | 21.4 | 32.997 | 0.95 | 0.00 |
| 239 | 32.9 | 33.017 | 0.94 | 0.00 |
| 279 | 40.1 | 33.070 | 0.93 | 0.00 |
| 319 | 52.1 | 33.158 | 0.91 | 0.00 |
| 358 | 64.0 | 33.242 | 0.90 | 0.00 |
| 398 | 73.5 | 33.394 | 0.89 | 0.00 |
| 438 | 85.4 | 33.395 | 0.89 | 0.00 |
| 478 | 95.8 | 33.399 | 0.88 | 0.01 |
| 518 | 115.6 | 33.598 | 0.85 | 0.01 |
| 557 | 123.3 | 33.631 | 0.84 | 0.01 |
| 597 | 134.4 | 33.821 | 0.82 | 0.01 |
| 637 | 156.2 | 33.609 | 0.78 | 0.02 |
| 677 | 165.1 | 34.024 | 0.78 | 0.02 |
| 716 | 173.1 | 34.137 | 0.77 | 0.03 |
| 756 | 193.1 | 34.259 | 0.74 | 0.03 |
| 796 | 209.1 | 34.925 | 0.69 | 0.05 |
| 836 | 238.7 | 35.160 | 0.61 | 0.09 |
| 876 | 249.2 | 35.629 | 0.59 | 0.09 |
| 915 | 267.0 | 35.836 | 0.55 | 0.14 |
| 955 | 288.2 | 36.274 | 0.50 | 0.17 |
| 995 | 303.9 | 36.548 | 0.45 | 0.30 |
| 1035 | 324.4 | 37.722 | 0.40 | 0.41 |
| 1074 | 347.1 | 37.806 | 0.29 | 1.01 |
| 1114 | 368.5 | 37.938 | 0.25 | 0.75 |
| 1154 | 380.8 | 39.081 | 0.13 | 1.75 |
| 1194 | 387.5 | 40.229 | 0.04 | 3.75 |
| 1234 | 409.1 | 41.102 | 0.02 | 4.77 |
| 1273 | 427.1 | 41.587 | 0.00 | 6.11 |
| 1313 | 446.4 | 42.090 | 0.00 | 7.19 |

Read in the same way, the runs give:

| Run | Order lost (K) | Flows (K) |
| --- | --- | --- |
| 1 | 1114 | 1114 |
| 2 | 1114 | 1114 |
| 3 | 1154 | 1154 |

Over 3 independent heating runs the order was lost at 1128 ± 20 K. That error is the runs' scatter, and leaves out the potential's own. It is the standard error of the mean, or half the step between rows if that is larger.

#### The crystal beside its own melt

A second copy of the box was melted, and cooled to 800 K. That melt and the crystal were each followed there for 8 ps at zero pressure. The enthalpy is from the crystal at rest. Errors are from five blocks, and are doubled, since blocks so short are correlated.

|  | Enthalpy (meV/atom) | V (Å³/atom) |
| --- | --- | --- |
| Crystal | 258.0 ± 5.8 | 35.281 ± 0.293 |
| Melt | 310.0 ± 2.6 | 39.662 ± 0.564 |

So the heat of melting at that temperature is 310.0 − 258.0 = 52 ± 6 meV per atom, and the volume changes by 39.662/35.281 − 1 = 12%. A melt that is thick at that temperature may not have had time to settle, which those errors leave out.

A surface takes away the barrier to melting, so such a melt was stacked on a slab of the crystal 44.8 Å thick, cut across the c axis where that leaves the least dipole. That gave 1008 atoms, 71.1 Å long, with two interfaces of 524 Å². Copies settled for 4 ps at each temperature and then ran for 40 ps at zero pressure. Melting takes up heat and freezing gives it out, so the enthalpy shows which side grows. The table has it in meV per atom, from the mean of each run's first three values.

| Time (ps) | 620 K | 700 K | 780 K | 860 K | 940 K | 1010 K |
| --- | --- | --- | --- | --- | --- | --- |
| 1 | 0.7 | -0.1 | -2.1 | -2.6 | -3.5 | -7.4 |
| 3 | -1.0 | 0.9 | 3.0 | 1.8 | 0.2 | 3.4 |
| 5 | 0.3 | -0.8 | -0.9 | 0.8 | 3.3 | 4.0 |
| 7 | 0.9 | -0.6 | 1.7 | 3.1 | 10.7 | 7.0 |
| 9 | 0.8 | -0.4 | 0.3 | 6.3 | 9.4 | 10.3 |
| 11 | -1.4 | -0.6 | 0.6 | 7.3 | 21.1 | 16.3 |
| 13 | 0.1 | -5.0 | -0.2 | 8.9 | 19.6 | 18.1 |
| 15 | 0.2 | -3.5 | 3.7 | 2.8 | 12.5 | 12.0 |
| 17 | 0.4 | -6.3 | 5.0 | 6.6 | 17.3 | 14.1 |
| 19 | -0.5 | -3.3 | 6.6 | 7.5 | 16.5 | 11.6 |
| 21 | -1.3 | -1.3 | 5.2 | 8.2 | 20.6 | 17.9 |
| 23 | -0.7 | 1.7 | 5.2 | 11.5 | 16.1 | 20.5 |
| 25 | -0.3 | 2.5 | 6.7 | 12.9 | 22.6 | 19.3 |
| 27 | -2.7 | 5.3 | 10.5 | 15.0 | 25.8 | 16.8 |
| 29 | -3.2 | 4.3 | 12.2 | 21.1 | 25.4 | 12.8 |
| 31 | -2.3 | 4.1 | 15.3 | 20.2 | 25.7 | 9.3 |
| 33 | -1.9 | 4.0 | 11.3 | 26.1 | 23.1 | 17.0 |
| 35 | 1.6 | 6.1 | 14.0 | 27.7 | 26.3 | 11.1 |
| 37 | -0.8 | 5.2 | 13.8 | 26.0 | 27.3 | 16.3 |
| 39 | 2.5 | 2.9 | 15.7 | 24.3 | 23.4 | 16.6 |

The mean of the last three values, over the heat of melting of 52 meV per atom, is the run's rise, which is about the share of the box that melted between those times. It misses what melted sooner, so it can be small in a hot run whose slab has gone. Its error is from the scatter between successive values, taken 1.6 times since they are correlated. The table also gives the share of each element's atoms in the slab that ended within 1.5 Å of where they began, and the share of the melt's atoms within 0.7 Å of the crystal's lattice, carried on beyond its faces, at the start and at the end. A run melts if its rise is over 6% and over twice its error. If instead no element kept 30% of its places, its slab counts as gone, by melting while it settled, provided that a colder run melted. Otherwise it has only left its places, as sliding would do too. It grows if half the melt ends on the lattice, or if the enthalpy fell by 6% and the share on the lattice rose by 10 points, since a cold melt also gives out heat by relaxing.

| T (K) | Rise (%) | Zn kept (%) | Ag kept (%) | Cu kept (%) | Na kept (%) | I kept (%) | Melt on the lattice (%) | Verdict |
| --- | --- | --- | --- | --- | --- | --- | --- | --- |
| 620 | 2 ± 3 | 89 | 48 | 66 | 25 | 97 | 2 to 6 | steady |
| 700 | 9 ± 3 | 80 | 24 | 36 | 19 | 89 | 3 to 1 | melts |
| 780 | 28 ± 4 | 59 | 5 | 11 | 0 | 71 | 1 to 0 | melts |
| 860 | 50 ± 5 | 9 | 0 | 0 | 0 | 16 | 2 to 0 | melts |
| 940 | 49 ± 8 | 2 | 0 | 0 | 0 | 5 | 2 to 1 | melts |
| 1010 | 28 ± 8 | 2 | 0 | 0 | 0 | 1 | 1 to 2 | melts |

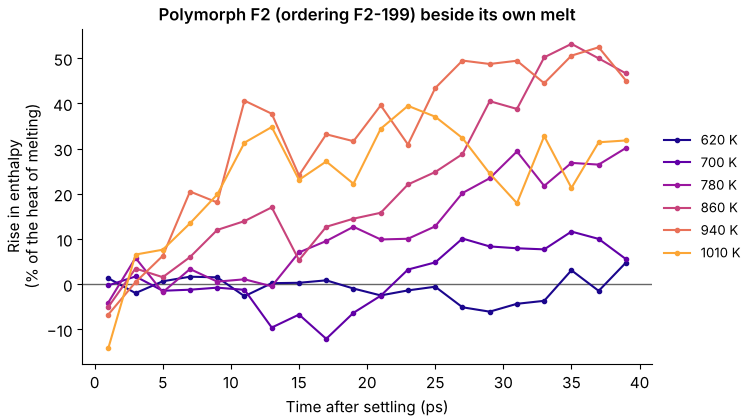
The enthalpy of a box of polymorph F2 (ordering F2-199) and its melt against time, at 6 temperatures, from each run's start and as a share of the heat of melting. A rising line is melting, and a falling one is growth or a relaxing melt. A level line is a slab that neither melts nor grows, or one that has already gone.

Beside its own melt it melted from 700 K, and at 620 K did not clearly melt in 40 ps. It was never seen to grow, so the melting point may be well below 700 K, and below runs in which the slab stood. A complex crystal grows far more slowly than it melts, and a slab this thin can melt a little below the bulk. This is melting to a liquid of the same composition, and a real sample may first split into other compounds, which takes longer than any of these runs.

#### Runs at fixed temperatures

Independent runs began from the crystal at rest. Each settled for 10 ps and was measured for 20 ps at zero pressure, and then ran for 20 ps in its mean cell with a weak thermostat, so that the vibrations are undisturbed. The temperatures were chosen from the runs above. The enthalpy is measured from the crystal at rest, and errors are from five blocks.

| T set (K) | T found (K) | Enthalpy (meV/atom) | V (Å³/atom) | a (Å) | b (Å) | c (Å) | α (°) | β (°) | γ (°) |
| --- | --- | --- | --- | --- | --- | --- | --- | --- | --- |
| 300 | 303 | 81.1 ± 0.7 | 33.224 ± 0.039 | 11.465 ± 0.018 | 11.544 ± 0.011 | 12.276 ± 0.010 | 105.33 ± 0.08 | 105.59 ± 0.04 | 106.43 ± 0.22 |
| 400 | 403 | 109.2 ± 1.0 | 33.405 ± 0.063 | 11.544 ± 0.020 | 11.592 ± 0.009 | 12.249 ± 0.013 | 105.52 ± 0.15 | 105.56 ± 0.14 | 106.69 ± 0.22 |
| 475 | 472 | 129.1 ± 0.8 | 33.519 ± 0.043 | 11.545 ± 0.016 | 11.594 ± 0.030 | 12.299 ± 0.050 | 105.65 ± 0.09 | 105.58 ± 0.20 | 106.65 ± 0.17 |
| 550 | 542 | 153.7 ± 2.2 | 33.734 ± 0.058 | 11.591 ± 0.005 | 11.593 ± 0.015 | 12.361 ± 0.008 | 105.30 ± 0.15 | 105.84 ± 0.11 | 107.05 ± 0.28 |
| 650 | 656 | 193.9 ± 2.2 | 34.312 ± 0.073 | 11.678 ± 0.005 | 11.657 ± 0.024 | 12.412 ± 0.021 | 105.08 ± 0.04 | 105.38 ± 0.17 | 107.70 ± 0.11 |

A run that is still changing shows a drift. These are successive tenths of each measured stretch, as the enthalpy in meV per atom and V in Å³ per atom.

| Tenth | 300 K | 400 K | 475 K | 550 K | 650 K |
| --- | --- | --- | --- | --- | --- |
| 1 | 80.2, 33.204 | 106.2, 33.360 | 125.5, 33.277 | 156.4, 33.647 | 194.9, 34.637 |
| 2 | 80.4, 33.260 | 106.7, 33.355 | 126.8, 33.556 | 155.0, 33.514 | 193.8, 34.241 |
| 3 | 83.7, 33.381 | 109.6, 33.435 | 131.2, 33.759 | 159.5, 33.730 | 190.1, 34.187 |
| 4 | 83.5, 33.181 | 104.8, 33.668 | 130.2, 33.414 | 159.1, 33.933 | 188.6, 33.982 |
| 5 | 79.6, 33.205 | 108.9, 33.737 | 128.5, 33.395 | 159.0, 33.880 | 186.1, 34.166 |
| 6 | 79.1, 33.347 | 112.4, 33.379 | 131.8, 33.548 | 152.0, 33.927 | 193.8, 34.216 |
| 7 | 82.3, 33.367 | 111.7, 33.360 | 130.4, 33.691 | 147.1, 33.912 | 194.3, 34.392 |
| 8 | 79.5, 33.153 | 110.0, 33.246 | 130.3, 33.608 | 146.3, 33.440 | 194.0, 34.453 |
| 9 | 80.4, 32.984 | 110.9, 33.302 | 130.0, 33.489 | 144.5, 33.555 | 198.2, 34.378 |
| 10 | 81.8, 33.158 | 110.5, 33.207 | 126.5, 33.457 | 158.5, 33.806 | 205.3, 34.468 |

Straight lines were put through the runs at 300, 400 and 475 K. They take the two coldest runs, and further ones for as long as the framework stands, no element diffuses and the relaxed frame stays within 3 meV per atom of the coldest's (below). A line's slope is Σ (T − T̄) y / Σ (T − T̄)², where T is the temperature found and Σ (T − T̄)² = 14441 K². With y = ln V, the volume's expansion is 0.758/14441 = 52 ± 10 × 10⁻⁶/K. The same for a, b and c gives 43 ± 18, 26 ± 15 and 9 ± 23 × 10⁻⁶/K. With y the enthalpy in meV, the heat capacity is 4102/14441 = 0.2841 meV/K per atom, or 3.30 ± 0.08 k. The errors are from the blocks' errors, or from the points' scatter about the line where that is larger. These are means over that range with classical nuclei, and a classical harmonic crystal has exactly 3 k.

#### Whether it survives

The last frame of each run was relaxed at 0 K, cell and all. A crystal that only vibrated returns to its starting energy, one that gathered defects ends above it, and an end below it is a lower structure or distortion that this box can hold. The framework counts as standing if the order's mean over the atoms is over 0.2 and some element's is over 0.3.

| T (K) | Zn order | Ag order | Cu order | Na order | I order | Mean order | Relaxed energy (meV/atom) | Relaxed V (Å³/atom) | Atoms off their sites |
| --- | --- | --- | --- | --- | --- | --- | --- | --- | --- |
| 300 | 0.97 | 0.89 | 0.91 | 0.98 | 0.92 | 0.93 | 0.0 | 32.576 | 0 |
| 400 | 0.95 | 0.85 | 0.86 | 0.95 | 0.90 | 0.89 | 0.0 | 32.576 | 0 |
| 475 | 0.94 | 0.82 | 0.84 | 0.90 | 0.87 | 0.87 | 0.0 | 32.579 | 0 |
| 550 | 0.92 | 0.72 | 0.76 | 0.83 | 0.84 | 0.83 | 5.0 | 32.555 | 3 Ag, 2 Cu, 3 Na |
| 650 | 0.89 | 0.47 | 0.52 | 0.35 | 0.78 | 0.71 | 15.9 | 32.672 | 12 Ag, 18 Cu, 6 Na |

The framework stood for 50 ps at 300, 400, 475, 550 and 650 K. Relaxed at 0 K, the last frame from 300, 400 and 475 K returned to the starting structure. That from 650 K ended 15.9 meV per atom above the starting structure, with 36 atoms more than 0.7 Å from any starting site of their element, and 550 K gave a higher state too. Ag diffused through the standing framework at 650 K, with D = 6.2 × 10⁻⁶ cm²/s at 650 K. Most Ag atoms were at some time over 1 Å from their first site at 550 K, though no D was resolved. Wide swings, groups that turn or tilt, and a few hops can each do that. Cu diffused through the standing framework at 650 K, with D = 4.2 × 10⁻⁶ cm²/s at 650 K. Most Na atoms were at some time over 1 Å from their first site at 400, 475, 550 and 650 K, though no D was resolved. Wide swings, groups that turn or tilt, and a few hops can each do that.

#### Thermal motion

The atoms' paths were followed over the last 40 ps of each run.

The mean squared displacement of Zn, in Å²:

| Time (ps) | 300 K | 400 K | 475 K | 550 K | 650 K |
| --- | --- | --- | --- | --- | --- |
| 0.05 | 0.025 | 0.035 | 0.040 | 0.046 | 0.056 |
| 0.10 | 0.063 | 0.087 | 0.101 | 0.120 | 0.147 |
| 0.15 | 0.080 | 0.111 | 0.134 | 0.163 | 0.209 |
| 0.26 | 0.153 | 0.205 | 0.247 | 0.294 | 0.370 |
| 0.46 | 0.184 | 0.248 | 0.311 | 0.385 | 0.516 |
| 0.77 | 0.151 | 0.208 | 0.285 | 0.360 | 0.513 |
| 1.33 | 0.120 | 0.174 | 0.232 | 0.309 | 0.453 |
| 2.29 | 0.135 | 0.182 | 0.230 | 0.298 | 0.446 |
| 3.98 | 0.130 | 0.184 | 0.229 | 0.311 | 0.469 |
| 6.02 | 0.135 | 0.188 | 0.234 | 0.324 | 0.491 |
| 8.01 | 0.133 | 0.192 | 0.244 | 0.333 | 0.483 |
| 10.00 | 0.134 | 0.197 | 0.240 | 0.322 | 0.487 |
| 11.98 | 0.133 | 0.196 | 0.235 | 0.323 | 0.480 |
| 13.97 | 0.134 | 0.194 | 0.255 | 0.324 | 0.499 |
| 16.01 | 0.129 | 0.189 | 0.239 | 0.324 | 0.539 |

The mean squared displacement of Ag, in Å²:

| Time (ps) | 300 K | 400 K | 475 K | 550 K | 650 K |
| --- | --- | --- | --- | --- | --- |
| 0.05 | 0.017 | 0.023 | 0.028 | 0.032 | 0.038 |
| 0.10 | 0.059 | 0.079 | 0.096 | 0.113 | 0.134 |
| 0.15 | 0.110 | 0.148 | 0.182 | 0.215 | 0.258 |
| 0.26 | 0.210 | 0.291 | 0.368 | 0.445 | 0.549 |
| 0.46 | 0.412 | 0.577 | 0.752 | 0.941 | 1.208 |
| 0.77 | 0.389 | 0.579 | 0.829 | 1.193 | 1.757 |
| 1.33 | 0.216 | 0.329 | 0.493 | 0.940 | 1.768 |
| 2.29 | 0.272 | 0.398 | 0.590 | 1.072 | 2.190 |
| 3.98 | 0.265 | 0.414 | 0.573 | 1.236 | 2.754 |
| 6.02 | 0.271 | 0.393 | 0.589 | 1.421 | 3.560 |
| 8.01 | 0.279 | 0.417 | 0.605 | 1.573 | 4.253 |
| 10.00 | 0.282 | 0.430 | 0.585 | 1.722 | 5.001 |
| 11.98 | 0.266 | 0.438 | 0.598 | 1.845 | 5.700 |
| 13.97 | 0.267 | 0.462 | 0.614 | 1.906 | 6.372 |
| 16.01 | 0.275 | 0.423 | 0.593 | 2.020 | 7.306 |

The mean squared displacement of Cu, in Å²:

| Time (ps) | 300 K | 400 K | 475 K | 550 K | 650 K |
| --- | --- | --- | --- | --- | --- |
| 0.05 | 0.028 | 0.038 | 0.045 | 0.051 | 0.062 |
| 0.10 | 0.090 | 0.122 | 0.143 | 0.164 | 0.202 |
| 0.15 | 0.149 | 0.204 | 0.242 | 0.284 | 0.359 |
| 0.26 | 0.230 | 0.332 | 0.405 | 0.505 | 0.690 |
| 0.46 | 0.329 | 0.480 | 0.605 | 0.790 | 1.193 |
| 0.77 | 0.223 | 0.336 | 0.470 | 0.654 | 1.253 |
| 1.33 | 0.226 | 0.359 | 0.466 | 0.672 | 1.355 |
| 2.29 | 0.223 | 0.329 | 0.434 | 0.652 | 1.634 |
| 3.98 | 0.220 | 0.343 | 0.449 | 0.710 | 2.090 |
| 6.02 | 0.240 | 0.338 | 0.454 | 0.775 | 2.611 |
| 8.01 | 0.231 | 0.350 | 0.463 | 0.781 | 3.071 |
| 10.00 | 0.228 | 0.359 | 0.443 | 0.786 | 3.701 |
| 11.98 | 0.231 | 0.365 | 0.451 | 0.816 | 4.042 |
| 13.97 | 0.229 | 0.359 | 0.457 | 0.828 | 4.589 |
| 16.01 | 0.223 | 0.377 | 0.437 | 0.867 | 5.133 |

The mean squared displacement of Na, in Å²:

| Time (ps) | 300 K | 400 K | 475 K | 550 K | 650 K |
| --- | --- | --- | --- | --- | --- |
| 0.05 | 0.071 | 0.097 | 0.114 | 0.124 | 0.155 |
| 0.10 | 0.159 | 0.230 | 0.280 | 0.315 | 0.411 |
| 0.15 | 0.164 | 0.262 | 0.342 | 0.413 | 0.569 |
| 0.26 | 0.282 | 0.425 | 0.561 | 0.668 | 0.880 |
| 0.46 | 0.452 | 0.732 | 1.018 | 1.227 | 1.590 |
| 0.77 | 0.413 | 0.790 | 1.241 | 1.648 | 2.269 |
| 1.33 | 0.311 | 0.715 | 1.125 | 1.998 | 3.003 |
| 2.29 | 0.330 | 0.786 | 1.106 | 2.352 | 3.549 |
| 3.98 | 0.331 | 0.790 | 1.143 | 2.720 | 3.978 |
| 6.02 | 0.353 | 0.826 | 1.153 | 2.996 | 4.923 |
| 8.01 | 0.366 | 0.807 | 1.096 | 3.246 | 5.108 |
| 10.00 | 0.313 | 0.821 | 1.111 | 3.318 | 5.591 |
| 11.98 | 0.312 | 0.752 | 1.187 | 3.472 | 6.082 |
| 13.97 | 0.359 | 0.719 | 1.405 | 3.406 | 7.042 |
| 16.01 | 0.356 | 0.769 | 1.255 | 3.888 | 7.469 |

The mean squared displacement of I, in Å²:

| Time (ps) | 300 K | 400 K | 475 K | 550 K | 650 K |
| --- | --- | --- | --- | --- | --- |
| 0.05 | 0.014 | 0.019 | 0.023 | 0.027 | 0.032 |
| 0.10 | 0.047 | 0.063 | 0.075 | 0.088 | 0.108 |
| 0.15 | 0.081 | 0.110 | 0.131 | 0.155 | 0.192 |
| 0.26 | 0.133 | 0.182 | 0.222 | 0.267 | 0.337 |
| 0.46 | 0.197 | 0.266 | 0.334 | 0.403 | 0.516 |
| 0.77 | 0.167 | 0.230 | 0.315 | 0.384 | 0.512 |
| 1.33 | 0.123 | 0.180 | 0.240 | 0.312 | 0.422 |
| 2.29 | 0.136 | 0.185 | 0.240 | 0.303 | 0.417 |
| 3.98 | 0.131 | 0.191 | 0.237 | 0.313 | 0.438 |
| 6.02 | 0.137 | 0.189 | 0.244 | 0.325 | 0.452 |
| 8.01 | 0.139 | 0.195 | 0.247 | 0.336 | 0.441 |
| 10.00 | 0.136 | 0.199 | 0.247 | 0.329 | 0.436 |
| 11.98 | 0.136 | 0.204 | 0.251 | 0.327 | 0.437 |
| 13.97 | 0.137 | 0.199 | 0.258 | 0.324 | 0.465 |
| 16.01 | 0.138 | 0.197 | 0.251 | 0.333 | 0.469 |

U is the variance of an atom's position along one direction, for the atoms that kept to one site, with their mean position over each picosecond within 1 Å of it, and B = 8π²U is the thermal factor that diffraction would measure. Their errors are from the scatter among copies of one site, and from how far the run was off its temperature, and are doubled, since the copies don't move independently. The counts and the furthest move compare an atom's mean position in the last picosecond with that in the first, so they leave out vibration and fast turning. D is a sixth of the slope of the mean squared displacement, between a tenth and four tenths of the run. It is resolved if it's over three times its error, from resampling the atoms, and ten atoms went beyond 2 Å, or if it's over twice its error and five went beyond 6 Å. The element then diffuses if two went beyond 6 Å, and otherwise D is an upper limit. Short of that, it changes place if any atom went beyond 2 Å, and strays if over a quarter of its atoms didn't keep to one site. Otherwise it vibrates, off its site if half its atoms ended over 0.5 Å from any.

| T (K) | Element | Atoms | Kept one site | Median from a site (Å) | U (Å²) | B (Å²) | Over 2 Å | Over 6 Å | Furthest (Å) | D (cm²/s) | Verdict |
| --- | --- | --- | --- | --- | --- | --- | --- | --- | --- | --- | --- |
| 300 | Zn | 48 | 48 | 0.06 | 0.0225 ± 0.0006 | 1.78 ± 0.05 | 0 | 0 | 0.2 | not resolved | vibrates |
| 300 | Ag | 40 | 40 | 0.12 | 0.0465 ± 0.0019 | 3.67 ± 0.15 | 0 | 0 | 0.4 | not resolved | vibrates |
| 300 | Cu | 48 | 48 | 0.07 | 0.0381 ± 0.0013 | 3.01 ± 0.11 | 0 | 0 | 0.4 | not resolved | vibrates |
| 300 | Na | 8 | 8 | 0.10 | 0.0563 ± 0.0057 | 4.44 ± 0.45 | 0 | 0 | 0.3 | not resolved | vibrates |
| 300 | I | 192 | 192 | 0.06 | 0.0231 ± 0.0005 | 1.82 ± 0.04 | 0 | 0 | 0.3 | not resolved | vibrates |
| 400 | Zn | 48 | 48 | 0.08 | 0.0316 ± 0.0008 | 2.49 ± 0.06 | 0 | 0 | 0.3 | not resolved | vibrates |
| 400 | Ag | 40 | 39 | 0.10 | 0.0691 ± 0.0028 | 5.46 ± 0.22 | 0 | 0 | 0.5 | not resolved | vibrates |
| 400 | Cu | 48 | 48 | 0.12 | 0.0580 ± 0.0020 | 4.58 ± 0.15 | 0 | 0 | 0.5 | not resolved | vibrates |
| 400 | Na | 8 | 3 | 0.14 | none | none | 0 | 0 | 0.4 | not resolved | strays |
| 400 | I | 192 | 192 | 0.08 | 0.0324 ± 0.0006 | 2.55 ± 0.04 | 0 | 0 | 0.3 | not resolved | vibrates |
| 475 | Zn | 48 | 48 | 0.12 | 0.0409 ± 0.0010 | 3.23 ± 0.08 | 0 | 0 | 0.4 | not resolved | vibrates |
| 475 | Ag | 40 | 34 | 0.18 | 0.0941 ± 0.0041 | 7.43 ± 0.33 | 0 | 0 | 0.7 | not resolved | vibrates |
| 475 | Cu | 48 | 48 | 0.15 | 0.0758 ± 0.0030 | 5.98 ± 0.23 | 0 | 0 | 0.5 | not resolved | vibrates |
| 475 | Na | 8 | 1 | 0.25 | none | none | 0 | 0 | 2.0 | not resolved | strays |
| 475 | I | 192 | 192 | 0.13 | 0.0421 ± 0.0009 | 3.33 ± 0.07 | 0 | 0 | 0.5 | not resolved | vibrates |
| 550 | Zn | 48 | 48 | 0.13 | 0.0532 ± 0.0023 | 4.20 ± 0.18 | 0 | 0 | 0.5 | not resolved | vibrates |
| 550 | Ag | 40 | 14 | 0.26 | 0.1283 ± 0.0100 | 10.13 ± 0.79 | 5 | 0 | 4.7 | not resolved | changes place |
| 550 | Cu | 48 | 44 | 0.20 | 0.1019 ± 0.0044 | 8.05 ± 0.35 | 2 | 0 | 4.4 | not resolved | changes place |
| 550 | Na | 8 | 0 | 0.47 | none | none | 1 | 0 | 2.1 | not resolved | changes place |
| 550 | I | 192 | 192 | 0.12 | 0.0535 ± 0.0018 | 4.22 ± 0.14 | 0 | 0 | 0.5 | not resolved | vibrates |
| 650 | Zn | 48 | 44 | 0.22 | 0.0776 ± 0.0035 | 6.13 ± 0.28 | 1 | 0 | 2.2 | not resolved | changes place |
| 650 | Ag | 40 | 2 | 0.77 | none | none | 18 | 3 | 8.0 | 6.17e-6 ± 1.27e-6 | diffuses |
| 650 | Cu | 48 | 14 | 0.63 | 0.1522 ± 0.0113 | 12.02 ± 0.90 | 22 | 3 | 7.8 | 4.18e-6 ± 1.11e-6 | diffuses |
| 650 | Na | 8 | 0 | 2.46 | none | none | 3 | 1 | 6.9 | not resolved | changes place |
| 650 | I | 192 | 189 | 0.26 | 0.0735 ± 0.0019 | 5.81 ± 0.15 | 0 | 0 | 0.8 | not resolved | vibrates |

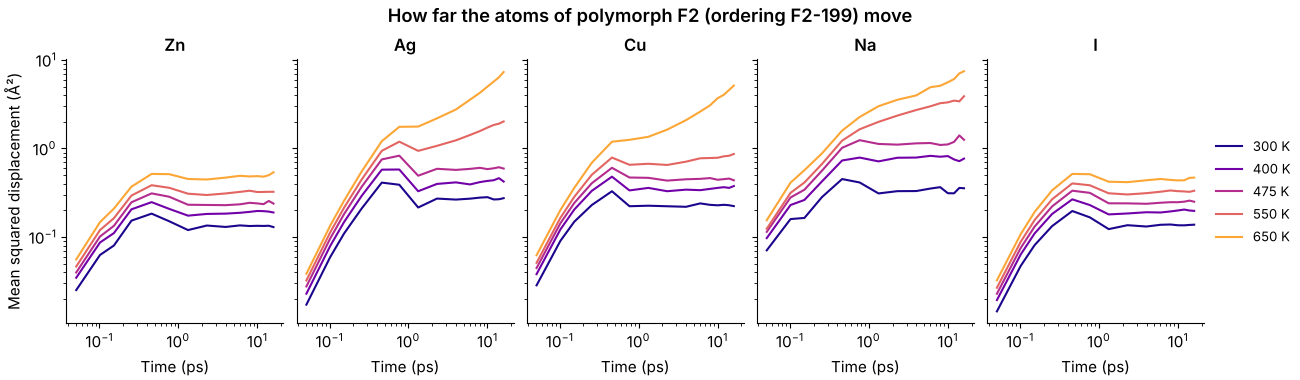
Each element's mean squared displacement against time in polymorph F2 (ordering F2-199), with no defects put in. A level line is bounded motion, such as vibration or a group's turning, and one that keeps rising is hopping, diffusion or the sliding of layers or chains.

#### Radial distributions

g(r) is the density of one element's atoms at a distance r from another's, over their mean density. It was gathered in the mean cell in steps of 0.05 Å, and is printed in steps of 0.1 Å from the first that isn't empty.

At 300 K:

| r (Å) | Zn–Zn | Zn–Ag | Zn–Cu | Zn–Na | Zn–I | Ag–Ag | Ag–Cu | Ag–Na | Ag–I | Cu–Cu | Cu–Na | Cu–I | Na–Na | Na–I | I–I |
| --- | --- | --- | --- | --- | --- | --- | --- | --- | --- | --- | --- | --- | --- | --- | --- |
| 2.35 | 0 | 0 | 0 | 0 | 0.01 | 0 | 0 | 0 | 0 | 0 | 0 | 0.06 | 0 | 0 | 0 |
| 2.45 | 0 | 0 | 0 | 0 | 1.08 | 0 | 0 | 0 | 0 | 0 | 0 | 2.09 | 0 | 0 | 0 |
| 2.55 | 0 | 0 | 0 | 0 | 8.89 | 0 | 0 | 0 | 0.16 | 0 | 0 | 7.64 | 0 | 0 | 0 |
| 2.65 | 0 | 0 | 0 | 0 | 11.85 | 0 | 0 | 0 | 2.58 | 0 | 0 | 8.56 | 0 | 0.02 | 0 |
| 2.75 | 0 | 0 | 0 | 0 | 4.20 | 0 | 0 | 0 | 7.31 | 0 | 0 | 4.93 | 0 | 0.76 | 0 |
| 2.85 | 0 | 0 | 0 | 0 | 0.67 | 0 | 0 | 0 | 7.32 | 0 | 0 | 1.99 | 0 | 3.92 | 0 |
| 2.95 | 0 | 0 | 0 | 0 | 0.05 | 0 | 0 | 0 | 3.73 | 0 | 0 | 0.66 | 0 | 6.59 | 0 |
| 3.05 | 0 | 0 | 0 | 0 | 0.01 | 0 | 0 | 0 | 1.31 | 0 | 0 | 0.23 | 0 | 5.56 | 0 |
| 3.15 | 0 | 0 | 0 | 0 | 0 | 0 | 0 | 0 | 0.46 | 0 | 0 | 0.07 | 0 | 2.47 | 0 |
| 3.25 | 0 | 0 | 0 | 0 | 0 | 0 | 0 | 0 | 0.13 | 0 | 0 | 0.02 | 0 | 0.84 | 0 |
| 3.35 | 0 | 0 | 0 | 0 | 0 | 0.02 | 0 | 0 | 0.04 | 0 | 0 | 0.01 | 0 | 0.30 | 0 |
| 3.45 | 0 | 0 | 0.01 | 0.04 | 0 | 0.04 | 0.03 | 0.14 | 0.01 | 0.01 | 0.08 | 0.01 | 0 | 0.06 | 0 |
| 3.55 | 0 | 0 | 0.01 | 0 | 0 | 0.05 | 0.03 | 0.14 | 0 | 0.06 | 0.07 | 0 | 0 | 0.06 | 0.01 |
| 3.65 | 0 | 0.04 | 0.08 | 0.11 | 0 | 0.19 | 0.11 | 0.26 | 0.01 | 0.13 | 0.11 | 0 | 0 | 0.01 | 0.08 |
| 3.75 | 0 | 0.18 | 0.29 | 0.13 | 0 | 0.34 | 0.21 | 0.48 | 0 | 0.37 | 0.20 | 0 | 0 | 0.02 | 0.26 |
| 3.85 | 0 | 0.36 | 0.93 | 0.38 | 0 | 0.55 | 0.47 | 0.91 | 0 | 0.49 | 0.29 | 0 | 0 | 0.01 | 0.76 |
| 3.95 | 0 | 1.07 | 2.09 | 0.60 | 0 | 0.64 | 0.89 | 1.92 | 0 | 1.55 | 0.54 | 0.01 | 0 | 0.05 | 1.56 |
| 4.05 | 0 | 2.14 | 3.92 | 0.63 | 0 | 1.24 | 1.30 | 3.00 | 0.02 | 1.99 | 0.75 | 0.01 | 0 | 0.08 | 2.66 |
| 4.15 | 0 | 3.85 | 6.59 | 2.40 | 0 | 1.43 | 2.12 | 3.09 | 0.04 | 2.94 | 1.53 | 0.04 | 0 | 0.10 | 3.89 |
| 4.25 | 0 | 5.87 | 8.11 | 3.24 | 0.01 | 2.42 | 2.78 | 3.42 | 0.08 | 3.52 | 1.18 | 0.09 | 0 | 0.20 | 4.83 |
| 4.35 | 0 | 6.81 | 7.41 | 4.43 | 0.04 | 2.57 | 2.72 | 4.40 | 0.19 | 3.83 | 1.50 | 0.19 | 0 | 0.26 | 4.71 |
| 4.45 | 0 | 6.49 | 5.54 | 6.65 | 0.12 | 2.56 | 2.38 | 4.47 | 0.37 | 3.22 | 1.26 | 0.39 | 0 | 0.42 | 3.74 |
| 4.55 | 0 | 4.75 | 3.03 | 6.41 | 0.29 | 2.15 | 1.93 | 3.70 | 0.69 | 2.33 | 0.89 | 0.73 | 0 | 0.66 | 2.55 |
| 4.65 | 0 | 3.42 | 1.49 | 4.72 | 0.62 | 1.72 | 1.32 | 3.26 | 1.09 | 1.43 | 0.57 | 1.22 | 0 | 1.14 | 1.74 |
| 4.75 | 0 | 1.95 | 0.57 | 3.27 | 1.28 | 1.14 | 0.78 | 2.13 | 1.60 | 0.83 | 0.46 | 1.83 | 0 | 1.57 | 1.10 |
| 4.85 | 0 | 0.89 | 0.17 | 2.20 | 2.04 | 0.77 | 0.37 | 1.59 | 2.12 | 0.25 | 0.24 | 2.49 | 0 | 1.96 | 0.73 |
| 4.95 | 0 | 0.34 | 0.05 | 0.91 | 2.78 | 0.38 | 0.15 | 0.93 | 2.75 | 0.13 | 0.14 | 3.06 | 0 | 2.46 | 0.42 |
| 5.05 | 0 | 0.14 | 0.02 | 0.45 | 3.15 | 0.15 | 0.04 | 0.45 | 2.87 | 0.03 | 0.07 | 3.19 | 0 | 2.51 | 0.22 |
| 5.15 | 0 | 0.05 | 0.01 | 0.05 | 3.13 | 0.06 | 0.03 | 0.13 | 2.85 | 0.05 | 0.05 | 2.95 | 0 | 2.50 | 0.11 |
| 5.25 | 0.01 | 0.02 | 0.01 | 0.09 | 2.61 | 0.02 | 0.03 | 0.12 | 2.40 | 0.02 | 0 | 2.36 | 0 | 2.39 | 0.06 |
| 5.35 | 0.04 | 0.01 | 0.01 | 0.12 | 2.04 | 0.08 | 0.06 | 0.08 | 1.79 | 0.04 | 0.08 | 1.64 | 0 | 1.92 | 0.04 |
| 5.45 | 0.14 | 0.02 | 0.02 | 0.19 | 1.33 | 0.12 | 0.10 | 0.27 | 1.25 | 0.08 | 0.03 | 0.92 | 0 | 1.22 | 0.05 |
| 5.55 | 0.34 | 0.07 | 0.05 | 0.28 | 0.83 | 0.26 | 0.18 | 0.24 | 0.75 | 0.23 | 0.09 | 0.50 | 0 | 1.04 | 0.11 |
| 5.65 | 0.67 | 0.13 | 0.12 | 0.68 | 0.46 | 0.29 | 0.37 | 0.55 | 0.41 | 0.36 | 0.15 | 0.21 | 0 | 0.54 | 0.21 |
| 5.75 | 1.23 | 0.25 | 0.22 | 0.71 | 0.24 | 0.55 | 0.63 | 0.99 | 0.20 | 0.48 | 0.27 | 0.08 | 0 | 0.26 | 0.40 |
| 5.85 | 1.77 | 0.33 | 0.31 | 0.64 | 0.12 | 0.64 | 1.01 | 1.49 | 0.09 | 0.77 | 0.38 | 0.03 | 0 | 0.15 | 0.63 |
| 5.95 | 2.35 | 0.37 | 0.54 | 0.92 | 0.07 | 0.76 | 1.26 | 1.94 | 0.05 | 1.16 | 0.57 | 0.04 | 0 | 0.09 | 0.85 |

At 400 K:

| r (Å) | Zn–Zn | Zn–Ag | Zn–Cu | Zn–Na | Zn–I | Ag–Ag | Ag–Cu | Ag–Na | Ag–I | Cu–Cu | Cu–Na | Cu–I | Na–Na | Na–I | I–I |
| --- | --- | --- | --- | --- | --- | --- | --- | --- | --- | --- | --- | --- | --- | --- | --- |
| 2.35 | 0 | 0 | 0 | 0 | 0.06 | 0 | 0 | 0 | 0 | 0 | 0 | 0.28 | 0 | 0 | 0 |
| 2.45 | 0 | 0 | 0 | 0 | 1.86 | 0 | 0 | 0 | 0.01 | 0 | 0 | 2.49 | 0 | 0 | 0 |
| 2.55 | 0 | 0 | 0 | 0 | 8.49 | 0 | 0 | 0 | 0.39 | 0 | 0 | 7.34 | 0 | 0 | 0 |
| 2.65 | 0 | 0 | 0 | 0 | 10.09 | 0 | 0 | 0 | 3.03 | 0 | 0 | 7.53 | 0 | 0.13 | 0 |
| 2.75 | 0 | 0 | 0 | 0 | 4.95 | 0 | 0 | 0 | 6.64 | 0 | 0 | 4.67 | 0 | 1.31 | 0 |
| 2.85 | 0 | 0 | 0 | 0 | 1.10 | 0 | 0.01 | 0 | 6.35 | 0 | 0 | 2.14 | 0 | 3.31 | 0 |
| 2.95 | 0 | 0 | 0 | 0 | 0.20 | 0 | 0 | 0 | 3.53 | 0 | 0 | 0.93 | 0 | 5.87 | 0 |
| 3.05 | 0 | 0 | 0 | 0.05 | 0.04 | 0.02 | 0 | 0 | 1.81 | 0 | 0 | 0.45 | 0 | 5.04 | 0 |
| 3.15 | 0 | 0 | 0 | 0.05 | 0 | 0.05 | 0 | 0.17 | 0.72 | 0 | 0.05 | 0.18 | 0 | 2.73 | 0 |
| 3.25 | 0 | 0.01 | 0.01 | 0.09 | 0 | 0.15 | 0.04 | 0.22 | 0.27 | 0.02 | 0 | 0.08 | 0 | 1.18 | 0 |
| 3.35 | 0 | 0 | 0.01 | 0 | 0 | 0.06 | 0.04 | 0.10 | 0.14 | 0.04 | 0.08 | 0.06 | 0 | 0.57 | 0 |
| 3.45 | 0 | 0.04 | 0.05 | 0.04 | 0 | 0.17 | 0.06 | 0.14 | 0.05 | 0.03 | 0.04 | 0.01 | 0 | 0.24 | 0 |
| 3.55 | 0 | 0.06 | 0.08 | 0.08 | 0 | 0.23 | 0.17 | 0.36 | 0.03 | 0.18 | 0.07 | 0.02 | 0 | 0.12 | 0.04 |
| 3.65 | 0 | 0.13 | 0.31 | 0.07 | 0 | 0.37 | 0.31 | 0.77 | 0.01 | 0.23 | 0.11 | 0.01 | 0 | 0.08 | 0.14 |
| 3.75 | 0 | 0.36 | 0.58 | 0.27 | 0 | 0.47 | 0.33 | 1.01 | 0.01 | 0.47 | 0.20 | 0.01 | 0 | 0.05 | 0.38 |
| 3.85 | 0 | 0.78 | 1.44 | 0.42 | 0 | 0.67 | 0.62 | 1.34 | 0.03 | 0.73 | 0.48 | 0.01 | 0 | 0.05 | 0.89 |
| 3.95 | 0 | 1.48 | 2.77 | 0.82 | 0 | 1.11 | 0.99 | 1.72 | 0.03 | 1.18 | 0.55 | 0.02 | 0 | 0.11 | 1.64 |
| 4.05 | 0 | 2.52 | 4.27 | 1.18 | 0.01 | 1.01 | 1.41 | 2.47 | 0.07 | 2.21 | 0.90 | 0.04 | 0 | 0.14 | 2.67 |
| 4.15 | 0 | 3.90 | 5.57 | 1.76 | 0.01 | 1.46 | 1.66 | 3.01 | 0.11 | 2.68 | 0.91 | 0.08 | 0 | 0.11 | 3.67 |
| 4.25 | 0 | 4.89 | 6.36 | 3.73 | 0.02 | 1.89 | 2.12 | 3.00 | 0.18 | 3.13 | 1.03 | 0.20 | 0 | 0.30 | 4.36 |
| 4.35 | 0 | 5.68 | 6.41 | 4.39 | 0.08 | 2.02 | 2.26 | 3.52 | 0.33 | 3.44 | 1.00 | 0.33 | 0 | 0.34 | 4.37 |
| 4.45 | 0 | 5.23 | 5.19 | 4.98 | 0.19 | 1.80 | 2.31 | 3.88 | 0.56 | 2.97 | 1.20 | 0.54 | 0 | 0.57 | 3.68 |
| 4.55 | 0 | 4.76 | 3.31 | 4.89 | 0.41 | 2.09 | 1.80 | 3.30 | 0.81 | 2.22 | 1.20 | 0.90 | 0 | 0.92 | 2.69 |
| 4.65 | 0 | 3.44 | 2.18 | 4.79 | 0.79 | 1.90 | 1.47 | 2.95 | 1.22 | 1.60 | 0.62 | 1.24 | 0 | 1.09 | 1.84 |
| 4.75 | 0 | 2.45 | 1.03 | 3.91 | 1.32 | 1.31 | 0.92 | 2.12 | 1.57 | 0.89 | 0.53 | 1.78 | 0 | 1.48 | 1.24 |
| 4.85 | 0 | 1.24 | 0.49 | 2.14 | 1.95 | 0.73 | 0.57 | 1.62 | 1.92 | 0.59 | 0.34 | 2.23 | 0 | 1.79 | 0.80 |
| 4.95 | 0 | 0.79 | 0.22 | 1.36 | 2.48 | 0.50 | 0.37 | 1.02 | 2.28 | 0.26 | 0.29 | 2.68 | 0 | 2.00 | 0.50 |
| 5.05 | 0.01 | 0.34 | 0.09 | 0.86 | 2.82 | 0.37 | 0.18 | 1.05 | 2.50 | 0.18 | 0.15 | 2.85 | 0 | 2.29 | 0.29 |
| 5.15 | 0 | 0.19 | 0.06 | 0.41 | 2.87 | 0.28 | 0.10 | 0.62 | 2.43 | 0.12 | 0.09 | 2.58 | 0 | 2.19 | 0.16 |
| 5.25 | 0.04 | 0.07 | 0.03 | 0.33 | 2.50 | 0.12 | 0.05 | 0.35 | 2.12 | 0.09 | 0.02 | 2.24 | 0 | 2.07 | 0.09 |
| 5.35 | 0.11 | 0.06 | 0.02 | 0.32 | 2.09 | 0.25 | 0.10 | 0.44 | 1.85 | 0.16 | 0.07 | 1.71 | 0 | 1.75 | 0.07 |
| 5.45 | 0.20 | 0.07 | 0.04 | 0.43 | 1.46 | 0.19 | 0.15 | 0.61 | 1.43 | 0.14 | 0.10 | 1.15 | 0 | 1.42 | 0.09 |
| 5.55 | 0.39 | 0.10 | 0.09 | 0.37 | 0.94 | 0.26 | 0.33 | 0.61 | 1.00 | 0.28 | 0.12 | 0.70 | 0 | 1.01 | 0.14 |
| 5.65 | 0.78 | 0.16 | 0.14 | 0.49 | 0.59 | 0.44 | 0.48 | 0.91 | 0.57 | 0.47 | 0.13 | 0.39 | 0 | 0.76 | 0.26 |
| 5.75 | 1.26 | 0.24 | 0.27 | 0.67 | 0.35 | 0.46 | 0.72 | 0.98 | 0.37 | 0.62 | 0.20 | 0.20 | 0 | 0.46 | 0.43 |
| 5.85 | 1.61 | 0.31 | 0.36 | 0.89 | 0.18 | 0.51 | 0.83 | 1.56 | 0.22 | 0.70 | 0.37 | 0.12 | 0 | 0.28 | 0.60 |
| 5.95 | 2.26 | 0.36 | 0.52 | 0.90 | 0.13 | 0.68 | 1.07 | 1.58 | 0.14 | 1.06 | 0.47 | 0.11 | 0 | 0.26 | 0.79 |

At 475 K:

| r (Å) | Zn–Zn | Zn–Ag | Zn–Cu | Zn–Na | Zn–I | Ag–Ag | Ag–Cu | Ag–Na | Ag–I | Cu–Cu | Cu–Na | Cu–I | Na–Na | Na–I | I–I |
| --- | --- | --- | --- | --- | --- | --- | --- | --- | --- | --- | --- | --- | --- | --- | --- |
| 2.25 | 0 | 0 | 0 | 0 | 0 | 0 | 0 | 0 | 0 | 0 | 0 | 0.01 | 0 | 0 | 0 |
| 2.35 | 0 | 0 | 0 | 0 | 0.08 | 0 | 0 | 0 | 0 | 0 | 0 | 0.43 | 0 | 0 | 0 |
| 2.45 | 0 | 0 | 0 | 0 | 2.25 | 0 | 0 | 0 | 0.01 | 0 | 0 | 3.16 | 0 | 0 | 0 |
| 2.55 | 0 | 0 | 0 | 0 | 8.09 | 0 | 0 | 0 | 0.62 | 0 | 0 | 6.87 | 0 | 0.02 | 0 |
| 2.65 | 0 | 0 | 0 | 0 | 9.64 | 0 | 0 | 0 | 3.53 | 0.02 | 0 | 6.81 | 0 | 0.15 | 0 |
| 2.75 | 0 | 0 | 0 | 0 | 5.01 | 0 | 0 | 0 | 6.22 | 0 | 0 | 4.31 | 0 | 1.42 | 0 |
| 2.85 | 0 | 0 | 0 | 0 | 1.40 | 0 | 0 | 0 | 5.58 | 0.02 | 0 | 2.34 | 0 | 3.64 | 0 |
| 2.95 | 0 | 0 | 0 | 0 | 0.28 | 0.05 | 0.04 | 0.19 | 3.49 | 0 | 0 | 1.09 | 0 | 5.02 | 0 |
| 3.05 | 0 | 0 | 0 | 0 | 0.06 | 0.05 | 0 | 0.12 | 1.90 | 0 | 0.05 | 0.47 | 0 | 4.20 | 0 |
| 3.15 | 0 | 0.02 | 0.01 | 0.10 | 0.01 | 0.11 | 0.06 | 0.23 | 0.83 | 0.06 | 0.05 | 0.24 | 0 | 2.81 | 0 |
| 3.25 | 0 | 0.05 | 0.01 | 0.23 | 0 | 0.07 | 0.08 | 0.22 | 0.41 | 0.03 | 0.09 | 0.16 | 0 | 1.66 | 0 |
| 3.35 | 0 | 0.03 | 0.04 | 0.13 | 0 | 0.26 | 0.05 | 0.46 | 0.19 | 0.07 | 0 | 0.10 | 0 | 0.82 | 0 |
| 3.45 | 0 | 0.10 | 0.06 | 0.32 | 0 | 0.25 | 0.15 | 0.62 | 0.10 | 0.17 | 0.12 | 0.05 | 0 | 0.40 | 0.01 |
| 3.55 | 0 | 0.10 | 0.18 | 0.23 | 0 | 0.25 | 0.21 | 0.23 | 0.07 | 0.25 | 0.15 | 0.03 | 0 | 0.21 | 0.06 |
| 3.65 | 0 | 0.29 | 0.36 | 0.43 | 0 | 0.38 | 0.35 | 1.11 | 0.04 | 0.31 | 0.14 | 0.04 | 0 | 0.28 | 0.16 |
| 3.75 | 0 | 0.53 | 0.86 | 0.34 | 0 | 0.76 | 0.45 | 1.05 | 0.04 | 0.68 | 0.37 | 0.03 | 0 | 0.19 | 0.45 |
| 3.85 | 0 | 1.08 | 1.55 | 0.54 | 0 | 0.62 | 0.78 | 1.46 | 0.06 | 1.08 | 0.29 | 0.02 | 0 | 0.14 | 0.92 |
| 3.95 | 0 | 1.77 | 2.88 | 1.04 | 0 | 1.13 | 0.96 | 1.54 | 0.09 | 1.53 | 0.46 | 0.06 | 0 | 0.20 | 1.64 |
| 4.05 | 0 | 2.58 | 3.98 | 1.51 | 0.01 | 1.37 | 1.21 | 2.86 | 0.12 | 1.90 | 0.64 | 0.09 | 0 | 0.23 | 2.66 |
| 4.15 | 0 | 3.75 | 5.03 | 2.13 | 0.01 | 1.35 | 1.64 | 2.03 | 0.18 | 2.52 | 0.91 | 0.15 | 0 | 0.22 | 3.61 |
| 4.25 | 0 | 4.20 | 6.18 | 3.11 | 0.04 | 1.75 | 1.92 | 2.95 | 0.28 | 2.83 | 1.06 | 0.24 | 0 | 0.37 | 4.17 |
| 4.35 | 0 | 4.90 | 5.89 | 3.78 | 0.11 | 1.99 | 1.95 | 2.96 | 0.39 | 2.58 | 0.86 | 0.36 | 0 | 0.48 | 4.13 |
| 4.45 | 0 | 4.90 | 4.83 | 4.11 | 0.27 | 1.74 | 2.14 | 2.83 | 0.63 | 2.67 | 0.96 | 0.61 | 0 | 0.69 | 3.61 |
| 4.55 | 0 | 4.49 | 3.56 | 4.49 | 0.48 | 1.82 | 1.58 | 2.90 | 0.87 | 2.07 | 0.83 | 0.91 | 0 | 0.86 | 2.75 |
| 4.65 | 0 | 3.63 | 2.28 | 3.37 | 0.85 | 1.20 | 1.35 | 2.41 | 1.13 | 1.60 | 0.75 | 1.28 | 0 | 1.17 | 1.95 |
| 4.75 | 0 | 2.55 | 1.31 | 3.83 | 1.35 | 1.23 | 1.11 | 2.21 | 1.55 | 1.17 | 0.74 | 1.70 | 0 | 1.35 | 1.28 |
| 4.85 | 0 | 1.59 | 0.66 | 2.49 | 1.89 | 0.86 | 0.77 | 1.68 | 1.87 | 0.70 | 0.33 | 2.14 | 0 | 1.55 | 0.86 |
| 4.95 | 0.01 | 0.84 | 0.34 | 1.79 | 2.34 | 0.71 | 0.45 | 1.42 | 2.12 | 0.48 | 0.29 | 2.44 | 0 | 1.73 | 0.57 |
| 5.05 | 0.02 | 0.53 | 0.18 | 1.20 | 2.61 | 0.56 | 0.29 | 1.52 | 2.18 | 0.26 | 0.26 | 2.60 | 0 | 1.81 | 0.33 |
| 5.15 | 0.04 | 0.24 | 0.14 | 0.90 | 2.74 | 0.36 | 0.15 | 0.97 | 2.17 | 0.20 | 0.23 | 2.41 | 0 | 1.83 | 0.19 |
| 5.25 | 0.05 | 0.24 | 0.08 | 0.55 | 2.39 | 0.27 | 0.20 | 0.73 | 2.10 | 0.17 | 0.16 | 2.17 | 0 | 1.90 | 0.11 |
| 5.35 | 0.14 | 0.16 | 0.07 | 0.65 | 1.99 | 0.22 | 0.18 | 0.82 | 1.78 | 0.17 | 0.22 | 1.69 | 0 | 1.68 | 0.11 |
| 5.45 | 0.25 | 0.10 | 0.08 | 0.45 | 1.55 | 0.31 | 0.24 | 0.58 | 1.40 | 0.25 | 0.21 | 1.25 | 0 | 1.41 | 0.11 |
| 5.55 | 0.58 | 0.15 | 0.16 | 0.56 | 1.03 | 0.25 | 0.32 | 0.76 | 1.01 | 0.26 | 0.25 | 0.78 | 0 | 1.03 | 0.17 |
| 5.65 | 0.84 | 0.13 | 0.17 | 0.64 | 0.69 | 0.38 | 0.49 | 0.91 | 0.73 | 0.47 | 0.28 | 0.53 | 0 | 0.85 | 0.28 |
| 5.75 | 1.08 | 0.25 | 0.28 | 0.65 | 0.41 | 0.51 | 0.70 | 1.19 | 0.46 | 0.65 | 0.19 | 0.32 | 0 | 0.64 | 0.41 |
| 5.85 | 1.63 | 0.32 | 0.41 | 0.65 | 0.25 | 0.40 | 0.79 | 1.54 | 0.34 | 0.72 | 0.52 | 0.21 | 0 | 0.52 | 0.58 |
| 5.95 | 1.95 | 0.32 | 0.47 | 0.81 | 0.21 | 0.65 | 1.06 | 1.27 | 0.24 | 1.03 | 0.48 | 0.19 | 0 | 0.37 | 0.77 |

At 550 K:

| r (Å) | Zn–Zn | Zn–Ag | Zn–Cu | Zn–Na | Zn–I | Ag–Ag | Ag–Cu | Ag–Na | Ag–I | Cu–Cu | Cu–Na | Cu–I | Na–Na | Na–I | I–I |
| --- | --- | --- | --- | --- | --- | --- | --- | --- | --- | --- | --- | --- | --- | --- | --- |
| 2.25 | 0 | 0 | 0 | 0 | 0 | 0 | 0 | 0 | 0 | 0 | 0 | 0.05 | 0 | 0 | 0 |
| 2.35 | 0 | 0 | 0 | 0 | 0.21 | 0 | 0 | 0 | 0 | 0 | 0 | 0.70 | 0 | 0 | 0 |
| 2.45 | 0 | 0 | 0 | 0 | 2.62 | 0 | 0 | 0 | 0.04 | 0.03 | 0 | 3.60 | 0 | 0 | 0 |
| 2.55 | 0 | 0 | 0.03 | 0 | 7.94 | 0 | 0.01 | 0 | 0.79 | 0.02 | 0 | 6.37 | 0 | 0.04 | 0 |
| 2.65 | 0 | 0.01 | 0.01 | 0 | 8.82 | 0 | 0.04 | 0 | 3.51 | 0.14 | 0 | 6.15 | 0 | 0.19 | 0 |
| 2.75 | 0 | 0 | 0.06 | 0 | 4.73 | 0.03 | 0.09 | 0 | 5.84 | 0.04 | 0 | 3.96 | 0 | 1.22 | 0 |
| 2.85 | 0 | 0.03 | 0.03 | 0 | 1.76 | 0.03 | 0.04 | 0 | 5.54 | 0.10 | 0 | 2.28 | 0 | 3.30 | 0 |
| 2.95 | 0 | 0.09 | 0.04 | 0 | 0.57 | 0.26 | 0.07 | 0.13 | 3.27 | 0.13 | 0 | 1.17 | 0 | 4.19 | 0 |
| 3.05 | 0 | 0.06 | 0.03 | 0.41 | 0.15 | 0.05 | 0.13 | 0.31 | 1.90 | 0.12 | 0.21 | 0.66 | 0 | 4.11 | 0 |
| 3.15 | 0 | 0.08 | 0.10 | 0.43 | 0.05 | 0.25 | 0.15 | 0.35 | 0.86 | 0.13 | 0.05 | 0.39 | 0 | 3.26 | 0 |
| 3.25 | 0 | 0.09 | 0.17 | 0.64 | 0.02 | 0.24 | 0.13 | 0.27 | 0.47 | 0.15 | 0.14 | 0.25 | 0 | 2.08 | 0 |
| 3.35 | 0 | 0.17 | 0.19 | 0.68 | 0.02 | 0.21 | 0.17 | 0.46 | 0.30 | 0.30 | 0.43 | 0.15 | 0 | 1.23 | 0 |
| 3.45 | 0 | 0.17 | 0.31 | 0.93 | 0 | 0.35 | 0.26 | 0.44 | 0.17 | 0.34 | 0.08 | 0.12 | 0 | 0.92 | 0.02 |
| 3.55 | 0 | 0.32 | 0.47 | 0.76 | 0 | 0.27 | 0.31 | 0.51 | 0.16 | 0.51 | 0.38 | 0.09 | 0 | 0.59 | 0.08 |
| 3.65 | 0 | 0.52 | 0.74 | 0.61 | 0 | 0.45 | 0.43 | 0.86 | 0.14 | 0.55 | 0.40 | 0.07 | 0 | 0.46 | 0.22 |
| 3.75 | 0 | 0.75 | 1.19 | 0.58 | 0 | 0.67 | 0.52 | 1.02 | 0.10 | 0.77 | 0.48 | 0.07 | 0 | 0.33 | 0.51 |
| 3.85 | 0 | 1.31 | 1.84 | 0.77 | 0.01 | 0.82 | 0.83 | 0.97 | 0.11 | 1.25 | 0.61 | 0.06 | 0 | 0.36 | 1.02 |
| 3.95 | 0 | 1.83 | 2.64 | 1.02 | 0.01 | 0.91 | 1.07 | 1.51 | 0.16 | 1.22 | 0.43 | 0.11 | 0 | 0.31 | 1.77 |
| 4.05 | 0 | 2.53 | 3.73 | 1.14 | 0.01 | 1.07 | 1.16 | 1.37 | 0.19 | 1.85 | 0.70 | 0.14 | 0 | 0.28 | 2.57 |
| 4.15 | 0 | 3.22 | 4.62 | 1.34 | 0.05 | 1.14 | 1.35 | 1.77 | 0.27 | 2.17 | 0.70 | 0.26 | 0 | 0.43 | 3.40 |
| 4.25 | 0 | 4.03 | 4.83 | 2.36 | 0.09 | 1.40 | 1.71 | 1.85 | 0.34 | 2.56 | 0.63 | 0.37 | 0 | 0.36 | 3.89 |
| 4.35 | 0 | 4.18 | 5.05 | 2.48 | 0.19 | 1.61 | 1.68 | 1.92 | 0.55 | 2.45 | 0.53 | 0.49 | 0 | 0.50 | 3.86 |
| 4.45 | 0.01 | 4.47 | 4.22 | 2.98 | 0.32 | 1.77 | 1.74 | 1.89 | 0.70 | 2.26 | 1.02 | 0.74 | 0 | 0.70 | 3.46 |
| 4.55 | 0 | 3.98 | 3.38 | 3.01 | 0.59 | 1.61 | 1.62 | 2.39 | 0.86 | 1.97 | 0.79 | 0.98 | 0 | 0.90 | 2.78 |
| 4.65 | 0 | 3.17 | 2.34 | 3.11 | 0.93 | 1.59 | 1.45 | 1.97 | 1.20 | 1.67 | 0.55 | 1.29 | 0 | 1.04 | 2.05 |
| 4.75 | 0.01 | 2.71 | 1.66 | 3.33 | 1.35 | 1.40 | 1.18 | 2.40 | 1.40 | 1.11 | 0.53 | 1.56 | 0 | 0.88 | 1.47 |
| 4.85 | 0.01 | 1.68 | 1.11 | 2.87 | 1.78 | 1.23 | 0.80 | 2.10 | 1.66 | 0.82 | 0.55 | 1.82 | 0 | 1.33 | 0.96 |
| 4.95 | 0.01 | 1.17 | 0.61 | 2.43 | 2.16 | 0.85 | 0.73 | 1.58 | 1.77 | 0.56 | 0.59 | 2.13 | 0 | 1.31 | 0.64 |
| 5.05 | 0.04 | 0.75 | 0.43 | 1.62 | 2.37 | 0.71 | 0.56 | 1.42 | 1.95 | 0.50 | 0.45 | 2.20 | 0 | 1.42 | 0.42 |
| 5.15 | 0.06 | 0.50 | 0.27 | 1.47 | 2.43 | 0.57 | 0.43 | 1.58 | 1.98 | 0.35 | 0.51 | 2.11 | 0 | 1.45 | 0.24 |
| 5.25 | 0.06 | 0.38 | 0.13 | 1.18 | 2.30 | 0.42 | 0.29 | 1.31 | 1.85 | 0.30 | 0.68 | 1.94 | 0 | 1.43 | 0.17 |
| 5.35 | 0.19 | 0.29 | 0.17 | 0.89 | 1.93 | 0.42 | 0.36 | 1.57 | 1.66 | 0.25 | 0.55 | 1.68 | 0 | 1.47 | 0.14 |
| 5.45 | 0.31 | 0.21 | 0.17 | 0.76 | 1.56 | 0.33 | 0.50 | 1.08 | 1.44 | 0.34 | 0.45 | 1.31 | 0 | 1.06 | 0.15 |
| 5.55 | 0.50 | 0.19 | 0.17 | 0.53 | 1.22 | 0.52 | 0.45 | 0.93 | 1.12 | 0.32 | 0.34 | 1.02 | 0 | 1.09 | 0.19 |
| 5.65 | 0.76 | 0.28 | 0.28 | 0.71 | 0.77 | 0.32 | 0.59 | 1.22 | 0.88 | 0.52 | 0.49 | 0.70 | 0 | 0.91 | 0.30 |
| 5.75 | 0.98 | 0.27 | 0.28 | 0.61 | 0.55 | 0.58 | 0.74 | 1.13 | 0.60 | 0.61 | 0.55 | 0.52 | 0 | 0.78 | 0.42 |
| 5.85 | 1.61 | 0.35 | 0.41 | 0.57 | 0.37 | 0.43 | 0.71 | 1.31 | 0.48 | 0.74 | 0.56 | 0.40 | 0 | 0.77 | 0.59 |
| 5.95 | 1.79 | 0.42 | 0.45 | 0.61 | 0.28 | 0.40 | 0.85 | 1.36 | 0.42 | 0.76 | 0.62 | 0.39 | 0 | 0.65 | 0.70 |

At 650 K:

| r (Å) | Zn–Zn | Zn–Ag | Zn–Cu | Zn–Na | Zn–I | Ag–Ag | Ag–Cu | Ag–Na | Ag–I | Cu–Cu | Cu–Na | Cu–I | Na–Na | Na–I | I–I |
| --- | --- | --- | --- | --- | --- | --- | --- | --- | --- | --- | --- | --- | --- | --- | --- |
| 2.25 | 0 | 0 | 0 | 0 | 0.01 | 0 | 0 | 0 | 0 | 0 | 0 | 0.08 | 0 | 0 | 0 |
| 2.35 | 0 | 0 | 0.01 | 0 | 0.38 | 0 | 0 | 0 | 0 | 0.09 | 0 | 1.06 | 0 | 0 | 0 |
| 2.45 | 0 | 0 | 0.13 | 0 | 3.24 | 0 | 0.06 | 0 | 0.12 | 0.16 | 0 | 3.99 | 0 | 0 | 0 |
| 2.55 | 0 | 0 | 0.14 | 0 | 7.52 | 0.04 | 0.15 | 0 | 1.18 | 0.10 | 0 | 6.12 | 0 | 0.02 | 0 |
| 2.65 | 0 | 0.06 | 0.16 | 0 | 7.56 | 0.10 | 0.26 | 0 | 3.62 | 0.46 | 0.07 | 5.15 | 0 | 0.33 | 0 |
| 2.75 | 0 | 0.16 | 0.34 | 0 | 4.68 | 0.06 | 0.35 | 0 | 5.04 | 0.32 | 0.13 | 3.41 | 0 | 1.21 | 0 |
| 2.85 | 0 | 0.11 | 0.52 | 0.12 | 2.14 | 0.49 | 0.46 | 0 | 4.49 | 0.56 | 0 | 2.07 | 0 | 2.53 | 0 |
| 2.95 | 0 | 0.25 | 0.39 | 0.22 | 0.81 | 0.35 | 0.44 | 0.07 | 3.13 | 0.52 | 0.17 | 1.22 | 0 | 4.00 | 0 |
| 3.05 | 0 | 0.21 | 0.60 | 0.58 | 0.41 | 0.38 | 0.47 | 0.13 | 1.80 | 0.28 | 0.26 | 0.74 | 0 | 3.91 | 0 |
| 3.15 | 0 | 0.43 | 0.54 | 0.73 | 0.14 | 0.45 | 0.42 | 0.47 | 1.19 | 0.39 | 0.49 | 0.57 | 0 | 3.18 | 0 |
| 3.25 | 0 | 0.39 | 0.81 | 0.93 | 0.08 | 0.49 | 0.54 | 0.28 | 0.76 | 0.42 | 0.14 | 0.39 | 0 | 2.69 | 0 |
| 3.35 | 0 | 0.55 | 0.89 | 1.35 | 0.07 | 0.63 | 0.45 | 0.52 | 0.58 | 0.39 | 0.70 | 0.29 | 0 | 1.78 | 0.01 |
| 3.45 | 0 | 0.60 | 0.91 | 1.47 | 0.02 | 0.45 | 0.65 | 0.74 | 0.43 | 0.59 | 0.32 | 0.26 | 0 | 1.36 | 0.03 |
| 3.55 | 0 | 0.72 | 1.01 | 1.12 | 0.03 | 0.63 | 0.62 | 0.51 | 0.32 | 0.62 | 0.47 | 0.24 | 0 | 1.02 | 0.11 |
| 3.65 | 0 | 0.94 | 1.28 | 0.92 | 0.02 | 0.56 | 0.61 | 0.57 | 0.30 | 0.80 | 0.51 | 0.23 | 0 | 0.99 | 0.28 |
| 3.75 | 0.01 | 1.22 | 1.52 | 0.91 | 0.02 | 0.78 | 0.70 | 0.37 | 0.33 | 0.99 | 0.66 | 0.18 | 0 | 0.47 | 0.66 |
| 3.85 | 0 | 1.47 | 1.81 | 0.96 | 0.02 | 0.76 | 0.76 | 0.75 | 0.29 | 0.93 | 0.62 | 0.20 | 0 | 0.43 | 1.06 |
| 3.95 | 0 | 1.82 | 2.28 | 1.25 | 0.04 | 0.93 | 1.01 | 0.56 | 0.33 | 0.94 | 0.37 | 0.24 | 0 | 0.43 | 1.77 |
| 4.05 | 0 | 2.37 | 2.57 | 0.95 | 0.04 | 0.76 | 1.02 | 0.86 | 0.41 | 1.43 | 0.60 | 0.29 | 0 | 0.47 | 2.49 |
| 4.15 | 0 | 2.91 | 3.35 | 1.30 | 0.08 | 1.38 | 1.22 | 1.16 | 0.41 | 1.42 | 0.68 | 0.38 | 0 | 0.50 | 3.14 |
| 4.25 | 0.01 | 3.06 | 3.34 | 1.43 | 0.17 | 1.14 | 1.27 | 0.94 | 0.57 | 1.27 | 0.65 | 0.49 | 0 | 0.43 | 3.47 |
| 4.35 | 0.01 | 3.26 | 3.39 | 2.09 | 0.27 | 1.32 | 1.24 | 1.11 | 0.66 | 1.55 | 0.75 | 0.59 | 0 | 0.45 | 3.49 |
| 4.45 | 0.02 | 3.15 | 2.90 | 2.29 | 0.41 | 1.16 | 1.51 | 1.21 | 0.76 | 1.43 | 0.81 | 0.74 | 0 | 0.55 | 3.23 |
| 4.55 | 0 | 2.98 | 2.73 | 2.00 | 0.65 | 1.02 | 1.37 | 1.13 | 0.89 | 1.19 | 1.18 | 0.91 | 0 | 0.69 | 2.77 |
| 4.65 | 0.01 | 2.82 | 2.01 | 2.21 | 0.89 | 1.29 | 1.29 | 1.27 | 1.05 | 1.17 | 1.24 | 1.12 | 0 | 0.84 | 2.19 |
| 4.75 | 0.01 | 2.26 | 1.71 | 2.45 | 1.25 | 1.21 | 1.11 | 1.56 | 1.16 | 1.07 | 1.15 | 1.30 | 0 | 0.89 | 1.60 |
| 4.85 | 0.02 | 1.90 | 1.20 | 2.38 | 1.53 | 0.95 | 1.13 | 1.49 | 1.40 | 0.75 | 1.08 | 1.54 | 0.25 | 0.89 | 1.20 |
| 4.95 | 0.04 | 1.35 | 0.88 | 2.29 | 1.90 | 0.94 | 0.82 | 1.41 | 1.43 | 0.73 | 1.39 | 1.68 | 0 | 0.99 | 0.84 |
| 5.05 | 0.06 | 1.10 | 0.63 | 1.53 | 2.07 | 0.88 | 0.89 | 1.70 | 1.52 | 0.71 | 1.07 | 1.73 | 0 | 1.04 | 0.59 |
| 5.15 | 0.05 | 0.85 | 0.55 | 1.91 | 2.11 | 0.81 | 0.81 | 1.35 | 1.49 | 0.61 | 1.36 | 1.69 | 0 | 0.91 | 0.40 |
| 5.25 | 0.13 | 0.72 | 0.45 | 1.49 | 2.18 | 0.60 | 0.68 | 1.80 | 1.51 | 0.57 | 0.92 | 1.67 | 0 | 1.14 | 0.25 |
| 5.35 | 0.26 | 0.65 | 0.35 | 1.48 | 1.93 | 0.60 | 0.66 | 1.12 | 1.41 | 0.53 | 1.09 | 1.56 | 0 | 1.06 | 0.22 |
| 5.45 | 0.38 | 0.51 | 0.26 | 0.97 | 1.59 | 0.52 | 0.63 | 1.38 | 1.26 | 0.58 | 0.94 | 1.36 | 0 | 1.06 | 0.21 |
| 5.55 | 0.66 | 0.46 | 0.26 | 0.89 | 1.31 | 0.51 | 0.74 | 1.44 | 1.19 | 0.60 | 1.03 | 1.18 | 0 | 0.91 | 0.26 |
| 5.65 | 0.79 | 0.48 | 0.36 | 0.78 | 0.97 | 0.47 | 0.74 | 1.25 | 1.03 | 0.52 | 0.87 | 0.97 | 0 | 1.00 | 0.30 |
| 5.75 | 0.93 | 0.43 | 0.41 | 0.54 | 0.76 | 0.46 | 0.69 | 1.44 | 0.86 | 0.62 | 0.74 | 0.84 | 0 | 0.88 | 0.40 |
| 5.85 | 1.36 | 0.43 | 0.36 | 0.84 | 0.55 | 0.47 | 0.83 | 1.35 | 0.78 | 0.70 | 0.87 | 0.73 | 0 | 0.87 | 0.52 |
| 5.95 | 1.48 | 0.51 | 0.41 | 0.76 | 0.44 | 0.51 | 0.89 | 1.26 | 0.74 | 0.74 | 0.65 | 0.66 | 0 | 0.82 | 0.61 |

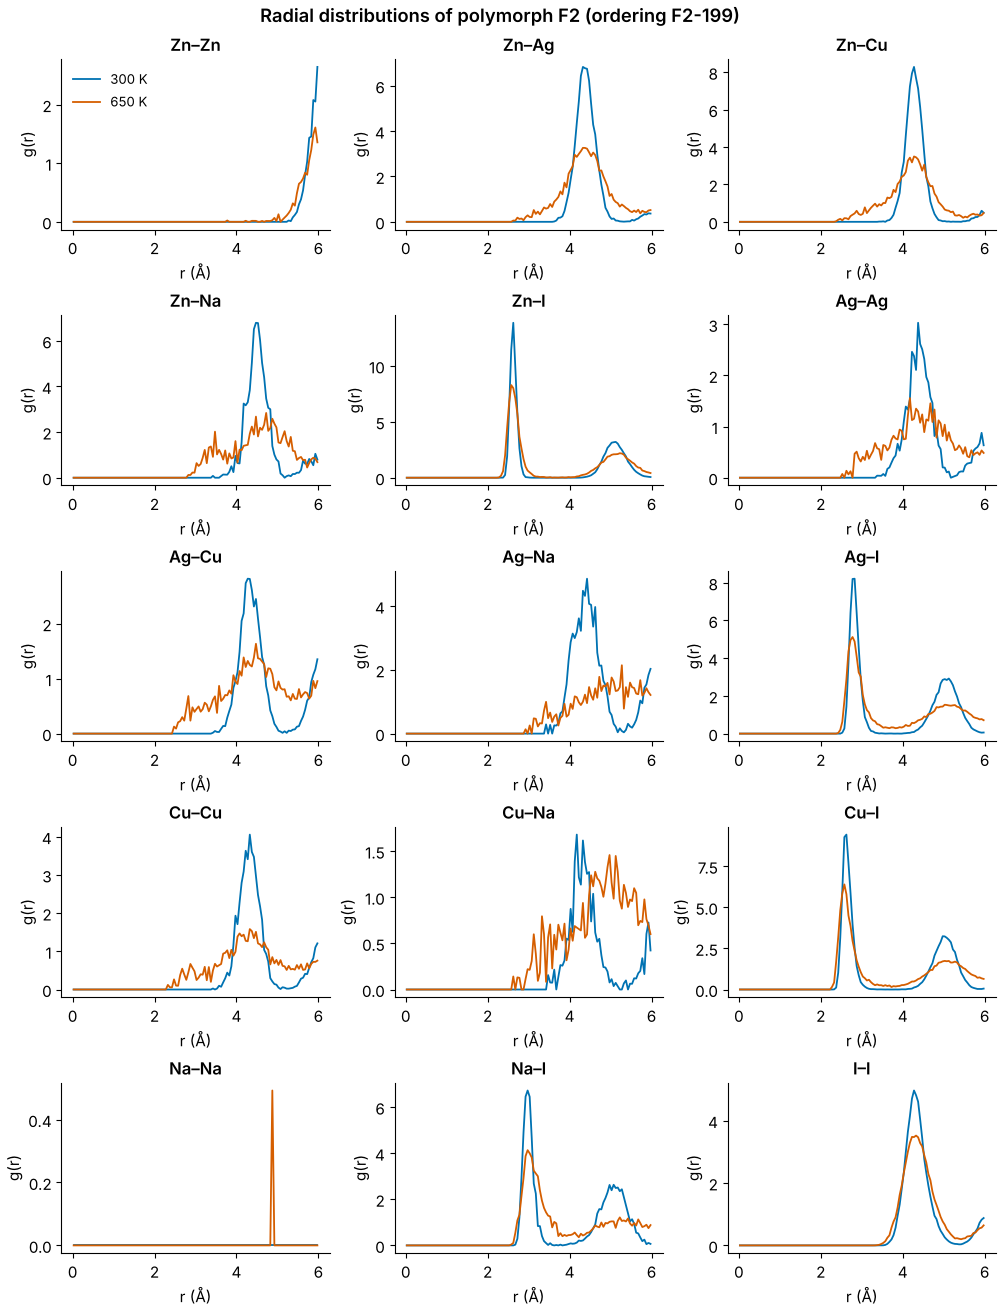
The radial distribution of each pair of elements in polymorph F2 (ordering F2-199), at 300 and 650 K.

The number of neighbours is the integral of 4πr²ρ g(r) out to the minimum after the first peak, on the finer steps. A peak under 0.8 doesn't count, and a pair is left out unless g(r), smoothed, then falls to under 1 and under 0.6 of the peak within the range gathered.

| T (K) | Pair | Peak (Å) | Height | Minimum (Å) | Of the second round the first | Of the first round the second |
| --- | --- | --- | --- | --- | --- | --- |
| 300 | Zn–Ag | 4.33 | 6.8 | 5.35 | 3.34 | 4.00 |
| 400 | Zn–Ag | 4.38 | 5.9 | 5.40 | 3.34 | 4.00 |
| 475 | Zn–Ag | 4.38 | 5.1 | 5.45 | 3.35 | 4.02 |
| 550 | Zn–Ag | 4.42 | 4.6 | 5.55 | 3.35 | 4.02 |
| 650 | Zn–Ag | 4.33 | 3.3 | 5.85 | 3.45 | 4.15 |
| 300 | Zn–Cu | 4.28 | 8.3 | 5.35 | 4.00 | 4.00 |
| 400 | Zn–Cu | 4.38 | 6.5 | 5.35 | 4.00 | 4.00 |
| 475 | Zn–Cu | 4.23 | 6.3 | 5.35 | 4.00 | 4.00 |
| 550 | Zn–Cu | 4.28 | 5.3 | 5.30 | 3.93 | 3.93 |
| 650 | Zn–Cu | 4.28 | 3.5 | 5.55 | 3.67 | 3.67 |
| 300 | Zn–Na | 4.48 | 6.8 | 5.25 | 0.67 | 4.00 |
| 400 | Zn–Na | 4.48 | 5.4 | 5.35 | 0.67 | 4.03 |
| 475 | Zn–Na | 4.53 | 4.5 | 5.50 | 0.69 | 4.14 |
| 550 | Zn–Na | 4.62 | 3.5 | 5.60 | 0.70 | 4.18 |
| 300 | Zn–I | 2.62 | 13.9 | 3.25 | 4.00 | 1.00 |
| 400 | Zn–I | 2.62 | 11.1 | 3.30 | 4.00 | 1.00 |
| 475 | Zn–I | 2.62 | 10.7 | 3.55 | 4.00 | 1.00 |
| 550 | Zn–I | 2.62 | 9.4 | 3.70 | 4.00 | 1.00 |
| 650 | Zn–I | 2.58 | 8.3 | 3.70 | 4.00 | 1.00 |
| 300 | Ag–Ag | 4.38 | 3.0 | 5.25 | 1.60 | 1.60 |
| 400 | Ag–Ag | 4.53 | 2.3 | 5.30 | 1.61 | 1.61 |
| 475 | Ag–Ag | 4.38 | 2.0 | 5.35 | 1.64 | 1.64 |
| 550 | Ag–Ag | 4.38 | 1.9 | 5.45 | 1.77 | 1.77 |
| 650 | Ag–Ag | 4.17 | 1.6 | 5.65 | 1.87 | 1.87 |
| 300 | Ag–Cu | 4.28 | 2.8 | 5.15 | 1.80 | 1.50 |
| 400 | Ag–Cu | 4.42 | 2.4 | 5.30 | 1.81 | 1.51 |
| 475 | Ag–Cu | 4.42 | 2.3 | 5.25 | 1.80 | 1.50 |
| 550 | Ag–Cu | 4.33 | 1.7 | 5.30 | 1.91 | 1.59 |
| 650 | Ag–Cu | 4.48 | 1.6 | 5.35 | 2.13 | 1.77 |
| 300 | Ag–Na | 4.42 | 4.9 | 5.30 | 0.60 | 3.00 |
| 400 | Ag–Na | 4.48 | 4.4 | 5.30 | 0.60 | 2.99 |
| 475 | Ag–Na | 4.48 | 3.1 | 5.50 | 0.63 | 3.15 |
| 550 | Ag–Na | 4.78 | 2.5 | 5.55 | 0.61 | 3.06 |
| 300 | Ag–I | 2.83 | 8.2 | 3.90 | 4.00 | 0.83 |
| 400 | Ag–I | 2.78 | 7.0 | 3.70 | 4.00 | 0.83 |
| 475 | Ag–I | 2.78 | 6.6 | 3.75 | 4.00 | 0.83 |
| 550 | Ag–I | 2.83 | 6.0 | 3.80 | 4.03 | 0.84 |
| 650 | Ag–I | 2.78 | 5.1 | 3.85 | 4.16 | 0.87 |
| 300 | Cu–Cu | 4.33 | 4.1 | 5.30 | 2.34 | 2.34 |
| 400 | Cu–Cu | 4.33 | 3.8 | 5.25 | 2.33 | 2.33 |
| 475 | Cu–Cu | 4.23 | 3.0 | 5.25 | 2.32 | 2.32 |
| 550 | Cu–Cu | 4.33 | 2.8 | 5.35 | 2.40 | 2.40 |
| 650 | Cu–Cu | 4.33 | 1.6 | 5.35 | 2.07 | 2.07 |
| 300 | Cu–Na | 4.33 | 1.6 | 5.25 | 0.17 | 1.00 |
| 400 | Cu–Na | 4.53 | 1.5 | 5.30 | 0.17 | 1.00 |
| 475 | Cu–Na | 4.23 | 1.2 | 5.30 | 0.17 | 1.00 |
| 550 | Cu–Na | 4.42 | 1.1 | 5.60 | 0.23 | 1.37 |
| 300 | Cu–I | 2.62 | 9.4 | 3.80 | 4.00 | 1.00 |
| 400 | Cu–I | 2.58 | 8.5 | 3.85 | 4.00 | 1.00 |
| 475 | Cu–I | 2.58 | 7.5 | 3.80 | 4.00 | 1.00 |
| 550 | Cu–I | 2.58 | 6.9 | 3.80 | 4.00 | 1.00 |
| 650 | Cu–I | 2.58 | 6.4 | 3.80 | 4.00 | 1.00 |
| 300 | Na–I | 2.98 | 6.7 | 3.75 | 4.00 | 0.17 |
| 400 | Na–I | 2.98 | 6.2 | 3.75 | 4.03 | 0.17 |
| 475 | Na–I | 2.98 | 5.1 | 3.90 | 4.17 | 0.17 |
| 550 | Na–I | 2.93 | 4.5 | 4.05 | 4.72 | 0.20 |
| 650 | Na–I | 2.98 | 4.1 | 3.95 | 5.06 | 0.21 |
| 300 | I–I | 4.28 | 5.0 | 5.40 | 12.00 | 12.00 |
| 400 | I–I | 4.33 | 4.5 | 5.40 | 12.01 | 12.01 |
| 475 | I–I | 4.33 | 4.3 | 5.40 | 12.02 | 12.02 |
| 550 | I–I | 4.28 | 3.9 | 5.40 | 12.04 | 12.04 |
| 650 | I–I | 4.33 | 3.5 | 5.45 | 12.09 | 12.09 |

#### Vibrational spectra

Each element's spectrum is the power of the Fourier transform of its velocities, in overlapping windows of 4 ps, with the frequencies corrected for the time step. For comparison the 1008 harmonic modes of the same box were found at 0 K by finite displacements, up to 6.0 THz, and none is imaginary beyond 0.3i THz. The difference between the two is from expansion and anharmonic motion.

The spectrum of Zn in 1/THz, smoothed by a Gaussian of σ = 0.15 THz, up to 6.9 THz and without the empty rows:

| THz | Harmonic | 300 K | 400 K | 475 K | 550 K | 650 K |
| --- | --- | --- | --- | --- | --- | --- |
| 0.12 | 0.004 | 0.004 | 0.004 | 0.006 | 0.008 | 0.015 |
| 0.38 | 0.016 | 0.025 | 0.025 | 0.033 | 0.037 | 0.052 |
| 0.62 | 0.061 | 0.070 | 0.068 | 0.080 | 0.086 | 0.108 |
| 0.88 | 0.109 | 0.119 | 0.108 | 0.118 | 0.131 | 0.157 |
| 1.12 | 0.136 | 0.156 | 0.147 | 0.151 | 0.171 | 0.195 |
| 1.38 | 0.193 | 0.220 | 0.221 | 0.216 | 0.219 | 0.222 |
| 1.62 | 0.317 | 0.254 | 0.254 | 0.242 | 0.229 | 0.213 |
| 1.88 | 0.240 | 0.171 | 0.167 | 0.163 | 0.158 | 0.160 |
| 2.12 | 0.054 | 0.066 | 0.068 | 0.075 | 0.080 | 0.101 |
| 2.38 | 0.009 | 0.030 | 0.036 | 0.042 | 0.050 | 0.072 |
| 2.62 | 0.017 | 0.030 | 0.033 | 0.036 | 0.044 | 0.064 |
| 2.88 | 0.026 | 0.033 | 0.033 | 0.035 | 0.045 | 0.063 |
| 3.12 | 0.028 | 0.030 | 0.031 | 0.034 | 0.047 | 0.066 |
| 3.38 | 0.022 | 0.024 | 0.028 | 0.033 | 0.049 | 0.075 |
| 3.62 | 0.014 | 0.021 | 0.029 | 0.036 | 0.057 | 0.091 |
| 3.88 | 0.012 | 0.023 | 0.036 | 0.047 | 0.078 | 0.115 |
| 4.12 | 0.009 | 0.031 | 0.054 | 0.073 | 0.123 | 0.146 |
| 4.38 | 0.002 | 0.065 | 0.115 | 0.145 | 0.192 | 0.187 |
| 4.62 | 0.003 | 0.210 | 0.277 | 0.309 | 0.283 | 0.225 |
| 4.88 | 0.132 | 0.495 | 0.515 | 0.501 | 0.372 | 0.242 |
| 5.12 | 0.693 | 0.676 | 0.613 | 0.549 | 0.396 | 0.245 |
| 5.38 | 0.878 | 0.578 | 0.484 | 0.416 | 0.330 | 0.234 |
| 5.62 | 0.637 | 0.333 | 0.275 | 0.241 | 0.234 | 0.211 |
| 5.88 | 0.333 | 0.136 | 0.124 | 0.127 | 0.163 | 0.182 |
| 6.12 | 0.049 | 0.055 | 0.062 | 0.071 | 0.115 | 0.146 |
| 6.38 | 0.001 | 0.032 | 0.041 | 0.046 | 0.076 | 0.104 |
| 6.62 | 0.000 | 0.022 | 0.027 | 0.031 | 0.046 | 0.069 |
| 6.88 | 0.000 | 0.013 | 0.017 | 0.019 | 0.029 | 0.046 |

The spectrum of Ag in 1/THz, smoothed by a Gaussian of σ = 0.15 THz, up to 6.9 THz and without the empty rows:

| THz | Harmonic | 300 K | 400 K | 475 K | 550 K | 650 K |
| --- | --- | --- | --- | --- | --- | --- |
| 0.12 | 0.008 | 0.017 | 0.024 | 0.038 | 0.079 | 0.185 |
| 0.38 | 0.052 | 0.129 | 0.158 | 0.201 | 0.277 | 0.387 |
| 0.62 | 0.325 | 0.440 | 0.492 | 0.532 | 0.553 | 0.572 |
| 0.88 | 0.698 | 0.666 | 0.680 | 0.680 | 0.610 | 0.518 |
| 1.12 | 0.558 | 0.506 | 0.482 | 0.465 | 0.418 | 0.337 |
| 1.38 | 0.250 | 0.256 | 0.246 | 0.232 | 0.234 | 0.214 |
| 1.62 | 0.157 | 0.146 | 0.148 | 0.138 | 0.146 | 0.146 |
| 1.88 | 0.092 | 0.088 | 0.095 | 0.093 | 0.104 | 0.108 |
| 2.12 | 0.022 | 0.060 | 0.070 | 0.077 | 0.092 | 0.095 |
| 2.38 | 0.008 | 0.074 | 0.088 | 0.091 | 0.107 | 0.100 |
| 2.62 | 0.033 | 0.131 | 0.134 | 0.129 | 0.132 | 0.114 |
| 2.88 | 0.100 | 0.221 | 0.194 | 0.183 | 0.155 | 0.126 |
| 3.12 | 0.319 | 0.300 | 0.240 | 0.217 | 0.171 | 0.136 |
| 3.38 | 0.540 | 0.290 | 0.231 | 0.207 | 0.169 | 0.140 |
| 3.62 | 0.430 | 0.210 | 0.181 | 0.170 | 0.154 | 0.131 |
| 3.88 | 0.293 | 0.143 | 0.142 | 0.137 | 0.133 | 0.118 |
| 4.12 | 0.090 | 0.099 | 0.111 | 0.108 | 0.106 | 0.105 |
| 4.38 | 0.010 | 0.063 | 0.077 | 0.078 | 0.082 | 0.088 |
| 4.62 | 0.000 | 0.039 | 0.052 | 0.053 | 0.062 | 0.070 |
| 4.88 | 0.000 | 0.026 | 0.036 | 0.037 | 0.046 | 0.053 |
| 5.12 | 0.002 | 0.018 | 0.025 | 0.027 | 0.033 | 0.040 |
| 5.38 | 0.003 | 0.013 | 0.017 | 0.020 | 0.023 | 0.030 |
| 5.62 | 0.002 | 0.010 | 0.012 | 0.015 | 0.017 | 0.023 |
| 5.88 | 0.001 | 0.008 | 0.009 | 0.011 | 0.013 | 0.018 |
| 6.12 | 0.000 | 0.007 | 0.008 | 0.009 | 0.010 | 0.013 |
| 6.38 | 0.000 | 0.006 | 0.007 | 0.008 | 0.008 | 0.010 |
| 6.62 | 0.000 | 0.005 | 0.006 | 0.007 | 0.007 | 0.008 |
| 6.88 | 0.000 | 0.004 | 0.005 | 0.006 | 0.006 | 0.007 |

The spectrum of Cu in 1/THz, smoothed by a Gaussian of σ = 0.15 THz, up to 6.9 THz and without the empty rows:

| THz | Harmonic | 300 K | 400 K | 475 K | 550 K | 650 K |
| --- | --- | --- | --- | --- | --- | --- |
| 0.12 | 0.004 | 0.006 | 0.008 | 0.012 | 0.018 | 0.064 |
| 0.38 | 0.017 | 0.033 | 0.040 | 0.053 | 0.069 | 0.136 |
| 0.62 | 0.068 | 0.109 | 0.120 | 0.145 | 0.183 | 0.264 |
| 0.88 | 0.168 | 0.236 | 0.252 | 0.276 | 0.342 | 0.392 |
| 1.12 | 0.292 | 0.352 | 0.378 | 0.382 | 0.427 | 0.424 |
| 1.38 | 0.361 | 0.375 | 0.394 | 0.380 | 0.368 | 0.348 |
| 1.62 | 0.307 | 0.293 | 0.294 | 0.278 | 0.252 | 0.237 |
| 1.88 | 0.200 | 0.163 | 0.167 | 0.164 | 0.157 | 0.152 |
| 2.12 | 0.053 | 0.077 | 0.093 | 0.105 | 0.111 | 0.112 |
| 2.38 | 0.010 | 0.070 | 0.096 | 0.104 | 0.110 | 0.104 |
| 2.62 | 0.026 | 0.106 | 0.131 | 0.128 | 0.129 | 0.109 |
| 2.88 | 0.054 | 0.159 | 0.169 | 0.167 | 0.151 | 0.114 |
| 3.12 | 0.097 | 0.238 | 0.222 | 0.215 | 0.172 | 0.120 |
| 3.38 | 0.178 | 0.342 | 0.282 | 0.253 | 0.187 | 0.129 |
| 3.62 | 0.398 | 0.397 | 0.298 | 0.258 | 0.191 | 0.135 |
| 3.88 | 0.759 | 0.329 | 0.252 | 0.227 | 0.183 | 0.137 |
| 4.12 | 0.777 | 0.201 | 0.183 | 0.178 | 0.164 | 0.132 |
| 4.38 | 0.195 | 0.117 | 0.127 | 0.132 | 0.141 | 0.125 |
| 4.62 | 0.007 | 0.081 | 0.096 | 0.105 | 0.116 | 0.114 |
| 4.88 | 0.001 | 0.064 | 0.080 | 0.087 | 0.095 | 0.098 |
| 5.12 | 0.007 | 0.052 | 0.064 | 0.070 | 0.079 | 0.085 |
| 5.38 | 0.008 | 0.039 | 0.049 | 0.053 | 0.063 | 0.074 |
| 5.62 | 0.005 | 0.028 | 0.036 | 0.039 | 0.049 | 0.062 |
| 5.88 | 0.003 | 0.020 | 0.026 | 0.029 | 0.040 | 0.051 |
| 6.12 | 0.001 | 0.016 | 0.021 | 0.024 | 0.033 | 0.041 |
| 6.38 | 0.000 | 0.014 | 0.018 | 0.021 | 0.026 | 0.035 |
| 6.62 | 0.000 | 0.012 | 0.015 | 0.017 | 0.021 | 0.030 |
| 6.88 | 0.000 | 0.011 | 0.013 | 0.015 | 0.018 | 0.024 |

The spectrum of Na in 1/THz, smoothed by a Gaussian of σ = 0.15 THz, up to 6.9 THz and without the empty rows:

| THz | Harmonic | 300 K | 400 K | 475 K | 550 K | 650 K |
| --- | --- | --- | --- | --- | --- | --- |
| 0.12 | 0.002 | 0.005 | 0.011 | 0.021 | 0.043 | 0.056 |
| 0.38 | 0.012 | 0.030 | 0.040 | 0.064 | 0.085 | 0.095 |
| 0.62 | 0.057 | 0.078 | 0.097 | 0.124 | 0.119 | 0.123 |
| 0.88 | 0.123 | 0.120 | 0.144 | 0.150 | 0.142 | 0.131 |
| 1.12 | 0.141 | 0.117 | 0.130 | 0.123 | 0.137 | 0.127 |
| 1.38 | 0.089 | 0.089 | 0.089 | 0.087 | 0.103 | 0.116 |
| 1.62 | 0.070 | 0.067 | 0.063 | 0.065 | 0.076 | 0.098 |
| 1.88 | 0.047 | 0.041 | 0.040 | 0.050 | 0.062 | 0.085 |
| 2.12 | 0.014 | 0.020 | 0.026 | 0.041 | 0.054 | 0.082 |
| 2.38 | 0.001 | 0.015 | 0.026 | 0.043 | 0.055 | 0.091 |
| 2.62 | 0.002 | 0.017 | 0.032 | 0.051 | 0.063 | 0.109 |
| 2.88 | 0.005 | 0.022 | 0.043 | 0.061 | 0.082 | 0.136 |
| 3.12 | 0.007 | 0.030 | 0.060 | 0.074 | 0.108 | 0.167 |
| 3.38 | 0.009 | 0.044 | 0.081 | 0.093 | 0.136 | 0.180 |
| 3.62 | 0.007 | 0.067 | 0.110 | 0.124 | 0.173 | 0.181 |
| 3.88 | 0.016 | 0.092 | 0.154 | 0.165 | 0.212 | 0.194 |
| 4.12 | 0.025 | 0.129 | 0.208 | 0.219 | 0.237 | 0.216 |
| 4.38 | 0.006 | 0.220 | 0.298 | 0.297 | 0.254 | 0.231 |
| 4.62 | 0.002 | 0.388 | 0.394 | 0.344 | 0.259 | 0.229 |
| 4.88 | 0.139 | 0.546 | 0.410 | 0.332 | 0.258 | 0.220 |
| 5.12 | 0.826 | 0.547 | 0.364 | 0.306 | 0.258 | 0.196 |
| 5.38 | 1.083 | 0.423 | 0.302 | 0.279 | 0.236 | 0.170 |
| 5.62 | 1.023 | 0.299 | 0.240 | 0.232 | 0.191 | 0.149 |
| 5.88 | 0.268 | 0.196 | 0.171 | 0.165 | 0.142 | 0.119 |
| 6.12 | 0.026 | 0.116 | 0.104 | 0.107 | 0.106 | 0.093 |
| 6.38 | 0.001 | 0.067 | 0.070 | 0.072 | 0.082 | 0.077 |
| 6.62 | 0.000 | 0.039 | 0.052 | 0.053 | 0.057 | 0.061 |
| 6.88 | 0.000 | 0.025 | 0.038 | 0.042 | 0.040 | 0.044 |

The spectrum of I in 1/THz, smoothed by a Gaussian of σ = 0.15 THz, up to 6.9 THz and without the empty rows:

| THz | Harmonic | 300 K | 400 K | 475 K | 550 K | 650 K |
| --- | --- | --- | --- | --- | --- | --- |
| 0.12 | 0.008 | 0.008 | 0.010 | 0.014 | 0.016 | 0.026 |
| 0.38 | 0.035 | 0.060 | 0.063 | 0.079 | 0.083 | 0.102 |
| 0.62 | 0.156 | 0.183 | 0.184 | 0.205 | 0.206 | 0.225 |
| 0.88 | 0.302 | 0.305 | 0.297 | 0.307 | 0.316 | 0.324 |
| 1.12 | 0.345 | 0.339 | 0.336 | 0.333 | 0.358 | 0.365 |
| 1.38 | 0.339 | 0.336 | 0.346 | 0.331 | 0.346 | 0.356 |
| 1.62 | 0.358 | 0.310 | 0.318 | 0.303 | 0.304 | 0.311 |
| 1.88 | 0.252 | 0.214 | 0.220 | 0.226 | 0.232 | 0.245 |
| 2.12 | 0.072 | 0.130 | 0.147 | 0.162 | 0.174 | 0.191 |
| 2.38 | 0.060 | 0.133 | 0.153 | 0.159 | 0.165 | 0.173 |
| 2.62 | 0.133 | 0.179 | 0.189 | 0.187 | 0.182 | 0.176 |
| 2.88 | 0.177 | 0.224 | 0.221 | 0.219 | 0.205 | 0.184 |
| 3.12 | 0.231 | 0.253 | 0.237 | 0.233 | 0.215 | 0.195 |
| 3.38 | 0.268 | 0.258 | 0.237 | 0.232 | 0.213 | 0.200 |
| 3.62 | 0.263 | 0.257 | 0.231 | 0.222 | 0.204 | 0.182 |
| 3.88 | 0.324 | 0.216 | 0.192 | 0.176 | 0.162 | 0.147 |
| 4.12 | 0.269 | 0.123 | 0.118 | 0.112 | 0.113 | 0.111 |
| 4.38 | 0.060 | 0.059 | 0.071 | 0.075 | 0.087 | 0.086 |
| 4.62 | 0.002 | 0.054 | 0.069 | 0.073 | 0.076 | 0.070 |
| 4.88 | 0.018 | 0.078 | 0.085 | 0.084 | 0.072 | 0.060 |
| 5.12 | 0.092 | 0.092 | 0.087 | 0.080 | 0.065 | 0.051 |
| 5.38 | 0.110 | 0.074 | 0.066 | 0.059 | 0.051 | 0.043 |
| 5.62 | 0.075 | 0.043 | 0.039 | 0.036 | 0.036 | 0.035 |
| 5.88 | 0.036 | 0.020 | 0.020 | 0.021 | 0.026 | 0.029 |
| 6.12 | 0.005 | 0.010 | 0.012 | 0.013 | 0.019 | 0.023 |
| 6.38 | 0.000 | 0.007 | 0.009 | 0.010 | 0.014 | 0.017 |
| 6.62 | 0.000 | 0.005 | 0.007 | 0.007 | 0.009 | 0.012 |
| 6.88 | 0.000 | 0.004 | 0.005 | 0.006 | 0.007 | 0.009 |

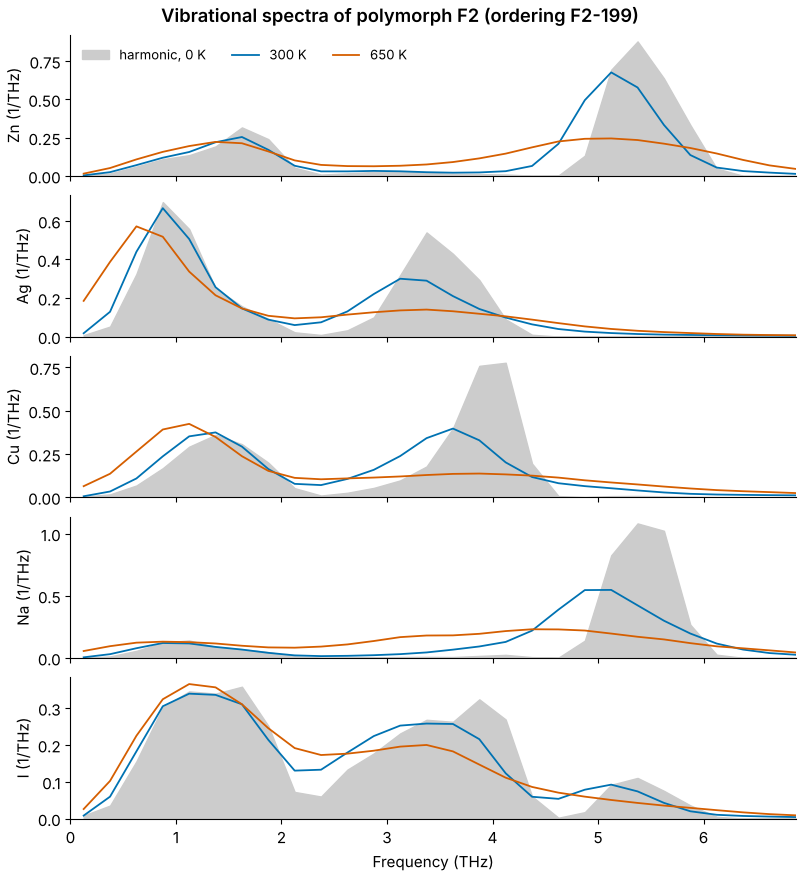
Each element's vibrational spectrum in polymorph F2 (ordering F2-199), from its velocities at 300 and 650 K, over the harmonic spectrum of the same box at 0 K (grey). Each curve has an area of 1.

Each element's mean frequency is the first moment of its spectrum before smoothing, from 0.2 THz to a quarter above the highest harmonic mode. Broad tails count in it, so it can rise while the peaks fall. The table has it in THz, with the error from the scatter between parts of the run, and its change from the harmonic one.

| Element | Harmonic | 300 K | 400 K | 475 K | 550 K | 650 K |
| --- | --- | --- | --- | --- | --- | --- |
| Zn | 4.22 | 4.07 ± 0.03 (−3.5%) | 4.04 ± 0.01 (−4.2%) | 3.98 ± 0.03 (−5.6%) | 3.92 ± 0.03 (−7.1%) | 3.77 ± 0.01 (−10.7%) |
| Ag | 2.16 | 2.06 ± 0.04 (−4.7%) | 2.02 ± 0.04 (−6.4%) | 1.98 ± 0.05 (−8.4%) | 1.95 ± 0.01 (−9.9%) | 1.91 ± 0.02 (−11.7%) |
| Cu | 2.94 | 2.76 ± 0.03 (−6.1%) | 2.72 ± 0.02 (−7.5%) | 2.70 ± 0.02 (−8.3%) | 2.65 ± 0.03 (−10.0%) | 2.54 ± 0.02 (−13.6%) |
| Na | 4.79 | 4.47 ± 0.04 (−6.9%) | 4.26 ± 0.02 (−11.2%) | 4.11 ± 0.07 (−14.2%) | 3.93 ± 0.11 (−18.1%) | 3.71 ± 0.04 (−22.5%) |
| I | 2.62 | 2.54 ± 0.02 (−2.8%) | 2.53 ± 0.01 (−3.5%) | 2.49 ± 0.01 (−4.8%) | 2.45 ± 0.01 (−6.3%) | 2.39 ± 0.01 (−8.9%) |

### Over the orderings

Averaged over these orderings, with their spread and their mean error in quadrature, the volume at 300 K is 33.145 ± 0.072 Å³ per atom, the volume's expansion is 66 ± 14 × 10⁻⁶/K and the heat capacity is 3.35 ± 0.08 k per atom.

## The melt of NaZn6Cu6Ag5I24

Classical molecular dynamics of the melt in a learned interatomic potential, with diffusion from mean squared displacements and viscosity from the Green–Kubo relation. A melt has no memory of a polymorph, so this holds for the composition. The box holds 336 atoms for 82 ps, so the melt cannot part into two liquids or lose a gas as a real one might, and diffusion in so small a box is somewhat too slow. The nuclei are classical, and the potential has no explicit electrons.

A box of 336 atoms was melted at 1234 K and drawn out into a cube. Copies were run at 1.05, 1.2 and 1.35 times 700 K, from which a slab of polymorph F2 showed signs of melting beside its melt in the runs on the crystal. The melting point may lie well below that. Each settled for 12 ps and was measured for 20 ps at zero pressure, and then ran for 50 ps at its mean volume with a weak thermostat. The time step was 3 fs.

A run is left out if it swelled to over 2.5 times the volume of the crystal at rest, as when something boils off, or if its volume drifted steadily by over 6% from the first three tenths of the measured stretch to the last three. So is any run hotter than one that swelled.

| T (K) | Volume over the crystal's | Drift (%) | Kept |
| --- | --- | --- | --- |
| 740 | 1.21 ± 0.01 | 1.6 | yes |
| 840 | 1.25 ± 0.01 | 0.0 | yes |
| 950 | 1.29 ± 0.01 | -1.3 | yes |

### Density and heat capacity

The enthalpy is measured from the crystal at rest, whose volume is 32.57 Å³ per atom. Errors are from five blocks, and are doubled, since a melt's blocks are correlated. The density is 1.66054 × 104.324/V, where 104.324 is the mean atomic mass.

| T set (K) | T found (K) | Enthalpy (meV/atom) | V (Å³/atom) | Density (g/cm³) |
| --- | --- | --- | --- | --- |
| 740 | 740 | 290.4 ± 2.8 | 39.46 ± 0.30 | 4.390 ± 0.033 |
| 840 | 830 | 322.3 ± 2.3 | 40.69 ± 0.17 | 4.257 ± 0.018 |
| 950 | 950 | 365.9 ± 2.6 | 42.15 ± 0.45 | 4.110 ± 0.044 |

A melt that is still settling, or boiling, shows a drift. These are successive tenths of each measured stretch, as the enthalpy and V.

| Tenth | 740 K | 840 K | 950 K |
| --- | --- | --- | --- |
| 1 | 289.8, 39.10 | 323.0, 40.46 | 372.2, 42.62 |
| 2 | 285.8, 38.92 | 323.6, 40.98 | 363.8, 42.63 |
| 3 | 287.1, 39.25 | 321.8, 41.01 | 366.4, 41.80 |
| 4 | 293.0, 39.20 | 321.0, 40.63 | 363.4, 41.96 |
| 5 | 296.4, 39.72 | 329.5, 40.45 | 368.2, 42.14 |
| 6 | 295.0, 39.68 | 323.0, 40.36 | 368.0, 42.71 |
| 7 | 289.3, 39.57 | 321.9, 40.65 | 371.8, 42.27 |
| 8 | 288.2, 39.54 | 319.7, 41.14 | 362.7, 42.54 |
| 9 | 285.5, 39.58 | 323.1, 41.06 | 362.9, 41.58 |
| 10 | 293.7, 40.05 | 316.1, 40.20 | 359.7, 41.22 |

A straight line's slope is Σ (T − T̄) y / Σ (T − T̄)², with the temperatures found, and its error is from the points' errors or their scatter, whichever is larger. With y = ln V the expansion is 6.94/22200 = 313 ± 63 × 10⁻⁶/K, and with y the enthalpy the heat capacity is 7991/22200 = 0.3599 meV/K per atom, or 4.18 ± 0.21 k.

### Structure

g(r) is the density of one element's atoms at a distance r from another's, over their mean density. It was gathered in steps of 0.05 Å, and is printed in steps of 0.1 Å from the first that isn't empty.

At 740 K:

| r (Å) | Zn–Zn | Zn–Cu | Zn–Ag | Zn–Na | Zn–I | Cu–Cu | Cu–Ag | Cu–Na | Cu–I | Ag–Ag | Ag–Na | Ag–I | Na–Na | Na–I | I–I |
| --- | --- | --- | --- | --- | --- | --- | --- | --- | --- | --- | --- | --- | --- | --- | --- |
| 2.15 | 0 | 0 | 0 | 0 | 0 | 0.02 | 0 | 0 | 0 | 0 | 0 | 0 | 0 | 0 | 0 |
| 2.25 | 0 | 0.01 | 0 | 0 | 0.02 | 0.15 | 0.01 | 0 | 0.19 | 0 | 0 | 0 | 0 | 0 | 0 |
| 2.35 | 0 | 0.04 | 0 | 0 | 0.77 | 0.57 | 0.05 | 0 | 1.81 | 0 | 0 | 0.01 | 0 | 0 | 0 |
| 2.45 | 0 | 0.21 | 0.02 | 0 | 4.30 | 1.24 | 0.29 | 0 | 4.91 | 0.02 | 0 | 0.18 | 0 | 0 | 0 |
| 2.55 | 0 | 0.30 | 0.04 | 0 | 8.26 | 2.23 | 0.75 | 0 | 6.23 | 0.06 | 0 | 1.32 | 0 | 0.02 | 0 |
| 2.65 | 0 | 0.42 | 0.07 | 0 | 7.41 | 1.98 | 1.24 | 0 | 4.85 | 0.40 | 0 | 3.58 | 0 | 0.16 | 0 |
| 2.75 | 0 | 0.53 | 0.15 | 0 | 4.53 | 1.72 | 1.48 | 0.14 | 2.99 | 0.71 | 0.03 | 4.74 | 0 | 0.71 | 0 |
| 2.85 | 0.08 | 0.65 | 0.24 | 0.03 | 2.33 | 1.71 | 1.66 | 0.11 | 1.80 | 1.02 | 0.06 | 4.40 | 0 | 1.57 | 0 |
| 2.95 | 0.07 | 0.68 | 0.33 | 0 | 1.12 | 1.54 | 1.55 | 0.27 | 1.17 | 1.16 | 0.03 | 3.03 | 0 | 2.69 | 0 |
| 3.05 | 0.31 | 0.84 | 0.52 | 0.12 | 0.62 | 1.49 | 1.70 | 0.44 | 0.80 | 1.22 | 0.06 | 2.17 | 0 | 3.20 | 0 |
| 3.15 | 0.55 | 0.88 | 0.54 | 0.11 | 0.35 | 1.32 | 1.38 | 0.52 | 0.60 | 1.22 | 0.24 | 1.50 | 0 | 3.08 | 0 |
| 3.25 | 0.61 | 0.92 | 0.65 | 0.14 | 0.22 | 1.06 | 1.36 | 0.47 | 0.50 | 1.31 | 0.29 | 1.14 | 0 | 2.65 | 0 |
| 3.35 | 0.69 | 1.02 | 0.82 | 0.44 | 0.17 | 1.10 | 1.35 | 1.12 | 0.47 | 1.20 | 0.35 | 0.92 | 0 | 2.11 | 0.02 |
| 3.45 | 0.81 | 1.24 | 1.00 | 0.63 | 0.14 | 1.21 | 1.31 | 0.87 | 0.46 | 1.13 | 0.37 | 0.77 | 0 | 1.79 | 0.07 |
| 3.55 | 0.87 | 1.13 | 1.20 | 0.69 | 0.14 | 1.08 | 1.19 | 0.91 | 0.46 | 1.25 | 0.58 | 0.70 | 0 | 1.55 | 0.23 |
| 3.65 | 0.90 | 1.29 | 1.29 | 0.86 | 0.16 | 1.13 | 1.22 | 0.89 | 0.44 | 1.11 | 0.57 | 0.67 | 0.19 | 1.36 | 0.45 |
| 3.75 | 1.01 | 1.26 | 1.48 | 1.23 | 0.19 | 1.09 | 1.25 | 0.92 | 0.44 | 1.27 | 0.63 | 0.64 | 0.18 | 1.04 | 0.84 |
| 3.85 | 0.86 | 1.41 | 1.37 | 1.17 | 0.20 | 1.05 | 1.23 | 0.89 | 0.50 | 1.40 | 0.58 | 0.63 | 0.17 | 1.01 | 1.27 |
| 3.95 | 1.04 | 1.32 | 1.31 | 1.19 | 0.24 | 1.19 | 1.31 | 1.15 | 0.55 | 1.26 | 0.65 | 0.59 | 0.33 | 0.85 | 1.74 |
| 4.05 | 1.16 | 1.35 | 1.33 | 1.70 | 0.31 | 1.05 | 1.33 | 1.29 | 0.58 | 1.46 | 0.70 | 0.64 | 0.48 | 0.73 | 2.20 |
| 4.15 | 1.12 | 1.23 | 1.41 | 1.55 | 0.39 | 1.05 | 1.30 | 1.14 | 0.62 | 1.36 | 0.75 | 0.61 | 0.61 | 0.70 | 2.55 |
| 4.25 | 1.25 | 1.30 | 1.38 | 1.71 | 0.44 | 1.19 | 1.19 | 1.01 | 0.67 | 1.28 | 0.76 | 0.70 | 0.87 | 0.69 | 2.67 |
| 4.35 | 1.20 | 1.14 | 1.35 | 1.37 | 0.56 | 1.21 | 1.26 | 1.20 | 0.74 | 1.17 | 1.08 | 0.70 | 0.68 | 0.69 | 2.67 |
| 4.45 | 1.11 | 1.10 | 1.22 | 1.54 | 0.63 | 1.11 | 1.26 | 1.39 | 0.77 | 1.30 | 0.96 | 0.71 | 0.79 | 0.64 | 2.49 |
| 4.55 | 1.02 | 0.99 | 1.17 | 1.52 | 0.69 | 1.05 | 1.21 | 1.20 | 0.82 | 1.17 | 0.98 | 0.78 | 0.50 | 0.65 | 2.24 |
| 4.65 | 0.84 | 0.85 | 1.18 | 1.40 | 0.79 | 0.95 | 1.19 | 1.32 | 0.89 | 1.15 | 1.19 | 0.78 | 0.96 | 0.68 | 1.96 |
| 4.75 | 0.62 | 0.79 | 1.05 | 1.68 | 0.84 | 0.93 | 1.08 | 1.27 | 0.88 | 1.16 | 1.06 | 0.81 | 0.93 | 0.69 | 1.70 |
| 4.85 | 0.55 | 0.69 | 0.93 | 1.30 | 0.92 | 0.94 | 1.06 | 1.28 | 0.99 | 1.17 | 0.94 | 0.84 | 0.88 | 0.62 | 1.45 |
| 4.95 | 0.50 | 0.62 | 0.88 | 1.54 | 0.94 | 0.92 | 1.00 | 1.36 | 0.98 | 1.18 | 0.88 | 0.86 | 1.37 | 0.62 | 1.19 |
| 5.05 | 0.42 | 0.59 | 0.85 | 1.30 | 1.01 | 0.88 | 1.01 | 1.14 | 1.02 | 1.16 | 0.99 | 0.88 | 1.22 | 0.71 | 1.00 |
| 5.15 | 0.34 | 0.64 | 0.79 | 1.34 | 0.99 | 0.84 | 1.04 | 1.25 | 1.06 | 1.17 | 1.00 | 0.95 | 0.88 | 0.82 | 0.89 |
| 5.25 | 0.41 | 0.62 | 0.82 | 1.18 | 1.07 | 0.76 | 0.98 | 1.33 | 1.07 | 1.07 | 1.01 | 0.93 | 1.41 | 0.75 | 0.77 |
| 5.35 | 0.49 | 0.63 | 0.79 | 1.26 | 1.12 | 0.85 | 0.92 | 1.21 | 1.04 | 1.06 | 1.08 | 0.96 | 0.45 | 0.79 | 0.72 |
| 5.45 | 0.45 | 0.66 | 0.69 | 1.21 | 1.13 | 0.84 | 0.91 | 1.07 | 1.04 | 1.04 | 0.80 | 0.99 | 1.13 | 0.76 | 0.63 |
| 5.55 | 0.48 | 0.61 | 0.73 | 1.06 | 1.15 | 0.79 | 0.95 | 1.43 | 1.07 | 1.12 | 0.93 | 1.01 | 1.60 | 0.80 | 0.57 |
| 5.65 | 0.50 | 0.68 | 0.73 | 1.04 | 1.14 | 0.75 | 0.90 | 1.22 | 1.08 | 1.13 | 1.00 | 1.00 | 1.79 | 0.87 | 0.54 |
| 5.75 | 0.60 | 0.71 | 0.71 | 0.96 | 1.15 | 0.79 | 0.85 | 1.03 | 1.10 | 1.01 | 0.94 | 1.06 | 1.41 | 0.95 | 0.52 |
| 5.85 | 0.65 | 0.77 | 0.71 | 0.97 | 1.18 | 0.82 | 0.92 | 1.07 | 1.11 | 1.05 | 0.95 | 1.06 | 0.61 | 1.05 | 0.50 |
| 5.95 | 0.78 | 0.77 | 0.73 | 0.78 | 1.21 | 0.84 | 0.88 | 1.22 | 1.12 | 1.04 | 0.91 | 1.10 | 1.54 | 1.07 | 0.51 |

At 840 K:

| r (Å) | Zn–Zn | Zn–Cu | Zn–Ag | Zn–Na | Zn–I | Cu–Cu | Cu–Ag | Cu–Na | Cu–I | Ag–Ag | Ag–Na | Ag–I | Na–Na | Na–I | I–I |
| --- | --- | --- | --- | --- | --- | --- | --- | --- | --- | --- | --- | --- | --- | --- | --- |
| 2.15 | 0 | 0 | 0 | 0 | 0 | 0.02 | 0 | 0 | 0.01 | 0 | 0 | 0 | 0 | 0 | 0 |
| 2.25 | 0 | 0.03 | 0 | 0 | 0.05 | 0.35 | 0 | 0 | 0.25 | 0 | 0 | 0 | 0 | 0 | 0 |
| 2.35 | 0 | 0.09 | 0 | 0 | 1.03 | 0.84 | 0.03 | 0 | 2.13 | 0 | 0 | 0 | 0 | 0 | 0 |
| 2.45 | 0 | 0.18 | 0.02 | 0 | 4.52 | 1.99 | 0.30 | 0 | 5.23 | 0.02 | 0 | 0.23 | 0 | 0 | 0 |
| 2.55 | 0 | 0.31 | 0.04 | 0 | 8.02 | 1.99 | 0.73 | 0 | 5.85 | 0.11 | 0 | 1.48 | 0 | 0.03 | 0 |
| 2.65 | 0.03 | 0.44 | 0.12 | 0 | 7.30 | 2.16 | 1.30 | 0.03 | 4.47 | 0.33 | 0 | 3.71 | 0 | 0.17 | 0 |
| 2.75 | 0.02 | 0.50 | 0.23 | 0 | 4.52 | 2.13 | 1.63 | 0.12 | 2.95 | 0.86 | 0 | 4.48 | 0 | 0.68 | 0 |
| 2.85 | 0.07 | 0.79 | 0.33 | 0.03 | 2.41 | 1.99 | 1.55 | 0.11 | 1.86 | 0.88 | 0 | 4.19 | 0 | 1.75 | 0 |
| 2.95 | 0.24 | 0.70 | 0.37 | 0.05 | 1.21 | 1.84 | 1.59 | 0.15 | 1.20 | 1.47 | 0.03 | 3.02 | 0 | 2.48 | 0 |
| 3.05 | 0.24 | 0.78 | 0.57 | 0.17 | 0.66 | 1.57 | 1.56 | 0.38 | 0.86 | 1.14 | 0.17 | 2.21 | 0 | 3.28 | 0 |
| 3.15 | 0.34 | 0.89 | 0.59 | 0.38 | 0.40 | 1.38 | 1.33 | 0.29 | 0.67 | 1.22 | 0.35 | 1.70 | 0 | 3.01 | 0 |
| 3.25 | 0.52 | 1.01 | 0.80 | 0.27 | 0.27 | 1.15 | 1.38 | 0.55 | 0.54 | 1.36 | 0.28 | 1.18 | 0 | 2.69 | 0.01 |
| 3.35 | 0.87 | 0.99 | 0.99 | 0.47 | 0.24 | 1.25 | 1.27 | 0.44 | 0.50 | 1.21 | 0.36 | 0.99 | 0 | 2.31 | 0.04 |
| 3.45 | 0.80 | 1.10 | 0.91 | 0.71 | 0.17 | 1.11 | 1.17 | 0.51 | 0.47 | 1.12 | 0.63 | 0.81 | 0 | 1.91 | 0.11 |
| 3.55 | 0.85 | 1.14 | 1.20 | 0.96 | 0.20 | 1.07 | 1.28 | 0.67 | 0.49 | 0.99 | 0.60 | 0.72 | 0.22 | 1.44 | 0.29 |
| 3.65 | 0.84 | 1.24 | 1.46 | 1.20 | 0.20 | 1.10 | 1.26 | 0.69 | 0.49 | 0.95 | 0.68 | 0.69 | 0 | 1.22 | 0.53 |
| 3.75 | 0.96 | 1.30 | 1.33 | 1.33 | 0.21 | 1.08 | 1.38 | 0.76 | 0.54 | 1.08 | 0.40 | 0.66 | 0 | 1.03 | 0.88 |
| 3.85 | 1.16 | 1.26 | 1.30 | 1.19 | 0.24 | 1.14 | 1.19 | 1.01 | 0.54 | 0.94 | 0.83 | 0.62 | 0.18 | 0.88 | 1.28 |
| 3.95 | 1.06 | 1.39 | 1.42 | 1.46 | 0.29 | 1.19 | 1.24 | 1.02 | 0.56 | 1.12 | 0.99 | 0.61 | 0.52 | 0.80 | 1.73 |
| 4.05 | 1.13 | 1.17 | 1.35 | 1.59 | 0.36 | 1.11 | 1.24 | 0.87 | 0.60 | 1.04 | 1.34 | 0.61 | 0.49 | 0.79 | 2.12 |
| 4.15 | 1.07 | 1.23 | 1.42 | 1.42 | 0.39 | 1.07 | 1.17 | 0.93 | 0.62 | 1.21 | 1.04 | 0.68 | 0.15 | 0.78 | 2.36 |
| 4.25 | 1.08 | 1.30 | 1.39 | 1.48 | 0.48 | 1.09 | 1.23 | 1.01 | 0.73 | 1.19 | 1.33 | 0.67 | 0.29 | 0.71 | 2.54 |
| 4.35 | 0.96 | 1.18 | 1.31 | 1.87 | 0.51 | 1.09 | 1.21 | 1.21 | 0.79 | 1.21 | 1.12 | 0.70 | 0.42 | 0.70 | 2.53 |
| 4.45 | 0.92 | 1.15 | 1.23 | 1.22 | 0.59 | 0.93 | 1.26 | 1.05 | 0.77 | 1.12 | 1.07 | 0.65 | 1.08 | 0.71 | 2.38 |
| 4.55 | 0.81 | 1.02 | 1.23 | 1.51 | 0.68 | 1.00 | 1.20 | 1.01 | 0.83 | 1.17 | 1.19 | 0.75 | 1.16 | 0.69 | 2.22 |
| 4.65 | 0.83 | 0.94 | 1.15 | 1.50 | 0.72 | 0.91 | 1.13 | 1.08 | 0.88 | 1.07 | 1.15 | 0.76 | 0.74 | 0.76 | 1.95 |
| 4.75 | 0.74 | 0.77 | 1.06 | 1.35 | 0.83 | 0.92 | 1.03 | 1.04 | 0.91 | 1.15 | 1.16 | 0.78 | 1.19 | 0.67 | 1.70 |
| 4.85 | 0.57 | 0.80 | 1.08 | 1.44 | 0.85 | 0.86 | 1.03 | 0.95 | 0.96 | 1.14 | 1.31 | 0.84 | 0.79 | 0.71 | 1.46 |
| 4.95 | 0.58 | 0.72 | 0.89 | 1.44 | 0.90 | 0.78 | 1.15 | 1.21 | 0.99 | 0.99 | 1.01 | 0.84 | 1.64 | 0.76 | 1.21 |
| 5.05 | 0.43 | 0.72 | 0.88 | 1.41 | 0.93 | 0.78 | 0.99 | 1.16 | 0.97 | 1.10 | 1.04 | 0.84 | 2.41 | 0.72 | 1.04 |
| 5.15 | 0.43 | 0.72 | 0.91 | 1.14 | 1.00 | 0.80 | 1.03 | 1.08 | 1.03 | 0.98 | 1.22 | 0.87 | 1.01 | 0.74 | 0.89 |
| 5.25 | 0.36 | 0.69 | 0.78 | 1.22 | 1.07 | 0.77 | 0.96 | 1.13 | 1.04 | 0.86 | 1.15 | 0.92 | 1.07 | 0.73 | 0.82 |
| 5.35 | 0.49 | 0.69 | 0.79 | 1.19 | 1.07 | 0.80 | 0.94 | 1.08 | 1.03 | 0.94 | 1.46 | 0.98 | 0.94 | 0.83 | 0.75 |
| 5.45 | 0.46 | 0.72 | 0.77 | 1.06 | 1.12 | 0.84 | 0.91 | 1.05 | 1.06 | 0.95 | 1.27 | 0.97 | 0.99 | 0.83 | 0.67 |
| 5.55 | 0.53 | 0.68 | 0.76 | 1.22 | 1.11 | 0.78 | 0.98 | 1.03 | 1.09 | 0.97 | 1.01 | 0.98 | 1.22 | 0.86 | 0.62 |
| 5.65 | 0.54 | 0.74 | 0.70 | 1.03 | 1.13 | 0.81 | 0.90 | 1.03 | 1.07 | 0.95 | 1.01 | 1.03 | 0.84 | 0.90 | 0.59 |
| 5.75 | 0.63 | 0.76 | 0.74 | 0.89 | 1.14 | 0.82 | 0.82 | 1.06 | 1.10 | 0.83 | 1.05 | 1.06 | 0.97 | 0.88 | 0.57 |
| 5.85 | 0.66 | 0.84 | 0.73 | 0.89 | 1.18 | 0.75 | 0.85 | 1.04 | 1.13 | 0.89 | 1.09 | 1.07 | 0.78 | 0.93 | 0.55 |
| 5.95 | 0.69 | 0.80 | 0.77 | 0.87 | 1.21 | 0.90 | 0.83 | 0.94 | 1.14 | 0.88 | 0.97 | 1.08 | 0.83 | 0.98 | 0.55 |

At 950 K:

| r (Å) | Zn–Zn | Zn–Cu | Zn–Ag | Zn–Na | Zn–I | Cu–Cu | Cu–Ag | Cu–Na | Cu–I | Ag–Ag | Ag–Na | Ag–I | Na–Na | Na–I | I–I |
| --- | --- | --- | --- | --- | --- | --- | --- | --- | --- | --- | --- | --- | --- | --- | --- |
| 2.15 | 0 | 0 | 0 | 0 | 0 | 0.05 | 0 | 0 | 0.01 | 0 | 0 | 0 | 0 | 0 | 0 |
| 2.25 | 0 | 0.02 | 0 | 0 | 0.14 | 0.33 | 0 | 0 | 0.40 | 0 | 0 | 0 | 0 | 0 | 0 |
| 2.35 | 0 | 0.10 | 0 | 0 | 1.50 | 1.06 | 0.07 | 0 | 2.47 | 0 | 0 | 0.02 | 0 | 0 | 0 |
| 2.45 | 0 | 0.26 | 0.04 | 0 | 5.05 | 1.77 | 0.29 | 0 | 5.23 | 0.06 | 0 | 0.34 | 0 | 0 | 0 |
| 2.55 | 0.01 | 0.45 | 0.09 | 0 | 7.86 | 1.91 | 0.89 | 0 | 5.79 | 0.15 | 0 | 1.75 | 0 | 0.04 | 0 |
| 2.65 | 0.02 | 0.46 | 0.14 | 0 | 6.64 | 2.18 | 1.29 | 0.07 | 4.32 | 0.50 | 0 | 3.64 | 0 | 0.44 | 0 |
| 2.75 | 0.03 | 0.72 | 0.24 | 0 | 4.14 | 1.87 | 1.59 | 0.09 | 2.81 | 0.79 | 0.04 | 4.59 | 0 | 1.04 | 0 |
| 2.85 | 0.06 | 0.78 | 0.35 | 0 | 2.36 | 1.80 | 1.68 | 0.17 | 1.84 | 1.21 | 0.14 | 3.91 | 0 | 1.76 | 0 |
| 2.95 | 0.07 | 0.74 | 0.44 | 0.08 | 1.30 | 1.88 | 1.67 | 0.32 | 1.25 | 1.31 | 0.16 | 3.12 | 0 | 2.56 | 0 |
| 3.05 | 0.29 | 0.99 | 0.63 | 0.20 | 0.76 | 1.61 | 1.48 | 0.49 | 0.96 | 1.17 | 0.18 | 2.23 | 0 | 2.81 | 0 |
| 3.15 | 0.29 | 1.09 | 0.79 | 0.21 | 0.52 | 1.10 | 1.45 | 0.30 | 0.69 | 1.25 | 0.22 | 1.64 | 0 | 2.73 | 0 |
| 3.25 | 0.43 | 0.99 | 0.76 | 0.22 | 0.38 | 1.30 | 1.44 | 0.64 | 0.61 | 0.95 | 0.26 | 1.19 | 0 | 2.67 | 0.02 |
| 3.35 | 0.64 | 1.07 | 0.93 | 0.43 | 0.29 | 1.21 | 1.26 | 0.82 | 0.51 | 1.11 | 0.40 | 1.06 | 0 | 2.13 | 0.05 |
| 3.45 | 0.54 | 1.09 | 1.01 | 0.37 | 0.25 | 1.16 | 1.25 | 0.66 | 0.52 | 0.89 | 0.46 | 0.84 | 0.23 | 1.94 | 0.14 |
| 3.55 | 0.73 | 1.14 | 1.19 | 0.68 | 0.26 | 1.05 | 1.32 | 0.62 | 0.51 | 1.03 | 0.62 | 0.78 | 0 | 1.55 | 0.29 |
| 3.65 | 0.87 | 1.23 | 1.24 | 0.97 | 0.22 | 1.12 | 1.21 | 0.82 | 0.50 | 0.99 | 0.52 | 0.70 | 0 | 1.21 | 0.58 |
| 3.75 | 0.80 | 1.23 | 1.28 | 0.93 | 0.24 | 1.13 | 1.27 | 1.09 | 0.55 | 1.10 | 0.67 | 0.69 | 0 | 1.14 | 0.94 |
| 3.85 | 0.96 | 1.32 | 1.39 | 0.98 | 0.28 | 1.00 | 1.17 | 1.04 | 0.57 | 1.08 | 0.62 | 0.67 | 0.18 | 0.97 | 1.29 |
| 3.95 | 0.99 | 1.24 | 1.45 | 1.59 | 0.33 | 1.19 | 1.25 | 1.25 | 0.57 | 1.16 | 0.68 | 0.63 | 0.36 | 0.90 | 1.68 |
| 4.05 | 0.97 | 1.25 | 1.37 | 1.41 | 0.37 | 1.21 | 1.21 | 1.00 | 0.66 | 0.95 | 0.86 | 0.70 | 0 | 0.77 | 2.04 |
| 4.15 | 1.05 | 1.18 | 1.31 | 1.54 | 0.42 | 1.16 | 1.23 | 1.14 | 0.65 | 1.05 | 1.00 | 0.70 | 1.45 | 0.78 | 2.29 |
| 4.25 | 1.08 | 1.13 | 1.52 | 1.51 | 0.49 | 1.18 | 1.23 | 1.25 | 0.71 | 1.06 | 0.94 | 0.72 | 0.77 | 0.79 | 2.40 |
| 4.35 | 0.96 | 1.15 | 1.28 | 1.61 | 0.50 | 1.13 | 1.17 | 1.28 | 0.74 | 0.99 | 0.95 | 0.73 | 0.59 | 0.67 | 2.41 |
| 4.45 | 0.87 | 0.99 | 1.37 | 1.59 | 0.62 | 1.04 | 1.27 | 1.19 | 0.80 | 1.11 | 0.84 | 0.71 | 0.42 | 0.71 | 2.28 |
| 4.55 | 0.86 | 1.01 | 1.31 | 1.40 | 0.65 | 0.98 | 1.11 | 1.33 | 0.86 | 1.09 | 0.84 | 0.77 | 0.67 | 0.68 | 2.19 |
| 4.65 | 0.79 | 0.95 | 1.20 | 1.40 | 0.70 | 0.97 | 1.09 | 1.41 | 0.90 | 1.04 | 1.03 | 0.76 | 0.64 | 0.70 | 1.92 |
| 4.75 | 0.65 | 0.92 | 1.22 | 1.33 | 0.78 | 0.92 | 1.12 | 1.33 | 0.85 | 1.03 | 1.10 | 0.76 | 1.23 | 0.66 | 1.74 |
| 4.85 | 0.67 | 0.82 | 1.05 | 1.41 | 0.85 | 0.92 | 1.05 | 1.35 | 0.93 | 1.03 | 0.95 | 0.80 | 1.29 | 0.66 | 1.52 |
| 4.95 | 0.60 | 0.79 | 0.95 | 1.27 | 0.89 | 1.00 | 1.04 | 1.06 | 0.97 | 0.91 | 1.36 | 0.83 | 0.79 | 0.66 | 1.29 |
| 5.05 | 0.60 | 0.70 | 1.00 | 1.25 | 0.94 | 0.89 | 0.98 | 1.31 | 1.03 | 0.92 | 1.14 | 0.86 | 0.76 | 0.69 | 1.05 |
| 5.15 | 0.50 | 0.75 | 0.92 | 1.26 | 0.96 | 0.85 | 0.97 | 1.32 | 1.00 | 1.15 | 1.04 | 0.92 | 0.94 | 0.69 | 0.95 |
| 5.25 | 0.46 | 0.75 | 0.90 | 1.16 | 1.03 | 0.81 | 0.96 | 1.26 | 1.02 | 0.91 | 1.11 | 0.90 | 1.20 | 0.70 | 0.86 |
| 5.35 | 0.53 | 0.70 | 0.84 | 1.18 | 1.01 | 0.82 | 1.00 | 1.26 | 1.05 | 0.93 | 1.10 | 0.95 | 1.35 | 0.83 | 0.80 |
| 5.45 | 0.50 | 0.75 | 0.83 | 1.13 | 1.06 | 0.78 | 0.96 | 1.22 | 1.06 | 0.90 | 1.16 | 0.98 | 1.22 | 0.88 | 0.72 |
| 5.55 | 0.56 | 0.74 | 0.84 | 1.30 | 1.09 | 0.79 | 0.90 | 1.11 | 1.11 | 0.94 | 1.20 | 1.02 | 0.63 | 0.90 | 0.66 |
| 5.65 | 0.62 | 0.78 | 0.83 | 1.00 | 1.10 | 0.78 | 0.91 | 1.08 | 1.08 | 0.82 | 1.07 | 1.00 | 0.79 | 0.88 | 0.60 |
| 5.75 | 0.61 | 0.77 | 0.85 | 1.01 | 1.16 | 0.82 | 0.87 | 1.17 | 1.10 | 0.89 | 1.09 | 1.03 | 1.00 | 1.00 | 0.61 |
| 5.85 | 0.72 | 0.85 | 0.83 | 0.85 | 1.19 | 0.89 | 0.86 | 1.02 | 1.12 | 0.85 | 1.20 | 1.06 | 1.13 | 0.99 | 0.58 |
| 5.95 | 0.70 | 0.85 | 0.83 | 0.86 | 1.23 | 0.95 | 0.87 | 0.97 | 1.13 | 0.93 | 0.82 | 1.05 | 1.02 | 1.05 | 0.57 |

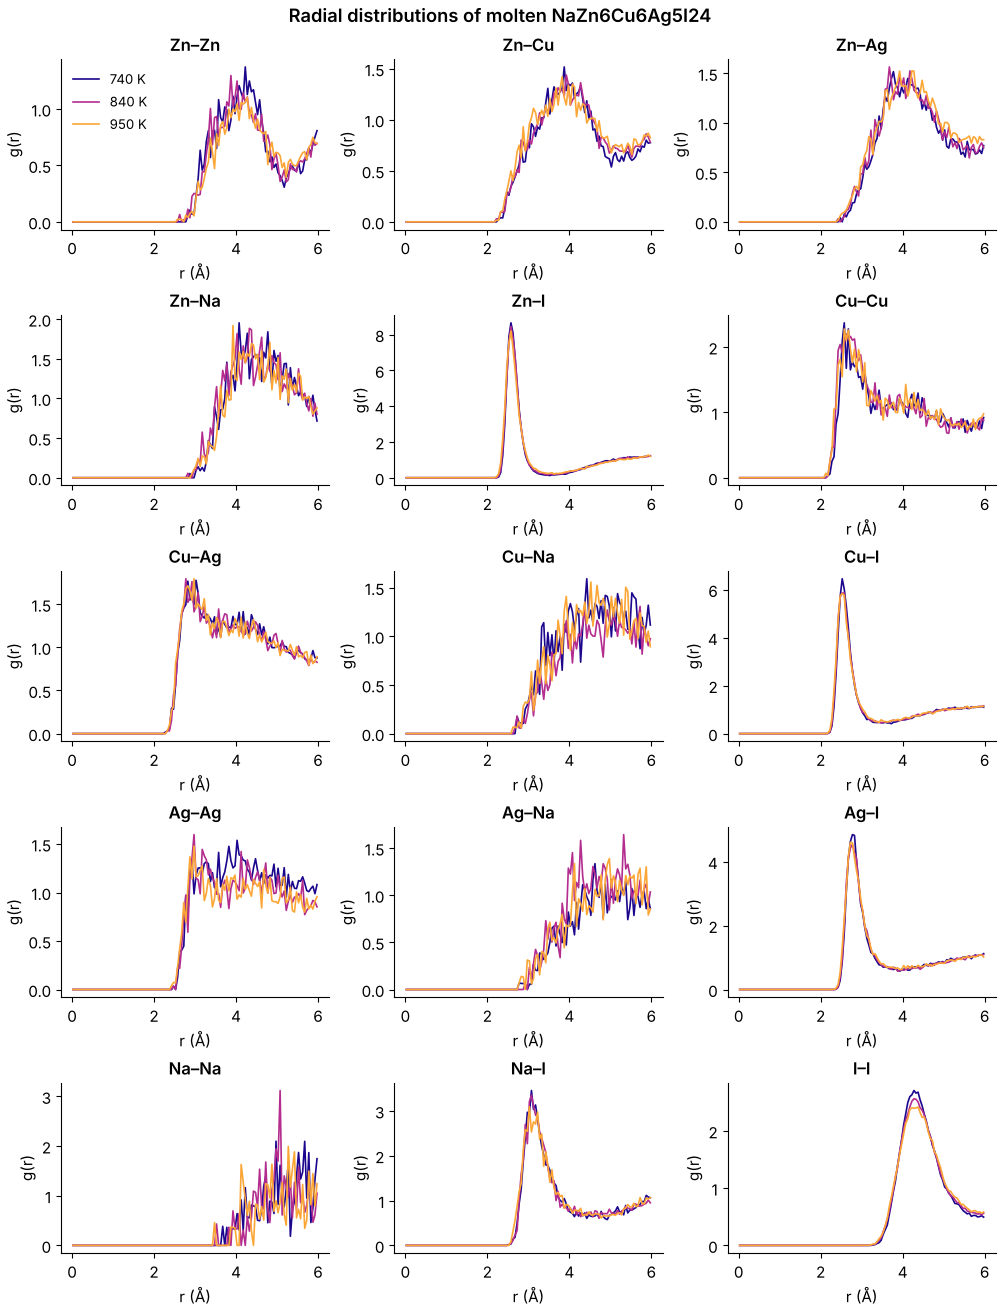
The radial distribution of each pair of elements in molten NaZn6Cu6Ag5I24, at 740, 840 and 950 K.

The number of neighbours is the integral of 4πr²ρ g(r) out to the minimum after the first peak, on the finer steps. A peak under 0.8 doesn't count, and a pair is left out unless g(r), smoothed, then falls to under 1 and under 0.6 of the peak within the range gathered.

| T (K) | Pair | Peak (Å) | Height | Minimum (Å) | Of the second round the first | Of the first round the second |
| --- | --- | --- | --- | --- | --- | --- |
| 740 | Zn–Zn | 4.23 | 1.4 | 5.20 | 1.38 | 1.38 |
| 840 | Zn–Zn | 3.88 | 1.3 | 5.20 | 1.31 | 1.31 |
| 950 | Zn–Zn | 4.28 | 1.1 | 5.25 | 1.24 | 1.24 |
| 740 | Zn–Cu | 3.88 | 1.5 | 5.05 | 1.68 | 1.68 |
| 840 | Zn–Cu | 3.93 | 1.4 | 5.55 | 2.10 | 2.10 |
| 950 | Zn–Cu | 3.83 | 1.4 | 5.35 | 1.88 | 1.88 |
| 740 | Zn–Ag | 3.78 | 1.5 | 5.85 | 2.15 | 2.58 |
| 840 | Zn–Ag | 3.68 | 1.6 | 5.65 | 1.97 | 2.36 |
| 950 | Zn–Ag | 3.93 | 1.5 | 5.45 | 1.81 | 2.17 |
| 740 | Zn–I | 2.58 | 8.7 | 3.55 | 3.91 | 0.98 |
| 840 | Zn–I | 2.58 | 8.5 | 3.50 | 3.85 | 0.96 |
| 950 | Zn–I | 2.58 | 8.2 | 3.70 | 3.88 | 0.97 |
| 840 | Cu–Cu | 2.62 | 2.2 | 4.90 | 1.84 | 1.84 |
| 950 | Cu–Cu | 2.58 | 2.3 | 4.80 | 1.71 | 1.71 |
| 740 | Cu–Ag | 3.03 | 1.8 | 5.40 | 2.13 | 2.56 |
| 950 | Cu–Ag | 2.98 | 1.8 | 5.15 | 1.73 | 2.08 |
| 740 | Cu–I | 2.53 | 6.4 | 3.70 | 3.71 | 0.93 |
| 840 | Cu–I | 2.53 | 5.9 | 3.50 | 3.41 | 0.85 |
| 950 | Cu–I | 2.53 | 5.8 | 3.65 | 3.51 | 0.88 |
| 740 | Ag–I | 2.78 | 4.8 | 3.95 | 4.36 | 0.91 |
| 840 | Ag–I | 2.78 | 4.5 | 3.95 | 4.29 | 0.89 |
| 950 | Ag–I | 2.73 | 4.6 | 3.95 | 4.22 | 0.88 |
| 950 | Na–Na | 4.12 | 1.6 | 4.45 | 0.04 | 0.04 |
| 740 | Na–I | 3.08 | 3.5 | 4.95 | 6.99 | 0.29 |
| 840 | Na–I | 3.08 | 3.4 | 4.75 | 6.32 | 0.26 |
| 950 | Na–I | 3.03 | 3.1 | 4.90 | 6.53 | 0.27 |

### Diffusion

The mean squared displacement of Zn, in Å²:

| Time (ps) | 740 K | 840 K | 950 K |
| --- | --- | --- | --- |
| 0.1 | 0.17 | 0.19 | 0.22 |
| 0.2 | 0.37 | 0.43 | 0.51 |
| 0.3 | 0.59 | 0.68 | 0.81 |
| 0.4 | 0.74 | 0.85 | 1.04 |
| 0.7 | 1.04 | 1.25 | 1.58 |
| 1.2 | 1.48 | 1.92 | 2.46 |
| 1.9 | 1.87 | 2.65 | 3.56 |
| 3.1 | 2.48 | 3.76 | 5.33 |
| 5.0 | 3.35 | 5.40 | 8.07 |
| 7.5 | 4.60 | 7.60 | 11.70 |
| 10.0 | 5.69 | 9.88 | 15.02 |
| 12.5 | 6.91 | 12.06 | 18.46 |
| 15.0 | 8.08 | 14.36 | 22.00 |
| 17.5 | 9.22 | 16.42 | 25.82 |
| 20.0 | 10.14 | 18.09 | 28.99 |

The mean squared displacement of Cu, in Å²:

| Time (ps) | 740 K | 840 K | 950 K |
| --- | --- | --- | --- |
| 0.1 | 0.21 | 0.24 | 0.27 |
| 0.2 | 0.59 | 0.68 | 0.77 |
| 0.3 | 1.03 | 1.19 | 1.35 |
| 0.4 | 1.43 | 1.66 | 1.88 |
| 0.7 | 2.27 | 2.70 | 3.10 |
| 1.2 | 3.33 | 4.07 | 4.88 |
| 1.9 | 4.60 | 5.83 | 7.21 |
| 3.1 | 6.56 | 8.68 | 10.79 |
| 5.0 | 9.52 | 13.06 | 16.65 |
| 7.5 | 13.58 | 19.31 | 24.19 |
| 10.0 | 17.22 | 25.10 | 31.37 |
| 12.5 | 20.82 | 30.46 | 38.98 |
| 15.0 | 24.41 | 36.01 | 45.84 |
| 17.5 | 28.06 | 41.70 | 54.04 |
| 20.0 | 31.26 | 46.93 | 61.20 |

The mean squared displacement of Ag, in Å²:

| Time (ps) | 740 K | 840 K | 950 K |
| --- | --- | --- | --- |
| 0.1 | 0.14 | 0.16 | 0.18 |
| 0.2 | 0.45 | 0.50 | 0.57 |
| 0.3 | 0.85 | 0.96 | 1.09 |
| 0.4 | 1.29 | 1.47 | 1.68 |
| 0.7 | 2.57 | 2.97 | 3.42 |
| 1.2 | 4.12 | 4.98 | 5.78 |
| 1.9 | 5.84 | 7.36 | 8.73 |
| 3.1 | 8.51 | 11.15 | 13.74 |
| 5.0 | 12.61 | 17.08 | 21.72 |
| 7.5 | 17.94 | 24.85 | 32.24 |
| 10.0 | 22.12 | 31.44 | 42.91 |
| 12.5 | 26.60 | 37.90 | 53.78 |
| 15.0 | 30.32 | 44.69 | 64.91 |
| 17.5 | 34.37 | 51.64 | 77.01 |
| 20.0 | 37.34 | 59.28 | 87.76 |

The mean squared displacement of Na, in Å²:

| Time (ps) | 740 K | 840 K | 950 K |
| --- | --- | --- | --- |
| 0.1 | 0.59 | 0.61 | 0.75 |
| 0.2 | 1.35 | 1.40 | 1.78 |
| 0.3 | 2.00 | 2.11 | 2.72 |
| 0.4 | 2.63 | 2.79 | 3.61 |
| 0.7 | 4.25 | 4.65 | 5.99 |
| 1.2 | 6.41 | 7.36 | 9.55 |
| 1.9 | 9.00 | 10.67 | 13.86 |
| 3.1 | 13.38 | 15.75 | 20.01 |
| 5.0 | 20.03 | 23.39 | 30.49 |
| 7.5 | 27.52 | 32.40 | 44.72 |
| 10.0 | 35.09 | 40.91 | 58.00 |
| 12.5 | 42.04 | 45.90 | 74.05 |
| 15.0 | 49.32 | 51.92 | 88.69 |
| 17.5 | 54.43 | 60.82 | 107.52 |
| 20.0 | 57.77 | 64.27 | 122.64 |

The mean squared displacement of I, in Å²:

| Time (ps) | 740 K | 840 K | 950 K |
| --- | --- | --- | --- |
| 0.1 | 0.12 | 0.13 | 0.15 |
| 0.2 | 0.32 | 0.37 | 0.42 |
| 0.3 | 0.53 | 0.60 | 0.70 |
| 0.4 | 0.71 | 0.82 | 0.96 |
| 0.7 | 1.08 | 1.29 | 1.56 |
| 1.2 | 1.46 | 1.89 | 2.36 |
| 1.9 | 1.78 | 2.53 | 3.33 |
| 3.1 | 2.22 | 3.49 | 4.84 |
| 5.0 | 2.80 | 4.95 | 7.25 |
| 7.5 | 3.69 | 6.87 | 10.40 |
| 10.0 | 4.54 | 8.75 | 13.41 |
| 12.5 | 5.42 | 10.60 | 16.44 |
| 15.0 | 6.24 | 12.52 | 19.64 |
| 17.5 | 7.00 | 14.27 | 22.82 |
| 20.0 | 7.61 | 15.97 | 25.87 |

D is a sixth of the slope between a tenth and four tenths of the run, with an error from resampling the atoms. The table has it in 10⁻⁵ cm²/s, which is a tenth of an Å²/ps.

| Element | 740 K | 840 K | 950 K |
| --- | --- | --- | --- |
| Zn | 0.76 ± 0.08 | 1.43 ± 0.12 | 2.33 ± 0.15 |
| Cu | 2.41 ± 0.23 | 3.74 ± 0.32 | 4.93 ± 0.50 |
| Ag | 2.74 ± 0.31 | 4.59 ± 0.48 | 7.35 ± 0.70 |
| Na | 4.31 ± 0.54 | 4.52 ± 0.96 | 10.27 ± 1.70 |
| I | 0.54 ± 0.03 | 1.23 ± 0.06 | 2.06 ± 0.10 |

### Ionic conductivity

If the ions moved independently with their nominal charges, σ would be Σ N q² D / (V kT), which is 16.02 S/cm when q is in e, D in Å²/ps, V in Å³ and kT in eV. At 740 K that is 16.02 × (48 × 2² × 0.0760 + 48 × 1² × 0.2407 + 40 × 1² × 0.2737 + 8 × 1² × 0.4305 + 192 × 1² × 0.0540)/(13259 × 0.0638) = 0.96 S/cm. Ions that are bound in a complex move together and carry less. So the second value uses the growth of the squared total dipole, Σ q r, between 1 and 3 ps, in the place of 6 t Σ N q² D. Its error is from five blocks.

| T (K) | Independent (S/cm) | Dipole's growth over 6 t V (e²/Å ps) | Together (S/cm) |
| --- | --- | --- | --- |
| 740 | 0.96 ± 0.04 | 2.63e-3 ± 4.64e-4 | 0.66 ± 0.12 |
| 840 | 1.47 ± 0.06 | 4.03e-3 ± 8.40e-4 | 0.89 ± 0.19 |
| 950 | 2.01 ± 0.07 | 5.16e-3 ± 9.04e-4 | 1.01 ± 0.18 |

### Viscosity

The viscosity is V/kT times the integral of a shear stress's correlation with itself. Five independent shear stresses were followed, each in two halves of the run, and the error is the standard error of those ten. The table has the integral in mPa s against its upper limit.

| Limit (ps) | 740 K | 840 K | 950 K |
| --- | --- | --- | --- |
| 0.2 | 0.89 ± 0.06 | 0.93 ± 0.07 | 0.81 ± 0.04 |
| 0.4 | 1.21 ± 0.11 | 1.24 ± 0.12 | 1.11 ± 0.08 |
| 0.6 | 1.36 ± 0.14 | 1.46 ± 0.17 | 1.31 ± 0.12 |
| 0.8 | 1.50 ± 0.16 | 1.66 ± 0.21 | 1.48 ± 0.14 |
| 1.0 | 1.62 ± 0.18 | 1.83 ± 0.26 | 1.61 ± 0.17 |
| 1.2 | 1.74 ± 0.23 | 1.96 ± 0.30 | 1.70 ± 0.19 |
| 1.4 | 1.87 ± 0.27 | 2.04 ± 0.35 | 1.82 ± 0.21 |
| 1.6 | 1.95 ± 0.32 | 2.13 ± 0.40 | 1.88 ± 0.25 |
| 1.8 | 2.02 ± 0.37 | 2.24 ± 0.45 | 1.98 ± 0.29 |
| 2.0 | 2.05 ± 0.42 | 2.33 ± 0.47 | 2.07 ± 0.34 |
| 2.2 | 2.09 ± 0.48 | 2.36 ± 0.48 | 2.13 ± 0.38 |
| 2.4 | 2.17 ± 0.52 | 2.42 ± 0.49 | 2.21 ± 0.41 |
| 2.6 | 2.20 ± 0.54 | 2.51 ± 0.52 | 2.26 ± 0.46 |
| 2.8 | 2.20 ± 0.57 | 2.53 ± 0.54 | 2.35 ± 0.49 |
| 3.0 | 2.23 ± 0.62 | 2.54 ± 0.56 | 2.49 ± 0.52 |
| 3.2 | 2.25 ± 0.68 | 2.52 ± 0.58 | 2.61 ± 0.54 |
| 3.4 | 2.32 ± 0.73 | 2.58 ± 0.60 | 2.71 ± 0.59 |
| 3.6 | 2.42 ± 0.79 | 2.61 ± 0.62 | 2.85 ± 0.63 |
| 3.8 | 2.48 ± 0.82 | 2.57 ± 0.64 | 2.97 ± 0.66 |
| 4.0 | 2.52 ± 0.84 | 2.50 ± 0.64 | 3.07 ± 0.70 |

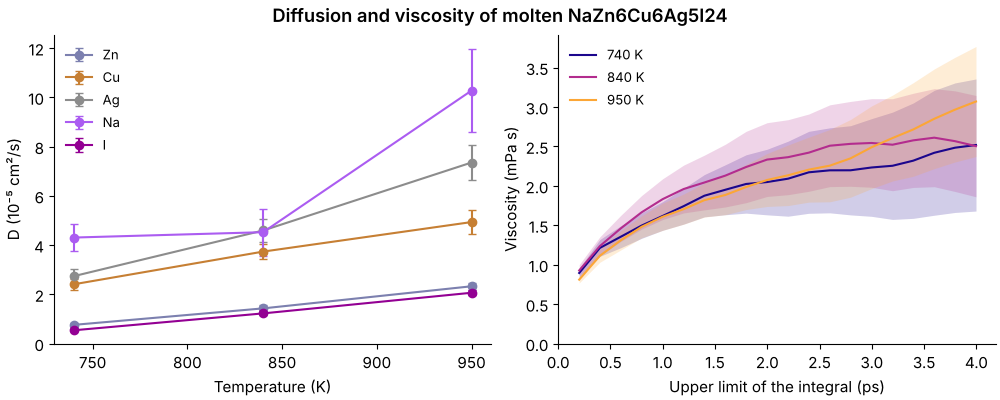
Each element's diffusion coefficient in molten NaZn6Cu6Ag5I24 against temperature (left), and the Green–Kubo integral of its shear stress with its standard error (right). Its noise grows with the limit, so a viscosity is read from the first stretch that rises by under 15%, if there is one, and leaves out any later drift.

Noise grows with the limit, so the value taken is the mean over the first stretch, from 0.6, 1, 1.4 or 2 ps to twice that, in which the integral rises by under 15%. Half that stretch's change is added to its error in quadrature. Failing such a stretch the last is used, and gives only a lower limit if the rise is larger than the error. At 740 K it is 2.27 ± 0.68 mPa s, from 2 to 4 ps. At 840 K it is 2.50 ± 0.56 mPa s, from 2 to 4 ps. At 950 K it is over 2.52 ± 0.72 mPa s, from 2 to 4 ps.

## NMR shieldings of NaZn6Cu6Ag5I24, polymorph F2

A magnetic field drives currents in the electrons, whose own field at a nucleus is −σB. The shielding tensor σ has principal values σ₁₁ ≤ σ₂₂ ≤ σ₃₃. Their mean is the isotropic shielding, which places a line under fast spinning. The span σ₃₃ − σ₁₁ and the skew, 3(mean − σ₂₂)/span, give the shape of a powder's line at rest. A spectrum shows shifts and not shieldings, δ = σ(reference) − σ, so each reference here is calculated too.

VASP finds the currents by linear response with gauge-including projectors (GIPAW), at a cutoff of 600 eV and with scalar relativity. It has that response neither for hybrids nor with the kinetic-energy density, so the functional is r²SCAN-L, the form of r²SCAN that takes the density's Laplacian in its place, on the structures as r²SCAN+rVV10 relaxed them. Its gaps are too narrow, which tends to stretch the differences between sites. The k-meshes are moved off Γ, which makes them converge faster, and each crystal is run on two. Their difference is the error bar, which leaves out the functional's error, vibrations and spin–orbit coupling. That last omission matters at and beside I.

VASP lists each atom's tensor without and with the field of the sample's own magnetisation. The first is used here, and that field is added for a sphere from the valence electrons' susceptibility, since spherical cores add nothing to another nucleus's isotropic shielding. VASP has two approximations to that susceptibility, and this is the one called vGv, whereas its own second column takes pGv. The tensors are then averaged over the crystal's symmetry, of which VASP may use only a part.

Orderings of polymorph F2: F2-51, P1, 42 atoms, standing for orderings with 48% of the polymorph's weight at 300 K; F2-199, P1, 42 atoms, standing for orderings with 31% of the polymorph's weight at 300 K.

For reference, ZnCu2I4, ZnAg2I4, NaI and ZnI2 are relaxed in the same way and put through the same calculation. They made up the lowest mixture of competing phases at 0 K in the learned potential of the structure search. DFT may favour another mixture, so a sample that split could hold other phases, with other spectra.

### NaZn6Cu6Ag5I24, polymorph F2, ordering F2-51

Within 0.02 Å its space group is P1, and its cell of 42 atoms has these vectors in Å, which fix x, y and z: a₁ = (11.4249, 0.0000, 0.0000); a₂ = (-3.2628, 10.9612, 0.0000); a₃ = (-3.2752, -4.4330, 10.9942). Each atom's number in VASP's tables for this cell (a supercell has its own), its site and its fractional coordinates are:

```
  1 Na1   0.33512 0.67351 0.99802
  2 Cu1   0.25435 0.24790 0.37957
  3 Cu2   0.91683 0.58626 0.37954
  4 Cu3   0.00070 0.99938 0.49562
  5 Cu4   0.33204 0.66211 0.50269
  6 Cu5   0.66933 0.33258 0.49762
  7 Cu6   0.58487 0.91936 0.86477
  8 Zn1   0.50483 0.49660 0.26635
  9 Zn2   0.17040 0.83891 0.73512
 10 Zn3   0.49982 0.50153 0.73651
 11 Zn4   0.83824 0.16850 0.74795
 12 Zn5   0.16239 0.83429 0.26428
 13 Zn6   0.83305 0.16750 0.24985
 14 Ag1   0.58948 0.92019 0.38360
 15 Ag2   0.00358 0.00543 0.00643
 16 Ag3   0.66634 0.33183 0.00094
 17 Ag4   0.25414 0.25439 0.87446
 18 Ag5   0.91919 0.58069 0.87230
 19 I1    0.29221 0.45488 0.32017
 20 I2    0.45382 0.28436 0.08291
 21 I3    0.22339 0.04020 0.20250
 22 I4    0.36764 0.87206 0.44858
 23 I5    0.62292 0.13251 0.30652
 24 I6    0.77239 0.95340 0.06127
 25 I7    0.56322 0.69579 0.19818
 26 I8    0.71740 0.54563 0.44964
 27 I9    0.94764 0.78768 0.31245
 28 I10   0.11591 0.61937 0.08734
 29 I11   0.89067 0.38195 0.20163
 30 I12   0.04157 0.20200 0.43116
 31 I13   0.27928 0.45021 0.77371
 32 I14   0.46443 0.28904 0.55953
 33 I15   0.21439 0.04117 0.66918
 34 I16   0.38049 0.90527 0.92573
 35 I17   0.62146 0.11737 0.79351
 36 I18   0.81094 0.95706 0.57702
 37 I19   0.54738 0.71416 0.68214
 38 I20   0.69518 0.55550 0.93543
 39 I21   0.96365 0.79630 0.79691
 40 I22   0.12328 0.62063 0.55950
 41 I23   0.87929 0.36426 0.67142
 42 I24   0.03672 0.23321 0.94776
```

| Site | Atoms in the cell | Neighbours (within 1.2 times either atom's nearest, as they are or scaled by covalent radii, with no atom but hydrogen between; a cation among anions lists only those) |
| --- | --- | --- |
| Na1 | 1 | 4 I at 2.96–2.98 Å |
| Cu1 | 1 | 4 I at 2.61–2.62 Å |
| Cu2 | 1 | 4 I at 2.61–2.61 Å |
| Cu3 | 1 | 4 I at 2.60–2.61 Å |
| Cu4 | 1 | 4 I at 2.61 Å |
| Cu5 | 1 | 4 I at 2.60–2.61 Å |
| Cu6 | 1 | 4 I at 2.61–2.62 Å |
| Zn1 | 1 | 4 I at 2.61–2.63 Å |
| Zn2 | 1 | 4 I at 2.61–2.63 Å |
| Zn3 | 1 | 4 I at 2.61–2.64 Å |
| Zn4 | 1 | 4 I at 2.61–2.62 Å |
| Zn5 | 1 | 4 I at 2.61–2.63 Å |
| Zn6 | 1 | 4 I at 2.62–2.64 Å |
| Ag1 | 1 | 4 I at 2.80–2.81 Å |
| Ag2 | 1 | 4 I at 2.82–2.84 Å |
| Ag3 | 1 | 4 I at 2.83–2.84 Å |
| Ag4 | 1 | 4 I at 2.80–2.83 Å |
| Ag5 | 1 | 4 I at 2.81–2.83 Å |
| I1 | 1 | 2 Cu at 2.61 Å; 1 Zn at 2.63 Å |
| I2 | 1 | 1 Zn at 2.62 Å; 2 Ag at 2.80–2.84 Å |
| I3 | 1 | 1 Cu at 2.61 Å; 1 Zn at 2.63 Å; 1 Ag at 2.82 Å |
| I4 | 1 | 1 Cu at 2.61 Å; 1 Zn at 2.62 Å; 1 Ag at 2.81 Å |
| I5 | 1 | 1 Cu at 2.60 Å; 1 Zn at 2.63 Å; 1 Ag at 2.80 Å |
| I6 | 1 | 1 Cu at 2.62 Å; 1 Zn at 2.64 Å; 1 Ag at 2.84 Å |
| I7 | 1 | 1 Zn at 2.61 Å; 1 Ag at 2.81 Å; 1 Na at 2.96 Å |
| I8 | 1 | 2 Cu at 2.60–2.61 Å; 1 Zn at 2.63 Å |
| I9 | 1 | 2 Cu at 2.61–2.61 Å; 1 Zn at 2.62 Å |
| I10 | 1 | 1 Zn at 2.61 Å; 1 Ag at 2.81 Å; 1 Na at 2.97 Å |
| I11 | 1 | 1 Cu at 2.61 Å; 1 Zn at 2.62 Å; 1 Ag at 2.83 Å |
| I12 | 1 | 2 Cu at 2.61–2.62 Å; 1 Zn at 2.64 Å |
| I13 | 1 | 1 Zn at 2.61 Å; 1 Ag at 2.82 Å; 1 Na at 2.98 Å |
| I14 | 1 | 2 Cu at 2.61–2.62 Å; 1 Zn at 2.63 Å |
| I15 | 1 | 1 Cu at 2.60 Å; 1 Zn at 2.61 Å; 1 Ag at 2.82 Å |
| I16 | 1 | 1 Cu at 2.61 Å; 1 Zn at 2.61 Å; 1 Na at 2.97 Å |
| I17 | 1 | 1 Cu at 2.61 Å; 1 Zn at 2.62 Å; 1 Ag at 2.83 Å |
| I18 | 1 | 1 Cu at 2.60 Å; 1 Zn at 2.62 Å; 1 Ag at 2.81 Å |
| I19 | 1 | 2 Cu at 2.61–2.62 Å; 1 Zn at 2.64 Å |
| I20 | 1 | 1 Zn at 2.62 Å; 2 Ag at 2.83–2.84 Å |
| I21 | 1 | 1 Zn at 2.63 Å; 2 Ag at 2.82–2.83 Å |
| I22 | 1 | 2 Cu at 2.61 Å; 1 Zn at 2.63 Å |
| I23 | 1 | 1 Cu at 2.61 Å; 1 Zn at 2.62 Å; 1 Ag at 2.81 Å |
| I24 | 1 | 1 Zn at 2.61 Å; 2 Ag at 2.83–2.84 Å |

The main mesh makes the crystal repeat after at least 11.4 Å, with 1 k-points. On it r²SCAN-L's least direct gap is 2.86 eV. The ground state ran out of cycles before it met its tolerance, and is used because its last five changed the energy by at most 1.6 μeV per atom. VASP's susceptibility, in 10⁻⁶ cm³ per mole of cells, and its tensors, in ppm, are:

```
Approximate magnetic susceptibility, vGv (10^-6 cm^3/mole)
     1      -1026.874598        -35.476990        -36.541390
     2        -35.009829      -1055.958731         10.391335
     3        -35.659261          9.535488       -726.630712

CSA tensor (J. Mason, Solid State Nucl. Magn. Reson. 2, 285 (1993))
  for chemical shielding  (including the isotropic core contribution)
  BDIR labels direction of applied magnetic field (i.e. B0)
  For BDIR==1, B0 along x-axis, etc.
  Induced field listed along cartesian directions for each BDIR
 ------------------------------------------------------------------------------------------
                 EXCLUDING G=0 CONTRIBUTION              INCLUDING G=0 CONTRIBUTION
 ------------------------------------------------------------------------------------------
  ion  BDIR            X           Y           Z                X           Y           Z
          (   iso_shield        span        skew ) (   iso_shield        span        skew )
 ------------------------------------------------------------------------------------------
    1     1     530.3783     -3.4357      2.5692         544.2792     -3.2075      2.8430
          2      -2.0099    533.1571      3.9963          -1.7434    547.2372      3.9053
          3      -4.1972     -1.9684    522.4605          -4.0649     -2.0951    533.9399
          (     528.6653     12.6345     -0.0118 ) (     541.8188     14.8631     -0.2133 )
    2     1     324.7482   -141.7477     18.9502         338.6491   -141.5195     19.2240
          2    -128.8048    222.8908   -101.1715        -128.5382    236.9709   -101.2625
          3     -64.9745    -54.7896    354.7274         -64.8423    -54.9163    366.2068
          (     300.7888    324.8601     -0.6128 ) (     313.9423    324.3662     -0.6023 )
    3     1     283.4687   -218.4914    -38.7716         297.3696   -218.2632    -38.4978
          2    -156.8349    177.1285    -89.0543        -156.5684    191.2086    -89.1453
          3     -65.0326    -25.3275    413.9665         -64.9003    -25.4542    425.4459
          (     291.5212    413.9789     -0.9321 ) (     304.6747    412.0364     -0.9360 )
    4     1      48.8087     19.4132    -28.1864          62.7096     19.6414    -27.9126
          2      32.2479    184.2344      9.4240          32.5144    198.3145      9.3330
          3      50.0427     57.4167    330.0177          50.1750     57.2900    341.4971
          (     187.6869    294.2597      0.0696 ) (     200.8404    292.0457      0.0609 )
    5     1     142.5379    -25.7645     -3.4917         156.4388    -25.5363     -3.2179
          2     -18.9985    131.5714     31.9353         -18.7320    145.6515     31.8442
          3      66.0597    117.8367    364.8887          66.1919    117.7100    376.3681
          (     212.9993    298.0739      0.5461 ) (     226.1528    295.7389      0.5444 )
    6     1     144.4856     13.8175    -66.9318         158.3865     14.0457    -66.6580
          2      -7.2133    162.1256    -11.0810          -6.9468    176.2057    -11.1721
          3      71.8676    144.3014    347.6803          71.9998    144.1747    359.1597
          (     218.0972    229.6371      0.9472 ) (     231.2506    227.5413      0.9444 )
    7     1     233.6360   -279.4027    -84.2623         247.5369   -279.1745    -83.9885
          2    -240.7091    134.4363    -93.1769        -240.4426    148.5164    -93.2679
          3     -27.1454    -17.1296    477.4341         -27.0131    -17.2563    488.9135
          (     281.8354    580.9865     -0.8546 ) (     294.9889    578.2869     -0.8616 )
    8     1    1385.5469      9.0046     10.4703        1399.4478      9.2328     10.7440
          2      -6.0072   1385.9660     14.7562          -5.7407   1400.0461     14.6651
          3       4.4581     -3.6482   1383.6251           4.5904     -3.7749   1395.1045
          (    1385.0460     18.9768      0.1056 ) (    1398.1995     19.8753      0.0039 )
    9     1    1368.1279      5.4573     15.7605        1382.0288      5.6855     16.0343
          2     -12.3328   1407.5998     36.5368         -12.0663   1421.6799     36.4457
          3       2.1094      7.7526   1379.6654           2.2416      7.6259   1391.1448
          (    1385.1311     61.5621      0.3836 ) (    1398.2845     62.1100      0.3788 )
   10     1    1392.0416    -10.7418     29.8010        1405.9425    -10.5136     30.0748
          2      -4.3154   1361.2120     20.5273          -4.0489   1375.2921     20.4363
          3      20.4517     10.6131   1393.3372          20.5840     10.4864   1404.8166
          (    1382.1969     70.9697      0.0685 ) (    1395.3504     70.2423      0.0735 )
   11     1    1385.2181     -7.6790     26.9854        1399.1190     -7.4508     27.2592
          2      -3.8076   1359.5275     15.7649          -3.5411   1373.6076     15.6739
          3      27.1508     -4.8238   1407.7341          27.2830     -4.9505   1419.2135
          (    1384.1599     71.1914      0.5112 ) (    1397.3134     69.6562      0.5265 )
   12     1    1410.8465      1.5043     24.3701        1424.7474      1.7325     24.6439
          2      11.3515   1367.6501     -3.5851          11.6180   1381.7302     -3.6761
          3      14.8865     -1.6129   1376.9772          15.0188     -1.7396   1388.4566
          (    1385.1580     57.7026      0.6511 ) (    1398.3114     58.6873      0.6455 )
   13     1    1403.3253     -7.3183     20.5063        1417.2262     -7.0901     20.7801
          2     -10.8287   1400.0333     17.7871         -10.5622   1414.1134     17.6961
          3      -9.1289     21.4134   1396.7276          -8.9966     21.2867   1408.2070
          (    1400.0287     43.7526     -0.4420 ) (    1413.1822     43.7019     -0.4759 )
   14     1    2755.3338    -61.4964     -8.7120        2769.2347    -61.2682     -8.4382
          2     -64.7074   2726.9007    -69.5762         -64.4409   2740.9809    -69.6672
          3     -14.4077    -49.5259   2749.7121         -14.2754    -49.6527   2761.1916
          (    2743.9822    174.2753     -0.3417 ) (    2757.1357    174.0958     -0.3291 )
   15     1    2790.0483    -54.6402      1.9538        2803.9492    -54.4120      2.2276
          2     -62.4066   2751.1015     -6.5291         -62.1400   2765.1816     -6.6201
          3      42.8696     13.4897   2857.7773          43.0019     13.3630   2869.2567
          (    2799.6424    159.7162     -0.4732 ) (    2812.7958    157.6045     -0.4794 )
   16     1    2749.4529    -58.5252      0.4776        2763.3538    -58.2970      0.7514
          2     -35.5175   2756.6047     25.5299         -35.2510   2770.6848     25.4389
          3      -9.0266    -18.7946   2904.5028          -8.8943    -18.9213   2915.9822
          (    2803.5201    198.9146      0.0545 ) (    2816.6736    196.1464      0.0458 )
   17     1    2740.7336   -146.0091    -28.7496        2754.6345   -145.7809    -28.4758
          2    -134.5806   2619.6356    -98.8785        -134.3141   2633.7157    -98.9695
          3     -13.4495    -98.2944   2907.1807         -13.3172    -98.4211   2918.6602
          (    2755.8500    435.7111     -0.4517 ) (    2769.0034    433.5523     -0.4556 )
   18     1    2755.8837   -104.8471    -43.9502        2769.7846   -104.6189    -43.6764
          2     -91.0626   2675.9329    -18.0654         -90.7961   2690.0130    -18.1564
          3     -36.1569    -62.0420   2870.8837         -36.0246    -62.1687   2882.3631
          (    2767.5668    285.3333     -0.5502 ) (    2780.7203    282.7509     -0.5615 )
   19     1    5321.2415    311.0300   -275.3250        5335.1424    311.2582   -275.0512
          2     474.2166   5414.3443    -83.6539         474.4832   5428.4244    -83.7449
          3    -174.1292   -202.2048   4116.2419        -173.9969   -202.3316   4127.7213
          (    4950.6093   1730.6789     -0.0476 ) (    4963.7627   1733.2396     -0.0485 )
   20     1    5250.0967    179.6125   -449.4985        5263.9976    179.8407   -449.2247
          2     121.0846   5788.4243      0.8652         121.3512   5802.5045      0.7742
          3    -203.9799    105.6224   4793.2086        -203.8477    105.4957   4804.6880
          (    5277.2432   1217.4112     -0.2823 ) (    5290.3967   1219.4013     -0.2816 )
   21     1    5482.0875    539.5591   -315.6498        5495.9884    539.7873   -315.3760
          2     547.1744   5772.1062   -241.2090         547.4409   5786.1863   -241.3001
          3     -89.4474   -156.8574   4361.2330         -89.3151   -156.9842   4372.7124
          (    5205.1422   1914.8685      0.2169 ) (    5218.2957   1917.4681      0.2157 )
   22     1    5678.5565    496.3765    186.8102        5692.4574    496.6047    187.0840
          2     358.5692   5271.3749   -199.5045         358.8357   5285.4550   -199.5955
          3     165.9850   -241.3797   4759.6281         166.1173   -241.5064   4771.1076
          (    5236.5198   1374.8084      0.1109 ) (    5249.6733   1376.9963      0.1104 )
   23     1    5254.3073    209.3879   -241.3913        5268.2082    209.6161   -241.1175
          2     429.6600   5128.0345     12.6879         429.9265   5142.1146     12.5969
          3    -182.3346   -146.4873   4179.8086        -182.2023   -146.6140   4191.2880
          (    4854.0501   1408.6608     -0.0435 ) (    4867.2036   1411.1482     -0.0446 )
   24     1    5050.9349    116.9842   -330.8926        5064.8358    117.2124   -330.6189
          2     228.1269   5807.4013     13.5096         228.3934   5821.4814     13.4186
          3    -213.3250    106.7290   4758.7487        -213.1928    106.6023   4770.2281
          (    5205.6949   1265.2004      0.0313 ) (    5218.8484   1267.0164      0.0318 )
   25     1    5219.8878    433.3570   -213.6934        5233.7887    433.5852   -213.4196
          2     395.6510   5740.8098   -306.6266         395.9175   5754.8899   -306.7176
          3     -33.1461   -233.1752   4461.6377         -33.0138   -233.3019   4473.1171
          (    5140.7784   1621.0753      0.2760 ) (    5153.9319   1623.6652      0.2745 )
   26     1    5696.6071    498.2442    195.0424        5710.5080    498.4723    195.3162
          2     349.7464   5212.9791   -186.4742         350.0129   5227.0592   -186.5653
          3      27.8067    -85.0836   4559.3644          27.9390    -85.2103   4570.8438
          (    5156.3169   1448.4031      0.2608 ) (    5169.4703   1450.9420      0.2593 )
   27     1    5235.7744    228.6742   -221.5940        5249.6753    228.9024   -221.3202
          2     461.5144   5080.8325    -83.4419         461.7810   5094.9126    -83.5329
          3     -49.8320   -198.3109   4040.3764         -49.6997   -198.4376   4051.8558
          (    4785.6611   1522.6962     -0.0389 ) (    4798.8146   1525.3043     -0.0400 )
   28     1    5192.1022    140.2756   -514.1998        5206.0031    140.5038   -513.9260
          2     177.1860   5550.0105    103.3830         177.4525   5564.0906    103.2919
          3    -271.6479    193.3538   4714.9562        -271.5157    193.2270   4726.4356
          (    5152.3563   1155.7457     -0.6228 ) (    5165.5098   1157.6519     -0.6212 )
   29     1    5441.8030    569.5567   -450.5115        5455.7039    569.7849   -450.2378
          2     473.0612   5800.2427   -171.3682         473.3278   5814.3228   -171.4592
          3    -241.3510    -72.9828   4246.8771        -241.2187    -73.1095   4258.3565
          (    5162.9743   2065.2015      0.0679 ) (    5176.1277   2067.6262      0.0673 )
   30     1    5709.0939    452.6229     97.5189        5722.9948    452.8511     97.7927
          2     463.2466   5290.2297   -165.8306         463.5131   5304.3098   -165.9216
          3      13.9570   -140.5926   4649.8626          14.0892   -140.7193   4661.3420
          (    5216.3954   1417.0710      0.3356 ) (    5229.5489   1419.5857      0.3340 )
   31     1    5172.8744    160.3255   -179.6478        5186.7753    160.5537   -179.3740
          2     324.0494   5080.5023   -144.8277         324.3159   5094.5825   -144.9188
          3     -25.3539    -68.3267   4430.1342         -25.2216    -68.4534   4441.6136
          (    4894.5036    988.4118      0.0419 ) (    4907.6571    990.9862      0.0399 )
   32     1    5396.9401    392.0160   -327.9643        5410.8410    392.2442   -327.6906
          2     256.5654   6048.8208   -107.6198         256.8319   6062.9009   -107.7108
          3    -307.2888    -37.3096   4596.4783        -307.1565    -37.4363   4607.9577
          (    5347.4131   1720.9911     -0.0076 ) (    5360.5665   1723.3045     -0.0079 )
   33     1    4845.7534    285.1490   -314.4012        4859.6543    285.3772   -314.1275
          2     250.3939   5774.7910   -217.0328         250.6605   5788.8711   -217.1238
          3    -200.0921   -107.6859   4239.9267        -199.9599   -107.8126   4251.4061
          (    4953.4904   1734.5882      0.1967 ) (    4966.6438   1736.8783      0.1959 )
   34     1    5322.9990    375.6160    206.2884        5336.8999    375.8442    206.5622
          2     218.0539   4894.4298   -303.2958         218.3204   4908.5099   -303.3869
          3      81.5137   -166.1771   4778.7738          81.6460   -166.3039   4790.2532
          (    4998.7342    990.2002     -0.1107 ) (    5011.8877    991.8001     -0.1094 )
   35     1    5254.6755    303.1877   -118.5145        5268.5764    303.4159   -118.2407
          2     474.3159   5368.5663   -206.2423         474.5824   5382.6464   -206.3334
          3     -12.7032   -143.8173   4215.2454         -12.5709   -143.9440   4226.7248
          (    4946.1624   1535.7513      0.0426 ) (    4959.3159   1538.4460      0.0414 )
   36     1    5447.8696    395.0726   -349.4328        5461.7705    395.3008   -349.1590
          2     238.4794   5894.1647     10.6185         238.7459   5908.2448     10.5274
          3    -194.6708    110.6816   4640.5925        -194.5385    110.5548   4652.0719
          (    5327.5422   1522.6864     -0.1046 ) (    5340.6957   1525.0309     -0.1048 )
   37     1    5377.9548    489.3233   -294.5464        5391.8557    489.5515   -294.2726
          2     382.7855   5803.5830   -256.7372         383.0520   5817.6631   -256.8282
          3    -172.6844   -216.0757   4205.1379        -172.5521   -216.2024   4216.6173
          (    5128.8919   1985.5909      0.0274 ) (    5142.0454   1988.1542      0.0265 )
   38     1    5511.6455    365.0891    227.2600        5525.5464    365.3173    227.5338
          2     217.2013   4938.0784   -163.6890         217.4679   4952.1585   -163.7801
          3     119.5742   -223.5239   4976.3605         119.7064   -223.6506   4987.8399
          (    5142.0281   1010.2382     -0.0086 ) (    5155.1816   1011.4764     -0.0068 )
   39     1    5307.5490    242.6399   -204.9239        5321.4499    242.8681   -204.6501
          2     321.7077   5458.9623   -236.8615         321.9743   5473.0424   -236.9525
          3    -114.1323    -95.0285   4440.3895        -114.0001    -95.1553   4451.8689
          (    5068.9669   1317.9914     -0.0524 ) (    5082.1204   1320.5469     -0.0536 )
   40     1    5407.3749    458.3030   -283.8595        5421.2758    458.5311   -283.5857
          2     380.1588   5996.1263    -88.8402         380.4253   6010.2064    -88.9312
          3    -241.0707     32.8191   4472.0061        -240.9384     32.6924   4483.4855
          (    5291.8358   1827.4135      0.0687 ) (    5304.9893   1829.8630      0.0681 )
   41     1    5297.0826    456.2830   -173.1434        5310.9835    456.5112   -172.8696
          2     433.7885   5878.9789   -295.3966         434.0550   5893.0590   -295.4876
          3     -45.4294   -208.6938   4302.1744         -45.2971   -208.8205   4313.6538
          (    5159.4120   1898.9010      0.1618 ) (    5172.5654   1901.5623      0.1606 )
   42     1    5349.5841    342.9306    290.7289        5363.4850    343.1588    291.0027
          2     174.7372   4843.8478   -199.1048         175.0037   4857.9279   -199.1958
          3     118.8721   -117.0872   4911.5817         119.0043   -117.2139   4923.0611
          (    5035.0045    914.9545     -0.0143 ) (    5048.1580    916.0814     -0.0125 )
```

The susceptibility's mean is -936.5. For a cell of 1376.8 Å³ that is -1.129×10⁻⁶ by volume, so the sample's own field adds −(8π/3) × (-1.129) = 9.46 ppm. Atom 1's tensor without that term has the diagonal 530.38, 533.16, 522.46, whose mean is 528.67. With the term, and averaged over like atoms, Na1 has 538.13 ppm. Like atoms differ by at most 0.00 ppm before they are averaged.

| Site | σ₁₁ | σ₂₂ | σ₃₃ | Isotropic |
| --- | --- | --- | --- | --- |
| Na1 | 529.7 | 539.5 | 545.2 | 538.1 |
| Cu1 | 115.8 | 374.9 | 440.0 | 310.3 |
| Cu2 | 31.0 | 429.5 | 442.4 | 301.0 |
| Cu3 | 54.2 | 191.5 | 345.8 | 197.1 |
| Cu4 | 101.7 | 168.9 | 396.8 | 222.5 |
| Cu5 | 149.8 | 156.1 | 376.8 | 227.6 |
| Cu6 | -80.5 | 457.5 | 496.9 | 291.3 |
| Zn1 | 1384.3 | 1394.6 | 1404.6 | 1394.5 |
| Zn2 | 1367.3 | 1386.8 | 1429.7 | 1394.6 |
| Zn3 | 1357.5 | 1389.8 | 1427.7 | 1391.7 |
| Zn4 | 1365.1 | 1381.3 | 1434.5 | 1393.6 |
| Zn5 | 1371.4 | 1382.0 | 1430.5 | 1394.6 |
| Zn6 | 1384.0 | 1416.6 | 1427.8 | 1409.5 |
| Ag1 | 2657.1 | 2772.2 | 2831.0 | 2753.4 |
| Ag2 | 2718.0 | 2834.2 | 2875.1 | 2809.1 |
| Ag3 | 2716.7 | 2810.1 | 2912.1 | 2813.0 |
| Ag4 | 2516.0 | 2831.1 | 2948.9 | 2765.3 |
| Ag5 | 2609.5 | 2830.1 | 2891.5 | 2777.0 |
| I1 | 4079.1 | 4988.2 | 5813.0 | 4960.1 |
| I2 | 4619.6 | 5401.0 | 5839.5 | 5286.7 |
| I3 | 4324.4 | 5076.8 | 6242.6 | 5214.6 |
| I4 | 4582.5 | 5195.3 | 5960.1 | 5246.0 |
| I5 | 4147.1 | 4884.6 | 5558.9 | 4863.5 |
| I6 | 4588.2 | 5201.5 | 5855.7 | 5215.2 |
| I7 | 4412.3 | 5001.8 | 6036.6 | 5150.2 |
| I8 | 4502.6 | 5040.5 | 5954.2 | 5165.8 |
| I9 | 4021.9 | 4815.6 | 5547.9 | 4795.1 |
| I10 | 4463.0 | 5401.3 | 5621.1 | 5161.8 |
| I11 | 4161.5 | 5126.1 | 6229.7 | 5172.4 |
| I12 | 4594.7 | 5068.0 | 6015.0 | 5225.9 |
| I13 | 4414.7 | 4890.9 | 5406.3 | 4904.0 |
| I14 | 4492.7 | 5361.4 | 6216.6 | 5356.9 |
| I15 | 4151.0 | 4849.5 | 5888.4 | 4963.0 |
| I16 | 4494.0 | 5044.3 | 5486.3 | 5008.2 |
| I17 | 4196.6 | 4934.5 | 5735.8 | 4955.6 |
| I18 | 4547.6 | 5390.2 | 6073.2 | 5337.0 |
| I19 | 4152.7 | 5120.9 | 6141.5 | 5138.4 |
| I20 | 4644.5 | 5153.6 | 5656.4 | 5151.5 |
| I21 | 4406.0 | 5102.1 | 5727.2 | 5078.4 |
| I22 | 4406.8 | 5259.7 | 6237.3 | 5301.3 |
| I23 | 4268.6 | 5067.2 | 6170.9 | 5168.9 |
| I24 | 4584.4 | 5048.1 | 5500.9 | 5044.5 |

| Site | Atoms | Isotropic shielding (ppm) | Span (ppm) | Skew |
| --- | --- | --- | --- | --- |
| Na1 | 1 | 538.1 | 15.4 | -0.26 |
| Cu1 | 1 | 310.3 | 324.1 | -0.60 |
| Cu2 | 1 | 301.0 | 411.4 | -0.94 |
| Cu3 | 1 | 197.1 | 291.5 | +0.06 |
| Cu4 | 1 | 222.5 | 295.2 | +0.54 |
| Cu5 | 1 | 227.6 | 227.0 | +0.94 |
| Cu6 | 1 | 291.3 | 577.4 | -0.86 |
| Zn1 | 1 | 1394.5 | 20.4 | -0.02 |
| Zn2 | 1 | 1394.6 | 62.4 | +0.37 |
| Zn3 | 1 | 1391.7 | 70.2 | +0.08 |
| Zn4 | 1 | 1393.6 | 69.4 | +0.53 |
| Zn5 | 1 | 1394.6 | 59.1 | +0.64 |
| Zn6 | 1 | 1409.5 | 43.8 | -0.49 |
| Ag1 | 1 | 2753.4 | 173.9 | -0.32 |
| Ag2 | 1 | 2809.1 | 157.1 | -0.48 |
| Ag3 | 1 | 2813.0 | 195.4 | +0.04 |
| Ag4 | 1 | 2765.3 | 432.9 | -0.46 |
| Ag5 | 1 | 2777.0 | 281.9 | -0.56 |
| I1 | 1 | 4960.1 | 1733.9 | -0.05 |
| I2 | 1 | 5286.7 | 1219.9 | -0.28 |
| I3 | 1 | 5214.6 | 1918.1 | +0.22 |
| I4 | 1 | 5246.0 | 1377.6 | +0.11 |
| I5 | 1 | 4863.5 | 1411.8 | -0.04 |
| I6 | 1 | 5215.2 | 1267.5 | +0.03 |
| I7 | 1 | 5150.2 | 1624.4 | +0.27 |
| I8 | 1 | 5165.8 | 1451.7 | +0.26 |
| I9 | 1 | 4795.1 | 1526.0 | -0.04 |
| I10 | 1 | 5161.8 | 1158.2 | -0.62 |
| I11 | 1 | 5172.4 | 2068.2 | +0.07 |
| I12 | 1 | 5225.9 | 1420.3 | +0.33 |
| I13 | 1 | 4904.0 | 991.6 | +0.04 |
| I14 | 1 | 5356.9 | 1723.9 | -0.01 |
| I15 | 1 | 4963.0 | 1737.5 | +0.20 |
| I16 | 1 | 5008.2 | 992.3 | -0.11 |
| I17 | 1 | 4955.6 | 1539.2 | +0.04 |
| I18 | 1 | 5337.0 | 1525.7 | -0.10 |
| I19 | 1 | 5138.4 | 1988.8 | +0.03 |
| I20 | 1 | 5151.5 | 1011.9 | -0.01 |
| I21 | 1 | 5078.4 | 1321.2 | -0.05 |
| I22 | 1 | 5301.3 | 1830.5 | +0.07 |
| I23 | 1 | 5168.9 | 1902.3 | +0.16 |
| I24 | 1 | 5044.5 | 916.5 | -0.01 |

### NaZn6Cu6Ag5I24, polymorph F2, ordering F2-199

Within 0.02 Å its space group is P1, and its cell of 42 atoms has these vectors in Å, which fix x, y and z: a₁ = (11.4331, 0.0000, 0.0000); a₂ = (-3.2780, 11.0163, 0.0000); a₃ = (-3.2935, -4.3484, 10.9240). Each atom's number in VASP's tables for this cell (a supercell has its own), its site and its fractional coordinates are:

```
  1 Na1   0.65815 0.32751 0.49060
  2 Cu1   0.58814 0.91759 0.37014
  3 Cu2   0.00157 0.99938 0.99521
  4 Cu3   0.33423 0.67372 0.00169
  5 Cu4   0.00356 0.00359 0.50456
  6 Cu5   0.24536 0.25016 0.87376
  7 Cu6   0.58773 0.90962 0.87882
  8 Zn1   0.49338 0.50610 0.23792
  9 Zn2   0.17068 0.84040 0.75377
 10 Zn3   0.49609 0.50664 0.76790
 11 Zn4   0.83494 0.15318 0.74755
 12 Zn5   0.17626 0.84404 0.24936
 13 Zn6   0.83903 0.15586 0.24499
 14 Ag1   0.25585 0.25183 0.37662
 15 Ag2   0.91981 0.58530 0.36862
 16 Ag3   0.66293 0.31761 0.99287
 17 Ag4   0.34096 0.68182 0.50367
 18 Ag5   0.91285 0.58701 0.87770
 19 I1    0.28504 0.46259 0.29633
 20 I2    0.44340 0.28583 0.06432
 21 I3    0.21445 0.03814 0.17168
 22 I4    0.38888 0.90400 0.43910
 23 I5    0.61690 0.10108 0.27935
 24 I6    0.79847 0.95122 0.05878
 25 I7    0.54464 0.71541 0.18243
 26 I8    0.69794 0.56674 0.43310
 27 I9    0.96899 0.81152 0.31065
 28 I10   0.13804 0.63014 0.07622
 29 I11   0.89409 0.36254 0.18466
 30 I12   0.03442 0.21036 0.44632
 31 I13   0.28390 0.46084 0.82048
 32 I14   0.45108 0.28986 0.59570
 33 I15   0.21090 0.04640 0.69021
 34 I16   0.38021 0.87717 0.93732
 35 I17   0.61850 0.09853 0.79497
 36 I18   0.79029 0.95162 0.55496
 37 I19   0.55824 0.70667 0.70034
 38 I20   0.70313 0.55732 0.95827
 39 I21   0.95618 0.80186 0.80303
 40 I22   0.12611 0.62305 0.58081
 41 I23   0.89225 0.36417 0.69616
 42 I24   0.04243 0.20650 0.93886
```

| Site | Atoms in the cell | Neighbours (within 1.2 times either atom's nearest, as they are or scaled by covalent radii, with no atom but hydrogen between; a cation among anions lists only those) |
| --- | --- | --- |
| Na1 | 1 | 4 I at 2.96–2.97 Å |
| Cu1 | 1 | 4 I at 2.61–2.61 Å |
| Cu2 | 1 | 4 I at 2.60–2.61 Å |
| Cu3 | 1 | 4 I at 2.61–2.62 Å |
| Cu4 | 1 | 4 I at 2.61–2.62 Å |
| Cu5 | 1 | 4 I at 2.61–2.62 Å |
| Cu6 | 1 | 4 I at 2.60–2.61 Å |
| Zn1 | 1 | 4 I at 2.61–2.63 Å |
| Zn2 | 1 | 4 I at 2.62–2.64 Å |
| Zn3 | 1 | 4 I at 2.61–2.62 Å |
| Zn4 | 1 | 4 I at 2.61–2.64 Å |
| Zn5 | 1 | 4 I at 2.62–2.63 Å |
| Zn6 | 1 | 4 I at 2.61–2.63 Å |
| Ag1 | 1 | 4 I at 2.81–2.84 Å |
| Ag2 | 1 | 4 I at 2.80–2.83 Å |
| Ag3 | 1 | 4 I at 2.80–2.83 Å |
| Ag4 | 1 | 4 I at 2.82–2.83 Å |
| Ag5 | 1 | 4 I at 2.80–2.83 Å |
| I1 | 1 | 1 Zn at 2.62 Å; 2 Ag at 2.81–2.83 Å |
| I2 | 1 | 1 Cu at 2.61 Å; 1 Zn at 2.63 Å; 1 Ag at 2.83 Å |
| I3 | 1 | 1 Cu at 2.61 Å; 1 Zn at 2.62 Å; 1 Ag at 2.82 Å |
| I4 | 1 | 1 Cu at 2.61 Å; 1 Zn at 2.63 Å; 1 Ag at 2.82 Å |
| I5 | 1 | 1 Cu at 2.61 Å; 1 Zn at 2.61 Å; 1 Na at 2.96 Å |
| I6 | 1 | 2 Cu at 2.60 Å; 1 Zn at 2.63 Å |
| I7 | 1 | 2 Cu at 2.61 Å; 1 Zn at 2.62 Å |
| I8 | 1 | 1 Zn at 2.61 Å; 1 Ag at 2.82 Å; 1 Na at 2.96 Å |
| I9 | 1 | 1 Cu at 2.62 Å; 1 Zn at 2.63 Å; 1 Ag at 2.82 Å |
| I10 | 1 | 1 Cu at 2.61 Å; 1 Zn at 2.62 Å; 1 Ag at 2.83 Å |
| I11 | 1 | 1 Zn at 2.63 Å; 2 Ag at 2.80–2.82 Å |
| I12 | 1 | 1 Cu at 2.61 Å; 1 Zn at 2.62 Å; 1 Ag at 2.84 Å |
| I13 | 1 | 2 Cu at 2.62 Å; 1 Zn at 2.62 Å |
| I14 | 1 | 1 Zn at 2.61 Å; 1 Ag at 2.82 Å; 1 Na at 2.96 Å |
| I15 | 1 | 2 Cu at 2.62–2.62 Å; 1 Zn at 2.64 Å |
| I16 | 1 | 2 Cu at 2.61–2.62 Å; 1 Zn at 2.64 Å |
| I17 | 1 | 1 Cu at 2.61 Å; 1 Zn at 2.63 Å; 1 Ag at 2.80 Å |
| I18 | 1 | 2 Cu at 2.61–2.62 Å; 1 Zn at 2.64 Å |
| I19 | 1 | 1 Cu at 2.60 Å; 1 Zn at 2.62 Å; 1 Ag at 2.83 Å |
| I20 | 1 | 1 Zn at 2.62 Å; 2 Ag at 2.80–2.82 Å |
| I21 | 1 | 1 Cu at 2.60 Å; 1 Zn at 2.62 Å; 1 Ag at 2.81 Å |
| I22 | 1 | 1 Zn at 2.62 Å; 2 Ag at 2.83 Å |
| I23 | 1 | 1 Zn at 2.61 Å; 1 Ag at 2.81 Å; 1 Na at 2.97 Å |
| I24 | 1 | 2 Cu at 2.60–2.61 Å; 1 Zn at 2.62 Å |

The main mesh makes the crystal repeat after at least 12.2 Å, with 4 k-points. On it r²SCAN-L's least direct gap is 2.75 eV. The ground state ran out of cycles before it met its tolerance, and is used because its last five changed the energy by at most 6.4 μeV per atom. VASP's susceptibility, in 10⁻⁶ cm³ per mole of cells, and its tensors, in ppm, are:

```
Approximate magnetic susceptibility, vGv (10^-6 cm^3/mole)
     1       -846.553716        -17.875464         -9.711398
     2        -18.270268       -857.128622         -2.042239
     3         -9.533071         -1.781058       -836.914654

CSA tensor (J. Mason, Solid State Nucl. Magn. Reson. 2, 285 (1993))
  for chemical shielding  (including the isotropic core contribution)
  BDIR labels direction of applied magnetic field (i.e. B0)
  For BDIR==1, B0 along x-axis, etc.
  Induced field listed along cartesian directions for each BDIR
 ------------------------------------------------------------------------------------------
                 EXCLUDING G=0 CONTRIBUTION              INCLUDING G=0 CONTRIBUTION
 ------------------------------------------------------------------------------------------
  ion  BDIR            X           Y           Z                X           Y           Z
          (   iso_shield        span        skew ) (   iso_shield        span        skew )
 ------------------------------------------------------------------------------------------
    1     1     523.7859     -2.8771     -1.5608         536.2482     -2.7045     -1.3859
          2      -2.2378    527.2770     -1.0979          -2.0398    539.8468     -1.0204
          3      -3.9504      0.4693    524.1175          -3.7942      0.5319    536.6161
          (     525.0601      8.3840     -0.2524 ) (     537.5704      8.0057     -0.2342 )
    2     1     436.4885    -91.7313    -34.9487         448.9508    -91.5587    -34.7739
          2     -83.8717    212.0959   -114.8046         -83.6737    224.6656   -114.7271
          3     -61.7349    -95.3890    458.3045         -61.5787    -95.3264    470.8031
          (     368.9629    363.0205     -0.7822 ) (     381.4732    362.6756     -0.7822 )
    3     1     316.3382     86.1630     36.6554         328.8006     86.3357     36.8302
          2      78.3095    291.6932     51.8234          78.5074    304.2629     51.9009
          3      34.6694     33.4062    357.4722          34.8256     33.4688    369.9709
          (     321.8345    209.0925      0.0830 ) (     334.3448    209.5257      0.0845 )
    4     1     302.2040    112.4541     -8.2517         314.6664    112.6267     -8.0769
          2     103.4166    400.2285     30.6911         103.6145    412.7982     30.7686
          3      10.0305      9.0914    339.9079          10.1866      9.1540    352.4065
          (     347.4468    240.2716      0.1105 ) (     359.9571    240.6681      0.1111 )
    5     1     331.3902     67.8912     52.9163         343.8525     68.0638     53.0911
          2      51.4229    305.2967     47.0429          51.6208    317.8665     47.1204
          3      72.3802     33.4303    434.9419          72.5363     33.4929    447.4405
          (     357.2096    229.6256      0.3765 ) (     369.7198    230.0115      0.3763 )
    6     1     305.5906    -95.9072    -38.2318         318.0530    -95.7346    -38.0569
          2     -75.1974    358.6984    -54.0443         -74.9995    371.2681    -53.9668
          3     -64.9884    -24.0707    463.9363         -64.8323    -24.0081    476.4349
          (     376.0751    256.4451     -0.5339 ) (     388.5853    256.1164     -0.5327 )
    7     1     402.9891    -65.6575    -37.0856         415.4515    -65.4849    -36.9107
          2     -55.3271    266.0995   -114.4802         -55.1291    278.6693   -114.4028
          3     -65.6480    -97.8972    371.4301         -65.4919    -97.8346    383.9288
          (     346.8396    271.9864     -0.8272 ) (     359.3499    271.6148     -0.8272 )
    8     1    1375.3130      7.2970     -1.2959        1387.7754      7.4696     -1.1210
          2       4.6966   1403.6647     14.1102           4.8946   1416.2345     14.1877
          3      -7.0279     14.4921   1391.7745          -6.8717     14.5547   1404.2731
          (    1390.2507     42.3755      0.2782 ) (    1402.7610     42.5562      0.2838 )
    9     1    1410.7307    -12.7877      3.6552        1423.1930    -12.6150      3.8300
          2     -11.7652   1413.8843     -0.5134         -11.5673   1426.4541     -0.4359
          3      -3.9569      0.6418   1393.1805          -3.8008      0.7044   1405.6791
          (    1405.9318     31.5065      0.5714 ) (    1418.4421     31.3470      0.5568 )
   10     1    1386.3011     14.7959      1.7431        1398.7634     14.9686      1.9180
          2      13.4121   1391.5903     -2.7970          13.6100   1404.1601     -2.7196
          3      -1.2423      0.0716   1382.0658          -1.0862      0.1342   1394.5644
          (    1386.6524     28.8856      0.4648 ) (    1399.1627     29.2768      0.4565 )
   11     1    1401.6359      9.8493      0.8700        1414.0983     10.0219      1.0449
          2      18.9535   1399.6844      2.0061          19.1515   1412.2542      2.0835
          3      -0.3219      3.1872   1408.6402          -0.1658      3.2498   1421.1388
          (    1403.3202     29.5621     -0.4960 ) (    1415.8304     29.9906     -0.4790 )
   12     1    1388.4967     -6.4287     -2.9598        1400.9591     -6.2560     -2.7849
          2      -6.0997   1393.2025      8.4163          -5.9017   1405.7722      8.4938
          3     -11.4091      1.8214   1395.5672         -11.2530      1.8840   1408.0659
          (    1392.4221     22.0897      0.4442 ) (    1404.9324     21.7313      0.4575 )
   13     1    1385.1490      7.1346     10.2666        1397.6114      7.3072     10.4414
          2      14.9748   1378.1824      0.6996          15.1728   1390.7522      0.7770
          3       8.0264      3.1208   1411.7123           8.1825      3.1834   1424.2110
          (    1391.6813     45.6306      0.1085 ) (    1404.1915     45.9295      0.1050 )
   14     1    2725.5801    -54.8428    -17.3415        2738.0425    -54.6701    -17.1666
          2     -53.7410   2777.6400    -48.8306         -53.5430   2790.2098    -48.7532
          3     -25.6213    -46.3756   2940.1543         -25.4652    -46.3130   2952.6530
          (    2814.4582    269.4606      0.0910 ) (    2826.9684    269.1987      0.0929 )
   15     1    2780.8997    -80.3189    -59.6467        2793.3620    -80.1463    -59.4718
          2     -84.5398   2794.3910     15.4074         -84.3418   2806.9608     15.4849
          3     -54.7916      4.1138   2793.5257         -54.6354      4.1764   2806.0244
          (    2789.6055    202.0156      0.0735 ) (    2802.1157    201.5420      0.0744 )
   16     1    2801.2049    -36.9252    -10.1302        2813.6672    -36.7526     -9.9554
          2     -43.2625   2813.6073    111.3743         -43.0645   2826.1771    111.4518
          3       6.4115    110.7460   2797.8595           6.5677    110.8086   2810.3581
          (    2804.2239    236.6296      0.0581 ) (    2816.7341    236.6415      0.0573 )
   17     1    2779.4626     58.3224    -20.1719        2791.9250     58.4950    -19.9970
          2      48.1291   2915.9847    -30.8253          48.3270   2928.5544    -30.7478
          3     -10.3654    -30.8677   2835.0997         -10.2093    -30.8051   2847.5983
          (    2843.5157    184.0288      0.3056 ) (    2856.0259    184.2385      0.3045 )
   18     1    2809.8146    -37.7950    -86.5447        2822.2769    -37.6224    -86.3699
          2     -37.7829   2802.8020    -32.4257         -37.5850   2815.3718    -32.3482
          3     -92.1712    -32.1996   2746.4228         -92.0151    -32.1370   2758.9214
          (    2786.3465    209.1902     -0.4457 ) (    2798.8567    208.7365     -0.4466 )
   19     1    5117.3470     80.1014    -59.1977        5129.8094     80.2741    -59.0229
          2     172.2042   4640.9524     76.3787         172.4022   4653.5221     76.4562
          3     -59.3382     55.8385   4373.4053         -59.1821     55.9011   4385.9039
          (    4710.5682    803.2023      0.2897 ) (    4723.0785    803.2424      0.2897 )
   20     1    4616.3939    -16.3720    -40.3256        4628.8562    -16.1993    -40.1507
          2    -119.0458   4851.0821    265.5489        -118.8478   4863.6519    265.6264
          3     -69.9675    278.8567   4523.0134         -69.8114    278.9193   4535.5120
          (    4663.4965    654.7635      0.2952 ) (    4676.0067    654.8084      0.2949 )
   21     1    4587.4467     46.9955     -2.0592        4599.9091     47.1681     -1.8843
          2      57.4463   5113.4326   -125.5896          57.6443   5126.0024   -125.5122
          3      69.8330   -106.2694   4323.1512          69.9891   -106.2068   4335.6499
          (    4674.6768    833.5310      0.3072 ) (    4687.1871    833.6415      0.3073 )
   22     1    4806.6556     12.3448    306.6451        4819.1179     12.5175    306.8199
          2      -5.9109   4570.2943     71.9046          -5.7129   4582.8640     71.9821
          3     284.1543      6.5000   4720.0790         284.3104      6.5626   4732.5777
          (    4699.0096    605.5513      0.6117 ) (    4711.5199    605.8485      0.6115 )
   23     1    4950.6259    104.6956    -37.6690        4963.0883    104.8682    -37.4942
          2     145.3215   4529.2008    149.5037         145.5195   4541.7706    149.5811
          3     -35.1598     33.6175   4360.0778         -35.0037     33.6801   4372.5765
          (    4613.3015    676.6501      0.2969 ) (    4625.8118    676.7325      0.2969 )
   24     1    4589.7117    -45.2647    -92.4715        4602.1741    -45.0921    -92.2967
          2    -130.0505   4615.3838    274.2398        -129.8525   4627.9536    274.3173
          3     -96.3948    286.9218   4507.7799         -96.2387    286.9844   4520.2786
          (    4570.9585    625.0543      0.1580 ) (    4583.4688    625.0075      0.1573 )
   25     1    4408.1579    -35.5171    -22.4432        4420.6202    -35.3445    -22.2683
          2      -2.1924   4956.5072    -92.7567          -1.9944   4969.0769    -92.6792
          3      69.5518    -43.6951   4257.9590          69.7079    -43.6325   4270.4576
          (    4540.8747    715.4876      0.5475 ) (    4553.3849    715.5678      0.5474 )
   26     1    4694.0528     -0.8204    257.8706        4706.5152     -0.6478    258.0455
          2      -2.9982   4637.9011    -50.4924          -2.8002   4650.4708    -50.4149
          3     292.9108    -63.4795   4784.5524         293.0669    -63.4169   4797.0511
          (    4705.5021    570.3034      0.3465 ) (    4718.0124    570.6210      0.3457 )
   27     1    5066.6426     75.1729    -64.0695        5079.1050     75.3455    -63.8947
          2     127.6469   4658.6630     79.2882         127.8449   4671.2328     79.3657
          3     -50.4396     46.8860   4433.0725         -50.2835     46.9486   4445.5711
          (    4719.4594    686.8042      0.2641 ) (    4731.9696    686.8363      0.2641 )
   28     1    4645.7365    -80.6821    -89.1024        4658.1988    -80.5095    -88.9276
          2    -156.3852   4828.0530    252.7455        -156.1872   4840.6228    252.8230
          3    -109.7074    271.8663   4561.4885        -109.5513    271.9289   4573.9872
          (    4678.4260    649.3451      0.4094 ) (    4690.9363    649.3086      0.4089 )
   29     1    4681.0748     51.9827    -17.1342        4693.5371     52.1553    -16.9594
          2      71.1401   5199.9615   -155.8915          71.3381   5212.5313   -155.8141
          3      62.6067   -104.0640   4486.3616          62.7629   -104.0014   4498.8602
          (    4789.1326    770.3660      0.4242 ) (    4801.6429    770.4747      0.4242 )
   30     1    4715.0211     18.3383    303.5388        4727.4835     18.5110    303.7136
          2     -59.6378   4577.6479     29.5352         -59.4398   4590.2176     29.6126
          3     279.3963    -42.8258   4633.2994         279.5525    -42.7632   4645.7981
          (    4641.9895    590.0197      0.3304 ) (    4654.4997    590.3171      0.3299 )
   31     1    4934.3958     54.0550   -104.8430        4946.8582     54.2276   -104.6681
          2     138.7026   4534.1387     34.7748         138.9006   4546.7085     34.8523
          3     -90.6515     -0.3027   4294.6823         -90.4954     -0.2401   4307.1809
          (    4587.7389    692.7733      0.3008 ) (    4600.2492    692.7422      0.3009 )
   32     1    4688.5520    -30.7951   -171.4001        4701.0144    -30.6225   -171.2252
          2     -93.9820   4899.3586    282.5479         -93.7841   4911.9284    282.6253
          3    -109.0879    292.5550   4545.9268        -108.9318    292.6176   4558.4254
          (    4711.2791    740.3449      0.1352 ) (    4723.7894    740.3131      0.1349 )
   33     1    4499.8336     46.1329     12.5967        4512.2959     46.3056     12.7716
          2      62.0693   5011.1457    -96.4582          62.2673   5023.7154    -96.3807
          3      69.8899    -78.4515   4260.8619          70.0460    -78.3889   4273.3606
          (    4590.6137    783.7293      0.3317 ) (    4603.1240    783.8651      0.3317 )
   34     1    4717.3921     -7.5517    355.5795        4729.8545     -7.3790    355.7544
          2     -43.0995   4522.6723     36.0565         -42.9015   4535.2421     36.1340
          3     303.5634    -37.5013   4641.6250         303.7195    -37.4387   4654.1237
          (    4627.2298    665.7654      0.4678 ) (    4639.7401    666.0602      0.4673 )
   35     1    5004.1453     86.4730    -29.0838        5016.6077     86.6456    -28.9090
          2     192.3277   4664.9870     54.4483         192.5257   4677.5568     54.5258
          3     -35.6660     28.4594   4400.0907         -35.5099     28.5220   4412.5893
          (    4689.7410    665.8437      0.2869 ) (    4702.2513    665.9276      0.2872 )
   36     1    4566.9965    -57.5985    -82.4674        4579.4589    -57.4259    -82.2925
          2     -90.2308   4669.9672    226.3069         -90.0328   4682.5370    226.3844
          3    -112.8498    325.6477   4447.9564        -112.6937    325.7103   4460.4551
          (    4561.6401    641.3230      0.1413 ) (    4574.1503    641.2969      0.1407 )
   37     1    4582.9328     84.1234      2.9450        4595.3952     84.2960      3.1198
          2      85.9084   5018.6085    -83.2044          86.1063   5031.1783    -83.1269
          3     105.8725    -19.1260   4345.2244         106.0287    -19.0634   4357.7231
          (    4648.9219    710.5084      0.2770 ) (    4661.4322    710.7018      0.2770 )
   38     1    4829.7940      5.5326    346.5899        4842.2564      5.7053    346.7647
          2     -12.9463   4578.2101     -2.7249         -12.7484   4590.7798     -2.6474
          3     286.3523    -80.6992   4796.1456         286.5084    -80.6366   4808.6443
          (    4734.7166    644.2295      0.6970 ) (    4747.2268    644.5561      0.6962 )
   39     1    5077.5135     74.5643    -49.8179        5089.9759     74.7370    -49.6431
          2     159.7585   4613.3475     95.0743         159.9565   4625.9172     95.1517
          3     -42.9514     27.9514   4316.6548         -42.7952     28.0140   4329.1535
          (    4669.1720    808.4975      0.2465 ) (    4681.6822    808.5399      0.2465 )
   40     1    4661.6297    -90.7523    -67.7242        4674.0921    -90.5796    -67.5494
          2    -157.9954   4880.3114    293.4123        -157.7975   4892.8812    293.4898
          3     -83.2637    333.5533   4632.8931         -83.1076    333.6159   4645.3917
          (    4724.9447    718.6189      0.4483 ) (    4737.4550    718.6273      0.4478 )
   41     1    4582.4370     61.5593     63.2525        4594.8993     61.7319     63.4273
          2      61.1550   4995.9214   -160.8499          61.3529   5008.4912   -160.7724
          3      63.7269   -146.1716   4459.6711          63.8830   -146.1090   4472.1697
          (    4679.3432    653.0555      0.3216 ) (    4691.8534    653.2285      0.3211 )
   42     1    4667.0902    -14.7181    337.2014        4679.5526    -14.5455    337.3762
          2     -50.9242   4515.8018     -5.9107         -50.7262   4528.3716     -5.8332
          3     279.1772    -40.4989   4524.7953         279.3333    -40.4363   4537.2940
          (    4569.2291    636.6341      0.2706 ) (    4581.7394    636.9093      0.2700 )
```

The susceptibility's mean is -846.9. For a cell of 1375.9 Å³ that is -1.022×10⁻⁶ by volume, so the sample's own field adds −(8π/3) × (-1.022) = 8.56 ppm. Atom 1's tensor without that term has the diagonal 523.79, 527.28, 524.12, whose mean is 525.06. With the term, and averaged over like atoms, Na1 has 533.62 ppm. Like atoms differ by at most 0.00 ppm before they are averaged.

| Site | σ₁₁ | σ₂₂ | σ₃₃ | Isotropic |
| --- | --- | --- | --- | --- |
| Na1 | 529.2 | 534.3 | 537.3 | 533.6 |
| Cu1 | 148.9 | 472.1 | 511.6 | 377.5 |
| Cu2 | 228.6 | 324.5 | 438.0 | 330.4 |
| Cu3 | 240.2 | 347.0 | 480.8 | 356.0 |
| Cu4 | 265.2 | 337.0 | 495.1 | 365.8 |
| Cu5 | 233.8 | 430.2 | 489.9 | 384.6 |
| Cu6 | 182.1 | 430.3 | 453.8 | 355.4 |
| Zn1 | 1379.5 | 1394.8 | 1422.1 | 1398.8 |
| Zn2 | 1401.6 | 1408.7 | 1433.1 | 1414.5 |
| Zn3 | 1382.9 | 1390.7 | 1412.1 | 1395.2 |
| Zn4 | 1394.5 | 1416.6 | 1424.5 | 1411.9 |
| Zn5 | 1391.7 | 1397.7 | 1413.5 | 1401.0 |
| Zn6 | 1378.1 | 1398.7 | 1423.9 | 1400.2 |
| Ag1 | 2692.6 | 2814.7 | 2961.7 | 2823.0 |
| Ag2 | 2699.9 | 2793.2 | 2901.5 | 2798.2 |
| Ag3 | 2696.8 | 2808.3 | 2933.3 | 2812.8 |
| Ag4 | 2769.3 | 2833.3 | 2953.6 | 2852.1 |
| Ag5 | 2674.9 | 2826.0 | 2883.8 | 2794.9 |
| I1 | 4356.2 | 4641.6 | 5159.6 | 4719.1 |
| I2 | 4376.8 | 4607.7 | 5031.6 | 4672.1 |
| I3 | 4309.0 | 4597.9 | 5142.8 | 4683.2 |
| I4 | 4466.4 | 4584.1 | 5072.2 | 4707.6 |
| I5 | 4317.0 | 4554.9 | 4993.8 | 4621.9 |
| I6 | 4283.4 | 4546.8 | 4908.4 | 4579.5 |
| I7 | 4256.9 | 4418.9 | 4972.6 | 4549.4 |
| I8 | 4461.7 | 4648.4 | 5032.2 | 4714.1 |
| I9 | 4414.8 | 4667.6 | 5101.7 | 4728.0 |
| I10 | 4406.6 | 4598.5 | 5055.9 | 4687.0 |
| I11 | 4466.9 | 4688.8 | 5237.5 | 4797.7 |
| I12 | 4387.9 | 4585.7 | 4978.1 | 4650.6 |
| I13 | 4284.6 | 4526.9 | 4977.5 | 4596.3 |
| I14 | 4366.3 | 4686.6 | 5106.6 | 4719.8 |
| I15 | 4250.5 | 4512.5 | 5034.5 | 4599.2 |
| I16 | 4354.7 | 4532.1 | 5020.6 | 4635.8 |
| I17 | 4397.1 | 4634.6 | 5063.2 | 4698.3 |
| I18 | 4264.6 | 4540.1 | 4905.9 | 4570.2 |
| I19 | 4334.9 | 4591.9 | 5045.7 | 4657.5 |
| I20 | 4495.8 | 4593.8 | 5140.3 | 4743.3 |
| I21 | 4306.6 | 4611.3 | 5115.3 | 4677.7 |
| I22 | 4427.8 | 4626.2 | 5146.4 | 4733.5 |
| I23 | 4396.2 | 4618.0 | 5049.5 | 4687.9 |
| I24 | 4288.0 | 4520.5 | 4924.8 | 4577.8 |

The coarser mesh makes the crystal repeat after at least 11.4 Å, with 1 k-points. On it r²SCAN-L's least direct gap is 2.86 eV. The ground state ran out of cycles before it met its tolerance, and is used because its last five changed the energy by at most 30 μeV per atom. VASP's susceptibility, in 10⁻⁶ cm³ per mole of cells, and its tensors, in ppm, are:

```
Approximate magnetic susceptibility, vGv (10^-6 cm^3/mole)
     1      -1006.593302        -36.651689        -34.886651
     2        -36.143649      -1043.040121         14.429622
     3        -35.905446         11.841207       -710.492102

CSA tensor (J. Mason, Solid State Nucl. Magn. Reson. 2, 285 (1993))
  for chemical shielding  (including the isotropic core contribution)
  BDIR labels direction of applied magnetic field (i.e. B0)
  For BDIR==1, B0 along x-axis, etc.
  Induced field listed along cartesian directions for each BDIR
 ------------------------------------------------------------------------------------------
                 EXCLUDING G=0 CONTRIBUTION              INCLUDING G=0 CONTRIBUTION
 ------------------------------------------------------------------------------------------
  ion  BDIR            X           Y           Z                X           Y           Z
          (   iso_shield        span        skew ) (   iso_shield        span        skew )
 ------------------------------------------------------------------------------------------
    1     1     530.4993     -4.6637      2.8533         544.3704     -4.4383      3.1220
          2      -3.5931    535.3405      5.7422          -3.3208    549.4777      5.6350
          3      -6.2378     -0.8865    520.7119          -6.0765     -1.0037    532.2209
          (     528.8506     17.9959      0.1181 ) (     542.0230     20.1124     -0.0388 )
    2     1     329.4784   -236.2572    -46.6956         343.3495   -236.0317    -46.4270
          2    -232.8387     27.2897   -123.2945        -232.5664     41.4269   -123.4017
          3     -62.5407    -69.0996    425.8448         -62.3795    -69.2168    437.3537
          (     260.8709    580.6570     -0.9657 ) (     274.0434    580.0702     -0.9593 )
    3     1     107.5606     -2.2987    -23.6583         121.4317     -2.0733    -23.3897
          2      14.2127     94.3803     -8.4139          14.4850    108.5175     -8.5211
          3      75.8256     99.5363    371.8640          75.9868     99.4192    383.3729
          (     191.2683    294.8324      0.8765 ) (     204.4407    292.3780      0.8770 )
    4     1     109.0787     42.3141    -26.4516         122.9499     42.5395    -26.1829
          2      48.5680    242.7889     25.6542          48.8403    256.9261     25.5470
          3      50.6045     49.7871    347.1139          50.7658     49.6700    358.6228
          (     232.9939    266.9207     -0.0997 ) (     246.1663    264.9955     -0.1091 )
    5     1     136.4089    -32.5013      3.7770         150.2801    -32.2758      4.0456
          2       1.3798     49.8961     -1.5724           1.6521     64.0333     -1.6796
          3      92.9854     75.3031    429.0578          93.1466     75.1860    440.5667
          (     205.1210    398.0161      0.5379 ) (     218.2934    395.4457      0.5376 )
    6     1     214.6619   -194.1968    -18.8404         228.5331   -193.9714    -18.5718
          2    -157.4334    213.9543    -57.7870        -157.1611    228.0915    -57.8942
          3     -38.8574     22.5368    439.6176         -38.6962     22.4196    451.1265
          (     289.4113    407.6550     -0.7325 ) (     302.5837    404.9022     -0.7419 )
    7     1     394.9232   -162.3230    -32.8202         408.7943   -162.0975    -32.5515
          2    -130.8092     85.1998   -159.0993        -130.5370     99.3370   -159.2065
          3     -74.2595    -75.4867    381.6339         -74.0982    -75.6038    393.1428
          (     287.2523    469.4513     -0.8628 ) (     300.4247    469.0541     -0.8556 )
    8     1    1375.0908      6.6347     20.1496        1388.9619      6.8601     20.4183
          2      -5.3894   1396.7831     31.3911          -5.1172   1410.9203     31.2839
          3      13.8317      6.3672   1384.3006          13.9929      6.2501   1395.8095
          (    1385.3915     55.2433      0.0649 ) (    1398.5639     55.6687      0.0428 )
    9     1    1415.9005    -17.0869     22.9327        1429.7717    -16.8615     23.2013
          2     -17.3895   1403.4278     11.7464         -17.1172   1417.5650     11.6392
          3       6.0167      6.3221   1396.0881           6.1780      6.2049   1407.5970
          (    1405.1388     52.1893     -0.1841 ) (    1418.3112     52.9569     -0.1637 )
   10     1    1398.4829     12.0576     22.7009        1412.3540     12.2830     22.9696
          2      10.0530   1381.8662      6.8963          10.3253   1396.0035      6.7892
          3      22.4022     -5.9751   1381.4035          22.5634     -6.0923   1392.9124
          (    1387.2509     52.9212      0.3306 ) (    1400.4233     54.2089      0.2908 )
   11     1    1385.8302      6.6706     13.3187        1399.7013      6.8960     13.5874
          2      -4.6520   1370.9658     26.0946          -4.3797   1385.1030     25.9874
          3      -5.3681     17.5634   1383.8832          -5.2068     17.4463   1395.3921
          (    1380.2264     46.5502     -0.3056 ) (    1393.3988     45.9008     -0.3400 )
   12     1    1391.6900     -8.1082     11.0139        1405.5611     -7.8827     11.2826
          2     -14.8974   1390.7520     27.6685         -14.6251   1404.8892     27.5613
          3       5.9476     -0.1889   1391.3683           6.1088     -0.3061   1402.8772
          (    1391.2701     36.7984     -0.6963 ) (    1404.4425     36.6016     -0.7019 )
   13     1    1385.1433     -3.9197     37.5452        1399.0145     -3.6942     37.8138
          2      -0.0328   1346.0267     13.8042           0.2395   1360.1639     13.6970
          3      14.8774      9.2230   1393.1934          15.0386      9.1058   1404.7023
          (    1374.7878     75.0333      0.3348 ) (    1387.9602     73.7979      0.3555 )
   14     1    2713.2173   -113.4307     -4.4042        2727.0885   -113.2053     -4.1355
          2    -105.0114   2731.0509    -23.0841        -104.7391   2745.1881    -23.1913
          3     -29.5163    -74.2117   2937.9073         -29.3550    -74.3288   2949.4163
          (    2794.0585    342.7921     -0.2869 ) (    2807.2309    340.3035     -0.2925 )
   15     1    2737.8431   -146.7771    -67.5088        2751.7142   -146.5517    -67.2402
          2    -119.6361   2707.3651     -1.9329        -119.3638   2721.5023     -2.0401
          3     -26.0148     -1.7811   2760.6132         -25.8535     -1.8983   2772.1221
          (    2735.2738    285.1981     -0.2150 ) (    2748.4462    284.3950     -0.2026 )
   16     1    2746.0678    -74.1545    -39.4490        2759.9390    -73.9290    -39.1804
          2     -89.4696   2785.8314     91.5084         -89.1973   2799.9686     91.4012
          3     -10.3105    109.6427   2816.7117         -10.1492    109.5256   2828.2206
          (    2782.8703    268.0309      0.3472 ) (    2796.0428    266.8444      0.3506 )
   17     1    2699.4685      4.0960    -46.9255        2713.3397      4.3215    -46.6569
          2      -2.1790   2876.8472      0.4251          -1.9067   2890.9844      0.3179
          3       3.3860    -28.9859   2813.8230           3.5473    -29.1030   2825.3319
          (    2796.7129    184.6582     -0.2903 ) (    2809.8853    184.8578     -0.2640 )
   18     1    2764.9857    -76.4871    -91.1839        2778.8568    -76.2617    -90.9153
          2     -53.1042   2723.7215    -15.5641         -52.8319   2737.8587    -15.6713
          3     -70.6221    -27.3135   2755.4098         -70.4608    -27.4307   2766.9187
          (    2748.0390    215.4565     -0.1291 ) (    2761.2114    214.6745     -0.1297 )
   19     1    5319.7707    170.9231   -155.1680        5333.6418    171.1486   -154.8994
          2     377.4015   5319.7802   -162.5517         377.6738   5333.9174   -162.6589
          3     -58.7517    -88.0271   4422.5813         -58.5905    -88.1443   4434.0902
          (    5020.7107   1216.7950     -0.0620 ) (    5033.8831   1219.4069     -0.0633 )
   20     1    5473.1576    445.1811   -386.1004        5487.0288    445.4065   -385.8318
          2     254.9972   5848.7733   -136.9801         255.2695   5862.9105   -137.0873
          3    -304.5024    -20.9177   4570.1878        -304.3411    -21.0349   4581.6967
          (    5297.3729   1647.4420     -0.0782 ) (    5310.5453   1649.7403     -0.0785 )
   21     1    5143.1739    492.4191   -249.3576        5157.0451    492.6445   -249.0890
          2     385.6920   5957.2510   -245.7023         385.9643   5971.3882   -245.8095
          3    -115.0273   -203.8217   4195.6591        -114.8661   -203.9388   4207.1680
          (    5098.6947   2038.6883      0.2060 ) (    5111.8671   2041.2939      0.2051 )
   22     1    5282.0909    333.9118    301.6583        5295.9620    334.1372    301.9269
          2     263.2482   4847.5535   -107.8671         263.5205   4861.6907   -107.9743
          3     130.2697    -68.2066   4805.6201         130.4310    -68.3238   4817.1290
          (    4978.4215    915.2443      0.2310 ) (    4991.5939    916.5410      0.2320 )
   23     1    5095.0890    170.8500   -194.9658        5108.9602    171.0755   -194.6972
          2     373.5418   5009.8389    -81.2716         373.8141   5023.9761    -81.3788
          3     -39.3827   -111.1787   4273.6217         -39.2214   -111.2959   4285.1306
          (    4792.8499   1097.0977      0.0434 ) (    4806.0223   1099.6602      0.0417 )
   24     1    5195.9452    252.8982   -298.0187        5209.8164    253.1236   -297.7501
          2     151.1327   5985.2691    -15.9522         151.4049   5999.4063    -16.0594
          3    -208.6975     -9.2472   4629.2265        -208.5363     -9.3643   4640.7354
          (    5270.1469   1507.8979      0.0545 ) (    5283.3193   1510.1593      0.0542 )
   25     1    4848.5506    233.0380   -323.7979        4862.4218    233.2634   -323.5293
          2     314.2691   5741.1496   -193.0170         314.5414   5755.2868   -193.1242
          3    -129.6033    -36.9161   4169.4840        -129.4420    -37.0332   4180.9929
          (    4919.7281   1736.3676      0.1679 ) (    4932.9005   1738.7860      0.1672 )
   26     1    5390.3138    329.0889    129.4137        5404.1849    329.3144    129.6824
          2     264.9492   5042.6744   -252.1254         265.2214   5056.8116   -252.2326
          3     147.4076   -170.8777   4914.6168         147.5688   -170.9949   4926.1258
          (    5115.8684    920.8717     -0.0995 ) (    5129.0408    922.4558     -0.0981 )
   27     1    5215.5520    280.1161    -99.4158        5229.4232    280.3415    -99.1472
          2     307.7258   5372.6712   -145.0521         307.9981   5386.8084   -145.1593
          3     -61.9160   -112.4801   4298.7022         -61.7547   -112.5972   4310.2111
          (    4962.3085   1334.6865     -0.0626 ) (    4975.4809   1337.3746     -0.0637 )
   28     1    5386.5453    322.5610   -342.2578        5400.4164    322.7864   -341.9892
          2     252.1626   5751.8531     12.7658         252.4349   5765.9903     12.6586
          3    -239.4616    189.5656   4579.3153        -239.3003    189.4484   4590.8242
          (    5239.2379   1454.0111     -0.2242 ) (    5252.4103   1456.3173     -0.2241 )
   29     1    5656.0590    562.6969   -395.2643        5669.9301    562.9223   -394.9956
          2     483.6886   6029.1714   -403.7014         483.9608   6043.3086   -403.8086
          3    -247.0639   -350.5102   4536.2206        -246.9026   -350.6274   4547.7295
          (    5407.1503   2109.3634      0.1677 ) (    5420.3227   2111.7562      0.1667 )
   30     1    5584.1879    443.2329    311.7199        5598.0591    443.4583    311.9885
          2     184.7207   4988.1044   -196.4828         184.9930   5002.2416   -196.5900
          3     150.0670   -210.3621   4795.2712         150.2282   -210.4793   4806.7801
          (    5122.5212   1202.8473      0.0768 ) (    5135.6936   1204.5731      0.0768 )
   31     1    5396.5545    283.9633   -226.7066        5410.4256    284.1887   -226.4379
          2     442.3033   5171.2320   -114.3778         442.5756   5185.3692   -114.4850
          3     -97.2046   -173.7042   4201.9712         -97.0434   -173.8214   4213.4801
          (    4923.2526   1525.0557      0.0375 ) (    4936.4250   1527.5892      0.0362 )
   32     1    5453.2987    299.4690   -535.4954        5467.1698    299.6945   -535.2268
          2     241.7388   5589.3333    -69.0630         242.0111   5603.4705    -69.1702
          3    -297.6354    154.3205   4710.4896        -297.4741    154.2033   4721.9985
          (    5251.0405   1350.8966     -0.3255 ) (    5264.2129   1352.8064     -0.3253 )
   33     1    5167.8400    521.9765   -257.5253        5181.7112    522.2019   -257.2567
          2     402.5759   5814.3727   -191.3675         402.8482   5828.5099   -191.4747
          3    -136.7885   -194.1671   4131.1032        -136.6272   -194.2843   4142.6121
          (    5037.7720   2002.9222      0.1532 ) (    5050.9444   2005.5295      0.1522 )
   34     1    5407.3892    421.7083    226.1791        5421.2603    421.9337    226.4478
          2     387.5646   5158.2077   -167.4662         387.8369   5172.3449   -167.5734
          3     137.8080   -198.0983   4607.3544         137.9693   -198.2155   4618.8633
          (    5057.6504   1259.5926      0.0959 ) (    5070.8229   1261.8538      0.0953 )
   35     1    5244.1569    273.8651   -186.8526        5258.0281    274.0905   -186.5839
          2     480.8273   5475.4669   -103.7043         481.0995   5489.6041   -103.8115
          3    -128.8461   -244.8203   4238.4496        -128.6848   -244.9374   4249.9585
          (    4986.0245   1587.3184      0.0382 ) (    4999.1969   1589.9290      0.0371 )
   36     1    5161.6956    202.4874   -353.6075        5175.5667    202.7128   -353.3389
          2     243.4297   6145.2103     37.4032         243.7020   6159.3475     37.2960
          3    -233.9547     79.2406   4631.6877        -233.7935     79.1235   4643.1966
          (    5312.8645   1705.1692      0.0984 ) (    5326.0369   1707.2844      0.0983 )
   37     1    5340.1864    425.7609   -260.9759        5354.0576    425.9863   -260.7072
          2     496.2016   5784.7243   -166.8049         496.4739   5798.8615   -166.9121
          3      39.9689     -3.6505   4310.5230          40.1302     -3.7676   4322.0319
          (    5145.1446   1786.1267      0.1535 ) (    5158.3170   1788.8286      0.1524 )
   38     1    5701.1464    435.7469    199.0306        5715.0175    435.9724    199.2993
          2     352.0580   5151.1486   -275.9848         352.3303   5165.2858   -276.0920
          3      98.9897   -210.3256   4847.9270          99.1510   -210.4427   4859.4359
          (    5233.4073   1298.9561      0.1111 ) (    5246.5798   1300.8026      0.1112 )
   39     1    5178.1645    190.8466   -184.1616        5192.0357    191.0721   -183.8929
          2     411.1244   5258.1789    -61.6260         411.3967   5272.3161    -61.7332
          3     -47.9795   -231.6040   4110.0920         -47.8183   -231.7212   4121.6009
          (    4848.8118   1460.3992     -0.1352 ) (    4861.9842   1463.0431     -0.1362 )
   40     1    5188.8632    150.1254   -313.4187        5202.7343    150.3509   -313.1500
          2      99.3008   5713.6608    -15.1479          99.5730   5727.7980    -15.2551
          3    -196.5199    144.0516   4853.7072        -196.3586    143.9345   4865.2161
          (    5252.0770   1039.1024     -0.1719 ) (    5265.2495   1041.0597     -0.1712 )
   41     1    5335.6042    493.4797   -237.1521        5349.4753    493.7052   -236.8834
          2     326.1289   5649.2063   -329.2805         326.4012   5663.3435   -329.3877
          3    -157.4679   -243.9051   4473.5851        -157.3066   -244.0222   4485.0940
          (    5152.7986   1615.1963      0.1842 ) (    5165.9710   1617.6758      0.1829 )
   42     1    5688.5969    461.0550    232.0620        5702.4681    461.2805    232.3306
          2     271.3162   5166.6465   -243.1603         271.5885   5180.7837   -243.2675
          3      24.0310   -186.1660   4532.3719          24.1923   -186.2832   4543.8808
          (    5129.2051   1456.9232      0.0816 ) (    5142.3775   1459.3027      0.0805 )
```

The susceptibility's mean is -920.0. For a cell of 1375.9 Å³ that is -1.110×10⁻⁶ by volume, so the sample's own field adds −(8π/3) × (-1.110) = 9.30 ppm. Atom 1's tensor without that term has the diagonal 530.50, 535.34, 520.71, whose mean is 528.85. With the term, and averaged over like atoms, Na1 has 538.15 ppm. Like atoms differ by at most 0.00 ppm before they are averaged.

| Site | σ₁₁ | σ₂₂ | σ₃₃ | Isotropic |
| --- | --- | --- | --- | --- |
| Na1 | 527.5 | 538.7 | 548.2 | 538.2 |
| Cu1 | -112.3 | 455.3 | 467.5 | 270.2 |
| Cu2 | 97.4 | 115.3 | 389.1 | 200.6 |
| Cu3 | 105.1 | 252.2 | 369.6 | 242.3 |
| Cu4 | 52.4 | 143.6 | 447.2 | 214.4 |
| Cu5 | 46.6 | 399.0 | 450.6 | 298.7 |
| Cu6 | -4.6 | 430.0 | 464.2 | 296.6 |
| Zn1 | 1367.1 | 1394.0 | 1423.0 | 1394.7 |
| Zn2 | 1386.4 | 1417.3 | 1439.6 | 1414.4 |
| Zn3 | 1371.7 | 1391.5 | 1426.5 | 1396.6 |
| Zn4 | 1364.0 | 1394.8 | 1409.8 | 1389.5 |
| Zn5 | 1378.0 | 1409.2 | 1414.5 | 1400.6 |
| Zn6 | 1351.8 | 1375.1 | 1425.3 | 1384.1 |
| Ag1 | 2617.0 | 2836.6 | 2956.5 | 2803.4 |
| Ag2 | 2593.1 | 2763.5 | 2877.1 | 2744.6 |
| Ag3 | 2674.5 | 2761.0 | 2941.0 | 2792.2 |
| Ag4 | 2705.7 | 2821.8 | 2890.6 | 2806.0 |
| Ag5 | 2645.6 | 2766.6 | 2859.8 | 2757.3 |
| I1 | 4407.0 | 5055.9 | 5627.2 | 5030.0 |
| I2 | 4459.9 | 5349.8 | 6110.3 | 5306.7 |
| I3 | 4156.7 | 4968.5 | 6198.7 | 5108.0 |
| I4 | 4564.7 | 4916.7 | 5481.7 | 4987.7 |
| I5 | 4259.5 | 4787.0 | 5359.9 | 4802.2 |
| I6 | 4537.7 | 5252.1 | 6048.5 | 5279.4 |
| I7 | 4107.8 | 4832.1 | 5847.2 | 4929.0 |
| I8 | 4648.6 | 5155.2 | 5571.6 | 5125.2 |
| I9 | 4288.3 | 5000.1 | 5626.4 | 4971.6 |
| I10 | 4465.7 | 5357.3 | 5922.7 | 5248.5 |
| I11 | 4418.9 | 5299.2 | 6531.3 | 5416.5 |
| I12 | 4544.7 | 5101.0 | 5749.8 | 5131.8 |
| I13 | 4177.6 | 4914.3 | 5705.8 | 4932.6 |
| I14 | 4510.4 | 5407.0 | 5863.7 | 5260.3 |
| I15 | 4094.8 | 4945.4 | 6101.1 | 5047.1 |
| I16 | 4455.7 | 5026.9 | 5718.2 | 5067.0 |
| I17 | 4209.8 | 4975.8 | 5800.4 | 4995.3 |
| I18 | 4496.3 | 5266.2 | 6204.1 | 5322.2 |
| I19 | 4305.1 | 5063.6 | 6094.6 | 5154.4 |
| I20 | 4616.1 | 5194.5 | 5917.5 | 5242.7 |
| I21 | 4093.0 | 4924.6 | 5556.8 | 4858.1 |
| I22 | 4711.0 | 5320.6 | 5752.5 | 5261.4 |
| I23 | 4402.2 | 5063.6 | 6020.5 | 5162.1 |
| I24 | 4428.0 | 5099.5 | 5888.0 | 5138.5 |

| Site | Atoms | Isotropic shielding (ppm) | Span (ppm) | Skew |
| --- | --- | --- | --- | --- |
| Na1 | 1 | 533.6 ± 4.5 | 8.1 ± 12.5 | -0.25 |
| Cu1 | 1 | 377.5 ± 107.4 | 362.7 ± 217.1 | -0.78 |
| Cu2 | 1 | 330.4 ± 129.8 | 209.4 ± 82.3 | +0.08 |
| Cu3 | 1 | 356.0 ± 113.7 | 240.6 ± 23.9 | +0.11 |
| Cu4 | 1 | 365.8 ± 151.3 | 229.8 ± 164.9 | +0.38 |
| Cu5 | 1 | 384.6 ± 85.9 | 256.1 ± 148.0 | -0.53 |
| Cu6 | 1 | 355.4 ± 58.8 | 271.7 ± 197.1 | -0.83 |
| Zn1 | 1 | 1398.8 ± 4.1 | 42.5 ± 13.4 | +0.28 |
| Zn2 | 1 | 1414.5 ± 0.1 | 31.5 ± 21.7 | +0.55 |
| Zn3 | 1 | 1395.2 ± 1.3 | 29.3 ± 25.5 | +0.47 |
| Zn4 | 1 | 1411.9 ± 22.4 | 29.9 ± 15.9 | -0.48 |
| Zn5 | 1 | 1401.0 ± 0.4 | 21.8 ± 14.8 | +0.45 |
| Zn6 | 1 | 1400.2 ± 16.2 | 45.8 ± 27.8 | +0.10 |
| Ag1 | 1 | 2823.0 ± 19.7 | 269.1 ± 70.4 | +0.09 |
| Ag2 | 1 | 2798.2 ± 53.6 | 201.6 ± 82.4 | +0.07 |
| Ag3 | 1 | 2812.8 ± 20.6 | 236.6 ± 29.9 | +0.06 |
| Ag4 | 1 | 2852.1 ± 46.1 | 184.3 ± 0.6 | +0.31 |
| Ag5 | 1 | 2794.9 ± 37.6 | 208.9 ± 5.4 | -0.45 |
| I1 | 1 | 4719.1 ± 310.9 | 803.4 ± 416.8 | +0.29 |
| I2 | 1 | 4672.1 ± 634.6 | 654.8 ± 995.5 | +0.29 |
| I3 | 1 | 4683.2 ± 424.8 | 833.8 ± 1208.2 | +0.31 |
| I4 | 1 | 4707.6 ± 280.2 | 605.7 ± 311.3 | +0.61 |
| I5 | 1 | 4621.9 ± 180.3 | 676.8 ± 423.6 | +0.30 |
| I6 | 1 | 4579.5 ± 699.9 | 625.0 ± 885.8 | +0.16 |
| I7 | 1 | 4549.4 ± 379.6 | 715.7 ± 1023.7 | +0.55 |
| I8 | 1 | 4714.1 ± 411.1 | 570.5 ± 352.5 | +0.35 |
| I9 | 1 | 4728.0 ± 243.6 | 687.0 ± 651.2 | +0.26 |
| I10 | 1 | 4687.0 ± 561.6 | 649.3 ± 807.6 | +0.41 |
| I11 | 1 | 4797.7 ± 618.8 | 770.6 ± 1341.8 | +0.42 |
| I12 | 1 | 4650.6 ± 481.3 | 590.2 ± 614.9 | +0.33 |
| I13 | 1 | 4596.3 ± 336.3 | 692.9 ± 835.4 | +0.30 |
| I14 | 1 | 4719.8 ± 540.5 | 740.4 ± 612.9 | +0.13 |
| I15 | 1 | 4599.2 ± 447.9 | 784.0 ± 1222.3 | +0.33 |
| I16 | 1 | 4635.8 ± 431.2 | 665.9 ± 596.6 | +0.47 |
| I17 | 1 | 4698.3 ± 297.0 | 666.1 ± 924.6 | +0.29 |
| I18 | 1 | 4570.2 ± 752.0 | 641.3 ± 1066.5 | +0.14 |
| I19 | 1 | 4657.5 ± 497.0 | 710.8 ± 1078.8 | +0.28 |
| I20 | 1 | 4743.3 ± 499.4 | 644.5 ± 656.9 | +0.70 |
| I21 | 1 | 4677.7 ± 180.4 | 808.7 ± 655.1 | +0.25 |
| I22 | 1 | 4733.5 ± 527.9 | 718.6 ± 323.0 | +0.45 |
| I23 | 1 | 4687.9 ± 474.2 | 653.3 ± 965.0 | +0.32 |
| I24 | 1 | 4577.8 ± 560.7 | 636.8 ± 823.2 | +0.27 |

### ZnCu2I4, a competing phase

Within 0.02 Å its space group is I-42m, and its cell of 7 atoms has these vectors in Å, which fix x, y and z: a₁ = (0.0000, -6.0007, 0.0000); a₂ = (-6.0007, 0.0000, 0.0000); a₃ = (3.0003, 3.0003, -5.8985). Each atom's number in VASP's tables for this cell (a supercell has its own), its site and its fractional coordinates are:

```
  1 Cu1   0.25000 0.75000 0.50000
  2 Cu1   0.75000 0.25000 0.50000
  3 Zn1   0.00000 0.00000 0.00000
  4 I1    0.13327 0.13327 0.75278
  5 I1    0.86673 0.38049 0.24722
  6 I1    0.61951 0.61951 0.75278
  7 I1    0.38049 0.86673 0.24722
```

| Site | Atoms in the cell | Neighbours (within 1.2 times either atom's nearest, as they are or scaled by covalent radii, with no atom but hydrogen between; a cation among anions lists only those) |
| --- | --- | --- |
| Cu1 | 2 | 4 I at 2.59 Å |
| Zn1 | 1 | 4 I at 2.62 Å |
| I1 | 4 | 2 Cu at 2.59 Å; 1 Zn at 2.62 Å |

The main mesh makes the crystal repeat after at least 42 Å, with 392 k-points. On it r²SCAN-L's least direct gap is 2.13 eV. VASP's susceptibility, in 10⁻⁶ cm³ per mole of cells, and its tensors, in ppm, are:

```
Approximate magnetic susceptibility, vGv (10^-6 cm^3/mole)
     1       -131.748442          0.000000          0.000000
     2          0.000000       -131.748442          0.000000
     3          0.000000          0.000000       -133.262396

CSA tensor (J. Mason, Solid State Nucl. Magn. Reson. 2, 285 (1993))
  for chemical shielding  (including the isotropic core contribution)
  BDIR labels direction of applied magnetic field (i.e. B0)
  For BDIR==1, B0 along x-axis, etc.
  Induced field listed along cartesian directions for each BDIR
 ------------------------------------------------------------------------------------------
                 EXCLUDING G=0 CONTRIBUTION              INCLUDING G=0 CONTRIBUTION
 ------------------------------------------------------------------------------------------
  ion  BDIR            X           Y           Z                X           Y           Z
          (   iso_shield        span        skew ) (   iso_shield        span        skew )
 ------------------------------------------------------------------------------------------
    1     1     336.8646      1.5264     -0.0000         348.9737      1.5264     -0.0000
          2      -1.5264    336.8646      0.0000          -1.5264    348.9737      0.0000
          3      -0.0000      0.0000    300.3443          -0.0000      0.0000    312.4753
          (     324.6912     36.5204     -1.0000 ) (     336.8076     36.4984     -1.0000 )
    2     1     336.8646     -1.5264     -0.0000         348.9737     -1.5264     -0.0000
          2       1.5264    336.8646      0.0000           1.5264    348.9737      0.0000
          3      -0.0000     -0.0000    300.3443          -0.0000     -0.0000    312.4753
          (     324.6912     36.5204     -1.0000 ) (     336.8076     36.4984     -1.0000 )
    3     1    1404.1192      0.0000      0.0000        1416.2283      0.0000      0.0000
          2       0.0000   1404.1192      0.0000           0.0000   1416.2283      0.0000
          3      -0.0000      0.0000   1405.2978          -0.0000      0.0000   1417.4289
          (    1404.5121      1.1786      1.0000 ) (    1416.6285      1.2005      1.0000 )
    4     1    4483.2643    130.3888   -155.0777        4495.3734    130.3888   -155.0777
          2     130.3888   4483.2643   -155.0777         130.3888   4495.3734   -155.0777
          3    -100.1813   -100.1813   4485.3795        -100.1813   -100.1813   4497.5106
          (    4483.9694    388.1927      0.9738 ) (    4496.0858    388.2000      0.9737 )
    5     1    4483.2643   -130.3888    155.0777        4495.3734   -130.3888    155.0777
          2    -130.3888   4483.2643   -155.0777        -130.3888   4495.3734   -155.0777
          3     100.1813   -100.1813   4485.3795         100.1813   -100.1813   4497.5106
          (    4483.9694    388.1927      0.9738 ) (    4496.0858    388.2000      0.9737 )
    6     1    4483.2643    130.3888    155.0777        4495.3734    130.3888    155.0777
          2     130.3888   4483.2643    155.0777         130.3888   4495.3734    155.0777
          3     100.1813    100.1813   4485.3795         100.1813    100.1813   4497.5106
          (    4483.9694    388.1927      0.9738 ) (    4496.0858    388.2000      0.9737 )
    7     1    4483.2643   -130.3888   -155.0777        4495.3734   -130.3888   -155.0777
          2    -130.3888   4483.2643    155.0777        -130.3888   4495.3734    155.0777
          3    -100.1813    100.1813   4485.3795        -100.1813    100.1813   4497.5106
          (    4483.9694    388.1927      0.9738 ) (    4496.0858    388.2000      0.9737 )
```

The susceptibility's mean is -132.3. For a cell of 212.4 Å³ that is -1.034×10⁻⁶ by volume, so the sample's own field adds −(8π/3) × (-1.034) = 8.66 ppm. Atom 1's tensor without that term has the diagonal 336.86, 336.86, 300.34, whose mean is 324.69. With the term, and averaged over like atoms, Cu1 has 333.35 ppm. Like atoms differ by at most 0.00 ppm before they are averaged.

| Site | σ₁₁ | σ₂₂ | σ₃₃ | Isotropic |
| --- | --- | --- | --- | --- |
| Cu1 | 309.1 | 345.5 | 345.5 | 333.4 |
| Zn1 | 1412.7 | 1412.7 | 1414.0 | 1413.2 |
| I1 | 4361.5 | 4366.7 | 4749.7 | 4492.6 |

The coarser mesh makes the crystal repeat after at least 30 Å, with 150 k-points. On it r²SCAN-L's least direct gap is 2.28 eV. The ground state ran out of cycles before it met its tolerance, and is used because its last five changed the energy by at most 1.3 μeV per atom. VASP's susceptibility, in 10⁻⁶ cm³ per mole of cells, and its tensors, in ppm, are:

```
Approximate magnetic susceptibility, vGv (10^-6 cm^3/mole)
     1       -128.853763          0.000000          0.000000
     2          0.000000       -128.853763          0.000000
     3          0.000000         -0.000000       -130.582581

CSA tensor (J. Mason, Solid State Nucl. Magn. Reson. 2, 285 (1993))
  for chemical shielding  (including the isotropic core contribution)
  BDIR labels direction of applied magnetic field (i.e. B0)
  For BDIR==1, B0 along x-axis, etc.
  Induced field listed along cartesian directions for each BDIR
 ------------------------------------------------------------------------------------------
                 EXCLUDING G=0 CONTRIBUTION              INCLUDING G=0 CONTRIBUTION
 ------------------------------------------------------------------------------------------
  ion  BDIR            X           Y           Z                X           Y           Z
          (   iso_shield        span        skew ) (   iso_shield        span        skew )
 ------------------------------------------------------------------------------------------
    1     1     337.3616      1.3985      0.0000         349.8323      1.3985      0.0000
          2      -1.3985    337.3616      0.0000          -1.3985    349.8323     -0.0000
          3       0.0000      0.0000    299.9378           0.0000      0.0000    312.4787
          (     324.8870     37.4238     -1.0000 ) (     337.3811     37.3537     -1.0000 )
    2     1     337.3616     -1.3985      0.0000         349.8323     -1.3985     -0.0000
          2       1.3985    337.3616      0.0000           1.3985    349.8323     -0.0000
          3      -0.0000      0.0000    299.9378          -0.0000      0.0000    312.4787
          (     324.8870     37.4238     -1.0000 ) (     337.3811     37.3537     -1.0000 )
    3     1    1402.5562      0.0000      0.0000        1415.0269      0.0000      0.0000
          2       0.0000   1402.5562      0.0000           0.0000   1415.0269     -0.0000
          3       0.0000      0.0000   1403.4513           0.0000      0.0000   1415.9921
          (    1402.8545      0.8951      1.0000 ) (    1415.3486      0.9652      1.0000 )
    4     1    4484.7829    130.5906   -155.0574        4497.2537    130.5906   -155.0574
          2     130.5906   4484.7829   -155.0574         130.5906   4497.2537   -155.0574
          3    -100.3777   -100.3777   4493.4219        -100.3777   -100.3777   4505.9627
          (    4487.6626    390.8401      0.9510 ) (    4500.1567    390.8639      0.9508 )
    5     1    4484.7829   -130.5906    155.0574        4497.2537   -130.5906    155.0574
          2    -130.5906   4484.7829   -155.0574        -130.5906   4497.2537   -155.0574
          3     100.3777   -100.3777   4493.4219         100.3777   -100.3777   4505.9627
          (    4487.6626    390.8401      0.9510 ) (    4500.1567    390.8639      0.9508 )
    6     1    4484.7829    130.5906    155.0574        4497.2537    130.5906    155.0574
          2     130.5906   4484.7829    155.0574         130.5906   4497.2537    155.0574
          3     100.3777    100.3777   4493.4219         100.3777    100.3777   4505.9627
          (    4487.6626    390.8401      0.9510 ) (    4500.1567    390.8639      0.9508 )
    7     1    4484.7829   -130.5906   -155.0574        4497.2537   -130.5906   -155.0574
          2    -130.5906   4484.7829    155.0574        -130.5906   4497.2537    155.0574
          3    -100.3777    100.3777   4493.4219        -100.3777    100.3777   4505.9627
          (    4487.6626    390.8401      0.9510 ) (    4500.1567    390.8639      0.9508 )
```

The susceptibility's mean is -129.4. For a cell of 212.4 Å³ that is -1.012×10⁻⁶ by volume, so the sample's own field adds −(8π/3) × (-1.012) = 8.48 ppm. Atom 1's tensor without that term has the diagonal 337.36, 337.36, 299.94, whose mean is 324.89. With the term, and averaged over like atoms, Cu1 has 333.36 ppm. Like atoms differ by at most 0.00 ppm before they are averaged.

| Site | σ₁₁ | σ₂₂ | σ₃₃ | Isotropic |
| --- | --- | --- | --- | --- |
| Cu1 | 308.5 | 345.8 | 345.8 | 333.4 |
| Zn1 | 1411.0 | 1411.0 | 1412.0 | 1411.3 |
| I1 | 4362.6 | 4372.3 | 4753.5 | 4496.1 |

| Site | Atoms | Isotropic shielding (ppm) | Span (ppm) | Skew |
| --- | --- | --- | --- | --- |
| Cu1 | 2 | 333.4 ± <0.1 | 36.4 ± 0.9 | -1.00 |
| Zn1 | 1 | 1413.2 ± 1.8 | 1.3 ± 0.3 | +1.00 |
| I1 | 4 | 4492.6 ± 3.5 | 388.2 ± 2.7 | +0.97 |

### ZnAg2I4, a competing phase

Within 0.02 Å its space group is I-4, and its cell of 7 atoms has these vectors in Å, which fix x, y and z: a₁ = (0.0000, 6.2501, 0.0000); a₂ = (-6.2501, 0.0000, 0.0000); a₃ = (3.1250, -3.1250, 6.1787). Each atom's number in VASP's tables for this cell (a supercell has its own), its site and its fractional coordinates are:

```
  1 Zn1   0.50000 0.50000 0.00000
  2 Ag1   0.25000 0.75000 0.50000
  3 Ag2   0.00000 0.00000 0.00000
  4 I1    0.84305 0.37291 0.25644
  5 I1    0.62709 0.58662 0.74356
  6 I1    0.41338 0.88353 0.25644
  7 I1    0.11647 0.15695 0.74356
```

| Site | Atoms in the cell | Neighbours (within 1.2 times either atom's nearest, as they are or scaled by covalent radii, with no atom but hydrogen between; a cation among anions lists only those) |
| --- | --- | --- |
| Zn1 | 1 | 4 I at 2.62 Å |
| Ag1 | 1 | 4 I at 2.83 Å |
| Ag2 | 1 | 4 I at 2.83 Å |
| I1 | 4 | 1 Zn at 2.62 Å; 2 Ag at 2.83–2.83 Å |

The main mesh makes the crystal repeat after at least 37.1 Å, with 216 k-points. On it r²SCAN-L's least direct gap is 2.65 eV. The ground state ran out of cycles before it met its tolerance, and is used because its last five changed the energy by at most 11 μeV per atom. VASP's susceptibility, in 10⁻⁶ cm³ per mole of cells, and its tensors, in ppm, are:

```
Approximate magnetic susceptibility, vGv (10^-6 cm^3/mole)
     1       -154.943175         -0.083577         -0.000000
     2          0.083577       -154.943175          0.000000
     3         -0.000000          0.000000       -155.087560

CSA tensor (J. Mason, Solid State Nucl. Magn. Reson. 2, 285 (1993))
  for chemical shielding  (including the isotropic core contribution)
  BDIR labels direction of applied magnetic field (i.e. B0)
  For BDIR==1, B0 along x-axis, etc.
  Induced field listed along cartesian directions for each BDIR
 ------------------------------------------------------------------------------------------
                 EXCLUDING G=0 CONTRIBUTION              INCLUDING G=0 CONTRIBUTION
 ------------------------------------------------------------------------------------------
  ion  BDIR            X           Y           Z                X           Y           Z
          (   iso_shield        span        skew ) (   iso_shield        span        skew )
 ------------------------------------------------------------------------------------------
    1     1    1373.9616     -2.6575      0.0000        1386.9458     -2.6403      0.0000
          2       2.6575   1373.9616      0.0000           2.6403   1386.9458      0.0000
          3      -0.0000      0.0000   1396.5354          -0.0000      0.0000   1409.4996
          (    1381.4862     22.5738      1.0000 ) (    1394.4637     22.5538      1.0000 )
    2     1    2876.6432     -6.9819     -0.0000        2889.6275     -6.9647     -0.0000
          2       6.9819   2876.6432      0.0000           6.9647   2889.6275      0.0000
          3      -0.0000      0.0000   2713.3379          -0.0000      0.0000   2726.3022
          (    2822.2081    163.3053     -1.0000 ) (    2835.1857    163.3253     -1.0000 )
    3     1    2856.6232      9.8517      0.0000        2869.6074      9.8689     -0.0000
          2      -9.8517   2856.6232      0.0000          -9.8689   2869.6074      0.0000
          3      -0.0000      0.0000   2840.6318          -0.0000      0.0000   2853.5961
          (    2851.2928     15.9914     -1.0000 ) (    2864.2703     16.0114     -1.0000 )
    4     1    4735.7302    183.3289    218.3591        4748.7144    183.3461    218.3591
          2     172.2772   4582.5503    127.6693         172.2600   4595.5345    127.6693
          3     246.8755    133.0558   4711.5619         246.8755    133.0558   4724.5261
          (    4676.6141    597.1086      0.8279 ) (    4689.5917    597.1025      0.8280 )
    5     1    4582.5503   -172.2772    127.6693        4595.5345   -172.2600    127.6693
          2    -183.3289   4735.7302   -218.3591        -183.3461   4748.7144   -218.3591
          3     133.0558   -246.8755   4711.5619         133.0558   -246.8755   4724.5261
          (    4676.6141    597.1086      0.8279 ) (    4689.5917    597.1025      0.8280 )
    6     1    4735.7302    183.3289   -218.3591        4748.7144    183.3461   -218.3591
          2     172.2772   4582.5503   -127.6693         172.2600   4595.5345   -127.6693
          3    -246.8755   -133.0558   4711.5619        -246.8755   -133.0558   4724.5261
          (    4676.6141    597.1086      0.8279 ) (    4689.5917    597.1025      0.8280 )
    7     1    4582.5503   -172.2772   -127.6693        4595.5345   -172.2600   -127.6693
          2    -183.3289   4735.7302    218.3591        -183.3461   4748.7144    218.3591
          3    -133.0558    246.8755   4711.5619        -133.0558    246.8755   4724.5261
          (    4676.6141    597.1086      0.8279 ) (    4689.5917    597.1025      0.8280 )
```

The susceptibility's mean is -155.0. For a cell of 241.4 Å³ that is -1.066×10⁻⁶ by volume, so the sample's own field adds −(8π/3) × (-1.066) = 8.93 ppm. Atom 1's tensor without that term has the diagonal 1373.96, 1373.96, 1396.54, whose mean is 1381.49. With the term, and averaged over like atoms, Zn1 has 1390.42 ppm. Like atoms differ by at most 0.00 ppm before they are averaged.

| Site | σ₁₁ | σ₂₂ | σ₃₃ | Isotropic |
| --- | --- | --- | --- | --- |
| Zn1 | 1382.9 | 1382.9 | 1405.5 | 1390.4 |
| Ag1 | 2722.3 | 2885.6 | 2885.6 | 2831.1 |
| Ag2 | 2849.6 | 2865.6 | 2865.6 | 2860.2 |
| I1 | 4469.4 | 4520.8 | 5066.5 | 4685.5 |

The coarser mesh makes the crystal repeat after at least 31.3 Å, with 150 k-points. On it r²SCAN-L's least direct gap is 2.73 eV. The ground state ran out of cycles before it met its tolerance, and is used because its last five changed the energy by at most 2 μeV per atom. VASP's susceptibility, in 10⁻⁶ cm³ per mole of cells, and its tensors, in ppm, are:

```
Approximate magnetic susceptibility, vGv (10^-6 cm^3/mole)
     1       -159.175504         -0.012197          0.000000
     2          0.012197       -159.175504          0.000000
     3         -0.000000         -0.000000       -159.236354

CSA tensor (J. Mason, Solid State Nucl. Magn. Reson. 2, 285 (1993))
  for chemical shielding  (including the isotropic core contribution)
  BDIR labels direction of applied magnetic field (i.e. B0)
  For BDIR==1, B0 along x-axis, etc.
  Induced field listed along cartesian directions for each BDIR
 ------------------------------------------------------------------------------------------
                 EXCLUDING G=0 CONTRIBUTION              INCLUDING G=0 CONTRIBUTION
 ------------------------------------------------------------------------------------------
  ion  BDIR            X           Y           Z                X           Y           Z
          (   iso_shield        span        skew ) (   iso_shield        span        skew )
 ------------------------------------------------------------------------------------------
    1     1    1373.8006     -2.6321      0.0000        1386.7533     -2.6253      0.0000
          2       2.6321   1373.8006      0.0000           2.6253   1386.7533      0.0000
          3       0.0000      0.0000   1396.3720           0.0000      0.0000   1409.3036
          (    1381.3244     22.5714      1.0000 ) (    1394.2701     22.5503      1.0000 )
    2     1    2876.0438     -7.0154      0.0000        2888.9966     -7.0086      0.0000
          2       7.0154   2876.0438      0.0000           7.0086   2888.9966      0.0000
          3      -0.0000      0.0000   2712.7166          -0.0000      0.0000   2725.6483
          (    2821.6014    163.3272     -1.0000 ) (    2834.5471    163.3483     -1.0000 )
    3     1    2855.9385      9.8711     -0.0000        2868.8912      9.8779     -0.0000
          2      -9.8711   2855.9385      0.0000          -9.8779   2868.8912      0.0000
          3      -0.0000      0.0000   2839.7707          -0.0000      0.0000   2852.7023
          (    2850.5492     16.1678     -1.0000 ) (    2863.4949     16.1889     -1.0000 )
    4     1    4737.1420    183.1751    218.1126        4750.0947    183.1819    218.1126
          2     172.1366   4584.0708    127.8051         172.1298   4597.0235    127.8051
          3     245.9902    133.5123   4716.3969         245.9902    133.5123   4729.3286
          (    4679.2032    597.3198      0.8238 ) (    4692.1489    597.3131      0.8238 )
    5     1    4584.0708   -172.1366    127.8051        4597.0235   -172.1298    127.8051
          2    -183.1751   4737.1420   -218.1126        -183.1819   4750.0947   -218.1126
          3     133.5123   -245.9902   4716.3969         133.5123   -245.9902   4729.3286
          (    4679.2032    597.3198      0.8238 ) (    4692.1489    597.3131      0.8238 )
    6     1    4737.1420    183.1751   -218.1126        4750.0947    183.1819   -218.1126
          2     172.1366   4584.0708   -127.8051         172.1298   4597.0235   -127.8051
          3    -245.9902   -133.5123   4716.3969        -245.9902   -133.5123   4729.3286
          (    4679.2032    597.3198      0.8238 ) (    4692.1489    597.3131      0.8238 )
    7     1    4584.0708   -172.1366   -127.8051        4597.0235   -172.1298   -127.8051
          2    -183.1751   4737.1420    218.1126        -183.1819   4750.0947    218.1126
          3    -133.5123    245.9902   4716.3969        -133.5123    245.9902   4729.3286
          (    4679.2032    597.3198      0.8238 ) (    4692.1489    597.3131      0.8238 )
```

The susceptibility's mean is -159.2. For a cell of 241.4 Å³ that is -1.095×10⁻⁶ by volume, so the sample's own field adds −(8π/3) × (-1.095) = 9.18 ppm. Atom 1's tensor without that term has the diagonal 1373.80, 1373.80, 1396.37, whose mean is 1381.32. With the term, and averaged over like atoms, Zn1 has 1390.50 ppm. Like atoms differ by at most 0.00 ppm before they are averaged.

| Site | σ₁₁ | σ₂₂ | σ₃₃ | Isotropic |
| --- | --- | --- | --- | --- |
| Zn1 | 1383.0 | 1383.0 | 1405.5 | 1390.5 |
| Ag1 | 2721.9 | 2885.2 | 2885.2 | 2830.8 |
| Ag2 | 2848.9 | 2865.1 | 2865.1 | 2859.7 |
| I1 | 4471.7 | 4524.4 | 5069.1 | 4688.4 |

| Site | Atoms | Isotropic shielding (ppm) | Span (ppm) | Skew |
| --- | --- | --- | --- | --- |
| Zn1 | 1 | 1390.4 ± 0.1 | 22.6 ± <0.1 | +1.00 |
| Ag1 | 1 | 2831.1 ± 0.4 | 163.3 ± <0.1 | -1.00 |
| Ag2 | 1 | 2860.2 ± 0.5 | 16.0 ± 0.2 | -1.00 |
| I1 | 4 | 4685.5 ± 2.8 | 597.1 ± 0.2 | +0.83 |

### NaI, a competing phase

Within 0.02 Å its space group is Fm-3m, and its cell of 2 atoms has these vectors in Å, which fix x, y and z: a₁ = (0.0000, 3.1948, 3.1948); a₂ = (3.1948, 0.0000, 3.1948); a₃ = (3.1948, 3.1948, 0.0000). Each atom's number in VASP's tables for this cell (a supercell has its own), its site and its fractional coordinates are:

```
  1 Na1   0.50000 0.50000 0.50000
  2 I1    0.00000 0.00000 0.00000
```

| Site | Atoms in the cell | Neighbours (within 1.2 times either atom's nearest, as they are or scaled by covalent radii, with no atom but hydrogen between; a cation among anions lists only those) |
| --- | --- | --- |
| Na1 | 1 | 6 I at 3.19 Å |
| I1 | 1 | 6 Na at 3.19 Å |

The main mesh makes the crystal repeat after at least 31.9 Å, with 500 k-points. On it r²SCAN-L's least direct gap is 4.66 eV. VASP's susceptibility, in 10⁻⁶ cm³ per mole of cells, and its tensors, in ppm, are:

```
Approximate magnetic susceptibility, vGv (10^-6 cm^3/mole)
     1        -37.441546         -0.000000          0.000000
     2         -0.000000        -37.441546         -0.000000
     3          0.000000         -0.000000        -37.441546

CSA tensor (J. Mason, Solid State Nucl. Magn. Reson. 2, 285 (1993))
  for chemical shielding  (including the isotropic core contribution)
  BDIR labels direction of applied magnetic field (i.e. B0)
  For BDIR==1, B0 along x-axis, etc.
  Induced field listed along cartesian directions for each BDIR
 ------------------------------------------------------------------------------------------
                 EXCLUDING G=0 CONTRIBUTION              INCLUDING G=0 CONTRIBUTION
 ------------------------------------------------------------------------------------------
  ion  BDIR            X           Y           Z                X           Y           Z
          (   iso_shield        span        skew ) (   iso_shield        span        skew )
 ------------------------------------------------------------------------------------------
    1     1     553.4105     -0.0000      0.0000         564.2998     -0.0000      0.0000
          2       0.0000    553.4105      0.0000           0.0000    564.2998      0.0000
          3       0.0000     -0.0000    553.4105           0.0000     -0.0000    564.2998
          (     553.4105      0.0000      0.0000 ) (     564.2998      0.0000      0.0000 )
    2     1    4990.6197      0.0000     -0.0000        5001.5090      0.0000     -0.0000
          2       0.0000   4990.6197     -0.0000           0.0000   5001.5090     -0.0000
          3      -0.0000      0.0000   4990.6197          -0.0000      0.0000   5001.5090
          (    4990.6197      0.0000      0.0000 ) (    5001.5090      0.0000      0.0000 )
```

The susceptibility's mean is -37.4. For a cell of 65.2 Å³ that is -0.953×10⁻⁶ by volume, so the sample's own field adds −(8π/3) × (-0.953) = 7.99 ppm. Atom 1's tensor without that term has the diagonal 553.41, 553.41, 553.41, whose mean is 553.41. With the term, and averaged over like atoms, Na1 has 561.40 ppm. Like atoms differ by at most 0.00 ppm before they are averaged.

| Site | σ₁₁ | σ₂₂ | σ₃₃ | Isotropic |
| --- | --- | --- | --- | --- |
| Na1 | 561.4 | 561.4 | 561.4 | 561.4 |
| I1 | 4998.6 | 4998.6 | 4998.6 | 4998.6 |

The coarser mesh makes the crystal repeat after at least 25.6 Å, with 256 k-points. On it r²SCAN-L's least direct gap is 4.84 eV. VASP's susceptibility, in 10⁻⁶ cm³ per mole of cells, and its tensors, in ppm, are:

```
Approximate magnetic susceptibility, vGv (10^-6 cm^3/mole)
     1        -37.488381          0.000000         -0.000000
     2          0.000000        -37.488381          0.000000
     3         -0.000000         -0.000000        -37.488381

CSA tensor (J. Mason, Solid State Nucl. Magn. Reson. 2, 285 (1993))
  for chemical shielding  (including the isotropic core contribution)
  BDIR labels direction of applied magnetic field (i.e. B0)
  For BDIR==1, B0 along x-axis, etc.
  Induced field listed along cartesian directions for each BDIR
 ------------------------------------------------------------------------------------------
                 EXCLUDING G=0 CONTRIBUTION              INCLUDING G=0 CONTRIBUTION
 ------------------------------------------------------------------------------------------
  ion  BDIR            X           Y           Z                X           Y           Z
          (   iso_shield        span        skew ) (   iso_shield        span        skew )
 ------------------------------------------------------------------------------------------
    1     1     553.4179     -0.0000      0.0000         564.3414     -0.0000      0.0000
          2      -0.0000    553.4179     -0.0000          -0.0000    564.3414     -0.0000
          3       0.0000     -0.0000    553.4179           0.0000     -0.0000    564.3414
          (     553.4179      0.0000      0.0000 ) (     564.3414      0.0000      0.0000 )
    2     1    4992.7500      0.0000      0.0000        5003.6735      0.0000     -0.0000
          2      -0.0000   4992.7500      0.0000          -0.0000   5003.6735      0.0000
          3       0.0000     -0.0000   4992.7500           0.0000     -0.0000   5003.6735
          (    4992.7500      0.0000      0.0000 ) (    5003.6735      0.0000      0.0000 )
```

The susceptibility's mean is -37.5. For a cell of 65.2 Å³ that is -0.954×10⁻⁶ by volume, so the sample's own field adds −(8π/3) × (-0.954) = 8.00 ppm. Atom 1's tensor without that term has the diagonal 553.42, 553.42, 553.42, whose mean is 553.42. With the term, and averaged over like atoms, Na1 has 561.41 ppm. Like atoms differ by at most 0.00 ppm before they are averaged.

| Site | σ₁₁ | σ₂₂ | σ₃₃ | Isotropic |
| --- | --- | --- | --- | --- |
| Na1 | 561.4 | 561.4 | 561.4 | 561.4 |
| I1 | 5000.7 | 5000.7 | 5000.7 | 5000.7 |

| Site | Atoms | Isotropic shielding (ppm) | Span (ppm) | Skew |
| --- | --- | --- | --- | --- |
| Na1 | 1 | 561.4 ± <0.1 | 0.0 ± <0.1 | none |
| I1 | 1 | 4998.6 ± 2.1 | 0.0 ± <0.1 | none |

### ZnI2, a competing phase

Within 0.02 Å its space group is I41/acd, and its cell of 48 atoms has these vectors in Å, which fix x, y and z: a₁ = (-12.2088, 0.0000, 0.0000); a₂ = (0.0000, 12.2088, 0.0000); a₃ = (6.1044, -6.1044, -11.8001). Each atom's number in VASP's tables for this cell (a supercell has its own), its site and its fractional coordinates are:

```
  1 Zn1   0.56327 0.55090 0.87586
  2 Zn1   0.94910 0.93673 0.12414
  3 Zn1   0.17504 0.18740 0.12414
  4 Zn1   0.93740 0.19910 0.62414
  5 Zn1   0.68673 0.42503 0.62414
  6 Zn1   0.30090 0.56260 0.37586
  7 Zn1   0.07497 0.81327 0.37586
  8 Zn1   0.31260 0.32496 0.87586
  9 Zn1   0.18673 0.69910 0.62414
 10 Zn1   0.80090 0.31327 0.37586
 11 Zn1   0.57497 0.06260 0.37586
 12 Zn1   0.81260 0.05090 0.87586
 13 Zn1   0.06327 0.82496 0.87586
 14 Zn1   0.44910 0.68740 0.12414
 15 Zn1   0.67504 0.43673 0.12414
 16 Zn1   0.43740 0.92504 0.62414
 17 I1    0.73973 0.50129 0.50101
 18 I1    0.25129 0.01128 0.00101
 19 I1    0.74972 0.98973 0.00101
 20 I1    0.48872 0.24871 0.99899
 21 I1    0.51027 0.75028 0.99899
 22 I1    0.99871 0.76027 0.49899
 23 I1    0.50028 0.73872 0.49899
 24 I1    0.76128 0.99972 0.50101
 25 I1    0.01027 0.74871 0.99899
 26 I1    0.49871 0.23872 0.49899
 27 I1    0.00028 0.26027 0.49899
 28 I1    0.26128 0.00129 0.50101
 29 I1    0.23973 0.49972 0.50101
 30 I1    0.75129 0.48973 0.00101
 31 I1    0.24972 0.51128 0.00101
 32 I1    0.98872 0.25028 0.99899
 33 I2    0.86485 0.37500 0.25000
 34 I2    0.12500 0.63515 0.75000
 35 I2    0.62500 0.11485 0.75000
 36 I2    0.38515 0.87500 0.25000
 37 I2    0.88515 0.87500 0.25000
 38 I2    0.62500 0.61485 0.75000
 39 I2    0.12500 0.13515 0.75000
 40 I2    0.36485 0.37500 0.25000
 41 I3    0.11985 0.61985 0.23970
 42 I3    0.36985 0.36985 0.73970
 43 I3    0.13015 0.13015 0.26030
 44 I3    0.88015 0.38015 0.76030
 45 I3    0.63015 0.63015 0.26030
 46 I3    0.38015 0.88015 0.76030
 47 I3    0.61985 0.11985 0.23970
 48 I3    0.86985 0.86985 0.73970
```

| Site | Atoms in the cell | Neighbours (within 1.2 times either atom's nearest, as they are or scaled by covalent radii, with no atom but hydrogen between; a cation among anions lists only those) |
| --- | --- | --- |
| Zn1 | 16 | 4 I at 2.61–2.63 Å |
| I1 | 16 | 2 Zn at 2.61–2.63 Å |
| I2 | 8 | 2 Zn at 2.63 Å |
| I3 | 8 | 2 Zn at 2.61 Å |

The main mesh makes the crystal repeat after at least 23.6 Å, with 8 k-points. On it r²SCAN-L's least direct gap is 3.45 eV. VASP's susceptibility, in 10⁻⁶ cm³ per mole of cells, and its tensors, in ppm, are:

```
Approximate magnetic susceptibility, vGv (10^-6 cm^3/mole)
     1      -1047.393242          0.000000          0.000000
     2          0.000000      -1047.393242         -0.000000
     3          0.000000          0.000000      -1037.837544

CSA tensor (J. Mason, Solid State Nucl. Magn. Reson. 2, 285 (1993))
  for chemical shielding  (including the isotropic core contribution)
  BDIR labels direction of applied magnetic field (i.e. B0)
  For BDIR==1, B0 along x-axis, etc.
  Induced field listed along cartesian directions for each BDIR
 ------------------------------------------------------------------------------------------
                 EXCLUDING G=0 CONTRIBUTION              INCLUDING G=0 CONTRIBUTION
 ------------------------------------------------------------------------------------------
  ion  BDIR            X           Y           Z                X           Y           Z
          (   iso_shield        span        skew ) (   iso_shield        span        skew )
 ------------------------------------------------------------------------------------------
    1     1    1374.1337      2.9146     19.0458        1386.4456      2.9146     19.0458
          2       8.2979   1383.6805     -0.0706           8.2979   1395.9924     -0.0706
          3      18.9268      3.8847   1375.6899          18.9268      3.8847   1387.9087
          (    1377.8347     40.5242     -0.2864 ) (    1390.1155     40.5286     -0.2879 )
    2     1    1383.6805      8.2979      0.0706        1395.9924      8.2979      0.0706
          2       2.9146   1374.1337    -19.0458           2.9146   1386.4456    -19.0458
          3      -3.8847    -18.9268   1375.6899          -3.8847    -18.9268   1387.9087
          (    1377.8347     40.5242     -0.2864 ) (    1390.1155     40.5286     -0.2879 )
    3     1    1383.6805      8.2979     -0.0706        1395.9924      8.2979     -0.0706
          2       2.9146   1374.1337     19.0458           2.9146   1386.4456     19.0458
          3       3.8847     18.9268   1375.6899           3.8847     18.9268   1387.9087
          (    1377.8347     40.5242     -0.2864 ) (    1390.1155     40.5286     -0.2879 )
    4     1    1374.1337     -2.9146    -19.0458        1386.4456     -2.9146    -19.0458
          2      -8.2979   1383.6805     -0.0706          -8.2979   1395.9924     -0.0706
          3     -18.9268      3.8847   1375.6899         -18.9268      3.8847   1387.9087
          (    1377.8347     40.5242     -0.2864 ) (    1390.1155     40.5286     -0.2879 )
    5     1    1374.1337     -2.9146     19.0458        1386.4456     -2.9146     19.0458
          2      -8.2979   1383.6805      0.0706          -8.2979   1395.9924      0.0706
          3      18.9268     -3.8847   1375.6899          18.9268     -3.8847   1387.9087
          (    1377.8347     40.5242     -0.2864 ) (    1390.1155     40.5286     -0.2879 )
    6     1    1383.6805     -8.2979      0.0706        1395.9924     -8.2979      0.0706
          2      -2.9146   1374.1337     19.0458          -2.9146   1386.4456     19.0458
          3      -3.8847     18.9268   1375.6899          -3.8847     18.9268   1387.9087
          (    1377.8347     40.5242     -0.2864 ) (    1390.1155     40.5286     -0.2879 )
    7     1    1383.6805     -8.2979     -0.0706        1395.9924     -8.2979     -0.0706
          2      -2.9146   1374.1337    -19.0458          -2.9146   1386.4456    -19.0458
          3       3.8847    -18.9268   1375.6899           3.8847    -18.9268   1387.9087
          (    1377.8347     40.5242     -0.2864 ) (    1390.1155     40.5286     -0.2879 )
    8     1    1374.1337      2.9146    -19.0458        1386.4456      2.9146    -19.0458
          2       8.2979   1383.6805      0.0706           8.2979   1395.9924      0.0706
          3     -18.9268     -3.8847   1375.6899         -18.9268     -3.8847   1387.9087
          (    1377.8347     40.5242     -0.2864 ) (    1390.1155     40.5286     -0.2879 )
    9     1    1374.1337      2.9146     19.0458        1386.4456      2.9146     19.0458
          2       8.2979   1383.6805     -0.0706           8.2979   1395.9924     -0.0706
          3      18.9268      3.8847   1375.6899          18.9268      3.8847   1387.9087
          (    1377.8347     40.5242     -0.2864 ) (    1390.1155     40.5286     -0.2879 )
   10     1    1383.6805      8.2979      0.0706        1395.9924      8.2979      0.0706
          2       2.9146   1374.1337    -19.0458           2.9146   1386.4456    -19.0458
          3      -3.8847    -18.9268   1375.6899          -3.8847    -18.9268   1387.9087
          (    1377.8347     40.5242     -0.2864 ) (    1390.1155     40.5286     -0.2879 )
   11     1    1383.6805      8.2979     -0.0706        1395.9924      8.2979     -0.0706
          2       2.9146   1374.1337     19.0458           2.9146   1386.4456     19.0458
          3       3.8847     18.9268   1375.6899           3.8847     18.9268   1387.9087
          (    1377.8347     40.5242     -0.2864 ) (    1390.1155     40.5286     -0.2879 )
   12     1    1374.1337     -2.9146    -19.0458        1386.4456     -2.9146    -19.0458
          2      -8.2979   1383.6805     -0.0706          -8.2979   1395.9924     -0.0706
          3     -18.9268      3.8847   1375.6899         -18.9268      3.8847   1387.9087
          (    1377.8347     40.5242     -0.2864 ) (    1390.1155     40.5286     -0.2879 )
   13     1    1374.1337     -2.9146     19.0458        1386.4456     -2.9146     19.0458
          2      -8.2979   1383.6805      0.0706          -8.2979   1395.9924      0.0706
          3      18.9268     -3.8847   1375.6899          18.9268     -3.8847   1387.9087
          (    1377.8347     40.5242     -0.2864 ) (    1390.1155     40.5286     -0.2879 )
   14     1    1383.6805     -8.2979      0.0706        1395.9924     -8.2979      0.0706
          2      -2.9146   1374.1337     19.0458          -2.9146   1386.4456     19.0458
          3      -3.8847     18.9268   1375.6899          -3.8847     18.9268   1387.9087
          (    1377.8347     40.5242     -0.2864 ) (    1390.1155     40.5286     -0.2879 )
   15     1    1383.6805     -8.2979     -0.0706        1395.9924     -8.2979     -0.0706
          2      -2.9146   1374.1337    -19.0458          -2.9146   1386.4456    -19.0458
          3       3.8847    -18.9268   1375.6899           3.8847    -18.9268   1387.9087
          (    1377.8347     40.5242     -0.2864 ) (    1390.1155     40.5286     -0.2879 )
   16     1    1374.1337      2.9146    -19.0458        1386.4456      2.9146    -19.0458
          2       8.2979   1383.6805      0.0706           8.2979   1395.9924      0.0706
          3     -18.9268     -3.8847   1375.6899         -18.9268     -3.8847   1387.9087
          (    1377.8347     40.5242     -0.2864 ) (    1390.1155     40.5286     -0.2879 )
   17     1    4307.5722     -3.9494   -106.9280        4319.8841     -3.9494   -106.9280
          2      -7.7904   4302.7848      0.6752          -7.7904   4315.0967      0.6752
          3     -99.3967     -5.5962   4314.0270         -99.3967     -5.5962   4326.2458
          (    4308.1280    206.8417      0.0729 ) (    4320.4089    206.8387      0.0724 )
   18     1    4302.7848      7.7904     -0.6752        4315.0967      7.7904     -0.6752
          2       3.9494   4307.5722   -106.9280           3.9494   4319.8841   -106.9280
          3       5.5962    -99.3967   4314.0270           5.5962    -99.3967   4326.2458
          (    4308.1280    206.8417      0.0729 ) (    4320.4089    206.8387      0.0724 )
   19     1    4302.7848      7.7904      0.6752        4315.0967      7.7904      0.6752
          2       3.9494   4307.5722    106.9280           3.9494   4319.8841    106.9280
          3      -5.5962     99.3967   4314.0270          -5.5962     99.3967   4326.2458
          (    4308.1280    206.8417      0.0729 ) (    4320.4089    206.8387      0.0724 )
   20     1    4307.5722      3.9494    106.9280        4319.8841      3.9494    106.9280
          2       7.7904   4302.7848      0.6752           7.7904   4315.0967      0.6752
          3      99.3967     -5.5962   4314.0270          99.3967     -5.5962   4326.2458
          (    4308.1280    206.8417      0.0729 ) (    4320.4089    206.8387      0.0724 )
   21     1    4307.5722      3.9494   -106.9280        4319.8841      3.9494   -106.9280
          2       7.7904   4302.7848     -0.6752           7.7904   4315.0967     -0.6752
          3     -99.3967      5.5962   4314.0270         -99.3967      5.5962   4326.2458
          (    4308.1280    206.8417      0.0729 ) (    4320.4089    206.8387      0.0724 )
   22     1    4302.7848     -7.7904     -0.6752        4315.0967     -7.7904     -0.6752
          2      -3.9494   4307.5722    106.9280          -3.9494   4319.8841    106.9280
          3       5.5962     99.3967   4314.0270           5.5962     99.3967   4326.2458
          (    4308.1280    206.8417      0.0729 ) (    4320.4089    206.8387      0.0724 )
   23     1    4302.7848     -7.7904      0.6752        4315.0967     -7.7904      0.6752
          2      -3.9494   4307.5722   -106.9280          -3.9494   4319.8841   -106.9280
          3      -5.5962    -99.3967   4314.0270          -5.5962    -99.3967   4326.2458
          (    4308.1280    206.8417      0.0729 ) (    4320.4089    206.8387      0.0724 )
   24     1    4307.5722     -3.9494    106.9280        4319.8841     -3.9494    106.9280
          2      -7.7904   4302.7848     -0.6752          -7.7904   4315.0967     -0.6752
          3      99.3967      5.5962   4314.0270          99.3967      5.5962   4326.2458
          (    4308.1280    206.8417      0.0729 ) (    4320.4089    206.8387      0.0724 )
   25     1    4307.5722     -3.9494   -106.9280        4319.8841     -3.9494   -106.9280
          2      -7.7904   4302.7848      0.6752          -7.7904   4315.0967      0.6752
          3     -99.3967     -5.5962   4314.0270         -99.3967     -5.5962   4326.2458
          (    4308.1280    206.8417      0.0729 ) (    4320.4089    206.8387      0.0724 )
   26     1    4302.7848      7.7904     -0.6752        4315.0967      7.7904     -0.6752
          2       3.9494   4307.5722   -106.9280           3.9494   4319.8841   -106.9280
          3       5.5962    -99.3967   4314.0270           5.5962    -99.3967   4326.2458
          (    4308.1280    206.8417      0.0729 ) (    4320.4089    206.8387      0.0724 )
   27     1    4302.7848      7.7904      0.6752        4315.0967      7.7904      0.6752
          2       3.9494   4307.5722    106.9280           3.9494   4319.8841    106.9280
          3      -5.5962     99.3967   4314.0270          -5.5962     99.3967   4326.2458
          (    4308.1280    206.8417      0.0729 ) (    4320.4089    206.8387      0.0724 )
   28     1    4307.5722      3.9494    106.9280        4319.8841      3.9494    106.9280
          2       7.7904   4302.7848      0.6752           7.7904   4315.0967      0.6752
          3      99.3967     -5.5962   4314.0270          99.3967     -5.5962   4326.2458
          (    4308.1280    206.8417      0.0729 ) (    4320.4089    206.8387      0.0724 )
   29     1    4307.5722      3.9494   -106.9280        4319.8841      3.9494   -106.9280
          2       7.7904   4302.7848     -0.6752           7.7904   4315.0967     -0.6752
          3     -99.3967      5.5962   4314.0270         -99.3967      5.5962   4326.2458
          (    4308.1280    206.8417      0.0729 ) (    4320.4089    206.8387      0.0724 )
   30     1    4302.7848     -7.7904     -0.6752        4315.0967     -7.7904     -0.6752
          2      -3.9494   4307.5722    106.9280          -3.9494   4319.8841    106.9280
          3       5.5962     99.3967   4314.0270           5.5962     99.3967   4326.2458
          (    4308.1280    206.8417      0.0729 ) (    4320.4089    206.8387      0.0724 )
   31     1    4302.7848     -7.7904      0.6752        4315.0967     -7.7904      0.6752
          2      -3.9494   4307.5722   -106.9280          -3.9494   4319.8841   -106.9280
          3      -5.5962    -99.3967   4314.0270          -5.5962    -99.3967   4326.2458
          (    4308.1280    206.8417      0.0729 ) (    4320.4089    206.8387      0.0724 )
   32     1    4307.5722     -3.9494    106.9280        4319.8841     -3.9494    106.9280
          2      -7.7904   4302.7848     -0.6752          -7.7904   4315.0967     -0.6752
          3      99.3967      5.5962   4314.0270          99.3967      5.5962   4326.2458
          (    4308.1280    206.8417      0.0729 ) (    4320.4089    206.8387      0.0724 )
   33     1    4274.0843     -0.0000      0.0000        4286.3962     -0.0000      0.0000
          2      -0.0000   4253.8856    199.3101          -0.0000   4266.1975    199.3101
          3       0.0000    200.9346   4276.0217           0.0000    200.9346   4288.2405
          (    4267.9972    400.8563     -0.0456 ) (    4280.2780    400.8512     -0.0458 )
   34     1    4253.8856      0.0000   -199.3101        4266.1975      0.0000   -199.3101
          2       0.0000   4274.0843     -0.0000           0.0000   4286.3962     -0.0000
          3    -200.9346      0.0000   4276.0217        -200.9346     -0.0000   4288.2405
          (    4267.9972    400.8563     -0.0456 ) (    4280.2780    400.8512     -0.0458 )
   35     1    4253.8856      0.0000    199.3101        4266.1975      0.0000    199.3101
          2      -0.0000   4274.0843      0.0000          -0.0000   4286.3962      0.0000
          3     200.9346     -0.0000   4276.0217         200.9346     -0.0000   4288.2405
          (    4267.9972    400.8563     -0.0456 ) (    4280.2780    400.8512     -0.0458 )
   36     1    4274.0843      0.0000      0.0000        4286.3962      0.0000      0.0000
          2      -0.0000   4253.8856   -199.3101          -0.0000   4266.1975   -199.3101
          3      -0.0000   -200.9346   4276.0217          -0.0000   -200.9346   4288.2405
          (    4267.9972    400.8563     -0.0456 ) (    4280.2780    400.8512     -0.0458 )
   37     1    4274.0843     -0.0000      0.0000        4286.3962     -0.0000      0.0000
          2       0.0000   4253.8856    199.3101           0.0000   4266.1975    199.3101
          3       0.0000    200.9346   4276.0217           0.0000    200.9346   4288.2405
          (    4267.9972    400.8563     -0.0456 ) (    4280.2780    400.8512     -0.0458 )
   38     1    4253.8856      0.0000   -199.3101        4266.1975      0.0000   -199.3101
          2       0.0000   4274.0843      0.0000           0.0000   4286.3962      0.0000
          3    -200.9346      0.0000   4276.0217        -200.9346      0.0000   4288.2405
          (    4267.9972    400.8563     -0.0456 ) (    4280.2780    400.8512     -0.0458 )
   39     1    4253.8856      0.0000    199.3101        4266.1975      0.0000    199.3101
          2      -0.0000   4274.0843     -0.0000          -0.0000   4286.3962     -0.0000
          3     200.9346     -0.0000   4276.0217         200.9346     -0.0000   4288.2405
          (    4267.9972    400.8563     -0.0456 ) (    4280.2780    400.8512     -0.0458 )
   40     1    4274.0843      0.0000      0.0000        4286.3962      0.0000      0.0000
          2       0.0000   4253.8856   -199.3101           0.0000   4266.1975   -199.3101
          3      -0.0000   -200.9346   4276.0217          -0.0000   -200.9346   4288.2405
          (    4267.9972    400.8563     -0.0456 ) (    4280.2780    400.8512     -0.0458 )
   41     1    4280.6656    119.7802     -0.0000        4292.9775    119.7802     -0.0000
          2     116.5705   4302.4230      0.0000         116.5705   4314.7349     -0.0000
          3      -0.0000      0.0000   4296.0188          -0.0000      0.0000   4308.2375
          (    4293.0358    237.3500     -0.0377 ) (    4305.3167    237.3500     -0.0369 )
   42     1    4302.4230   -116.5705      0.0000        4314.7349   -116.5705      0.0000
          2    -119.7802   4280.6656     -0.0000        -119.7802   4292.9775     -0.0000
          3       0.0000      0.0000   4296.0188           0.0000      0.0000   4308.2375
          (    4293.0358    237.3500     -0.0377 ) (    4305.3167    237.3500     -0.0369 )
   43     1    4280.6656   -119.7802     -0.0000        4292.9775   -119.7802     -0.0000
          2    -116.5705   4302.4230      0.0000        -116.5705   4314.7349      0.0000
          3       0.0000     -0.0000   4296.0188           0.0000     -0.0000   4308.2375
          (    4293.0358    237.3500     -0.0377 ) (    4305.3167    237.3500     -0.0369 )
   44     1    4302.4230    116.5705      0.0000        4314.7349    116.5705      0.0000
          2     119.7802   4280.6656     -0.0000         119.7802   4292.9775     -0.0000
          3       0.0000     -0.0000   4296.0188           0.0000     -0.0000   4308.2375
          (    4293.0358    237.3500     -0.0377 ) (    4305.3167    237.3500     -0.0369 )
   45     1    4280.6656    119.7802     -0.0000        4292.9775    119.7802     -0.0000
          2     116.5705   4302.4230      0.0000         116.5705   4314.7349     -0.0000
          3      -0.0000      0.0000   4296.0188          -0.0000      0.0000   4308.2375
          (    4293.0358    237.3500     -0.0377 ) (    4305.3167    237.3500     -0.0369 )
   46     1    4302.4230   -116.5705      0.0000        4314.7349   -116.5705      0.0000
          2    -119.7802   4280.6656     -0.0000        -119.7802   4292.9775     -0.0000
          3       0.0000      0.0000   4296.0188           0.0000      0.0000   4308.2375
          (    4293.0358    237.3500     -0.0377 ) (    4305.3167    237.3500     -0.0369 )
   47     1    4280.6656   -119.7802     -0.0000        4292.9775   -119.7802     -0.0000
          2    -116.5705   4302.4230      0.0000        -116.5705   4314.7349      0.0000
          3       0.0000     -0.0000   4296.0188           0.0000     -0.0000   4308.2375
          (    4293.0358    237.3500     -0.0377 ) (    4305.3167    237.3500     -0.0369 )
   48     1    4302.4230    116.5705      0.0000        4314.7349    116.5705      0.0000
          2     119.7802   4280.6656     -0.0000         119.7802   4292.9775     -0.0000
          3       0.0000      0.0000   4296.0188           0.0000      0.0000   4308.2375
          (    4293.0358    237.3500     -0.0377 ) (    4305.3167    237.3500     -0.0369 )
```

The susceptibility's mean is -1044.2. For a cell of 1758.8 Å³ that is -0.986×10⁻⁶ by volume, so the sample's own field adds −(8π/3) × (-0.986) = 8.26 ppm. Atom 1's tensor without that term has the diagonal 1374.13, 1383.68, 1375.69, whose mean is 1377.83. With the term, and averaged over like atoms, Zn1 has 1386.09 ppm. Like atoms differ by at most 0.00 ppm before they are averaged.

| Site | σ₁₁ | σ₂₂ | σ₃₃ | Isotropic |
| --- | --- | --- | --- | --- |
| Zn1 | 1363.9 | 1390.0 | 1404.4 | 1386.1 |
| I1 | 4215.5 | 4311.4 | 4422.3 | 4316.4 |
| I2 | 4072.8 | 4282.4 | 4473.6 | 4276.3 |
| I3 | 4181.2 | 4304.2 | 4418.5 | 4301.3 |

The coarser mesh makes the crystal repeat after at least 12.2 Å, with 2 k-points. On it r²SCAN-L's least direct gap is 3.70 eV. VASP's susceptibility, in 10⁻⁶ cm³ per mole of cells, and its tensors, in ppm, are:

```
Approximate magnetic susceptibility, vGv (10^-6 cm^3/mole)
     1      -1028.496285          0.000000          0.000000
     2          0.000000      -1028.496285          0.000000
     3         -0.000000         -0.000000      -1849.825802

CSA tensor (J. Mason, Solid State Nucl. Magn. Reson. 2, 285 (1993))
  for chemical shielding  (including the isotropic core contribution)
  BDIR labels direction of applied magnetic field (i.e. B0)
  For BDIR==1, B0 along x-axis, etc.
  Induced field listed along cartesian directions for each BDIR
 ------------------------------------------------------------------------------------------
                 EXCLUDING G=0 CONTRIBUTION              INCLUDING G=0 CONTRIBUTION
 ------------------------------------------------------------------------------------------
  ion  BDIR            X           Y           Z                X           Y           Z
          (   iso_shield        span        skew ) (   iso_shield        span        skew )
 ------------------------------------------------------------------------------------------
    1     1    1353.9862      4.7235     18.4169        1366.1081      4.7235     18.4169
          2      17.1795   1364.7488      1.8172          17.1795   1376.8707      1.8172
          3      18.8628      3.4228   1373.3127          18.8628      3.4228   1392.3730
          (    1364.0159     47.6578     -0.0332 ) (    1378.4506     50.9278      0.0277 )
    2     1    1364.7488     17.1795     -1.8172        1376.8707     17.1795     -1.8172
          2       4.7235   1353.9862    -18.4169           4.7235   1366.1081    -18.4169
          3      -3.4228    -18.8628   1373.3127          -3.4228    -18.8628   1392.3730
          (    1364.0159     47.6578     -0.0332 ) (    1378.4506     50.9278      0.0277 )
    3     1    1364.7488     17.1795      1.8172        1376.8707     17.1795      1.8172
          2       4.7235   1353.9862     18.4169           4.7235   1366.1081     18.4169
          3       3.4228     18.8628   1373.3127           3.4228     18.8628   1392.3730
          (    1364.0159     47.6578     -0.0332 ) (    1378.4506     50.9278      0.0277 )
    4     1    1353.9862     -4.7235    -18.4169        1366.1081     -4.7235    -18.4169
          2     -17.1795   1364.7488      1.8172         -17.1795   1376.8707      1.8172
          3     -18.8628      3.4228   1373.3127         -18.8628      3.4228   1392.3730
          (    1364.0159     47.6578     -0.0332 ) (    1378.4506     50.9278      0.0277 )
    5     1    1353.9862     -4.7235     18.4169        1366.1081     -4.7235     18.4169
          2     -17.1795   1364.7488     -1.8172         -17.1795   1376.8707     -1.8172
          3      18.8628     -3.4228   1373.3127          18.8628     -3.4228   1392.3730
          (    1364.0159     47.6578     -0.0332 ) (    1378.4506     50.9278      0.0277 )
    6     1    1364.7488    -17.1795     -1.8172        1376.8707    -17.1795     -1.8172
          2      -4.7235   1353.9862     18.4169          -4.7235   1366.1081     18.4169
          3      -3.4228     18.8628   1373.3127          -3.4228     18.8628   1392.3730
          (    1364.0159     47.6578     -0.0332 ) (    1378.4506     50.9278      0.0277 )
    7     1    1364.7488    -17.1795      1.8172        1376.8707    -17.1795      1.8172
          2      -4.7235   1353.9862    -18.4169          -4.7235   1366.1081    -18.4169
          3       3.4228    -18.8628   1373.3127           3.4228    -18.8628   1392.3730
          (    1364.0159     47.6578     -0.0332 ) (    1378.4506     50.9278      0.0277 )
    8     1    1353.9862      4.7235    -18.4169        1366.1081      4.7235    -18.4169
          2      17.1795   1364.7488     -1.8172          17.1795   1376.8707     -1.8172
          3     -18.8628     -3.4228   1373.3127         -18.8628     -3.4228   1392.3730
          (    1364.0159     47.6578     -0.0332 ) (    1378.4506     50.9278      0.0277 )
    9     1    1353.9862      4.7235     18.4169        1366.1081      4.7235     18.4169
          2      17.1795   1364.7488      1.8172          17.1795   1376.8707      1.8172
          3      18.8628      3.4228   1373.3127          18.8628      3.4228   1392.3730
          (    1364.0159     47.6578     -0.0332 ) (    1378.4506     50.9278      0.0277 )
   10     1    1364.7488     17.1795     -1.8172        1376.8707     17.1795     -1.8172
          2       4.7235   1353.9862    -18.4169           4.7235   1366.1081    -18.4169
          3      -3.4228    -18.8628   1373.3127          -3.4228    -18.8628   1392.3730
          (    1364.0159     47.6578     -0.0332 ) (    1378.4506     50.9278      0.0277 )
   11     1    1364.7488     17.1795      1.8172        1376.8707     17.1795      1.8172
          2       4.7235   1353.9862     18.4169           4.7235   1366.1081     18.4169
          3       3.4228     18.8628   1373.3127           3.4228     18.8628   1392.3730
          (    1364.0159     47.6578     -0.0332 ) (    1378.4506     50.9278      0.0277 )
   12     1    1353.9862     -4.7235    -18.4169        1366.1081     -4.7235    -18.4169
          2     -17.1795   1364.7488      1.8172         -17.1795   1376.8707      1.8172
          3     -18.8628      3.4228   1373.3127         -18.8628      3.4228   1392.3730
          (    1364.0159     47.6578     -0.0332 ) (    1378.4506     50.9278      0.0277 )
   13     1    1353.9862     -4.7235     18.4169        1366.1081     -4.7235     18.4169
          2     -17.1795   1364.7488     -1.8172         -17.1795   1376.8707     -1.8172
          3      18.8628     -3.4228   1373.3127          18.8628     -3.4228   1392.3730
          (    1364.0159     47.6578     -0.0332 ) (    1378.4506     50.9278      0.0277 )
   14     1    1364.7488    -17.1795     -1.8172        1376.8707    -17.1795     -1.8172
          2      -4.7235   1353.9862     18.4169          -4.7235   1366.1081     18.4169
          3      -3.4228     18.8628   1373.3127          -3.4228     18.8628   1392.3730
          (    1364.0159     47.6578     -0.0332 ) (    1378.4506     50.9278      0.0277 )
   15     1    1364.7488    -17.1795      1.8172        1376.8707    -17.1795      1.8172
          2      -4.7235   1353.9862    -18.4169          -4.7235   1366.1081    -18.4169
          3       3.4228    -18.8628   1373.3127           3.4228    -18.8628   1392.3730
          (    1364.0159     47.6578     -0.0332 ) (    1378.4506     50.9278      0.0277 )
   16     1    1353.9862      4.7235    -18.4169        1366.1081      4.7235    -18.4169
          2      17.1795   1364.7488     -1.8172          17.1795   1376.8707     -1.8172
          3     -18.8628     -3.4228   1373.3127         -18.8628     -3.4228   1392.3730
          (    1364.0159     47.6578     -0.0332 ) (    1378.4506     50.9278      0.0277 )
   17     1    4275.1790     69.6249   -109.5569        4287.3009     69.6249   -109.5569
          2     -90.5819   4265.6082      1.9598         -90.5819   4277.7301      1.9598
          3     -93.3105    -11.1335   4431.7863         -93.3105    -11.1335   4450.8467
          (    4324.1912    259.3012      0.6429 ) (    4338.6259    263.6892      0.6575 )
   18     1    4265.6082     90.5819     -1.9598        4277.7301     90.5819     -1.9598
          2     -69.6249   4275.1790   -109.5569         -69.6249   4287.3009   -109.5569
          3      11.1335    -93.3105   4431.7863          11.1335    -93.3105   4450.8467
          (    4324.1912    259.3012      0.6429 ) (    4338.6259    263.6892      0.6575 )
   19     1    4265.6082     90.5819      1.9598        4277.7301     90.5819      1.9598
          2     -69.6249   4275.1790    109.5569         -69.6249   4287.3009    109.5569
          3     -11.1335     93.3105   4431.7863         -11.1335     93.3105   4450.8467
          (    4324.1912    259.3012      0.6429 ) (    4338.6259    263.6892      0.6575 )
   20     1    4275.1790    -69.6249    109.5569        4287.3009    -69.6249    109.5569
          2      90.5819   4265.6082      1.9598          90.5819   4277.7301      1.9598
          3      93.3105    -11.1335   4431.7863          93.3105    -11.1335   4450.8467
          (    4324.1912    259.3012      0.6429 ) (    4338.6259    263.6892      0.6575 )
   21     1    4275.1790    -69.6249   -109.5569        4287.3009    -69.6249   -109.5569
          2      90.5819   4265.6082     -1.9598          90.5819   4277.7301     -1.9598
          3     -93.3105     11.1335   4431.7863         -93.3105     11.1335   4450.8467
          (    4324.1912    259.3012      0.6429 ) (    4338.6259    263.6892      0.6575 )
   22     1    4265.6082    -90.5819     -1.9598        4277.7301    -90.5819     -1.9598
          2      69.6249   4275.1790    109.5569          69.6249   4287.3009    109.5569
          3      11.1335     93.3105   4431.7863          11.1335     93.3105   4450.8467
          (    4324.1912    259.3012      0.6429 ) (    4338.6259    263.6892      0.6575 )
   23     1    4265.6082    -90.5819      1.9598        4277.7301    -90.5819      1.9598
          2      69.6249   4275.1790   -109.5569          69.6249   4287.3009   -109.5569
          3     -11.1335    -93.3105   4431.7863         -11.1335    -93.3105   4450.8467
          (    4324.1912    259.3012      0.6429 ) (    4338.6259    263.6892      0.6575 )
   24     1    4275.1790     69.6249    109.5569        4287.3009     69.6249    109.5569
          2     -90.5819   4265.6082     -1.9598         -90.5819   4277.7301     -1.9598
          3      93.3105     11.1335   4431.7863          93.3105     11.1335   4450.8467
          (    4324.1912    259.3012      0.6429 ) (    4338.6259    263.6892      0.6575 )
   25     1    4275.1790     69.6249   -109.5569        4287.3009     69.6249   -109.5569
          2     -90.5819   4265.6082      1.9598         -90.5819   4277.7301      1.9598
          3     -93.3105    -11.1335   4431.7863         -93.3105    -11.1335   4450.8467
          (    4324.1912    259.3012      0.6429 ) (    4338.6259    263.6892      0.6575 )
   26     1    4265.6082     90.5819     -1.9598        4277.7301     90.5819     -1.9598
          2     -69.6249   4275.1790   -109.5569         -69.6249   4287.3009   -109.5569
          3      11.1335    -93.3105   4431.7863          11.1335    -93.3105   4450.8467
          (    4324.1912    259.3012      0.6429 ) (    4338.6259    263.6892      0.6575 )
   27     1    4265.6082     90.5819      1.9598        4277.7301     90.5819      1.9598
          2     -69.6249   4275.1790    109.5569         -69.6249   4287.3009    109.5569
          3     -11.1335     93.3105   4431.7863         -11.1335     93.3105   4450.8467
          (    4324.1912    259.3012      0.6429 ) (    4338.6259    263.6892      0.6575 )
   28     1    4275.1790    -69.6249    109.5569        4287.3009    -69.6249    109.5569
          2      90.5819   4265.6082      1.9598          90.5819   4277.7301      1.9598
          3      93.3105    -11.1335   4431.7863          93.3105    -11.1335   4450.8467
          (    4324.1912    259.3012      0.6429 ) (    4338.6259    263.6892      0.6575 )
   29     1    4275.1790    -69.6249   -109.5569        4287.3009    -69.6249   -109.5569
          2      90.5819   4265.6082     -1.9598          90.5819   4277.7301     -1.9598
          3     -93.3105     11.1335   4431.7863         -93.3105     11.1335   4450.8467
          (    4324.1912    259.3012      0.6429 ) (    4338.6259    263.6892      0.6575 )
   30     1    4265.6082    -90.5819     -1.9598        4277.7301    -90.5819     -1.9598
          2      69.6249   4275.1790    109.5569          69.6249   4287.3009    109.5569
          3      11.1335     93.3105   4431.7863          11.1335     93.3105   4450.8467
          (    4324.1912    259.3012      0.6429 ) (    4338.6259    263.6892      0.6575 )
   31     1    4265.6082    -90.5819      1.9598        4277.7301    -90.5819      1.9598
          2      69.6249   4275.1790   -109.5569          69.6249   4287.3009   -109.5569
          3     -11.1335    -93.3105   4431.7863         -11.1335    -93.3105   4450.8467
          (    4324.1912    259.3012      0.6429 ) (    4338.6259    263.6892      0.6575 )
   32     1    4275.1790     69.6249    109.5569        4287.3009     69.6249    109.5569
          2     -90.5819   4265.6082     -1.9598         -90.5819   4277.7301     -1.9598
          3      93.3105     11.1335   4431.7863          93.3105     11.1335   4450.8467
          (    4324.1912    259.3012      0.6429 ) (    4338.6259    263.6892      0.6575 )
   33     1    4226.3117     -0.0000      0.0000        4238.4335     -0.0000      0.0000
          2       0.0000   4160.2769    180.7778           0.0000   4172.3987    180.7778
          3       0.0000    190.7024   4333.4512           0.0000    190.7024   4352.5115
          (    4240.0133    409.8620      0.1003 ) (    4254.4479    412.8415      0.1164 )
   34     1    4160.2769      0.0000   -180.7778        4172.3987      0.0000   -180.7778
          2       0.0000   4226.3117      0.0000           0.0000   4238.4335      0.0000
          3    -190.7024      0.0000   4333.4512        -190.7024      0.0000   4352.5115
          (    4240.0133    409.8620      0.1003 ) (    4254.4479    412.8415      0.1164 )
   35     1    4160.2769      0.0000    180.7778        4172.3987      0.0000    180.7778
          2      -0.0000   4226.3117      0.0000          -0.0000   4238.4335      0.0000
          3     190.7024      0.0000   4333.4512         190.7024      0.0000   4352.5115
          (    4240.0133    409.8620      0.1003 ) (    4254.4479    412.8415      0.1164 )
   36     1    4226.3117     -0.0000     -0.0000        4238.4335     -0.0000     -0.0000
          2       0.0000   4160.2769   -180.7778           0.0000   4172.3987   -180.7778
          3      -0.0000   -190.7024   4333.4512          -0.0000   -190.7024   4352.5115
          (    4240.0133    409.8620      0.1003 ) (    4254.4479    412.8415      0.1164 )
   37     1    4226.3117     -0.0000      0.0000        4238.4335     -0.0000      0.0000
          2       0.0000   4160.2769    180.7778           0.0000   4172.3987    180.7778
          3       0.0000    190.7024   4333.4512           0.0000    190.7024   4352.5115
          (    4240.0133    409.8620      0.1003 ) (    4254.4479    412.8415      0.1164 )
   38     1    4160.2769      0.0000   -180.7778        4172.3987      0.0000   -180.7778
          2       0.0000   4226.3117      0.0000           0.0000   4238.4335      0.0000
          3    -190.7024      0.0000   4333.4512        -190.7024      0.0000   4352.5115
          (    4240.0133    409.8620      0.1003 ) (    4254.4479    412.8415      0.1164 )
   39     1    4160.2769      0.0000    180.7778        4172.3987      0.0000    180.7778
          2      -0.0000   4226.3117      0.0000          -0.0000   4238.4335      0.0000
          3     190.7024      0.0000   4333.4512         190.7024      0.0000   4352.5115
          (    4240.0133    409.8620      0.1003 ) (    4254.4479    412.8415      0.1164 )
   40     1    4226.3117     -0.0000     -0.0000        4238.4335     -0.0000     -0.0000
          2       0.0000   4160.2769   -180.7778           0.0000   4172.3987   -180.7778
          3      -0.0000   -190.7024   4333.4512          -0.0000   -190.7024   4352.5115
          (    4240.0133    409.8620      0.1003 ) (    4254.4479    412.8415      0.1164 )
   41     1    4239.3734     28.7850      0.0000        4251.4953     28.7850      0.0000
          2     173.7956   4222.7746      0.0000         173.7956   4234.8965      0.0000
          3       0.0000     -0.0000   4388.8763           0.0000     -0.0000   4407.9366
          (    4283.6748    259.4320     -0.5670 ) (    4298.1095    266.3705     -0.5261 )
   42     1    4222.7746   -173.7956     -0.0000        4234.8965   -173.7956      0.0000
          2     -28.7850   4239.3734      0.0000         -28.7850   4251.4953      0.0000
          3      -0.0000      0.0000   4388.8763          -0.0000      0.0000   4407.9366
          (    4283.6748    259.4320     -0.5670 ) (    4298.1095    266.3705     -0.5261 )
   43     1    4239.3734    -28.7850     -0.0000        4251.4953    -28.7850      0.0000
          2    -173.7956   4222.7746      0.0000        -173.7956   4234.8965      0.0000
          3       0.0000      0.0000   4388.8763           0.0000      0.0000   4407.9366
          (    4283.6748    259.4320     -0.5670 ) (    4298.1095    266.3705     -0.5261 )
   44     1    4222.7746    173.7956     -0.0000        4234.8965    173.7956      0.0000
          2      28.7850   4239.3734     -0.0000          28.7850   4251.4953     -0.0000
          3       0.0000     -0.0000   4388.8763           0.0000     -0.0000   4407.9366
          (    4283.6748    259.4320     -0.5670 ) (    4298.1095    266.3705     -0.5261 )
   45     1    4239.3734     28.7850      0.0000        4251.4953     28.7850      0.0000
          2     173.7956   4222.7746      0.0000         173.7956   4234.8965      0.0000
          3       0.0000     -0.0000   4388.8763           0.0000     -0.0000   4407.9366
          (    4283.6748    259.4320     -0.5670 ) (    4298.1095    266.3705     -0.5261 )
   46     1    4222.7746   -173.7956      0.0000        4234.8965   -173.7956      0.0000
          2     -28.7850   4239.3734      0.0000         -28.7850   4251.4953      0.0000
          3      -0.0000      0.0000   4388.8763          -0.0000      0.0000   4407.9366
          (    4283.6748    259.4320     -0.5670 ) (    4298.1095    266.3705     -0.5261 )
   47     1    4239.3734    -28.7850      0.0000        4251.4953    -28.7850      0.0000
          2    -173.7956   4222.7746      0.0000        -173.7956   4234.8965      0.0000
          3      -0.0000      0.0000   4388.8763           0.0000      0.0000   4407.9366
          (    4283.6748    259.4320     -0.5670 ) (    4298.1095    266.3705     -0.5261 )
   48     1    4222.7746    173.7956     -0.0000        4234.8965    173.7956      0.0000
          2      28.7850   4239.3734     -0.0000          28.7850   4251.4953     -0.0000
          3       0.0000     -0.0000   4388.8763           0.0000     -0.0000   4407.9366
          (    4283.6748    259.4320     -0.5670 ) (    4298.1095    266.3705     -0.5261 )
```

The susceptibility's mean is -1302.3. For a cell of 1758.8 Å³ that is -1.229×10⁻⁶ by volume, so the sample's own field adds −(8π/3) × (-1.229) = 10.30 ppm. Atom 1's tensor without that term has the diagonal 1353.99, 1364.75, 1373.31, whose mean is 1364.02. With the term, and averaged over like atoms, Zn1 has 1374.32 ppm. Like atoms differ by at most 0.00 ppm before they are averaged.

| Site | σ₁₁ | σ₂₂ | σ₃₃ | Isotropic |
| --- | --- | --- | --- | --- |
| Zn1 | 1349.2 | 1373.9 | 1399.9 | 1374.3 |
| I1 | 4231.6 | 4276.8 | 4495.0 | 4334.5 |
| I2 | 4051.9 | 4234.4 | 4464.6 | 4250.3 |
| I3 | 4137.6 | 4340.8 | 4403.5 | 4294.0 |

| Site | Atoms | Isotropic shielding (ppm) | Span (ppm) | Skew |
| --- | --- | --- | --- | --- |
| Zn1 | 16 | 1386.1 ± 11.8 | 40.5 ± 10.2 | -0.29 |
| I1 | 16 | 4316.4 ± 18.1 | 206.8 ± 56.6 | +0.07 |
| I2 | 8 | 4276.3 ± 25.9 | 400.9 ± 11.8 | -0.05 |
| I3 | 8 | 4301.3 ± 7.3 | 237.4 ± 28.6 | -0.04 |

### Shifts

Na's mean shielding in NaI is 561.4 ppm, so Na1 has a shift of 561.4 − (538.1) = +23.3 ppm. The others follow in the same way.

| Element | Reference | Its mean shielding (ppm) |
| --- | --- | --- |
| Na | NaI | 561.4 |
| Cu | ZnCu2I4 | 333.4 |
| Zn | ZnCu2I4 | 1413.2 |
| Ag | ZnAg2I4 | 2845.7 |
| I | ZnCu2I4 | 4492.6 |

| Phase | Site | Reference | Shift (ppm) |
| --- | --- | --- | --- |
| F2-51 | Na1 | NaI | +23.3 |
| F2-199 | Na1 | NaI | +27.8 ± 4.5 |
| F2-51 | Cu1 | ZnCu2I4 | +23.1 |
| F2-51 | Cu2 | ZnCu2I4 | +32.4 |
| F2-51 | Cu3 | ZnCu2I4 | +136.2 |
| F2-51 | Cu4 | ZnCu2I4 | +110.9 |
| F2-51 | Cu5 | ZnCu2I4 | +105.8 |
| F2-51 | Cu6 | ZnCu2I4 | +42.1 |
| F2-199 | Cu1 | ZnCu2I4 | -44.2 ± 107.4 |
| F2-199 | Cu2 | ZnCu2I4 | +3.0 ± 129.8 |
| F2-199 | Cu3 | ZnCu2I4 | -22.7 ± 113.7 |
| F2-199 | Cu4 | ZnCu2I4 | -32.4 ± 151.4 |
| F2-199 | Cu5 | ZnCu2I4 | -51.3 ± 85.9 |
| F2-199 | Cu6 | ZnCu2I4 | -22.0 ± 58.9 |
| F2-51 | Zn1 | ZnCu2I4 | +18.7 |
| F2-51 | Zn2 | ZnCu2I4 | +18.6 |
| F2-51 | Zn3 | ZnCu2I4 | +21.5 |
| F2-51 | Zn4 | ZnCu2I4 | +19.6 |
| F2-51 | Zn5 | ZnCu2I4 | +18.6 |
| F2-51 | Zn6 | ZnCu2I4 | +3.7 |
| F2-199 | Zn1 | ZnCu2I4 | +14.4 ± 2.3 |
| F2-199 | Zn2 | ZnCu2I4 | -1.3 ± 1.8 |
| F2-199 | Zn3 | ZnCu2I4 | +18.0 ± 3.2 |
| F2-199 | Zn4 | ZnCu2I4 | +1.3 ± 20.5 |
| F2-199 | Zn5 | ZnCu2I4 | +12.2 ± 1.4 |
| F2-199 | Zn6 | ZnCu2I4 | +12.9 ± 14.3 |
| ZnAg2I4 | Zn1 | ZnCu2I4 | +22.8 ± 1.9 |
| ZnI2 | Zn1 | ZnCu2I4 | +27.1 ± 9.9 |
| F2-51 | Ag1 | ZnAg2I4 | +92.2 |
| F2-51 | Ag2 | ZnAg2I4 | +36.6 |
| F2-51 | Ag3 | ZnAg2I4 | +32.7 |
| F2-51 | Ag4 | ZnAg2I4 | +80.4 |
| F2-51 | Ag5 | ZnAg2I4 | +68.7 |
| F2-199 | Ag1 | ZnAg2I4 | +22.7 ± 19.2 |
| F2-199 | Ag2 | ZnAg2I4 | +47.5 ± 53.2 |
| F2-199 | Ag3 | ZnAg2I4 | +32.9 ± 20.2 |
| F2-199 | Ag4 | ZnAg2I4 | -6.4 ± 45.6 |
| F2-199 | Ag5 | ZnAg2I4 | +50.8 ± 37.1 |
| ZnAg2I4 | Ag1 | ZnAg2I4 | +14.5 ± 0.1 |
| ZnAg2I4 | Ag2 | ZnAg2I4 | -14.5 ± 0.1 |
| F2-51 | I1 | ZnCu2I4 | -467.4 |
| F2-51 | I2 | ZnCu2I4 | -794.1 |
| F2-51 | I3 | ZnCu2I4 | -722.0 |
| F2-51 | I4 | ZnCu2I4 | -753.4 |
| F2-51 | I5 | ZnCu2I4 | -370.9 |
| F2-51 | I6 | ZnCu2I4 | -722.5 |
| F2-51 | I7 | ZnCu2I4 | -657.6 |
| F2-51 | I8 | ZnCu2I4 | -673.1 |
| F2-51 | I9 | ZnCu2I4 | -302.5 |
| F2-51 | I10 | ZnCu2I4 | -669.2 |
| F2-51 | I11 | ZnCu2I4 | -679.8 |
| F2-51 | I12 | ZnCu2I4 | -733.2 |
| F2-51 | I13 | ZnCu2I4 | -411.3 |
| F2-51 | I14 | ZnCu2I4 | -864.2 |
| F2-51 | I15 | ZnCu2I4 | -470.3 |
| F2-51 | I16 | ZnCu2I4 | -515.6 |
| F2-51 | I17 | ZnCu2I4 | -463.0 |
| F2-51 | I18 | ZnCu2I4 | -844.4 |
| F2-51 | I19 | ZnCu2I4 | -645.7 |
| F2-51 | I20 | ZnCu2I4 | -658.9 |
| F2-51 | I21 | ZnCu2I4 | -585.8 |
| F2-51 | I22 | ZnCu2I4 | -808.7 |
| F2-51 | I23 | ZnCu2I4 | -676.2 |
| F2-51 | I24 | ZnCu2I4 | -551.8 |
| F2-199 | I1 | ZnCu2I4 | -226.5 ± 307.4 |
| F2-199 | I2 | ZnCu2I4 | -179.4 ± 631.1 |
| F2-199 | I3 | ZnCu2I4 | -190.6 ± 421.2 |
| F2-199 | I4 | ZnCu2I4 | -214.9 ± 276.6 |
| F2-199 | I5 | ZnCu2I4 | -129.2 ± 176.8 |
| F2-199 | I6 | ZnCu2I4 | -86.9 ± 696.4 |
| F2-199 | I7 | ZnCu2I4 | -56.8 ± 376.1 |
| F2-199 | I8 | ZnCu2I4 | -221.4 ± 407.6 |
| F2-199 | I9 | ZnCu2I4 | -235.4 ± 240.1 |
| F2-199 | I10 | ZnCu2I4 | -194.4 ± 558.0 |
| F2-199 | I11 | ZnCu2I4 | -305.1 ± 615.2 |
| F2-199 | I12 | ZnCu2I4 | -157.9 ± 477.8 |
| F2-199 | I13 | ZnCu2I4 | -103.7 ± 332.7 |
| F2-199 | I14 | ZnCu2I4 | -227.2 ± 537.0 |
| F2-199 | I15 | ZnCu2I4 | -106.5 ± 444.4 |
| F2-199 | I16 | ZnCu2I4 | -143.2 ± 427.7 |
| F2-199 | I17 | ZnCu2I4 | -205.7 ± 293.5 |
| F2-199 | I18 | ZnCu2I4 | -77.6 ± 748.5 |
| F2-199 | I19 | ZnCu2I4 | -164.9 ± 493.5 |
| F2-199 | I20 | ZnCu2I4 | -250.6 ± 495.9 |
| F2-199 | I21 | ZnCu2I4 | -185.1 ± 176.9 |
| F2-199 | I22 | ZnCu2I4 | -240.9 ± 524.4 |
| F2-199 | I23 | ZnCu2I4 | -195.3 ± 470.7 |
| F2-199 | I24 | ZnCu2I4 | -85.2 ± 557.2 |
| ZnAg2I4 | I1 | ZnCu2I4 | -192.9 ± 0.7 |
| NaI | I1 | ZnCu2I4 | -506.0 ± 1.4 |
| ZnI2 | I1 | ZnCu2I4 | +176.2 ± 14.6 |
| ZnI2 | I2 | ZnCu2I4 | +216.4 ± 29.5 |
| ZnI2 | I3 | ZnCu2I4 | +191.3 ± 10.8 |

### Pictures

Each is the whole time from the start to the converged result. Like runs can differ several times over from one machine to another.

```
```

## Field gradients at the nuclei of NaZn6Cu6Ag5I24, polymorph F2

A nucleus with a spin above 1/2 isn't spherical, so its energy depends on its direction in the gradient of the electric field at its site. That gradient is a traceless tensor, zero at a cubic site, and comes mostly from the atom's own p and d electrons close to the nucleus. It is therefore a sensitive mark of how a site is bonded. Its principal values are ordered so that |Vxx| ≤ |Vyy| ≤ |Vzz|, and it is described by Vzz and the asymmetry η = |Vxx − Vyy|/|Vzz|. The sign of Vzz means little where η is near 1.

VASP finds the tensor from the all-electron density that the PAW method rebuilds inside each atom. The structures are held as they were relaxed in r²SCAN+rVV10, and the dispersion term, which hardly touches the density, is left out here. Each run is made in r²SCAN and again in LAK, a meta-GGA of another design, and the difference is the error bar. Each functional has its own zero of total energy, so the two energies can't be compared. The bar shows how far a value hangs on the functional, and leaves out the error of the structure, vibrations and spin–orbit coupling. Like atoms' values are averaged. A gradient under 0.005×10²¹ V/m² is within the numerical noise, and gets no η or coupling.

The coupling C_Q = eQVzz/h sets the levels of H = h C_Q [3Iz² − I(I + 1) + η(Ix² − Iy²)]/(4I(2I − 1)), whose transitions in no magnetic field are the lines of quadrupole resonance. Nuclear constants, which are inputs: ²³Na, spin 3/2, Q = 104 mb; ⁶³Cu, spin 3/2, Q = -220 mb; ⁶⁷Zn, spin 5/2, Q = 122 mb; ¹²⁷I, spin 5/2, Q = -688 mb. The usual NMR nuclei of Ag have no quadrupole moment, so their gradients split no NMR line.

Orderings of polymorph F2: F2-51, P1, 42 atoms, standing for orderings with 48% of the polymorph's weight at 300 K; F2-199, P1, 42 atoms, standing for orderings with 31% of the polymorph's weight at 300 K.

For reference, ZnCu2I4, ZnAg2I4, NaI and ZnI2 are relaxed in the same way and put through the same calculation. They made up the lowest mixture of competing phases at 0 K in the learned potential of the structure search. DFT may favour another mixture, so a sample that split could hold other phases, with other spectra.

### NaZn6Cu6Ag5I24, polymorph F2, ordering F2-51

Within 0.02 Å its space group is P1, and its cell of 42 atoms has these vectors in Å, which fix x, y and z: a₁ = (11.4365, 0.0108, -0.0278); a₂ = (-3.2698, 10.9469, -0.0068); a₃ = (-3.2835, -4.3921, 11.0082). Each atom's number in VASP's tables for this cell (a supercell has its own), its site and its fractional coordinates are:

```
  1 Na1   0.32649 0.66488 0.00198
  2 Cu1   0.75210 0.74565 0.62043
  3 Cu2   0.41374 0.08317 0.62046
  4 Cu3   0.00062 0.99930 0.50438
  5 Cu4   0.33789 0.66796 0.49731
  6 Cu5   0.66742 0.33067 0.50238
  7 Cu6   0.08064 0.41513 0.13523
  8 Zn1   0.50340 0.49517 0.73365
  9 Zn2   0.16109 0.82960 0.26488
 10 Zn3   0.49847 0.50018 0.26349
 11 Zn4   0.83150 0.16176 0.25205
 12 Zn5   0.16571 0.83761 0.73572
 13 Zn6   0.83250 0.16695 0.75015
 14 Ag1   0.07981 0.41052 0.61640
 15 Ag2   0.99457 0.99642 0.99358
 16 Ag3   0.66817 0.33366 0.99906
 17 Ag4   0.74561 0.74586 0.12554
 18 Ag5   0.41931 0.08081 0.12770
 19 I1    0.54512 0.70779 0.67982
 20 I2    0.71564 0.54618 0.91709
 21 I3    0.95980 0.77661 0.79750
 22 I4    0.12794 0.63236 0.55142
 23 I5    0.86749 0.37708 0.69348
 24 I6    0.04660 0.22761 0.93873
 25 I7    0.30421 0.43678 0.80182
 26 I8    0.45437 0.28260 0.55036
 27 I9    0.21232 0.05236 0.68754
 28 I10   0.38063 0.88409 0.91266
 29 I11   0.61805 0.10933 0.79837
 30 I12   0.79800 0.95843 0.56884
 31 I13   0.54979 0.72072 0.22629
 32 I14   0.71096 0.53557 0.44047
 33 I15   0.95883 0.78561 0.33082
 34 I16   0.09473 0.61951 0.07427
 35 I17   0.88264 0.37854 0.20649
 36 I18   0.04294 0.18906 0.42298
 37 I19   0.28585 0.45262 0.31786
 38 I20   0.44450 0.30482 0.06457
 39 I21   0.20370 0.03635 0.20310
 40 I22   0.37937 0.87672 0.44050
 41 I23   0.63574 0.12071 0.32858
 42 I24   0.76679 0.96328 0.05224
```

(This table is printed above, under “NMR shieldings of NaZn6Cu6Ag5I24, polymorph F2”.)

The main run is in r²SCAN, on a 3×3×2 mesh of k-points. Its settings, its last cycles and its gradients are:

```
ENCUT = 600
LASPH = True
EDIFF = 8.4e-06
ISMEAR = 0
SIGMA = 0.03
METAGGA = R2SCAN
LEFG = True

       N       E                     dE             d eps       ncg     rms          rms(c)
DAV:   8    -0.828346413412E+03    0.49847E-04   -0.59087E-04  7520   0.356E-01    0.517E-02
DAV:   9    -0.828346397967E+03    0.15445E-04   -0.16483E-04  7304   0.141E-01    0.243E-02
DAV:  10    -0.828346391906E+03    0.60605E-05   -0.40406E-05  4584   0.590E-02
   1 F= -.82834639E+03 E0= -.82834639E+03  d E =-.543939E-23

Electric field gradients (V/A^2)
---------------------------------------------------------------------
 ion       V_xx      V_yy      V_zz      V_xy      V_xz      V_yz
---------------------------------------------------------------------
   1       0.112     1.250    -1.362     0.482     2.054     1.999
   2      -2.772    -2.512     5.284    -2.407    -4.687    -7.651
   3      -1.451    -2.281     3.732    -2.829    -2.158    -3.175
   4       1.095     2.427    -3.522     3.957     2.614     3.541
   5      -1.430    -0.097     1.527     5.708     1.609     1.582
   6      -2.730     3.050    -0.320     4.079     1.990     4.103
   7      -0.120    -0.949     1.069    -2.701    -1.424    -0.270
   8       0.862    -1.333     0.471    -4.619    -0.189    -1.271
   9      -1.866     2.032    -0.166    -4.565    -1.002    -2.197
  10       1.854    -2.598     0.744     0.066    -2.072    -3.390
  11       2.484     1.357    -3.840    -0.651     0.066    -0.081
  12       1.342    -3.995     2.653    -1.686    -2.094    -1.221
  13      -2.976    -1.957     4.934    -1.567    -1.285    -2.337
  14      -5.375    -2.558     7.933    -0.800     0.383    -4.523
  15      -0.102     3.535    -3.433    12.778     7.620     5.175
  16       3.823     6.976   -10.800     9.251     5.925     9.417
  17       7.300     8.173   -15.473     1.255     9.503     5.404
  18       6.437     6.155   -12.592    -2.375    -0.456     0.683
  19       9.478   163.347  -172.825    47.528    94.041  -167.263
  20    -140.819   -34.964   175.783   -74.306   158.401   -14.839
  21     207.813  -214.644     6.832    94.150   -60.774    45.210
  22     -46.739    83.269   -36.530   -12.475  -211.785   140.725
  23     -16.077   153.146  -137.069    26.081    74.524  -171.350
  24    -136.367   -23.913   160.279   -70.981   181.322    31.632
  25     247.237  -200.161   -47.076   126.961   -28.339   -67.787
  26     -79.665   116.301   -36.636    10.378  -184.456   136.545
  27      17.022   154.303  -171.325    62.622    72.461  -150.257
  28     -33.438  -166.063   199.502   -78.564   169.205    46.411
  29     236.499  -241.572     5.073    77.474   -27.281    59.414
  30     -71.511   114.216   -42.704     1.113  -223.924   146.848
  31     -44.404   232.528  -188.124    48.735   -66.769  -129.359
  32    -123.425    29.885    93.540   -99.987   205.095    15.917
  33     196.944  -221.779    24.835    76.798   -66.194    57.677
  34    -215.325   138.321    77.003   -63.741  -103.139   147.518
  35      -9.504   153.331  -143.827    53.278    67.032  -164.271
  36    -108.747     8.683   100.064   -98.305   185.340   -34.997
  37     217.349  -236.948    19.599    62.792   -27.543    82.982
  38     -75.711    28.932    46.779   -17.300  -179.686   130.739
  39     -30.759   153.775  -123.016    52.321    63.887  -198.485
  40    -114.828    19.931    94.897  -105.772   203.005    26.525
  41     185.391  -218.957    33.566    63.091   -85.317    50.101
  42     -80.163    31.694    48.469   -10.873  -162.933   129.212
```

For an error bar it is repeated in LAK, on a 3×3×2 mesh of k-points. Its settings, its last cycles and its gradients are:

```
ENCUT = 600
LASPH = True
EDIFF = 8.4e-06
ISMEAR = 0
SIGMA = 0.03
METAGGA = LAK
LEFG = True

       N       E                     dE             d eps       ncg     rms          rms(c)
DAV:  10     0.108587095290E+04   -0.16260E-03   -0.81929E-05  5488   0.598E-02    0.298E-02
DAV:  11     0.108587083130E+04   -0.12160E-03   -0.28020E-05  4376   0.479E-02    0.664E-03
DAV:  12     0.108587083926E+04    0.79613E-05   -0.27965E-05  4184   0.317E-02
   1 F= 0.10858708E+04 E0= 0.10858708E+04  d E =-.646360E-17

Electric field gradients (V/A^2)
---------------------------------------------------------------------
 ion       V_xx      V_yy      V_zz      V_xy      V_xz      V_yz
---------------------------------------------------------------------
   1       0.068     1.252    -1.320     0.489     1.994     1.915
   2      -3.104    -2.693     5.797    -2.119    -4.599    -7.780
   3      -1.606    -2.364     3.971    -2.446    -1.809    -2.848
   4       1.081     2.333    -3.413     3.584     2.645     3.634
   5      -1.470    -0.403     1.873     5.779     1.187     1.252
   6      -2.820     2.853    -0.033     3.954     1.912     4.076
   7      -0.277    -0.073     0.350    -2.274    -1.417    -0.005
   8       1.074    -1.551     0.477    -4.632    -0.268    -1.322
   9      -1.950     2.125    -0.174    -4.673    -1.205    -2.262
  10       1.690    -2.444     0.753    -0.050    -2.152    -3.479
  11       2.416     1.410    -3.827    -0.765    -0.050    -0.122
  12       1.441    -4.205     2.764    -1.775    -1.996    -1.315
  13      -2.929    -2.098     5.027    -1.673    -1.272    -2.473
  14      -5.913    -2.900     8.813    -0.507     1.482    -4.251
  15       0.307     3.532    -3.839    13.441     8.011     4.749
  16       4.330     7.593   -11.923     9.526     5.888     9.613
  17       8.125     9.597   -17.722     2.246    10.540     6.046
  18       6.812     7.343   -14.154    -1.925    -0.435     1.333
  19       4.768   164.202  -168.970    47.185    90.357  -163.785
  20    -133.686   -39.747   173.433   -71.132   160.166   -16.324
  21     207.474  -209.122     1.649    94.965   -58.793    38.752
  22     -42.950    75.648   -32.699   -14.149  -206.991   143.883
  23     -24.370   156.923  -132.552    24.250    76.196  -167.279
  24    -127.481   -32.307   159.788   -69.658   178.932    31.274
  25     240.025  -192.044   -47.980   124.491   -37.239   -58.933
  26     -79.244   113.085   -33.841     6.632  -181.152   136.359
  27      13.234   153.647  -166.881    61.439    68.919  -148.874
  28     -34.973  -153.942   188.915   -73.755   168.628    37.196
  29     237.273  -237.402     0.129    77.491   -26.648    53.839
  30     -70.750   110.325   -39.575    -1.270  -218.145   146.327
  31     -50.950   228.556  -177.606    44.893   -55.101  -127.619
  32    -118.242    24.561    93.681   -97.152   203.756    14.365
  33     196.487  -214.961    18.474    77.922   -70.593    57.313
  34    -204.377   129.928    74.450   -59.211  -104.670   144.829
  35     -11.570   156.473  -144.903    51.863    59.928  -160.805
  36    -103.990     6.306    97.684   -92.902   187.428   -38.957
  37     215.917  -231.210    15.293    62.000   -28.354    79.468
  38     -77.130    24.230    52.900   -18.522  -173.994   133.603
  39     -38.357   160.432  -122.075    49.593    60.383  -192.559
  40    -110.415    15.204    95.211  -102.485   202.307    24.521
  41     183.915  -210.832    26.916    64.528   -89.059    48.768
  42     -82.553    27.404    55.149   -12.869  -159.165   132.361
```

At I12, atom 30 of the table, the tensor's principal values are 49.32, 257.96 and -307.28 V/Å². As 1 V/Å² is 10²⁰ V/m², Vzz = -30.728×10²¹ V/m², and η = |4.932 − (25.796)|/30.728 = 0.68. Its coupling is C_Q = eQVzz/h = 0.02418 × (-688) × (-30.728) = 511.183 MHz.

| Site | Atoms | Vzz (10²¹ V/m²) | η |
| --- | --- | --- | --- |
| Na1 | 1 | -0.327 ± 0.011 | 0.90 ± 0.01 |
| Cu1 | 1 | +1.059 ± 0.045 | 0.91 ± 0.10 |
| Cu2 | 1 | -0.619 ± 0.057 | 0.69 ± 0.15 |
| Cu3 | 1 | +0.752 ± 0.029 | 0.41 ± 0.07 |
| Cu4 | 1 | -0.651 ± 0.023 | 0.87 ± 0.19 |
| Cu5 | 1 | +0.774 ± 0.019 | 0.25 ± 0.03 |
| Cu6 | 1 | -0.355 ± 0.075 | 0.55 ± 0.28 |
| Zn1 | 1 | -0.520 ± 0.011 | 0.77 ± 0.02 |
| Zn2 | 1 | -0.566 ± 0.025 | 0.89 ± 0.04 |
| Zn3 | 1 | -0.488 ± 0.003 | 0.75 ± <0.01 |
| Zn4 | 1 | -0.384 ± 0.001 | 0.45 ± 0.03 |
| Zn5 | 1 | -0.491 ± 0.024 | 0.71 ± 0.07 |
| Zn6 | 1 | +0.572 ± 0.014 | 0.66 ± 0.02 |
| Ag1 | 1 | +0.964 ± 0.070 | 0.18 ± <0.01 |
| Ag2 | 1 | +1.830 ± 0.065 | 0.33 ± 0.03 |
| Ag3 | 1 | +1.889 ± 0.070 | 0.60 ± 0.04 |
| Ag4 | 1 | -1.970 ± 0.255 | 0.32 ± 0.06 |
| Ag5 | 1 | -1.262 ± 0.162 | 0.38 ± 0.10 |
| I1 | 1 | -28.001 ± 0.691 | 0.66 ± 0.03 |
| I2 | 1 | +24.791 ± 0.043 | 0.84 ± 0.05 |
| I3 | 1 | -24.765 ± 0.721 | 0.93 ± 0.05 |
| I4 | 1 | -27.740 ± 0.680 | 0.80 ± 0.05 |
| I5 | 1 | -24.365 ± 0.517 | 0.91 ± 0.05 |
| I6 | 1 | -24.911 ± 0.349 | 0.98 ± 0.01 |
| I7 | 1 | +28.686 ± 0.546 | 0.75 ± 0.06 |
| I8 | 1 | -27.052 ± 0.576 | 0.68 ± 0.03 |
| I9 | 1 | -25.975 ± 0.605 | 0.68 ± 0.03 |
| I10 | 1 | +28.849 ± 0.911 | 0.65 ± 0.05 |
| I11 | 1 | -26.834 ± 0.604 | 0.86 ± 0.05 |
| I12 | 1 | -30.728 ± 0.803 | 0.68 ± 0.03 |
| I13 | 1 | +28.229 ± 0.642 | 0.69 ± 0.07 |
| I14 | 1 | -27.604 ± 0.601 | 0.63 ± 0.04 |
| I15 | 1 | -25.267 ± 0.498 | 0.79 ± 0.05 |
| I16 | 1 | +28.482 ± 0.860 | 0.75 ± 0.01 |
| I17 | 1 | -24.592 ± 0.615 | 0.86 ± 0.05 |
| I18 | 1 | +23.749 ± 0.145 | 0.99 ± 0.05 |
| I19 | 1 | -27.093 ± 0.683 | 0.68 ± 0.03 |
| I20 | 1 | +24.172 ± 0.088 | 0.84 ± 0.06 |
| I21 | 1 | +25.838 ± 0.062 | 0.98 ± 0.07 |
| I22 | 1 | -27.543 ± 0.544 | 0.63 ± 0.04 |
| I23 | 1 | -24.334 ± 0.668 | 0.86 ± 0.06 |
| I24 | 1 | +22.777 ± 0.320 | 0.85 ± 0.06 |

| Site | Nucleus | C_Q (MHz) | Lines with no applied or hyperfine field (MHz) |
| --- | --- | --- | --- |
| Na1 | ²³Na | -0.821 ± 0.028 | 0.463 |
| Cu1 | ⁶³Cu | -5.63 ± 0.24 | 3.18 |
| Cu2 | ⁶³Cu | +3.30 ± 0.30 | 1.77 |
| Cu3 | ⁶³Cu | -4.00 ± 0.15 | 2.06 |
| Cu4 | ⁶³Cu | +3.46 ± 0.12 | 1.94 |
| Cu5 | ⁶³Cu | -4.12 ± 0.10 | 2.08 |
| Cu6 | ⁶³Cu | +1.89 ± 0.40 | 0.99 |
| Zn1 | ⁶⁷Zn | -1.54 ± 0.03 | 0.35, 0.42 |
| Zn2 | ⁶⁷Zn | -1.67 ± 0.07 | 0.41, 0.45 |
| Zn3 | ⁶⁷Zn | -1.44 ± 0.01 | 0.32, 0.40 |
| Zn4 | ⁶⁷Zn | -1.13 ± <0.01 | 0.20, 0.33 |
| Zn5 | ⁶⁷Zn | -1.45 ± 0.07 | 0.31, 0.40 |
| Zn6 | ⁶⁷Zn | +1.69 ± 0.04 | 0.35, 0.47 |
| I1 | ¹²⁷I | +465.8 ± 11.5 | 97.4, 130.3 |
| I2 | ¹²⁷I | -412.4 ± 0.7 | 97.6, 112.1 |
| I3 | ¹²⁷I | +412.0 ± 12.0 | 104.0, 110.2 |
| I4 | ¹²⁷I | +461.5 ± 11.3 | 106.6, 126.1 |
| I5 | ¹²⁷I | +405.3 ± 8.6 | 101.1, 108.8 |
| I6 | ¹²⁷I | +414.4 ± 5.8 | 108.0, 110.0 |
| I7 | ¹²⁷I | -477.2 ± 9.1 | 106.1, 131.6 |
| I8 | ¹²⁷I | +450.0 ± 9.6 | 95.4, 125.5 |
| I9 | ¹²⁷I | +432.1 ± 10.1 | 91.8, 120.5 |
| I10 | ¹²⁷I | -479.9 ± 15.2 | 99.5, 134.6 |
| I11 | ¹²⁷I | +446.4 ± 10.0 | 107.7, 120.7 |
| I12 | ¹²⁷I | +511.2 ± 13.4 | 108.2, 142.6 |
| I13 | ¹²⁷I | -469.6 ± 10.7 | 100.3, 130.7 |
| I14 | ¹²⁷I | +459.2 ± 10.0 | 94.0, 129.1 |
| I15 | ¹²⁷I | +420.3 ± 8.3 | 96.5, 115.0 |
| I16 | ¹²⁷I | -473.8 ± 14.3 | 105.4, 130.7 |
| I17 | ¹²⁷I | +409.1 ± 10.2 | 98.3, 110.8 |
| I18 | ¹²⁷I | -395.1 ± 2.4 | 104.0, 104.6 |
| I19 | ¹²⁷I | +450.7 ± 11.4 | 95.3, 125.8 |
| I20 | ¹²⁷I | -402.1 ± 1.5 | 95.3, 109.2 |
| I21 | ¹²⁷I | -429.8 ± 1.0 | 112.2, 114.1 |
| I22 | ¹²⁷I | +458.2 ± 9.0 | 93.5, 128.9 |
| I23 | ¹²⁷I | +404.8 ± 11.1 | 97.8, 109.5 |
| I24 | ¹²⁷I | -378.9 ± 5.3 | 90.5, 102.7 |

### NaZn6Cu6Ag5I24, polymorph F2, ordering F2-199

Within 0.02 Å its space group is P1, and its cell of 42 atoms has these vectors in Å, which fix x, y and z: a₁ = (11.4936, 0.0188, 0.0287); a₂ = (-3.2786, 10.9530, -0.0179); a₃ = (-3.2486, -4.3925, 10.9198). Each atom's number in VASP's tables for this cell (a supercell has its own), its site and its fractional coordinates are:

```
  1 Na1   0.67250 0.34185 0.50940
  2 Cu1   0.08241 0.41186 0.62986
  3 Cu2   0.00062 0.99843 0.00479
  4 Cu3   0.32628 0.66576 0.99831
  5 Cu4   0.99641 0.99644 0.49544
  6 Cu5   0.74984 0.75464 0.12624
  7 Cu6   0.09037 0.41227 0.12118
  8 Zn1   0.49390 0.50662 0.76208
  9 Zn2   0.15960 0.82932 0.24624
 10 Zn3   0.49336 0.50391 0.23210
 11 Zn4   0.84682 0.16506 0.25245
 12 Zn5   0.15596 0.82374 0.75064
 13 Zn6   0.84414 0.16097 0.75501
 14 Ag1   0.74817 0.74415 0.62338
 15 Ag2   0.41470 0.08019 0.63138
 16 Ag3   0.68239 0.33707 0.00713
 17 Ag4   0.31818 0.65904 0.49633
 18 Ag5   0.41299 0.08715 0.12231
 19 I1    0.53741 0.71496 0.70367
 20 I2    0.71417 0.55660 0.93568
 21 I3    0.96186 0.78555 0.82832
 22 I4    0.09600 0.61112 0.56090
 23 I5    0.89892 0.38310 0.72065
 24 I6    0.04878 0.20153 0.94122
 25 I7    0.28459 0.45536 0.81757
 26 I8    0.43326 0.30206 0.56690
 27 I9    0.18848 0.03101 0.68935
 28 I10   0.36986 0.86196 0.92378
 29 I11   0.63746 0.10591 0.81534
 30 I12   0.78964 0.96558 0.55368
 31 I13   0.53916 0.71610 0.17952
 32 I14   0.71014 0.54892 0.40430
 33 I15   0.95360 0.78910 0.30979
 34 I16   0.12283 0.61979 0.06268
 35 I17   0.90147 0.38150 0.20503
 36 I18   0.04838 0.20971 0.44504
 37 I19   0.29333 0.44176 0.29966
 38 I20   0.44268 0.29687 0.04173
 39 I21   0.19814 0.04382 0.19697
 40 I22   0.37695 0.87389 0.41919
 41 I23   0.63583 0.10775 0.30384
 42 I24   0.79350 0.95757 0.06114
```

(This table is printed above, under “NMR shieldings of NaZn6Cu6Ag5I24, polymorph F2”.)

The main run is in r²SCAN, on a 3×3×2 mesh of k-points. Its settings, its last cycles and its gradients are:

```
ENCUT = 600
LASPH = True
EDIFF = 8.4e-06
ISMEAR = 0
SIGMA = 0.03
METAGGA = R2SCAN
LEFG = True

       N       E                     dE             d eps       ncg     rms          rms(c)
DAV:   9    -0.828302092478E+03    0.20758E-04   -0.20895E-04  6776   0.121E-01    0.220E-02
DAV:  10    -0.828302084126E+03    0.83522E-05   -0.84261E-05  5576   0.492E-02    0.186E-02
DAV:  11    -0.828302083693E+03    0.43347E-06   -0.79643E-06  3336   0.214E-02
   1 F= -.82830208E+03 E0= -.82830208E+03  d E =-.151492E-17

Electric field gradients (V/A^2)
---------------------------------------------------------------------
 ion       V_xx      V_yy      V_zz      V_xy      V_xz      V_yz
---------------------------------------------------------------------
   1      -1.074     1.984    -0.910     1.404     0.475     2.419
   2       0.793     0.077    -0.870    -3.021     0.065    -1.158
   3      -1.722     2.454    -0.732     3.080     2.203     4.884
   4       1.083     1.045    -2.128     3.442     2.926     2.905
   5      -0.819     0.971    -0.151     5.975     5.454     5.035
   6       0.731    -3.243     2.511    -4.369    -2.888    -3.904
   7       0.148    -1.240     1.092    -1.963    -3.935    -4.175
   8      -1.637    -0.181     1.818    -4.906    -2.368    -3.446
   9      -5.231    -1.910     7.142     4.340    -2.880    -2.331
  10       1.605    -3.199     1.594    -5.061    -1.802    -0.884
  11       1.604    -0.130    -1.474    -5.872    -0.257    -3.382
  12      -2.327     1.750     0.577     1.394    -1.070     0.859
  13       5.579    -1.642    -3.937    -3.729    -0.937    -2.746
  14       3.056    11.774   -14.831    -7.090     4.153     2.470
  15      -7.985     1.984     6.001     3.590    -6.772    -1.831
  16      -9.216     6.052     3.164    14.729    -8.084     0.806
  17      -2.918     7.325    -4.407     0.389     8.046    10.111
  18      -4.503    -6.939    11.443    -0.562    -4.283     4.806
  19      -6.616   135.147  -128.531    53.698    56.263  -179.777
  20     -82.028   -31.611   113.639   -96.560   204.800    32.066
  21     181.752  -225.809    44.058    59.935   -79.247    61.289
  22     -81.673   100.578   -18.905    -8.215  -171.804   130.159
  23     -22.115   237.556  -215.441    61.884   -62.527  -120.696
  24    -170.442    37.096   133.346   -92.191   190.967    16.019
  25     215.187  -236.646    21.460    88.110   -34.769    70.722
  26    -202.706   112.898    89.808   -68.755  -106.995   142.561
  27     -21.101   159.589  -138.487    22.066    96.476  -188.047
  28    -107.739    13.072    94.667   -83.517   201.904   -31.676
  29     220.765  -205.056   -15.709    71.164   -42.401    45.399
  30     -74.876    15.798    59.078     9.749  -185.316   133.843
  31      32.373   153.112  -185.485    71.334    99.395  -160.922
  32     -19.879  -184.592   204.471   -82.296   167.072    42.463
  33     234.046  -266.666    32.620    48.693   -54.620    76.773
  34     -58.132   119.291   -61.159   -14.185  -230.489   129.006
  35     -15.505   165.828  -150.323    59.924    65.378  -165.495
  36    -188.555    26.083   162.472  -107.703   174.611    17.092
  37     194.938  -205.547    10.609   104.626   -66.675    19.679
  38     -62.433    75.104   -12.671   -28.059  -151.894   130.595
  39     -24.510   167.031  -142.521    31.110    79.362  -150.513
  40     -71.936   -27.799    99.735   -51.217   183.557   -15.796
  41     283.376  -210.507   -72.869   115.272    12.903   -54.159
  42     -92.466    87.102     5.363    24.386  -180.968   141.998
```

For an error bar it is repeated in LAK, on a 3×3×2 mesh of k-points. Its settings, its last cycles and its gradients are:

```
ENCUT = 600
LASPH = True
EDIFF = 8.4e-06
ISMEAR = 0
SIGMA = 0.03
METAGGA = LAK
LEFG = True

       N       E                     dE             d eps       ncg     rms          rms(c)
DAV:  10     0.108592141750E+04   -0.13458E-03   -0.69735E-05  4928   0.479E-02    0.337E-02
DAV:  11     0.108592124613E+04   -0.17137E-03   -0.42372E-05  5120   0.435E-02    0.859E-03
DAV:  12     0.108592125272E+04    0.65913E-05   -0.10461E-05  3328   0.354E-02
   1 F= 0.10859213E+04 E0= 0.10859213E+04  d E =-.442739E-14

Electric field gradients (V/A^2)
---------------------------------------------------------------------
 ion       V_xx      V_yy      V_zz      V_xy      V_xz      V_yz
---------------------------------------------------------------------
   1      -1.020     1.945    -0.925     1.357     0.433     2.366
   2       1.253     0.260    -1.512    -2.281     0.350    -1.173
   3      -1.562     2.138    -0.576     2.823     2.206     4.856
   4       1.003     1.010    -2.013     3.077     2.933     2.771
   5      -0.564     0.723    -0.158     6.042     5.630     4.897
   6       0.556    -3.251     2.695    -4.310    -2.730    -3.584
   7       0.461    -1.459     0.998    -1.475    -3.700    -4.179
   8      -1.758    -0.192     1.950    -5.097    -2.473    -3.376
   9      -5.269    -2.053     7.322     4.236    -2.761    -2.502
  10       1.623    -3.384     1.761    -5.215    -1.809    -0.812
  11       1.800    -0.144    -1.656    -5.894    -0.410    -3.504
  12      -2.442     1.803     0.638     1.276    -1.066     0.693
  13       5.718    -1.637    -4.082    -3.739    -1.119    -2.847
  14       2.943    13.546   -16.489    -7.033     4.709     3.381
  15      -9.288     3.181     6.107     4.332    -7.269    -1.219
  16      -9.732     6.368     3.364    15.469    -9.846     0.680
  17      -3.671     8.148    -4.477    -0.386     8.690    10.214
  18      -5.115    -7.256    12.371    -0.239    -4.041     6.057
  19     -14.946   140.844  -125.898    52.018    52.589  -176.502
  20     -74.217   -41.129   115.345   -94.773   203.962    33.809
  21     180.702  -218.453    37.751    60.318   -82.346    60.863
  22     -85.664   100.611   -14.946   -11.937  -167.324   129.907
  23     -22.831   231.023  -208.192    58.966   -54.085  -120.059
  24    -166.318    32.625   133.693   -89.734   189.295    14.303
  25     214.916  -231.294    16.378    87.635   -35.611    68.566
  26    -187.602    99.354    88.248   -64.108  -107.237   142.669
  27     -28.874   162.585  -133.711    18.889    95.108  -182.557
  28    -101.764    10.537    91.227   -78.548   203.075   -36.634
  29     220.558  -199.018   -21.540    74.434   -45.428    39.483
  30     -71.301     8.365    62.936     8.456  -180.420   137.035
  31      27.158   153.477  -180.635    70.243    95.484  -159.795
  32     -21.236  -173.346   194.583   -77.685   167.427    33.530
  33     232.815  -261.416    28.601    47.152   -54.355    74.182
  34     -56.343   116.053   -59.709   -16.166  -226.078   128.681
  35     -18.238   170.452  -152.214    58.728    59.323  -162.281
  36    -183.991    22.020   161.971  -104.687   172.452    14.900
  37     195.013  -200.049     5.036   107.345   -64.334    13.998
  38     -65.165    70.851    -5.686   -31.519  -148.262   134.649
  39     -31.702   169.540  -137.838    27.932    79.753  -146.279
  40     -62.159   -33.672    95.831   -48.518   184.912   -17.627
  41     275.032  -202.821   -72.211   113.079     3.351   -46.405
  42     -91.269    83.509     7.760    21.493  -176.733   142.723
```

At I23, atom 41 of the table, the tensor's principal values are -55.69, -253.27 and 308.96 V/Å². As 1 V/Å² is 10²⁰ V/m², Vzz = 30.896×10²¹ V/m², and η = |-5.569 − (-25.327)|/30.896 = 0.64. Its coupling is C_Q = eQVzz/h = 0.02418 × (-688) × (30.896) = -513.975 MHz.

| Site | Atoms | Vzz (10²¹ V/m²) | η |
| --- | --- | --- | --- |
| Na1 | 1 | +0.379 ± 0.010 | 0.25 ± 0.02 |
| Cu1 | 1 | +0.363 ± 0.032 | 0.63 ± 0.21 |
| Cu2 | 1 | +0.755 ± 0.027 | 0.13 ± 0.04 |
| Cu3 | 1 | +0.648 ± 0.039 | 0.27 ± 0.06 |
| Cu4 | 1 | +1.101 ± 0.006 | 0.15 ± 0.01 |
| Cu5 | 1 | -0.824 ± 0.029 | 0.16 ± 0.02 |
| Cu6 | 1 | -0.677 ± 0.039 | 0.57 ± 0.09 |
| Zn1 | 1 | -0.762 ± 0.022 | 0.26 ± 0.03 |
| Zn2 | 1 | +0.883 ± 0.015 | 0.88 ± 0.04 |
| Zn3 | 1 | -0.675 ± 0.023 | 0.52 ± 0.01 |
| Zn4 | 1 | +0.718 ± 0.009 | 0.87 ± 0.03 |
| Zn5 | 1 | -0.320 ± 0.001 | 0.47 ± 0.05 |
| Zn6 | 1 | +0.716 ± 0.012 | 0.81 ± 0.03 |
| Ag1 | 1 | -1.634 ± 0.201 | 0.93 ± 0.07 |
| Ag2 | 1 | -1.127 ± 0.171 | 0.77 ± 0.20 |
| Ag3 | 1 | -2.048 ± 0.172 | 0.57 ± <0.01 |
| Ag4 | 1 | -1.446 ± 0.105 | 0.99 ± 0.08 |
| Ag5 | 1 | +1.364 ± 0.123 | 0.20 ± 0.03 |
| I1 | 1 | -24.317 ± 0.699 | 0.88 ± 0.08 |
| I2 | 1 | -25.506 ± 0.455 | 0.92 ± 0.05 |
| I3 | 1 | -25.257 ± 0.602 | 0.74 ± 0.05 |
| I4 | 1 | -24.382 ± 0.532 | 0.84 ± 0.05 |
| I5 | 1 | +28.628 ± 0.791 | 0.78 ± 0.02 |
| I6 | 1 | -28.760 ± 0.559 | 0.59 ± 0.03 |
| I7 | 1 | -27.287 ± 0.561 | 0.71 ± 0.04 |
| I8 | 1 | +27.623 ± 0.756 | 0.73 ± 0.06 |
| I9 | 1 | -26.733 ± 0.812 | 0.89 ± 0.05 |
| I10 | 1 | -24.439 ± 0.147 | 0.98 ± 0.01 |
| I11 | 1 | +23.718 ± 0.186 | 0.93 ± 0.07 |
| I12 | 1 | +24.087 ± 0.093 | 0.97 ± 0.05 |
| I13 | 1 | -29.330 ± 0.637 | 0.52 ± 0.03 |
| I14 | 1 | +29.354 ± 0.754 | 0.68 ± 0.06 |
| I15 | 1 | -29.215 ± 0.618 | 0.71 ± 0.03 |
| I16 | 1 | -30.657 ± 0.624 | 0.66 ± 0.02 |
| I17 | 1 | -25.106 ± 0.487 | 0.91 ± 0.05 |
| I18 | 1 | -29.572 ± 0.658 | 0.61 ± 0.03 |
| I19 | 1 | +23.676 ± 0.059 | 1.00 ± 0.05 |
| I20 | 1 | +21.934 ± 0.393 | 0.90 ± 0.08 |
| I21 | 1 | -23.771 ± 0.579 | 0.92 ± 0.05 |
| I22 | 1 | +22.325 ± 0.137 | 0.76 ± 0.06 |
| I23 | 1 | +30.896 ± 0.839 | 0.64 ± 0.04 |
| I24 | 1 | -26.500 ± 0.602 | 0.71 ± 0.04 |

| Site | Nucleus | C_Q (MHz) | Lines with no applied or hyperfine field (MHz) |
| --- | --- | --- | --- |
| Na1 | ²³Na | +0.954 ± 0.025 | 0.482 |
| Cu1 | ⁶³Cu | -1.93 ± 0.17 | 1.03 |
| Cu2 | ⁶³Cu | -4.01 ± 0.14 | 2.01 |
| Cu3 | ⁶³Cu | -3.45 ± 0.21 | 1.74 |
| Cu4 | ⁶³Cu | -5.86 ± 0.03 | 2.94 |
| Cu5 | ⁶³Cu | +4.38 ± 0.15 | 2.20 |
| Cu6 | ⁶³Cu | +3.60 ± 0.21 | 1.90 |
| Zn1 | ⁶⁷Zn | -2.25 ± 0.07 | 0.36, 0.67 |
| Zn2 | ⁶⁷Zn | +2.61 ± 0.04 | 0.64, 0.70 |
| Zn3 | ⁶⁷Zn | -1.99 ± 0.07 | 0.38, 0.57 |
| Zn4 | ⁶⁷Zn | +2.12 ± 0.03 | 0.51, 0.57 |
| Zn5 | ⁶⁷Zn | -0.943 ± 0.003 | 0.172, 0.272 |
| Zn6 | ⁶⁷Zn | +2.11 ± 0.04 | 0.49, 0.58 |
| I1 | ¹²⁷I | +404.5 ± 11.6 | 98.7, 109.1 |
| I2 | ¹²⁷I | +424.3 ± 7.6 | 106.6, 113.7 |
| I3 | ¹²⁷I | +420.2 ± 10.0 | 93.0, 116.0 |
| I4 | ¹²⁷I | +405.6 ± 8.9 | 96.4, 110.1 |
| I5 | ¹²⁷I | -476.2 ± 13.2 | 108.5, 130.6 |
| I6 | ¹²⁷I | +478.4 ± 9.3 | 95.2, 135.4 |
| I7 | ¹²⁷I | +453.9 ± 9.3 | 98.6, 125.9 |
| I8 | ¹²⁷I | -459.5 ± 12.6 | 101.1, 127.1 |
| I9 | ¹²⁷I | +444.7 ± 13.5 | 109.2, 119.8 |
| I10 | ¹²⁷I | +406.6 ± 2.4 | 106.1, 107.9 |
| I11 | ¹²⁷I | -394.6 ± 3.1 | 99.9, 105.5 |
| I12 | ¹²⁷I | -400.7 ± 1.5 | 103.6, 106.6 |
| I13 | ¹²⁷I | +487.9 ± 10.6 | 92.1, 139.7 |
| I14 | ¹²⁷I | -488.3 ± 12.5 | 103.6, 136.2 |
| I15 | ¹²⁷I | +486.0 ± 10.3 | 105.1, 134.9 |
| I16 | ¹²⁷I | +510.0 ± 10.4 | 106.3, 142.8 |
| I17 | ¹²⁷I | +417.7 ± 8.1 | 104.3, 112.0 |
| I18 | ¹²⁷I | +491.9 ± 10.9 | 99.0, 138.8 |
| I19 | ¹²⁷I | -393.9 ± 1.0 | 104.0, 104.3 |
| I20 | ¹²⁷I | -364.9 ± 6.5 | 90.1, 98.1 |
| I21 | ¹²⁷I | +395.5 ± 9.6 | 99.2, 106.0 |
| I22 | ¹²⁷I | -371.4 ± 2.3 | 83.1, 102.3 |
| I23 | ¹²⁷I | -514.0 ± 14.0 | 105.7, 144.3 |
| I24 | ¹²⁷I | +440.8 ± 10.0 | 95.6, 122.3 |

### ZnCu2I4, a competing phase

Within 0.02 Å its space group is I-42m, and its cell of 7 atoms has these vectors in Å, which fix x, y and z: a₁ = (-6.0007, 0.0000, 0.0000); a₂ = (0.0000, 6.0007, 0.0000); a₃ = (3.0003, -3.0003, -5.8985). Each atom's number in VASP's tables for this cell (a supercell has its own), its site and its fractional coordinates are:

```
  1 Cu1   0.25000 0.75000 0.50000
  2 Cu1   0.75000 0.25000 0.50000
  3 Zn1   0.00000 0.00000 0.00000
  4 I1    0.13327 0.13327 0.75278
  5 I1    0.86673 0.38049 0.24722
  6 I1    0.61951 0.61951 0.75278
  7 I1    0.38049 0.86673 0.24722
```

(This table is printed above, under “NMR shieldings of NaZn6Cu6Ag5I24, polymorph F2”.)

The main run is in r²SCAN, on a 5×5×4 mesh of k-points. Its settings, its last cycles and its gradients are:

```
ENCUT = 600
LASPH = True
EDIFF = 1.4e-06
ISMEAR = 0
SIGMA = 0.03
METAGGA = R2SCAN
LEFG = True

       N       E                     dE             d eps       ncg     rms          rms(c)
DAV:   7    -0.131694511181E+03   -0.33140E-04   -0.54357E-04  4372   0.214E-01    0.541E-02
DAV:   8    -0.131694535385E+03   -0.24204E-04   -0.26097E-05  4804   0.384E-02    0.102E-02
DAV:   9    -0.131694536013E+03   -0.62845E-06   -0.18918E-06  2016   0.262E-02
   1 F= -.13169454E+03 E0= -.13169454E+03  d E =-.158787E-34

Electric field gradients (V/A^2)
---------------------------------------------------------------------
 ion       V_xx      V_yy      V_zz      V_xy      V_xz      V_yz
---------------------------------------------------------------------
   1      -0.247    -0.247     0.494     0.000     0.005    -0.005
   2      -0.247    -0.247     0.494     0.000     0.005    -0.005
   3      -0.820    -0.820     1.640     0.000     0.000    -0.000
   4      11.937    11.937   -23.874    28.312  -174.022   174.022
   5      11.937    11.937   -23.874   -28.312  -174.022  -174.022
   6      11.937    11.937   -23.874    28.312   174.022  -174.022
   7      11.937    11.937   -23.874   -28.312   174.022   174.022
```

For an error bar it is repeated in LAK, on a 5×5×4 mesh of k-points. Its settings, its last cycles and its gradients are:

```
ENCUT = 600
LASPH = True
EDIFF = 1.4e-06
ISMEAR = 0
SIGMA = 0.03
METAGGA = LAK
LEFG = True

       N       E                     dE             d eps       ncg     rms          rms(c)
DAV:  10     0.168788332835E+03    0.93175E-05   -0.21846E-06  1880   0.225E-02    0.401E-03
DAV:  11     0.168788329629E+03   -0.32067E-05   -0.31222E-06  2164   0.223E-02    0.261E-03
DAV:  12     0.168788329531E+03   -0.98073E-07   -0.93626E-07  1796   0.172E-02
   1 F= 0.16878833E+03 E0= 0.16878833E+03  d E =-.457755E-28

Electric field gradients (V/A^2)
---------------------------------------------------------------------
 ion       V_xx      V_yy      V_zz      V_xy      V_xz      V_yz
---------------------------------------------------------------------
   1      -0.184    -0.184     0.367     0.000     0.005    -0.005
   2      -0.184    -0.184     0.367     0.000     0.005    -0.005
   3      -1.068    -1.068     2.136     0.000     0.000    -0.000
   4      11.274    11.274   -22.549    22.943  -172.494   172.494
   5      11.274    11.274   -22.549   -22.943  -172.494  -172.494
   6      11.274    11.274   -22.549    22.943   172.494  -172.494
   7      11.274    11.274   -22.549   -22.943   172.494   172.494
```

At I1, atom 4 of the table, the tensor's principal values are 40.25, 226.01 and -266.26 V/Å². As 1 V/Å² is 10²⁰ V/m², Vzz = -26.626×10²¹ V/m², and η = |4.025 − (22.601)|/26.626 = 0.70. Its coupling is C_Q = eQVzz/h = 0.02418 × (-688) × (-26.626) = 442.939 MHz.

| Site | Atoms | Vzz (10²¹ V/m²) | η |
| --- | --- | --- | --- |
| Cu1 | 2 | +0.049 ± 0.013 | 0.00 ± <0.01 |
| Zn1 | 1 | +0.164 ± 0.050 | 0.00 ± <0.01 |
| I1 | 4 | -26.626 ± 0.514 | 0.70 ± 0.04 |

| Site | Nucleus | C_Q (MHz) | Lines with no applied or hyperfine field (MHz) |
| --- | --- | --- | --- |
| Cu1 | ⁶³Cu | -0.263 ± 0.068 | 0.131 |
| Zn1 | ⁶⁷Zn | +0.484 ± 0.146 | 0.073, 0.145 |
| I1 | ¹²⁷I | +442.9 ± 8.6 | 95.0, 123.2 |

### ZnAg2I4, a competing phase

Within 0.02 Å its space group is I-4, and its cell of 7 atoms has these vectors in Å, which fix x, y and z: a₁ = (-6.2501, 0.0000, 0.0000); a₂ = (0.0000, 6.2501, 0.0000); a₃ = (3.1250, -3.1250, -6.1787). Each atom's number in VASP's tables for this cell (a supercell has its own), its site and its fractional coordinates are:

```
  1 Zn1   0.50000 0.50000 0.00000
  2 Ag1   0.25000 0.75000 0.50000
  3 Ag2   0.00000 0.00000 0.00000
  4 I1    0.84305 0.37291 0.25644
  5 I1    0.62709 0.58662 0.74356
  6 I1    0.41338 0.88353 0.25644
  7 I1    0.11647 0.15695 0.74356
```

(This table is printed above, under “NMR shieldings of NaZn6Cu6Ag5I24, polymorph F2”.)

The main run is in r²SCAN, on a 4×4×4 mesh of k-points. Its settings, its last cycles and its gradients are:

```
ENCUT = 600
LASPH = True
EDIFF = 1.4e-06
ISMEAR = 0
SIGMA = 0.03
METAGGA = R2SCAN
LEFG = True

       N       E                     dE             d eps       ncg     rms          rms(c)
DAV:   8    -0.149017132277E+03   -0.55076E-05   -0.13628E-05  1848   0.498E-02    0.379E-02
DAV:   9    -0.149017137013E+03   -0.47356E-05   -0.53858E-06  1432   0.558E-02    0.933E-03
DAV:  10    -0.149017137611E+03   -0.59805E-06   -0.13554E-05  1696   0.196E-02
   1 F= -.14901714E+03 E0= -.14901714E+03  d E =-.660677E-11

Electric field gradients (V/A^2)
---------------------------------------------------------------------
 ion       V_xx      V_yy      V_zz      V_xy      V_xz      V_yz
---------------------------------------------------------------------
   1       2.282     2.282    -4.564     0.000     0.001    -0.001
   2      -2.249    -2.249     4.498    -0.000    -0.001     0.001
   3     -10.202   -10.202    20.405    -0.000    -0.001     0.001
   4     -10.344     4.600     5.744   163.100   161.020    14.431
   5       4.600   -10.344     5.744  -163.099   -14.431   161.020
   6     -10.344     4.600     5.744   163.100  -161.020   -14.431
   7       4.600   -10.344     5.744  -163.099    14.431  -161.020
```

For an error bar it is repeated in LAK, on a 4×4×4 mesh of k-points. Its settings, its last cycles and its gradients are:

```
ENCUT = 600
LASPH = True
EDIFF = 1.4e-06
ISMEAR = 0
SIGMA = 0.03
METAGGA = LAK
LEFG = True

       N       E                     dE             d eps       ncg     rms          rms(c)
DAV:  16     0.203750887661E+03   -0.28367E-05   -0.45628E-07   992   0.119E-02    0.103E-02
DAV:  17     0.203750882591E+03   -0.50694E-05   -0.66421E-07   984   0.167E-02    0.944E-03
DAV:  18     0.203750881338E+03   -0.12530E-05   -0.79682E-07   976   0.219E-02
   1 F= 0.20375088E+03 E0= 0.20375088E+03  d E =-.953370E-23

Electric field gradients (V/A^2)
---------------------------------------------------------------------
 ion       V_xx      V_yy      V_zz      V_xy      V_xz      V_yz
---------------------------------------------------------------------
   1       2.386     2.386    -4.772     0.000     0.001    -0.001
   2      -3.036    -3.036     6.072    -0.000    -0.002     0.002
   3     -10.506   -10.506    21.012    -0.000    -0.002     0.002
   4     -10.709     4.172     6.537   161.341   158.983    21.858
   5       4.172   -10.709     6.537  -161.341   -21.858   158.983
   6     -10.709     4.172     6.537   161.341  -158.983   -21.858
   7       4.172   -10.709     6.537  -161.341    21.858  -158.983
```

At I1, atom 4 of the table, the tensor's principal values are -9.25, -225.06 and 234.31 V/Å². As 1 V/Å² is 10²⁰ V/m², Vzz = 23.431×10²¹ V/m², and η = |-0.925 − (-22.506)|/23.431 = 0.92. Its coupling is C_Q = eQVzz/h = 0.02418 × (-688) × (23.431) = -389.787 MHz.

| Site | Atoms | Vzz (10²¹ V/m²) | η |
| --- | --- | --- | --- |
| Zn1 | 1 | -0.456 ± 0.021 | 0.00 ± <0.01 |
| Ag1 | 1 | +0.450 ± 0.157 | 0.00 ± <0.01 |
| Ag2 | 1 | +2.041 ± 0.061 | 0.00 ± <0.01 |
| I1 | 4 | +23.431 ± 0.124 | 0.92 ± 0.06 |

| Site | Nucleus | C_Q (MHz) | Lines with no applied or hyperfine field (MHz) |
| --- | --- | --- | --- |
| Zn1 | ⁶⁷Zn | -1.35 ± 0.06 | 0.20, 0.40 |
| I1 | ¹²⁷I | -389.8 ± 2.1 | 97.8, 104.4 |

### NaI, a competing phase

Within 0.02 Å its space group is Fm-3m, and its cell of 2 atoms has these vectors in Å, which fix x, y and z: a₁ = (0.0000, 3.1948, 3.1948); a₂ = (3.1948, 0.0000, 3.1948); a₃ = (3.1948, 3.1948, 0.0000). Each atom's number in VASP's tables for this cell (a supercell has its own), its site and its fractional coordinates are:

```
  1 Na1   0.50000 0.50000 0.50000
  2 I1    0.00000 0.00000 0.00000
```

| Site | Atoms in the cell | Neighbours (within 1.2 times either atom's nearest, as they are or scaled by covalent radii, with no atom but hydrogen between; a cation among anions lists only those) |
| --- | --- | --- |
| Na1 | 1 | 6 I at 3.19 Å |
| I1 | 1 | 6 Na at 3.19 Å |

The main run is in r²SCAN, on a 6×6×6 mesh of k-points. Its settings, its last cycles and its gradients are:

```
ENCUT = 600
LASPH = True
EDIFF = 4e-07
ISMEAR = 0
SIGMA = 0.03
METAGGA = R2SCAN
LEFG = True

       N       E                     dE             d eps       ncg     rms          rms(c)
DAV:   6    -0.310833880575E+02    0.35355E-04   -0.36719E-06   672   0.167E-02    0.853E-03
DAV:   7    -0.310833787275E+02    0.93300E-05   -0.35365E-07   624   0.684E-03    0.178E-03
DAV:   8    -0.310833785611E+02    0.16640E-06   -0.10771E-08   352   0.962E-04
   1 F= -.31083379E+02 E0= -.31083379E+02  d E =-.615507E-20

Electric field gradients (V/A^2)
---------------------------------------------------------------------
 ion       V_xx      V_yy      V_zz      V_xy      V_xz      V_yz
---------------------------------------------------------------------
   1       0.000     0.000    -0.000     0.000     0.000     0.000
   2      -0.000    -0.000     0.000    -0.000    -0.000    -0.000
```

For an error bar it is repeated in LAK, on a 6×6×6 mesh of k-points. Its settings, its last cycles and its gradients are:

```
ENCUT = 600
LASPH = True
EDIFF = 4e-07
ISMEAR = 0
SIGMA = 0.03
METAGGA = LAK
LEFG = True

       N       E                     dE             d eps       ncg     rms          rms(c)
DAV:   9     0.299524242834E+02    0.78073E-05   -0.60472E-08   480   0.184E-03    0.158E-03
DAV:  10     0.299524225187E+02   -0.17647E-05   -0.47620E-09   328   0.535E-04    0.746E-04
DAV:  11     0.299524228906E+02    0.37185E-06   -0.74719E-10   328   0.295E-04
   1 F= 0.29952423E+02 E0= 0.29952423E+02  d E =-.652970E-11

Electric field gradients (V/A^2)
---------------------------------------------------------------------
 ion       V_xx      V_yy      V_zz      V_xy      V_xz      V_yz
---------------------------------------------------------------------
   1       0.000     0.000    -0.000     0.000     0.000     0.000
   2      -0.000    -0.000     0.000     0.000     0.000     0.000
```

Every gradient is under 0.005×10²¹ V/m², which is the numerical noise.

| Site | Atoms | Vzz (10²¹ V/m²) | η |
| --- | --- | --- | --- |
| Na1 | 1 | +0.000 ± <0.001 | none |
| I1 | 1 | +0.000 ± <0.001 | none |

### ZnI2, a competing phase

Within 0.02 Å its space group is I41/acd, and its cell of 48 atoms has these vectors in Å, which fix x, y and z: a₁ = (-12.2088, 0.0000, 0.0000); a₂ = (0.0000, 12.2088, 0.0000); a₃ = (6.1044, -6.1044, -11.8001). Each atom's number in VASP's tables for this cell (a supercell has its own), its site and its fractional coordinates are:

(This output is printed above, under “NMR shieldings of NaZn6Cu6Ag5I24, polymorph F2”.)

(This table is printed above, under “NMR shieldings of NaZn6Cu6Ag5I24, polymorph F2”.)

The main run is in r²SCAN, on a 2×2×2 mesh of k-points. Its settings, its last cycles and its gradients are:

```
ENCUT = 600
LASPH = True
EDIFF = 9.6e-06
ISMEAR = 0
SIGMA = 0.03
METAGGA = R2SCAN
LEFG = True

       N       E                     dE             d eps       ncg     rms          rms(c)
DAV:   7    -0.961889256826E+03   -0.73097E-04   -0.47671E-04  2448   0.135E-01    0.448E-02
DAV:   8    -0.961889275496E+03   -0.18670E-04   -0.17588E-04  2776   0.398E-02    0.551E-02
DAV:   9    -0.961889284092E+03   -0.85963E-05   -0.50248E-06  1288   0.111E-02
   1 F= -.96188928E+03 E0= -.96188928E+03  d E =-.336096E-12

Electric field gradients (V/A^2)
---------------------------------------------------------------------
 ion       V_xx      V_yy      V_zz      V_xy      V_xz      V_yz
---------------------------------------------------------------------
   1       0.632    -0.149    -0.483    -2.877    -7.788     1.455
   2      -0.149     0.632    -0.483    -2.877    -1.455     7.788
   3      -0.149     0.632    -0.483    -2.877     1.457    -7.791
   4       0.632    -0.148    -0.483     2.877     7.790     1.454
   5       0.632    -0.148    -0.483     2.877    -7.789    -1.456
   6      -0.148     0.632    -0.483     2.877    -1.454    -7.790
   7      -0.148     0.632    -0.483     2.877     1.456     7.789
   8       0.632    -0.149    -0.483    -2.877     7.791    -1.457
   9       0.632    -0.148    -0.484    -2.877    -7.789     1.454
  10      -0.148     0.632    -0.484    -2.877    -1.454     7.789
  11      -0.148     0.632    -0.484    -2.877     1.456    -7.790
  12       0.632    -0.149    -0.483     2.877     7.791     1.455
  13       0.632    -0.149    -0.483     2.877    -7.788    -1.457
  14      -0.149     0.632    -0.483     2.877    -1.455    -7.791
  15      -0.149     0.632    -0.483     2.877     1.457     7.788
  16       0.632    -0.148    -0.484    -2.877     7.790    -1.456
  17     -52.612    96.515   -43.903     3.306  -356.446     8.585
  18      96.515   -52.612   -43.903    -3.306    -8.585  -356.446
  19      96.515   -52.612   -43.903    -3.306     8.585   356.446
  20     -52.612    96.515   -43.903    -3.306   356.446     8.585
  21     -52.612    96.515   -43.903    -3.306  -356.446    -8.585
  22      96.515   -52.612   -43.903     3.306    -8.585   356.446
  23      96.515   -52.612   -43.903     3.306     8.585  -356.446
  24     -52.612    96.515   -43.903     3.306   356.446    -8.585
  25     -52.612    96.515   -43.903     3.306  -356.446     8.585
  26      96.515   -52.612   -43.903    -3.306    -8.585  -356.446
  27      96.515   -52.612   -43.903    -3.306     8.585   356.446
  28     -52.612    96.515   -43.903    -3.306   356.446     8.585
  29     -52.612    96.515   -43.903    -3.306  -356.446    -8.585
  30      96.515   -52.612   -43.903     3.306    -8.585   356.446
  31      96.515   -52.612   -43.903     3.306     8.585  -356.446
  32     -52.612    96.515   -43.903     3.306   356.446    -8.585
  33      61.245   -25.278   -35.967     0.000     0.000   369.491
  34     -25.278    61.245   -35.967     0.000  -369.491    -0.000
  35     -25.278    61.245   -35.967     0.000   369.491    -0.000
  36      61.245   -25.278   -35.967     0.000     0.000  -369.491
  37      61.245   -25.278   -35.967     0.000     0.000   369.491
  38     -25.278    61.245   -35.967     0.000  -369.491    -0.000
  39     -25.278    61.245   -35.967     0.000   369.491    -0.000
  40      61.245   -25.278   -35.967     0.000     0.000  -369.491
  41     -89.183    -5.544    94.727   342.635     0.000    -0.000
  42      -5.544   -89.183    94.727  -342.635     0.000    -0.000
  43     -89.183    -5.544    94.727  -342.635     0.000    -0.000
  44      -5.544   -89.183    94.727   342.635     0.000    -0.000
  45     -89.183    -5.544    94.727   342.635     0.000    -0.000
  46      -5.544   -89.183    94.728  -342.635     0.000    -0.000
  47     -89.183    -5.544    94.728  -342.635     0.000    -0.000
  48      -5.544   -89.183    94.727   342.635     0.000    -0.000
```

For an error bar it is repeated in LAK, on a 2×2×2 mesh of k-points. Its settings, its last cycles and its gradients are:

```
ENCUT = 600
LASPH = True
EDIFF = 9.6e-06
ISMEAR = 0
SIGMA = 0.03
METAGGA = LAK
LEFG = True

       N       E                     dE             d eps       ncg     rms          rms(c)
DAV:   8     0.127549488468E+04    0.16160E-04   -0.21449E-05  1656   0.363E-02    0.643E-02
DAV:   9     0.127549499022E+04    0.10554E-03   -0.31696E-05  1704   0.618E-02    0.444E-02
DAV:  10     0.127549499285E+04    0.26351E-05   -0.26631E-05  1400   0.472E-02
   1 F= 0.12754950E+04 E0= 0.12754950E+04  d E =-.236022E-17

Electric field gradients (V/A^2)
---------------------------------------------------------------------
 ion       V_xx      V_yy      V_zz      V_xy      V_xz      V_yz
---------------------------------------------------------------------
   1       0.701    -0.298    -0.403    -2.886    -7.962     1.370
   2      -0.298     0.701    -0.403    -2.886    -1.370     7.962
   3      -0.298     0.701    -0.403    -2.887     1.372    -7.965
   4       0.700    -0.297    -0.403     2.887     7.964     1.370
   5       0.700    -0.297    -0.403     2.887    -7.963    -1.372
   6      -0.297     0.700    -0.403     2.887    -1.370    -7.964
   7      -0.297     0.700    -0.403     2.887     1.372     7.963
   8       0.701    -0.298    -0.403    -2.887     7.965    -1.372
   9       0.701    -0.297    -0.404    -2.887    -7.963     1.370
  10      -0.297     0.701    -0.404    -2.887    -1.370     7.963
  11      -0.297     0.701    -0.404    -2.886     1.372    -7.964
  12       0.701    -0.298    -0.403     2.887     7.965     1.370
  13       0.701    -0.298    -0.403     2.887    -7.962    -1.372
  14      -0.298     0.701    -0.403     2.887    -1.370    -7.965
  15      -0.298     0.701    -0.403     2.887     1.372     7.962
  16       0.701    -0.297    -0.404    -2.886     7.964    -1.372
  17     -48.746    89.030   -40.285     2.048  -346.500     7.729
  18      89.030   -48.746   -40.285    -2.048    -7.729  -346.500
  19      89.030   -48.746   -40.285    -2.048     7.729   346.500
  20     -48.746    89.030   -40.285    -2.048   346.500     7.729
  21     -48.746    89.030   -40.285    -2.048  -346.500    -7.729
  22      89.030   -48.746   -40.285     2.048    -7.729   346.500
  23      89.030   -48.746   -40.284     2.048     7.729  -346.500
  24     -48.746    89.030   -40.284     2.048   346.500    -7.729
  25     -48.746    89.030   -40.285     2.048  -346.500     7.729
  26      89.030   -48.746   -40.285    -2.048    -7.729  -346.500
  27      89.030   -48.746   -40.285    -2.048     7.729   346.500
  28     -48.746    89.030   -40.285    -2.048   346.500     7.729
  29     -48.746    89.030   -40.285    -2.048  -346.500    -7.729
  30      89.030   -48.746   -40.285     2.048    -7.729   346.500
  31      89.030   -48.746   -40.285     2.048     7.729  -346.500
  32     -48.746    89.030   -40.285     2.048   346.500    -7.729
  33      53.986   -21.831   -32.155     0.000     0.000   357.628
  34     -21.831    53.986   -32.155     0.000  -357.628    -0.000
  35     -21.831    53.986   -32.155     0.000   357.628    -0.000
  36      53.986   -21.831   -32.155     0.000     0.000  -357.628
  37      53.986   -21.831   -32.155     0.000     0.000   357.628
  38     -21.831    53.986   -32.155     0.000  -357.628    -0.000
  39     -21.831    53.986   -32.155     0.000   357.628    -0.000
  40      53.986   -21.831   -32.155     0.000     0.000  -357.628
  41     -84.322    -2.474    86.796   332.520     0.000    -0.000
  42      -2.474   -84.322    86.796  -332.520     0.000    -0.000
  43     -84.322    -2.474    86.796  -332.520     0.000    -0.000
  44      -2.474   -84.322    86.796   332.520     0.000    -0.000
  45     -84.322    -2.474    86.796   332.520     0.000    -0.000
  46      -2.474   -84.322    86.796  -332.520     0.000    -0.000
  47     -84.322    -2.474    86.796  -332.520     0.000    -0.000
  48      -2.474   -84.322    86.796   332.520     0.000    -0.000
```

At I1, atom 17 of the table, the tensor's principal values are 96.59, 308.28 and -404.87 V/Å². As 1 V/Å² is 10²⁰ V/m², Vzz = -40.487×10²¹ V/m², and η = |9.659 − (30.828)|/40.487 = 0.52. Its coupling is C_Q = eQVzz/h = 0.02418 × (-688) × (-40.487) = 673.533 MHz.

| Site | Atoms | Vzz (10²¹ V/m²) | η |
| --- | --- | --- | --- |
| Zn1 | 16 | +0.894 ± 0.018 | 0.75 ± 0.01 |
| I1 | 16 | -40.487 ± 1.373 | 0.52 ± 0.02 |
| I2 | 8 | -40.015 ± 1.549 | 0.69 ± 0.03 |
| I3 | 8 | -39.254 ± 1.411 | 0.52 ± 0.02 |

| Site | Nucleus | C_Q (MHz) | Lines with no applied or hyperfine field (MHz) |
| --- | --- | --- | --- |
| Zn1 | ⁶⁷Zn | +2.64 ± 0.05 | 0.59, 0.73 |
| I1 | ¹²⁷I | +673.5 ± 22.8 | 127.5, 192.7 |
| I2 | ¹²⁷I | +665.7 ± 25.8 | 142.4, 185.3 |
| I3 | ¹²⁷I | +653.0 ± 23.5 | 123.1, 187.0 |

### Mössbauer parameters from our DFT code

A Mössbauer spectrum senses three things at a nucleus. The electrons' density there moves the centre of the lines, which is the isomer shift. An electric field gradient splits them through the nucleus's quadrupole moment, and a magnetic field splits them through its magnetic moment.

The VASP runs don't give the electrons' total density at a nucleus, so a second plane-wave program, our DFT code, was given the same cell and atomic positions for F2-51, F2-199, ZnCu2I4, ZnAg2I4, NaI and ZnI2. It was set to use r²SCAN and HSE06, a cutoff of 500 eV, Gaussian smearing and no spin–orbit coupling, with the atoms held still. Its PAW datasets are its own defaults, not VASP's. It was given no Hubbard U.

Our DFT code returns values at every nucleus. Those at Zn and I, which this study treats as Mössbauer elements, are listed below, rounded and with the atoms numbered as in VASP's tables. The column 'density' is the electrons' density at the nucleus in e/Å³. The last six columns are the Cartesian components of the electric field gradient in 10²¹ V/m².

```
F2-51, r²SCAN, 2×2×2 k-points, smearing of 0.03 eV
warnings on these values: gradients_without_spin_orbit
atom site       density       xx       yy       zz       xy       xz       yz
   8 Zn1     166449.774    0.092   -0.127    0.035   -0.438   -0.006   -0.113
   9 Zn2     166449.748   -0.187    0.212   -0.025   -0.434   -0.087   -0.199
  10 Zn3     166449.644    0.172   -0.254    0.082    0.027   -0.195   -0.316
  11 Zn4     166449.813    0.248    0.145   -0.393   -0.034    0.030    0.020
  12 Zn5     166449.915    0.132   -0.385    0.253   -0.148   -0.195   -0.110
  13 Zn6     166449.959   -0.306   -0.182    0.488   -0.126   -0.122   -0.223
  19 I1     1602949.905    0.885   16.881  -17.766    4.902    9.670  -17.248
  20 I2     1602954.140  -14.508   -3.679   18.187   -7.647   16.385   -1.523
  21 I3     1602951.772   21.429  -22.132    0.703    9.724   -6.308    4.678
  22 I4     1602951.486   -4.951    8.625   -3.674   -1.307  -21.841   14.531
  23 I5     1602951.855   -1.689   15.812  -14.123    2.724    7.637  -17.688
  24 I6     1602951.727  -14.084   -2.459   16.543   -7.277   18.736    3.225
  25 I7     1602950.198   25.517  -20.745   -4.772   13.054   -3.057   -6.840
  26 I8     1602949.948   -8.243   11.926   -3.683    1.058  -19.027   14.125
  27 I9     1602950.635    1.628   16.003  -17.631    6.438    7.473  -15.498
  28 I10    1602950.709   -3.619  -16.973   20.591   -8.095   17.532    4.654
  29 I11    1602952.247   24.386  -24.890    0.504    8.052   -2.866    6.132
  30 I12    1602949.352   -7.402   11.715   -4.313    0.091  -23.082   15.172
  31 I13    1602951.157   -4.641   23.957  -19.316    5.025   -6.716  -13.425
  32 I14    1602949.881  -12.713    3.008    9.706  -10.298   21.175    1.590
  33 I15    1602952.180   20.358  -22.920    2.561    7.959   -6.838    5.910
  34 I16    1602948.655  -22.024   14.134    7.890   -6.476  -10.788   15.280
  35 I17    1602952.001   -1.080   15.884  -14.804    5.512    6.934  -16.956
  36 I18    1602951.882  -11.215    0.822   10.392  -10.169   19.144   -3.594
  37 I19    1602949.936   22.431  -24.422    1.991    6.542   -2.875    8.504
  38 I20    1602953.685   -7.874    3.006    4.869   -1.808  -18.551   13.532
  39 I21    1602952.969   -3.208   15.879  -12.672    5.425    6.584  -20.507
  40 I22    1602950.293  -11.801    1.964    9.837  -10.859   20.967    2.709
  41 I23    1602951.714   19.163  -22.642    3.479    6.544   -8.795    5.127
  42 I24    1602954.033   -8.322    3.270    5.052   -1.122  -16.809   13.372

F2-51, HSE06, 2×2×2 k-points, smearing of 0.03 eV
warnings on these values: gradients_without_spin_orbit
atom site       density       xx       yy       zz       xy       xz       yz
   8 Zn1     166407.861    0.127   -0.175    0.048   -0.467   -0.003   -0.136
   9 Zn2     166407.876   -0.191    0.220   -0.029   -0.468   -0.115   -0.215
  10 Zn3     166407.751    0.154   -0.237    0.084    0.012   -0.222   -0.343
  11 Zn4     166407.967    0.258    0.144   -0.402   -0.057    0.027    0.022
  12 Zn5     166407.989    0.136   -0.423    0.287   -0.176   -0.190   -0.133
  13 Zn6     166407.845   -0.310   -0.195    0.505   -0.146   -0.140   -0.259
  19 I1     1601356.182    0.112   18.075  -18.188    4.739    9.466  -17.565
  20 I2     1601360.441  -14.596   -3.843   18.440   -7.846   16.712   -1.543
  21 I3     1601358.017   21.910  -22.278    0.368   10.079   -7.127    5.088
  22 I4     1601357.804   -6.061    9.250   -3.188   -1.726  -22.053   14.750
  23 I5     1601358.179   -1.606   16.583  -14.977    2.848    6.994  -18.102
  24 I6     1601357.941  -14.283   -2.160   16.443   -7.178   19.731    2.731
  25 I7     1601356.838   25.954  -21.173   -4.781   13.141   -3.098   -6.726
  26 I8     1601356.293   -8.657   11.640   -2.983    0.689  -19.248   14.989
  27 I9     1601356.968    0.730   17.355  -18.085    6.263    7.440  -15.730
  28 I10    1601357.281   -3.894  -17.025   20.920   -8.170   17.922    4.641
  29 I11    1601358.511   24.828  -24.955    0.126    8.515   -3.655    6.517
  30 I12    1601355.577   -7.854   11.401   -3.547   -0.414  -23.313   15.955
  31 I13    1601357.870   -4.675   24.202  -19.527    5.178   -6.660  -13.646
  32 I14    1601356.198  -12.346    2.225   10.121  -10.389   21.973    1.267
  33 I15    1601358.601   21.143  -23.561    2.419    8.204   -6.639    5.270
  34 I16    1601355.270  -21.558   13.578    7.980   -6.314  -11.212   16.085
  35 I17    1601358.320   -1.972   16.684  -14.712    5.433    7.556  -17.252
  36 I18    1601358.277  -11.038   -0.011   11.049  -10.723   19.461   -3.114
  37 I19    1601356.236   23.346  -24.663    1.317    7.080   -3.403    8.197
  38 I20    1601360.022   -8.088    3.281    4.806   -1.996  -19.014   13.758
  39 I21    1601359.253   -3.141   16.060  -12.919    5.522    6.642  -20.935
  40 I22    1601356.675  -11.374    1.141   10.233  -10.847   21.731    2.460
  41 I23    1601358.039   19.988  -23.396    3.408    6.909   -8.597    4.575
  42 I24    1601360.420   -8.460    3.464    4.996   -1.166  -17.143   13.605
```

```
F2-199, r²SCAN, 2×2×2 k-points, smearing of 0.03 eV
warnings on these values: gradients_without_spin_orbit
atom site       density       xx       yy       zz       xy       xz       yz
   8 Zn1     166449.617   -0.160   -0.012    0.172   -0.471   -0.231   -0.328
   9 Zn2     166449.981   -0.538   -0.183    0.721    0.471   -0.279   -0.222
  10 Zn3     166449.683    0.174   -0.314    0.140   -0.486   -0.161   -0.077
  11 Zn4     166449.853    0.156    0.005   -0.161   -0.572   -0.017   -0.320
  12 Zn5     166449.929   -0.234    0.183    0.051    0.181   -0.093    0.108
  13 Zn6     166449.776    0.552   -0.146   -0.406   -0.356   -0.075   -0.255
  19 I1     1602953.897   -0.738   13.999  -13.261    5.549    5.807  -18.564
  20 I2     1602951.802   -8.499   -3.241   11.740   -9.924   21.148    3.241
  21 I3     1602952.054   18.801  -23.338    4.537    6.245   -8.195    6.270
  22 I4     1602952.020   -8.421   10.293   -1.872   -0.818  -17.719   13.486
  23 I5     1602948.997   -2.367   24.482  -22.115    6.354   -6.209  -12.542
  24 I6     1602949.681  -17.538    3.736   13.803   -9.492   19.743    1.605
  25 I7     1602950.345   22.238  -24.415    2.177    9.134   -3.628    7.255
  26 I8     1602950.504  -20.743   11.556    9.187   -7.024  -11.177   14.762
  27 I9     1602951.274   -2.185   16.479  -14.294    2.321    9.897  -19.414
  28 I10    1602951.831  -11.095    1.256    9.840   -8.626   20.851   -3.223
  29 I11    1602953.465   22.792  -21.183   -1.609    7.364   -4.374    4.686
  30 I12    1602952.247   -7.817    1.672    6.146    0.980  -19.113   13.828
  31 I13    1602950.313    3.206   15.887  -19.093    7.328   10.226  -16.592
  32 I14    1602950.597   -2.211  -18.887   21.099   -8.484   17.319    4.223
  33 I15    1602950.047   24.127  -27.453    3.326    5.094   -5.670    7.864
  34 I16    1602949.778   -6.071   12.239   -6.167   -1.472  -23.722   13.354
  35 I17    1602951.706   -1.671   17.098  -15.427    6.201    6.788  -17.072
  36 I18    1602950.006  -19.370    2.594   16.776  -11.058   18.052    1.740
  37 I19    1602951.861   20.138  -21.229    1.090   10.804   -6.928    2.050
  38 I20    1602954.108   -6.499    7.758   -1.259   -2.897  -15.692   13.491
  39 I21    1602951.970   -2.561   17.253  -14.693    3.242    8.150  -15.554
  40 I22    1602953.981   -7.477   -2.909   10.386   -5.287   18.970   -1.631
  41 I23    1602950.020   29.244  -21.809   -7.435   11.852    1.216   -5.431
  42 I24    1602950.228   -9.555    8.931    0.624    2.485  -18.679   14.689

F2-199, HSE06, 2×2×2 k-points, smearing of 0.03 eV
warnings on these values: gradients_without_spin_orbit
atom site       density       xx       yy       zz       xy       xz       yz
   8 Zn1     166407.806   -0.200    0.012    0.189   -0.518   -0.266   -0.357
   9 Zn2     166407.899   -0.568   -0.193    0.762    0.480   -0.281   -0.248
  10 Zn3     166407.880    0.172   -0.349    0.178   -0.533   -0.169   -0.088
  11 Zn4     166407.832    0.190   -0.015   -0.175   -0.609   -0.039   -0.356
  12 Zn5     166407.972   -0.226    0.170    0.056    0.183   -0.114    0.116
  13 Zn6     166407.871    0.582   -0.148   -0.434   -0.389   -0.089   -0.286
  19 I1     1601360.242   -0.675   14.251  -13.576    5.543    5.925  -18.850
  20 I2     1601358.135   -8.646   -2.928   11.574   -9.844   21.929    2.601
  21 I3     1601358.401   19.626  -24.031    4.404    6.662   -8.074    5.647
  22 I4     1601358.283   -8.118    9.647   -1.529   -0.637  -18.171   14.298
  23 I5     1601355.660   -3.192   25.172  -21.980    6.272   -5.455  -12.717
  24 I6     1601355.994  -17.052    2.863   14.188   -9.534   20.540    1.281
  25 I7     1601356.708   23.130  -24.600    1.470    9.583   -4.072    6.936
  26 I8     1601357.151  -20.810   11.829    8.981   -7.044  -11.510   15.076
  27 I9     1601357.522   -2.018   17.249  -15.231    2.580    9.375  -19.819
  28 I10    1601358.193  -10.945    0.332   10.613   -9.143   21.240   -2.652
  29 I11    1601359.737   23.224  -21.624   -1.600    7.456   -4.463    4.880
  30 I12    1601358.652   -8.912    2.420    6.492    0.533  -19.357   14.046
  31 I13    1601356.613    2.322   17.133  -19.455    7.104   10.044  -16.789
  32 I14    1601357.199   -2.473  -18.869   21.342   -8.564   17.672    4.169
  33 I15    1601356.250   25.009  -27.585    2.576    5.743   -6.236    7.498
  34 I16    1601355.990   -6.636   11.895   -5.259   -1.926  -23.866   14.183
  35 I17    1601357.975   -2.338   17.736  -15.397    6.083    7.384  -17.396
  36 I18    1601356.280  -18.834    1.734   17.100  -11.065   18.919    1.416
  37 I19    1601358.233   20.636  -21.411    0.775   11.018   -7.749    2.479
  38 I20    1601360.545   -6.503    7.899   -1.397   -2.882  -16.018   13.654
  39 I21    1601358.310   -2.507   18.123  -15.617    3.448    7.597  -15.953
  40 I22    1601360.368   -7.936   -2.944   10.879   -5.509   19.389   -1.588
  41 I23    1601356.606   29.715  -22.217   -7.499   11.929    1.174   -5.249
  42 I24    1601356.595  -10.038    8.723    1.316    2.035  -18.942   15.504
```

```
ZnCu2I4, r²SCAN, 4×4×3 k-points, smearing of 0.03 eV
warnings on these values: symmetry_narrowed_by_mesh, gradients_without_spin_orbit
atom site       density       xx       yy       zz       xy       xz       yz
   3 Zn1     166450.657   -0.047   -0.047    0.094    0.000    0.001   -0.001
   4 I1     1602949.905    1.242    1.242   -2.485    2.870  -17.960   17.960
   5 I1     1602949.912    1.239    1.240   -2.479   -2.863  -17.965  -17.989
   6 I1     1602949.905    1.246    1.246   -2.491    2.872   17.992  -17.992
   7 I1     1602949.912    1.240    1.239   -2.479   -2.863   17.989   17.965

ZnCu2I4, HSE06, 4×4×3 k-points, smearing of 0.03 eV
warnings on these values: symmetry_narrowed_by_mesh, gradients_without_spin_orbit
atom site       density       xx       yy       zz       xy       xz       yz
   3 Zn1     166408.400   -0.060   -0.060    0.119    0.000    0.000    0.000
   4 I1     1601356.270    1.240    1.240   -2.481    1.960  -18.448   18.448
   5 I1     1601356.274    1.238    1.239   -2.477   -1.953  -18.451  -18.473
   6 I1     1601356.270    1.243    1.243   -2.486    1.961   18.475  -18.475
   7 I1     1601356.274    1.239    1.238   -2.477   -1.953   18.473   18.451
```

```
ZnAg2I4, r²SCAN, 3×3×3 k-points, smearing of 0.03 eV
warnings on these values: gradients_without_spin_orbit
atom site       density       xx       yy       zz       xy       xz       yz
   1 Zn1     166449.223    0.205    0.205   -0.409    0.000    0.000    0.000
   4 I1     1602953.578   -1.049    0.481    0.568   16.838   16.633    1.522
   5 I1     1602953.578    0.481   -1.049    0.568  -16.838   -1.522   16.633
   6 I1     1602953.578   -1.049    0.481    0.568   16.838  -16.633   -1.522
   7 I1     1602953.578    0.481   -1.049    0.568  -16.838    1.522  -16.633

ZnAg2I4, HSE06, 3×3×3 k-points, smearing of 0.03 eV
warnings on these values: gradients_without_spin_orbit
atom site       density       xx       yy       zz       xy       xz       yz
   1 Zn1     166407.658    0.230    0.230   -0.460    0.000    0.000    0.000
   4 I1     1601359.927   -1.017    0.530    0.487   17.157   16.994    1.476
   5 I1     1601359.927    0.530   -1.017    0.487  -17.157   -1.476   16.994
   6 I1     1601359.927   -1.017    0.530    0.487   17.157  -16.994   -1.476
   7 I1     1601359.927    0.530   -1.017    0.487  -17.157    1.476  -16.994
```

```
NaI, r²SCAN, 5×5×5 k-points, smearing of 0.03 eV
warnings on these values: gradients_without_spin_orbit
atom site       density       xx       yy       zz       xy       xz       yz
   2 I1     1602939.474    0.000    0.000    0.000    0.000    0.000    0.000

NaI, HSE06, 5×5×5 k-points, smearing of 0.03 eV
warnings on these values: gradients_without_spin_orbit
atom site       density       xx       yy       zz       xy       xz       yz
   2 I1     1601347.272    0.000    0.000    0.000    0.000    0.000    0.000
```

```
ZnI2, r²SCAN, 2×2×2 k-points, smearing of 0.03 eV
warnings on these values: gradients_without_spin_orbit
atom site       density       xx       yy       zz       xy       xz       yz
   1 Zn1     166448.820    0.048    0.015   -0.063   -0.276   -0.743    0.131
   2 Zn1     166448.820    0.015    0.048   -0.063   -0.276   -0.131    0.743
   3 Zn1     166448.820    0.015    0.048   -0.063   -0.276    0.131   -0.743
   4 Zn1     166448.820    0.048    0.015   -0.063    0.276    0.743    0.131
   5 Zn1     166448.820    0.048    0.015   -0.063    0.276   -0.743   -0.131
   6 Zn1     166448.820    0.015    0.048   -0.063    0.276   -0.131   -0.743
   7 Zn1     166448.820    0.015    0.048   -0.063    0.276    0.131    0.743
   8 Zn1     166448.820    0.048    0.015   -0.063   -0.276    0.743   -0.131
   9 Zn1     166448.820    0.048    0.015   -0.063   -0.276   -0.743    0.131
  10 Zn1     166448.820    0.015    0.048   -0.063   -0.276   -0.131    0.743
  11 Zn1     166448.820    0.015    0.048   -0.063   -0.276    0.131   -0.743
  12 Zn1     166448.820    0.048    0.015   -0.063    0.276    0.743    0.131
  13 Zn1     166448.820    0.048    0.015   -0.063    0.276   -0.743   -0.131
  14 Zn1     166448.820    0.015    0.048   -0.063    0.276   -0.131   -0.743
  15 Zn1     166448.820    0.015    0.048   -0.063    0.276    0.131    0.743
  16 Zn1     166448.820    0.048    0.015   -0.063   -0.276    0.743   -0.131
  17 I1     1602955.782   -5.429    9.951   -4.522    0.360  -36.860    0.876
  18 I1     1602955.782    9.951   -5.429   -4.522   -0.360   -0.876  -36.860
  19 I1     1602955.782    9.951   -5.429   -4.522   -0.360    0.876   36.860
  20 I1     1602955.782   -5.429    9.951   -4.522   -0.360   36.860    0.876
  21 I1     1602955.782   -5.429    9.951   -4.522   -0.360  -36.860   -0.876
  22 I1     1602955.782    9.951   -5.429   -4.522    0.360   -0.876   36.860
  23 I1     1602955.782    9.951   -5.429   -4.522    0.360    0.876  -36.860
  24 I1     1602955.782   -5.429    9.951   -4.522    0.360   36.860   -0.876
  25 I1     1602955.782   -5.429    9.951   -4.522    0.360  -36.860    0.876
  26 I1     1602955.782    9.951   -5.429   -4.522   -0.360   -0.876  -36.860
  27 I1     1602955.782    9.951   -5.429   -4.522   -0.360    0.876   36.860
  28 I1     1602955.782   -5.429    9.951   -4.522   -0.360   36.860    0.876
  29 I1     1602955.782   -5.429    9.951   -4.522   -0.360  -36.860   -0.876
  30 I1     1602955.782    9.951   -5.429   -4.522    0.360   -0.876   36.860
  31 I1     1602955.782    9.951   -5.429   -4.522    0.360    0.876  -36.860
  32 I1     1602955.782   -5.429    9.951   -4.522    0.360   36.860   -0.876
  33 I2     1602955.693    6.288   -2.585   -3.703    0.000    0.000   38.202
  34 I2     1602955.693   -2.585    6.288   -3.703    0.000  -38.202    0.000
  35 I2     1602955.693   -2.585    6.288   -3.703    0.000   38.202    0.000
  36 I2     1602955.693    6.288   -2.585   -3.703    0.000    0.000  -38.202
  37 I2     1602955.693    6.288   -2.585   -3.703    0.000    0.000   38.202
  38 I2     1602955.693   -2.585    6.288   -3.703    0.000  -38.202    0.000
  39 I2     1602955.693   -2.585    6.288   -3.703    0.000   38.202    0.000
  40 I2     1602955.693    6.288   -2.585   -3.703    0.000    0.000  -38.202
  41 I3     1602955.985   -9.212   -0.560    9.772   35.456    0.000    0.000
  42 I3     1602955.985   -0.560   -9.212    9.772  -35.456    0.000    0.000
  43 I3     1602955.985   -9.212   -0.560    9.772  -35.456    0.000    0.000
  44 I3     1602955.985   -0.560   -9.212    9.772   35.456    0.000    0.000
  45 I3     1602955.985   -9.212   -0.560    9.772   35.456    0.000    0.000
  46 I3     1602955.985   -0.560   -9.212    9.772  -35.456    0.000    0.000
  47 I3     1602955.985   -9.212   -0.560    9.772  -35.456    0.000    0.000
  48 I3     1602955.985   -0.560   -9.212    9.772   35.456    0.000    0.000

ZnI2, HSE06, 2×2×2 k-points, smearing of 0.03 eV
warnings on these values: gradients_without_spin_orbit
atom site       density       xx       yy       zz       xy       xz       yz
   1 Zn1     166407.384    0.057   -0.001   -0.056   -0.275   -0.740    0.124
   2 Zn1     166407.384   -0.001    0.057   -0.056   -0.275   -0.124    0.740
   3 Zn1     166407.384   -0.001    0.057   -0.056   -0.275    0.124   -0.740
   4 Zn1     166407.384    0.057   -0.001   -0.056    0.275    0.740    0.124
   5 Zn1     166407.384    0.057   -0.001   -0.056    0.275   -0.740   -0.124
   6 Zn1     166407.384   -0.001    0.057   -0.056    0.275   -0.124   -0.740
   7 Zn1     166407.384   -0.001    0.057   -0.056    0.275    0.124    0.740
   8 Zn1     166407.384    0.057   -0.001   -0.056   -0.275    0.740   -0.124
   9 Zn1     166407.384    0.057   -0.001   -0.056   -0.275   -0.740    0.124
  10 Zn1     166407.384   -0.001    0.057   -0.056   -0.275   -0.124    0.740
  11 Zn1     166407.384   -0.001    0.057   -0.056   -0.275    0.124   -0.740
  12 Zn1     166407.384    0.057   -0.001   -0.056    0.275    0.740    0.124
  13 Zn1     166407.384    0.057   -0.001   -0.056    0.275   -0.740   -0.124
  14 Zn1     166407.384   -0.001    0.057   -0.056    0.275   -0.124   -0.740
  15 Zn1     166407.384   -0.001    0.057   -0.056    0.275    0.124    0.740
  16 Zn1     166407.384    0.057   -0.001   -0.056   -0.275    0.740   -0.124
  17 I1     1601362.607   -5.391    9.871   -4.480    0.435  -37.492    0.916
  18 I1     1601362.607    9.871   -5.391   -4.480   -0.435   -0.916  -37.492
  19 I1     1601362.607    9.871   -5.391   -4.480   -0.435    0.916   37.492
  20 I1     1601362.607   -5.391    9.871   -4.480   -0.435   37.492    0.916
  21 I1     1601362.607   -5.391    9.871   -4.480   -0.435  -37.492   -0.916
  22 I1     1601362.607    9.871   -5.391   -4.480    0.435   -0.916   37.492
  23 I1     1601362.607    9.871   -5.391   -4.480    0.435    0.916  -37.492
  24 I1     1601362.607   -5.391    9.871   -4.480    0.435   37.492   -0.916
  25 I1     1601362.607   -5.391    9.871   -4.480    0.435  -37.492    0.916
  26 I1     1601362.607    9.871   -5.391   -4.480   -0.435   -0.916  -37.492
  27 I1     1601362.607    9.871   -5.391   -4.480   -0.435    0.916   37.492
  28 I1     1601362.607   -5.391    9.871   -4.480   -0.435   37.492    0.916
  29 I1     1601362.607   -5.391    9.871   -4.480   -0.435  -37.492   -0.916
  30 I1     1601362.607    9.871   -5.391   -4.480    0.435   -0.916   37.492
  31 I1     1601362.607    9.871   -5.391   -4.480    0.435    0.916  -37.492
  32 I1     1601362.607   -5.391    9.871   -4.480    0.435   37.492   -0.916
  33 I2     1601362.520    6.145   -2.483   -3.663    0.000    0.000   38.833
  34 I2     1601362.520   -2.483    6.145   -3.663    0.000  -38.833    0.000
  35 I2     1601362.520   -2.483    6.145   -3.663    0.000   38.833    0.000
  36 I2     1601362.520    6.145   -2.483   -3.663    0.000    0.000  -38.833
  37 I2     1601362.520    6.145   -2.483   -3.663    0.000    0.000   38.833
  38 I2     1601362.520   -2.483    6.145   -3.663    0.000  -38.833    0.000
  39 I2     1601362.520   -2.483    6.145   -3.663    0.000   38.833    0.000
  40 I2     1601362.520    6.145   -2.483   -3.663    0.000    0.000  -38.833
  41 I3     1601362.782   -9.245   -0.506    9.751   36.167    0.000    0.000
  42 I3     1601362.782   -0.506   -9.245    9.751  -36.167    0.000    0.000
  43 I3     1601362.782   -9.245   -0.506    9.751  -36.167    0.000    0.000
  44 I3     1601362.782   -0.506   -9.245    9.751   36.167    0.000    0.000
  45 I3     1601362.782   -9.245   -0.506    9.751   36.167    0.000    0.000
  46 I3     1601362.782   -0.506   -9.245    9.751  -36.167    0.000    0.000
  47 I3     1601362.782   -9.245   -0.506    9.751  -36.167    0.000    0.000
  48 I3     1601362.782   -0.506   -9.245    9.751   36.167    0.000    0.000
```

The warning gradients_without_spin_orbit means that spin–orbit coupling, which was left out, can change the field gradients at and near heavy atoms. The warning symmetry_narrowed_by_mesh means that the k-mesh has less symmetry than the crystal and the electrons take the mesh's, so like atoms can differ and a gradient can gain parts that the crystal's symmetry forbids.

Where a site has several atoms, its value is their mean. Where r²SCAN gives a and HSE06 gives b, the result is (a + b)/2 ± |a − b|/2. That ± shows how much the choice of functional matters. It leaves out any error that both runs share, such as from the structure or from the atoms' vibrations.

The isomer shift between two sites of one isotope is δ = α Δρ, where Δρ is the difference between the electrons' densities at their nuclei. The factor α depends on how the nucleus's size changes when it is excited, and can have either sign. These runs don't give α, so no shift is stated in mm/s, and whether a spectrometer would resolve two sites is left open. The ratios between one element's differences in density are still those between its differences in isomer shift. A measured line also moves with the atoms' vibrations (the second-order Doppler shift), which isn't included.

Nearly all of the density at a nucleus comes from the innermost shells, which bonding hardly changes, and its total depends on the functional. So a difference is only taken within one functional, from a calculated site that serves as the element's zero. The zero for Zn is Zn1 of ZnCu2I4. There r²SCAN's total minus HSE06's is 166450.657 − 166408.400 = +42.257 e/Å³. The zero for I is I1 of ZnCu2I4. There r²SCAN's total minus HSE06's is 1602949.908 − 1601356.272 = +1593.636 e/Å³.

| Phase | Site | Atoms | r²SCAN | HSE06 | Density difference Δρ (e/Å³) |
| --- | --- | --- | --- | --- | --- |
| F2-51 | Zn1 | 1 | 166449.774 − 166450.657 = -0.883 | 166407.861 − 166408.400 = -0.539 | -0.71 ± 0.17 |
| F2-51 | Zn2 | 1 | 166449.748 − 166450.657 = -0.909 | 166407.876 − 166408.400 = -0.524 | -0.72 ± 0.19 |
| F2-51 | Zn3 | 1 | 166449.644 − 166450.657 = -1.013 | 166407.751 − 166408.400 = -0.649 | -0.83 ± 0.18 |
| F2-51 | Zn4 | 1 | 166449.813 − 166450.657 = -0.844 | 166407.967 − 166408.400 = -0.433 | -0.64 ± 0.21 |
| F2-51 | Zn5 | 1 | 166449.915 − 166450.657 = -0.742 | 166407.989 − 166408.400 = -0.411 | -0.58 ± 0.17 |
| F2-51 | Zn6 | 1 | 166449.959 − 166450.657 = -0.698 | 166407.845 − 166408.400 = -0.555 | -0.63 ± 0.07 |
| F2-199 | Zn1 | 1 | 166449.617 − 166450.657 = -1.040 | 166407.806 − 166408.400 = -0.594 | -0.82 ± 0.22 |
| F2-199 | Zn2 | 1 | 166449.981 − 166450.657 = -0.676 | 166407.899 − 166408.400 = -0.501 | -0.59 ± 0.09 |
| F2-199 | Zn3 | 1 | 166449.683 − 166450.657 = -0.974 | 166407.880 − 166408.400 = -0.520 | -0.75 ± 0.23 |
| F2-199 | Zn4 | 1 | 166449.853 − 166450.657 = -0.804 | 166407.832 − 166408.400 = -0.568 | -0.69 ± 0.12 |
| F2-199 | Zn5 | 1 | 166449.929 − 166450.657 = -0.728 | 166407.972 − 166408.400 = -0.428 | -0.58 ± 0.15 |
| F2-199 | Zn6 | 1 | 166449.776 − 166450.657 = -0.881 | 166407.871 − 166408.400 = -0.529 | -0.71 ± 0.18 |
| ZnCu2I4 | Zn1 | 1 | 166450.657 − 166450.657 = +0.000 | 166408.400 − 166408.400 = +0.000 | 0 (by definition) |
| ZnAg2I4 | Zn1 | 1 | 166449.223 − 166450.657 = -1.434 | 166407.658 − 166408.400 = -0.742 | -1.09 ± 0.35 |
| ZnI2 | Zn1 | 16 | 166448.820 − 166450.657 = -1.837 | 166407.384 − 166408.400 = -1.016 | -1.43 ± 0.41 |
| F2-51 | I1 | 1 | 1602949.905 − 1602949.908 = -0.003 | 1601356.182 − 1601356.272 = -0.090 | -0.05 ± 0.04 |
| F2-51 | I2 | 1 | 1602954.140 − 1602949.908 = +4.232 | 1601360.441 − 1601356.272 = +4.169 | +4.20 ± 0.03 |
| F2-51 | I3 | 1 | 1602951.772 − 1602949.908 = +1.864 | 1601358.017 − 1601356.272 = +1.745 | +1.80 ± 0.06 |
| F2-51 | I4 | 1 | 1602951.486 − 1602949.908 = +1.578 | 1601357.804 − 1601356.272 = +1.532 | +1.56 ± 0.02 |
| F2-51 | I5 | 1 | 1602951.855 − 1602949.908 = +1.947 | 1601358.179 − 1601356.272 = +1.907 | +1.93 ± 0.02 |
| F2-51 | I6 | 1 | 1602951.727 − 1602949.908 = +1.819 | 1601357.941 − 1601356.272 = +1.669 | +1.74 ± 0.07 |
| F2-51 | I7 | 1 | 1602950.198 − 1602949.908 = +0.290 | 1601356.838 − 1601356.272 = +0.566 | +0.43 ± 0.14 |
| F2-51 | I8 | 1 | 1602949.948 − 1602949.908 = +0.040 | 1601356.293 − 1601356.272 = +0.021 | +0.03 ± 0.01 |
| F2-51 | I9 | 1 | 1602950.635 − 1602949.908 = +0.727 | 1601356.968 − 1601356.272 = +0.696 | +0.71 ± 0.02 |
| F2-51 | I10 | 1 | 1602950.709 − 1602949.908 = +0.801 | 1601357.281 − 1601356.272 = +1.009 | +0.91 ± 0.10 |
| F2-51 | I11 | 1 | 1602952.247 − 1602949.908 = +2.339 | 1601358.511 − 1601356.272 = +2.239 | +2.29 ± 0.05 |
| F2-51 | I12 | 1 | 1602949.352 − 1602949.908 = -0.556 | 1601355.577 − 1601356.272 = -0.695 | -0.63 ± 0.07 |
| F2-51 | I13 | 1 | 1602951.157 − 1602949.908 = +1.249 | 1601357.870 − 1601356.272 = +1.598 | +1.42 ± 0.17 |
| F2-51 | I14 | 1 | 1602949.881 − 1602949.908 = -0.027 | 1601356.198 − 1601356.272 = -0.074 | -0.05 ± 0.02 |
| F2-51 | I15 | 1 | 1602952.180 − 1602949.908 = +2.272 | 1601358.601 − 1601356.272 = +2.329 | +2.30 ± 0.03 |
| F2-51 | I16 | 1 | 1602948.655 − 1602949.908 = -1.253 | 1601355.270 − 1601356.272 = -1.002 | -1.13 ± 0.13 |
| F2-51 | I17 | 1 | 1602952.001 − 1602949.908 = +2.093 | 1601358.320 − 1601356.272 = +2.048 | +2.07 ± 0.02 |
| F2-51 | I18 | 1 | 1602951.882 − 1602949.908 = +1.974 | 1601358.277 − 1601356.272 = +2.005 | +1.99 ± 0.02 |
| F2-51 | I19 | 1 | 1602949.936 − 1602949.908 = +0.028 | 1601356.236 − 1601356.272 = -0.036 | +0.00 ± 0.03 |
| F2-51 | I20 | 1 | 1602953.685 − 1602949.908 = +3.777 | 1601360.022 − 1601356.272 = +3.750 | +3.76 ± 0.01 |
| F2-51 | I21 | 1 | 1602952.969 − 1602949.908 = +3.061 | 1601359.253 − 1601356.272 = +2.981 | +3.02 ± 0.04 |
| F2-51 | I22 | 1 | 1602950.293 − 1602949.908 = +0.385 | 1601356.675 − 1601356.272 = +0.403 | +0.39 ± 0.01 |
| F2-51 | I23 | 1 | 1602951.714 − 1602949.908 = +1.806 | 1601358.039 − 1601356.272 = +1.767 | +1.79 ± 0.02 |
| F2-51 | I24 | 1 | 1602954.033 − 1602949.908 = +4.125 | 1601360.420 − 1601356.272 = +4.148 | +4.14 ± 0.01 |
| F2-199 | I1 | 1 | 1602953.897 − 1602949.908 = +3.989 | 1601360.242 − 1601356.272 = +3.970 | +3.98 ± 0.01 |
| F2-199 | I2 | 1 | 1602951.802 − 1602949.908 = +1.894 | 1601358.135 − 1601356.272 = +1.863 | +1.88 ± 0.02 |
| F2-199 | I3 | 1 | 1602952.054 − 1602949.908 = +2.146 | 1601358.401 − 1601356.272 = +2.129 | +2.14 ± 0.01 |
| F2-199 | I4 | 1 | 1602952.020 − 1602949.908 = +2.112 | 1601358.283 − 1601356.272 = +2.011 | +2.06 ± 0.05 |
| F2-199 | I5 | 1 | 1602948.997 − 1602949.908 = -0.911 | 1601355.660 − 1601356.272 = -0.612 | -0.76 ± 0.15 |
| F2-199 | I6 | 1 | 1602949.681 − 1602949.908 = -0.227 | 1601355.994 − 1601356.272 = -0.278 | -0.25 ± 0.03 |
| F2-199 | I7 | 1 | 1602950.345 − 1602949.908 = +0.437 | 1601356.708 − 1601356.272 = +0.436 | +0.44 ± <0.01 |
| F2-199 | I8 | 1 | 1602950.504 − 1602949.908 = +0.596 | 1601357.151 − 1601356.272 = +0.879 | +0.74 ± 0.14 |
| F2-199 | I9 | 1 | 1602951.274 − 1602949.908 = +1.366 | 1601357.522 − 1601356.272 = +1.250 | +1.31 ± 0.06 |
| F2-199 | I10 | 1 | 1602951.831 − 1602949.908 = +1.923 | 1601358.193 − 1601356.272 = +1.921 | +1.92 ± <0.01 |
| F2-199 | I11 | 1 | 1602953.465 − 1602949.908 = +3.557 | 1601359.737 − 1601356.272 = +3.465 | +3.51 ± 0.05 |
| F2-199 | I12 | 1 | 1602952.247 − 1602949.908 = +2.339 | 1601358.652 − 1601356.272 = +2.380 | +2.36 ± 0.02 |
| F2-199 | I13 | 1 | 1602950.313 − 1602949.908 = +0.405 | 1601356.613 − 1601356.272 = +0.341 | +0.37 ± 0.03 |
| F2-199 | I14 | 1 | 1602950.597 − 1602949.908 = +0.689 | 1601357.199 − 1601356.272 = +0.927 | +0.81 ± 0.12 |
| F2-199 | I15 | 1 | 1602950.047 − 1602949.908 = +0.139 | 1601356.250 − 1601356.272 = -0.022 | +0.06 ± 0.08 |
| F2-199 | I16 | 1 | 1602949.778 − 1602949.908 = -0.130 | 1601355.990 − 1601356.272 = -0.282 | -0.21 ± 0.08 |
| F2-199 | I17 | 1 | 1602951.706 − 1602949.908 = +1.798 | 1601357.975 − 1601356.272 = +1.703 | +1.75 ± 0.05 |
| F2-199 | I18 | 1 | 1602950.006 − 1602949.908 = +0.098 | 1601356.280 − 1601356.272 = +0.008 | +0.05 ± 0.04 |
| F2-199 | I19 | 1 | 1602951.861 − 1602949.908 = +1.953 | 1601358.233 − 1601356.272 = +1.961 | +1.96 ± <0.01 |
| F2-199 | I20 | 1 | 1602954.108 − 1602949.908 = +4.200 | 1601360.545 − 1601356.272 = +4.273 | +4.24 ± 0.04 |
| F2-199 | I21 | 1 | 1602951.970 − 1602949.908 = +2.062 | 1601358.310 − 1601356.272 = +2.038 | +2.05 ± 0.01 |
| F2-199 | I22 | 1 | 1602953.981 − 1602949.908 = +4.073 | 1601360.368 − 1601356.272 = +4.096 | +4.08 ± 0.01 |
| F2-199 | I23 | 1 | 1602950.020 − 1602949.908 = +0.112 | 1601356.606 − 1601356.272 = +0.334 | +0.22 ± 0.11 |
| F2-199 | I24 | 1 | 1602950.228 − 1602949.908 = +0.320 | 1601356.595 − 1601356.272 = +0.323 | +0.32 ± <0.01 |
| ZnCu2I4 | I1 | 4 | 1602949.908 − 1602949.908 = +0.000 | 1601356.272 − 1601356.272 = +0.000 | 0 (by definition) |
| ZnAg2I4 | I1 | 4 | 1602953.578 − 1602949.908 = +3.670 | 1601359.927 − 1601356.272 = +3.655 | +3.66 ± 0.01 |
| NaI | I1 | 1 | 1602939.474 − 1602949.908 = -10.434 | 1601347.272 − 1601356.272 = -9.000 | -9.72 ± 0.72 |
| ZnI2 | I1 | 16 | 1602955.782 − 1602949.908 = +5.874 | 1601362.607 − 1601356.272 = +6.335 | +6.10 ± 0.23 |
| ZnI2 | I2 | 8 | 1602955.693 − 1602949.908 = +5.785 | 1601362.520 − 1601356.272 = +6.248 | +6.02 ± 0.23 |
| ZnI2 | I3 | 8 | 1602955.985 − 1602949.908 = +6.077 | 1601362.782 − 1601356.272 = +6.510 | +6.29 ± 0.22 |

Among the sites of Zn in F2-51, Zn3 and Zn5 lie farthest apart in density, and so in isomer shift. Their difference is 166449.644 − 166449.915 = -0.271 e/Å³ in r²SCAN and 166407.751 − 166407.989 = -0.238 e/Å³ in HSE06, or -0.25 ± 0.02 e/Å³. Between F2-51 and a competing phase, the two sites of Zn in the table that an isomer shift would separate least are Zn3 of F2-51 and Zn1 of ZnAg2I4. Their difference is 166449.644 − 166449.223 = +0.421 e/Å³ in r²SCAN and 166407.751 − 166407.658 = +0.093 e/Å³ in HSE06, or +0.26 ± 0.16 e/Å³. Among the sites of Zn in F2-199, Zn1 and Zn5 lie farthest apart in density, and so in isomer shift. Their difference is 166449.617 − 166449.929 = -0.312 e/Å³ in r²SCAN and 166407.806 − 166407.972 = -0.166 e/Å³ in HSE06, or -0.24 ± 0.07 e/Å³. Between F2-199 and a competing phase, the two sites of Zn in the table that an isomer shift would separate least are Zn1 of F2-199 and Zn1 of ZnAg2I4. Their difference is 166449.617 − 166449.223 = +0.394 e/Å³ in r²SCAN and 166407.806 − 166407.658 = +0.148 e/Å³ in HSE06, or +0.27 ± 0.12 e/Å³.

Among the sites of I in F2-51, I2 and I16 lie farthest apart in density, and so in isomer shift. Their difference is 1602954.140 − 1602948.655 = +5.485 e/Å³ in r²SCAN and 1601360.441 − 1601355.270 = +5.171 e/Å³ in HSE06, or +5.33 ± 0.16 e/Å³. Between F2-51 and a competing phase, the two sites of I in the table that an isomer shift would separate least are I19 of F2-51 and I1 of ZnCu2I4. Their difference is 1602949.936 − 1602949.908 = +0.028 e/Å³ in r²SCAN and 1601356.236 − 1601356.272 = -0.036 e/Å³ in HSE06, or +0.00 ± 0.03 e/Å³, so the runs disagree about which is the higher. Among the sites of I in F2-199, I5 and I20 lie farthest apart in density, and so in isomer shift. Their difference is 1602948.997 − 1602954.108 = -5.111 e/Å³ in r²SCAN and 1601355.660 − 1601360.545 = -4.885 e/Å³ in HSE06, or -5.00 ± 0.11 e/Å³. Between F2-199 and a competing phase, the two sites of I in the table that an isomer shift would separate least are I18 of F2-199 and I1 of ZnCu2I4. Their difference is 1602950.006 − 1602949.908 = +0.098 e/Å³ in r²SCAN and 1601356.280 − 1601356.272 = +0.008 e/Å³ in HSE06, or +0.05 ± 0.04 e/Å³.

The field gradient sets the quadrupole splitting, and our DFT code's is a second program's value to set beside VASP's. Each atom's tensor above is diagonalised by itself, and the site's eigenvalues are named so that |Vzz| ≥ |Vyy| ≥ |Vxx|. The asymmetry is η = (Vxx − Vyy)/Vzz. It is left out where |Vzz| is under 0.05 × 10²¹ V/m², since it is then a ratio of two nearly vanishing numbers. The eigenvalues are in 10²¹ V/m².

| Phase | Site | Functional | Vxx | Vyy | Vzz | η |
| --- | --- | --- | --- | --- | --- | --- |
| F2-51 | Zn1 | r²SCAN | +0.041 | +0.444 | -0.486 | (0.041 − 0.444)/(-0.486) = 0.829 |
| F2-51 | Zn1 | HSE06 | +0.055 | +0.481 | -0.536 | (0.055 − 0.481)/(-0.536) = 0.795 |
| F2-51 | Zn2 | r²SCAN | +0.013 | +0.519 | -0.531 | (0.013 − 0.519)/(-0.531) = 0.953 |
| F2-51 | Zn2 | HSE06 | +0.030 | +0.551 | -0.581 | (0.030 − 0.551)/(-0.581) = 0.897 |
| F2-51 | Zn3 | r²SCAN | +0.042 | +0.412 | -0.454 | (0.042 − 0.412)/(-0.454) = 0.815 |
| F2-51 | Zn3 | HSE06 | +0.037 | +0.440 | -0.476 | (0.037 − 0.440)/(-0.476) = 0.847 |
| F2-51 | Zn4 | r²SCAN | +0.136 | +0.259 | -0.395 | (0.136 − 0.259)/(-0.395) = 0.311 |
| F2-51 | Zn4 | HSE06 | +0.122 | +0.282 | -0.404 | (0.122 − 0.282)/(-0.404) = 0.396 |
| F2-51 | Zn5 | r²SCAN | +0.064 | +0.397 | -0.461 | (0.064 − 0.397)/(-0.461) = 0.722 |
| F2-51 | Zn5 | HSE06 | +0.100 | +0.416 | -0.516 | (0.100 − 0.416)/(-0.516) = 0.612 |
| F2-51 | Zn6 | r²SCAN | -0.123 | -0.440 | +0.563 | (-0.123 − (-0.440))/0.563 = 0.563 |
| F2-51 | Zn6 | HSE06 | -0.117 | -0.482 | +0.599 | (-0.117 − (-0.482))/0.599 = 0.609 |
| F2-199 | Zn1 | r²SCAN | +0.271 | +0.461 | -0.732 | (0.271 − 0.461)/(-0.732) = 0.260 |
| F2-199 | Zn1 | HSE06 | +0.302 | +0.510 | -0.811 | (0.302 − 0.510)/(-0.811) = 0.256 |
| F2-199 | Zn2 | r²SCAN | -0.013 | -0.871 | +0.884 | (-0.013 − (-0.871))/0.884 = 0.971 |
| F2-199 | Zn2 | HSE06 | -0.030 | -0.901 | +0.932 | (-0.030 − (-0.901))/0.932 = 0.935 |
| F2-199 | Zn3 | r²SCAN | +0.142 | +0.501 | -0.643 | (0.142 − 0.501)/(-0.643) = 0.558 |
| F2-199 | Zn3 | HSE06 | +0.180 | +0.533 | -0.712 | (0.180 − 0.533)/(-0.712) = 0.496 |
| F2-199 | Zn4 | r²SCAN | -0.067 | -0.638 | +0.706 | (-0.067 − (-0.638))/0.706 = 0.809 |
| F2-199 | Zn4 | HSE06 | -0.046 | -0.706 | +0.752 | (-0.046 − (-0.706))/0.752 = 0.878 |
| F2-199 | Zn5 | r²SCAN | +0.068 | +0.275 | -0.342 | (0.068 − 0.275)/(-0.342) = 0.605 |
| F2-199 | Zn5 | HSE06 | +0.085 | +0.267 | -0.353 | (0.085 − 0.267)/(-0.353) = 0.516 |
| F2-199 | Zn6 | r²SCAN | -0.081 | -0.621 | +0.702 | (-0.081 − (-0.621))/0.702 = 0.769 |
| F2-199 | Zn6 | HSE06 | -0.072 | -0.679 | +0.751 | (-0.072 − (-0.679))/0.751 = 0.808 |
| ZnCu2I4 | Zn1 | r²SCAN | -0.047 | -0.047 | +0.094 | (-0.047 − (-0.047))/0.094 = 0.000 |
| ZnCu2I4 | Zn1 | HSE06 | -0.060 | -0.060 | +0.119 | (-0.060 − (-0.060))/0.119 = 0.000 |
| ZnAg2I4 | Zn1 | r²SCAN | +0.205 | +0.205 | -0.409 | (0.205 − 0.205)/(-0.409) = 0.000 |
| ZnAg2I4 | Zn1 | HSE06 | +0.230 | +0.230 | -0.460 | (0.230 − 0.230)/(-0.460) = 0.000 |
| ZnI2 | Zn1 | r²SCAN | -0.077 | -0.764 | +0.841 | (-0.077 − (-0.764))/0.841 = 0.817 |
| ZnI2 | Zn1 | HSE06 | -0.086 | -0.755 | +0.841 | (-0.086 − (-0.755))/0.841 = 0.795 |
| F2-51 | I1 | r²SCAN | +4.786 | +24.037 | -28.823 | (4.786 − 24.037)/(-28.823) = 0.668 |
| F2-51 | I1 | HSE06 | +3.893 | +25.219 | -29.113 | (3.893 − 25.219)/(-29.113) = 0.733 |
| F2-51 | I2 | r²SCAN | -2.177 | -23.470 | +25.647 | (-2.177 − (-23.470))/25.647 = 0.830 |
| F2-51 | I2 | HSE06 | -2.270 | -23.830 | +26.101 | (-2.270 − (-23.830))/26.101 = 0.826 |
| F2-51 | I3 | r²SCAN | +0.892 | +24.662 | -25.554 | (0.892 − 24.662)/(-25.554) = 0.930 |
| F2-51 | I3 | HSE06 | +0.576 | +25.524 | -26.100 | (0.576 − 25.524)/(-26.100) = 0.956 |
| F2-51 | I4 | r²SCAN | +2.813 | +25.799 | -28.612 | (2.813 − 25.799)/(-28.612) = 0.803 |
| F2-51 | I4 | HSE06 | +2.436 | +26.507 | -28.942 | (2.436 − 26.507)/(-28.942) = 0.832 |
| F2-51 | I5 | r²SCAN | +1.073 | +24.038 | -25.111 | (1.073 − 24.038)/(-25.111) = 0.915 |
| F2-51 | I5 | HSE06 | +0.765 | +24.821 | -25.586 | (0.765 − 24.821)/(-25.586) = 0.940 |
| F2-51 | I6 | r²SCAN | +0.265 | +25.429 | -25.694 | (0.265 − 25.429)/(-25.694) = 0.979 |
| F2-51 | I6 | HSE06 | +0.241 | +26.105 | -26.346 | (0.241 − 26.105)/(-26.346) = 0.982 |
| F2-51 | I7 | r²SCAN | -3.774 | -25.825 | +29.600 | (-3.774 − (-25.825))/29.600 = 0.745 |
| F2-51 | I7 | HSE06 | -3.859 | -26.155 | +30.014 | (-3.859 − (-26.155))/30.014 = 0.743 |
| F2-51 | I8 | r²SCAN | +4.388 | +23.498 | -27.886 | (4.388 − 23.498)/(-27.886) = 0.685 |
| F2-51 | I8 | HSE06 | +3.556 | +24.600 | -28.156 | (3.556 − 24.600)/(-28.156) = 0.747 |
| F2-51 | I9 | r²SCAN | +4.139 | +22.617 | -26.756 | (4.139 − 22.617)/(-26.756) = 0.691 |
| F2-51 | I9 | HSE06 | +3.295 | +23.814 | -27.108 | (3.295 − 23.814)/(-27.108) = 0.757 |
| F2-51 | I10 | r²SCAN | -5.338 | -24.456 | +29.794 | (-5.338 − (-24.456))/29.794 = 0.642 |
| F2-51 | I10 | HSE06 | -5.581 | -24.731 | +30.313 | (-5.581 − (-24.731))/30.313 = 0.632 |
| F2-51 | I11 | r²SCAN | +1.867 | +25.811 | -27.678 | (1.867 − 25.811)/(-27.678) = 0.865 |
| F2-51 | I11 | HSE06 | +1.629 | +26.497 | -28.127 | (1.629 − 26.497)/(-28.127) = 0.884 |
| F2-51 | I12 | r²SCAN | +5.014 | +26.638 | -31.652 | (5.014 − 26.638)/(-31.652) = 0.683 |
| F2-51 | I12 | HSE06 | +4.039 | +27.782 | -31.821 | (4.039 − 27.782)/(-31.821) = 0.746 |
| F2-51 | I13 | r²SCAN | -4.621 | -24.501 | +29.122 | (-4.621 − (-24.501))/29.122 = 0.683 |
| F2-51 | I13 | HSE06 | -4.760 | -24.728 | +29.488 | (-4.760 − (-24.728))/29.488 = 0.677 |
| F2-51 | I14 | r²SCAN | +5.145 | +23.304 | -28.447 | (5.145 − 23.304)/(-28.447) = 0.638 |
| F2-51 | I14 | HSE06 | +4.266 | +24.487 | -28.753 | (4.266 − 24.487)/(-28.753) = 0.703 |
| F2-51 | I15 | r²SCAN | +2.684 | +23.412 | -26.097 | (2.684 − 23.412)/(-26.097) = 0.794 |
| F2-51 | I15 | HSE06 | +2.338 | +24.111 | -26.448 | (2.338 − 24.111)/(-26.448) = 0.823 |
| F2-51 | I16 | r²SCAN | -3.789 | -25.575 | +29.364 | (-3.789 − (-25.575))/29.364 = 0.742 |
| F2-51 | I16 | HSE06 | -4.600 | -25.355 | +29.956 | (-4.600 − (-25.355))/29.956 = 0.693 |
| F2-51 | I17 | r²SCAN | +1.745 | +23.622 | -25.367 | (1.745 − 23.622)/(-25.367) = 0.862 |
| F2-51 | I17 | HSE06 | +1.367 | +24.460 | -25.827 | (1.367 − 24.460)/(-25.827) = 0.894 |
| F2-51 | I18 | r²SCAN | -0.121 | -24.436 | +24.555 | (-0.121 − (-24.436))/24.555 = 0.990 |
| F2-51 | I18 | HSE06 | -0.227 | -24.893 | +25.120 | (-0.227 − (-24.893))/25.120 = 0.982 |
| F2-51 | I19 | r²SCAN | +4.450 | +23.472 | -27.921 | (4.450 − 23.472)/(-27.921) = 0.681 |
| F2-51 | I19 | HSE06 | +3.609 | +24.590 | -28.198 | (3.609 − 24.590)/(-28.198) = 0.744 |
| F2-51 | I20 | r²SCAN | -2.064 | -22.940 | +25.005 | (-2.064 − (-22.940))/25.005 = 0.835 |
| F2-51 | I20 | HSE06 | -2.070 | -23.485 | +25.554 | (-2.070 − (-23.485))/25.554 = 0.838 |
| F2-51 | I21 | r²SCAN | -0.304 | -26.396 | +26.699 | (-0.304 − (-26.396))/26.699 = 0.977 |
| F2-51 | I21 | HSE06 | -0.244 | -26.900 | +27.144 | (-0.244 − (-26.900))/27.144 = 0.982 |
| F2-51 | I22 | r²SCAN | +5.163 | +23.202 | -28.366 | (5.163 − 23.202)/(-28.366) = 0.636 |
| F2-51 | I22 | HSE06 | +4.266 | +24.325 | -28.590 | (4.266 − 24.325)/(-28.590) = 0.702 |
| F2-51 | I23 | r²SCAN | +1.698 | +23.447 | -25.145 | (1.698 − 23.447)/(-25.145) = 0.865 |
| F2-51 | I23 | HSE06 | +1.597 | +24.099 | -25.697 | (1.597 − 24.099)/(-25.697) = 0.876 |
| F2-51 | I24 | r²SCAN | -1.806 | -21.744 | +23.550 | (-1.806 − (-21.744))/23.550 = 0.847 |
| F2-51 | I24 | HSE06 | -1.766 | -22.188 | +23.954 | (-1.766 − (-22.188))/23.954 = 0.853 |
| F2-199 | I1 | r²SCAN | +1.465 | +23.634 | -25.099 | (1.465 − 23.634)/(-25.099) = 0.883 |
| F2-199 | I1 | HSE06 | +1.552 | +23.988 | -25.540 | (1.552 − 23.988)/(-25.540) = 0.878 |
| F2-199 | I2 | r²SCAN | +0.983 | +25.311 | -26.294 | (0.983 − 25.311)/(-26.294) = 0.925 |
| F2-199 | I2 | HSE06 | +0.700 | +25.971 | -26.672 | (0.700 − 25.971)/(-26.672) = 0.947 |
| F2-199 | I3 | r²SCAN | +3.337 | +22.754 | -26.092 | (3.337 − 22.754)/(-26.092) = 0.744 |
| F2-199 | I3 | HSE06 | +3.114 | +23.447 | -26.562 | (3.114 − 23.447)/(-26.562) = 0.765 |
| F2-199 | I4 | r²SCAN | +1.966 | +23.179 | -25.145 | (1.966 − 23.179)/(-25.145) = 0.844 |
| F2-199 | I4 | HSE06 | +1.754 | +23.889 | -25.643 | (1.754 − 23.889)/(-25.643) = 0.863 |
| F2-199 | I5 | r²SCAN | -3.358 | -26.156 | +29.514 | (-3.358 − (-26.156))/29.514 = 0.772 |
| F2-199 | I5 | HSE06 | -4.208 | -25.842 | +30.051 | (-4.208 − (-25.842))/30.051 = 0.720 |
| F2-199 | I6 | r²SCAN | +5.914 | +23.732 | -29.645 | (5.914 − 23.732)/(-29.645) = 0.601 |
| F2-199 | I6 | HSE06 | +4.951 | +24.840 | -29.792 | (4.951 − 24.840)/(-29.792) = 0.668 |
| F2-199 | I7 | r²SCAN | +3.954 | +24.199 | -28.153 | (3.954 − 24.199)/(-28.153) = 0.719 |
| F2-199 | I7 | HSE06 | +3.088 | +25.299 | -28.387 | (3.088 − 25.299)/(-28.387) = 0.782 |
| F2-199 | I8 | r²SCAN | -3.907 | -24.595 | +28.502 | (-3.907 − (-24.595))/28.502 = 0.726 |
| F2-199 | I8 | HSE06 | -4.102 | -24.848 | +28.951 | (-4.102 − (-24.848))/28.951 = 0.717 |
| F2-199 | I9 | r²SCAN | +1.519 | +26.052 | -27.570 | (1.519 − 26.052)/(-27.570) = 0.890 |
| F2-199 | I9 | HSE06 | +1.397 | +26.736 | -28.133 | (1.397 − 26.736)/(-28.133) = 0.901 |
| F2-199 | I10 | r²SCAN | +0.223 | +24.994 | -25.216 | (0.223 − 24.994)/(-25.216) = 0.982 |
| F2-199 | I10 | HSE06 | -0.048 | -25.628 | +25.676 | (-0.048 − (-25.628))/25.676 = 0.996 |
| F2-199 | I11 | r²SCAN | -0.805 | -23.685 | +24.490 | (-0.805 − (-23.685))/24.490 = 0.934 |
| F2-199 | I11 | HSE06 | -0.738 | -24.201 | +24.939 | (-0.738 − (-24.201))/24.939 = 0.941 |
| F2-199 | I12 | r²SCAN | -0.460 | -24.430 | +24.891 | (-0.460 − (-24.430))/24.891 = 0.963 |
| F2-199 | I12 | HSE06 | -0.661 | -24.882 | +25.542 | (-0.661 − (-24.882))/25.542 = 0.948 |
| F2-199 | I13 | r²SCAN | +7.152 | +23.048 | -30.199 | (7.152 − 23.048)/(-30.199) = 0.526 |
| F2-199 | I13 | HSE06 | +6.235 | +24.136 | -30.372 | (6.235 − 24.136)/(-30.372) = 0.589 |
| F2-199 | I14 | r²SCAN | -4.979 | -25.340 | +30.321 | (-4.979 − (-25.340))/30.321 = 0.672 |
| F2-199 | I14 | HSE06 | -5.232 | -25.514 | +30.746 | (-5.232 − (-25.514))/30.746 = 0.660 |
| F2-199 | I15 | r²SCAN | +4.329 | +25.752 | -30.080 | (4.329 − 25.752)/(-30.080) = 0.712 |
| F2-199 | I15 | HSE06 | +3.360 | +26.888 | -30.248 | (3.360 − 26.888)/(-30.248) = 0.778 |
| F2-199 | I16 | r²SCAN | +5.319 | +26.226 | -31.544 | (5.319 − 26.226)/(-31.544) = 0.663 |
| F2-199 | I16 | HSE06 | +4.291 | +27.303 | -31.595 | (4.291 − 27.303)/(-31.595) = 0.728 |
| F2-199 | I17 | r²SCAN | +1.098 | +24.782 | -25.880 | (1.098 − 24.782)/(-25.880) = 0.915 |
| F2-199 | I17 | HSE06 | +0.914 | +25.468 | -26.381 | (0.914 − 25.468)/(-26.381) = 0.931 |
| F2-199 | I18 | r²SCAN | +5.844 | +24.596 | -30.440 | (5.844 − 24.596)/(-30.440) = 0.616 |
| F2-199 | I18 | HSE06 | +4.885 | +25.656 | -30.541 | (4.885 − 25.656)/(-30.541) = 0.680 |
| F2-199 | I19 | r²SCAN | -0.057 | -24.418 | +24.474 | (-0.057 − (-24.418))/24.474 = 0.995 |
| F2-199 | I19 | HSE06 | -0.475 | -24.860 | +25.334 | (-0.475 − (-24.860))/25.334 = 0.963 |
| F2-199 | I20 | r²SCAN | -1.176 | -21.494 | +22.670 | (-1.176 − (-21.494))/22.670 = 0.896 |
| F2-199 | I20 | HSE06 | -1.052 | -21.920 | +22.971 | (-1.052 − (-21.920))/22.971 = 0.908 |
| F2-199 | I21 | r²SCAN | +0.942 | +23.575 | -24.518 | (0.942 − 23.575)/(-24.518) = 0.923 |
| F2-199 | I21 | HSE06 | +0.568 | +24.478 | -25.047 | (0.568 − 24.478)/(-25.047) = 0.955 |
| F2-199 | I22 | r²SCAN | -2.837 | -20.274 | +23.111 | (-2.837 − (-20.274))/23.111 = 0.754 |
| F2-199 | I22 | HSE06 | -2.803 | -20.913 | +23.715 | (-2.803 − (-20.913))/23.715 = 0.764 |
| F2-199 | I23 | r²SCAN | -5.774 | -26.087 | +31.861 | (-5.774 − (-26.087))/31.861 = 0.638 |
| F2-199 | I23 | HSE06 | -5.965 | -26.360 | +32.324 | (-5.965 − (-26.360))/32.324 = 0.631 |
| F2-199 | I24 | r²SCAN | +3.857 | +23.476 | -27.334 | (3.857 − 23.476)/(-27.334) = 0.718 |
| F2-199 | I24 | HSE06 | +2.973 | +24.705 | -27.677 | (2.973 − 24.705)/(-27.677) = 0.785 |
| ZnCu2I4 | I1 | r²SCAN | +4.109 | +23.372 | -27.481 | (4.109 − 23.372)/(-27.481) = 0.701 |
| ZnCu2I4 | I1 | HSE06 | +3.197 | +24.525 | -27.722 | (3.197 − 24.525)/(-27.722) = 0.769 |
| ZnAg2I4 | I1 | r²SCAN | -0.997 | -23.220 | +24.217 | (-0.997 − (-23.220))/24.217 = 0.918 |
| ZnAg2I4 | I1 | HSE06 | -0.968 | -23.711 | +24.679 | (-0.968 − (-23.711))/24.679 = 0.922 |
| NaI | I1 | r²SCAN | +0.000 | +0.000 | +0.000 | none |
| NaI | I1 | HSE06 | +0.000 | +0.000 | +0.000 | none |
| ZnI2 | I1 | r²SCAN | +9.959 | +31.894 | -41.853 | (9.959 − 31.894)/(-41.853) = 0.524 |
| ZnI2 | I1 | HSE06 | +9.883 | +32.565 | -42.448 | (9.883 − 32.565)/(-42.448) = 0.534 |
| ZnI2 | I2 | r²SCAN | +6.288 | +35.062 | -41.350 | (6.288 − 35.062)/(-41.350) = 0.696 |
| ZnI2 | I2 | HSE06 | +6.145 | +35.764 | -41.910 | (6.145 − 35.764)/(-41.910) = 0.707 |
| ZnI2 | I3 | r²SCAN | +9.772 | +30.833 | -40.605 | (9.772 − 30.833)/(-40.605) = 0.519 |
| ZnI2 | I3 | HSE06 | +9.751 | +31.554 | -41.305 | (9.751 − 31.554)/(-41.305) = 0.528 |

Zn1 of ZnCu2I4 lies on an axis of threefold or higher symmetry, so its η is 0. A run can give another value only because its k-mesh lacks that axis.

At I10 of F2-199 the two runs give Vzz opposite signs, so both values are kept in place of a mean. Taken together, the runs give these gradients.

| Phase | Site | Atoms | Vzz (10²¹ V/m²) | η |
| --- | --- | --- | --- | --- |
| F2-51 | Zn1 | 1 | -0.51 ± 0.03 | 0.81 ± 0.02 |
| F2-51 | Zn2 | 1 | -0.56 ± 0.02 | 0.93 ± 0.03 |
| F2-51 | Zn3 | 1 | -0.46 ± 0.01 | 0.83 ± 0.02 |
| F2-51 | Zn4 | 1 | -0.40 ± <0.01 | 0.35 ± 0.04 |
| F2-51 | Zn5 | 1 | -0.49 ± 0.03 | 0.67 ± 0.05 |
| F2-51 | Zn6 | 1 | +0.58 ± 0.02 | 0.59 ± 0.02 |
| F2-199 | Zn1 | 1 | -0.77 ± 0.04 | 0.26 ± <0.01 |
| F2-199 | Zn2 | 1 | +0.91 ± 0.02 | 0.95 ± 0.02 |
| F2-199 | Zn3 | 1 | -0.68 ± 0.03 | 0.53 ± 0.03 |
| F2-199 | Zn4 | 1 | +0.73 ± 0.02 | 0.84 ± 0.03 |
| F2-199 | Zn5 | 1 | -0.35 ± 0.01 | 0.56 ± 0.04 |
| F2-199 | Zn6 | 1 | +0.73 ± 0.02 | 0.79 ± 0.02 |
| ZnCu2I4 | Zn1 | 1 | +0.11 ± 0.01 | 0 (by symmetry) |
| ZnAg2I4 | Zn1 | 1 | -0.43 ± 0.03 | 0.00 ± <0.01 |
| ZnI2 | Zn1 | 16 | +0.84 ± <0.01 | 0.81 ± 0.01 |
| F2-51 | I1 | 1 | -28.97 ± 0.14 | 0.70 ± 0.03 |
| F2-51 | I2 | 1 | +25.87 ± 0.23 | 0.83 ± <0.01 |
| F2-51 | I3 | 1 | -25.83 ± 0.27 | 0.94 ± 0.01 |
| F2-51 | I4 | 1 | -28.78 ± 0.17 | 0.82 ± 0.01 |
| F2-51 | I5 | 1 | -25.35 ± 0.24 | 0.93 ± 0.01 |
| F2-51 | I6 | 1 | -26.02 ± 0.33 | 0.98 ± <0.01 |
| F2-51 | I7 | 1 | +29.81 ± 0.21 | 0.74 ± <0.01 |
| F2-51 | I8 | 1 | -28.02 ± 0.13 | 0.72 ± 0.03 |
| F2-51 | I9 | 1 | -26.93 ± 0.18 | 0.72 ± 0.03 |
| F2-51 | I10 | 1 | +30.05 ± 0.26 | 0.64 ± 0.01 |
| F2-51 | I11 | 1 | -27.90 ± 0.22 | 0.87 ± 0.01 |
| F2-51 | I12 | 1 | -31.74 ± 0.08 | 0.71 ± 0.03 |
| F2-51 | I13 | 1 | +29.30 ± 0.18 | 0.68 ± <0.01 |
| F2-51 | I14 | 1 | -28.60 ± 0.15 | 0.67 ± 0.03 |
| F2-51 | I15 | 1 | -26.27 ± 0.18 | 0.81 ± 0.01 |
| F2-51 | I16 | 1 | +29.66 ± 0.30 | 0.72 ± 0.02 |
| F2-51 | I17 | 1 | -25.60 ± 0.23 | 0.88 ± 0.02 |
| F2-51 | I18 | 1 | +24.84 ± 0.28 | 0.99 ± <0.01 |
| F2-51 | I19 | 1 | -28.06 ± 0.14 | 0.71 ± 0.03 |
| F2-51 | I20 | 1 | +25.28 ± 0.27 | 0.84 ± <0.01 |
| F2-51 | I21 | 1 | +26.92 ± 0.22 | 0.98 ± <0.01 |
| F2-51 | I22 | 1 | -28.48 ± 0.11 | 0.67 ± 0.03 |
| F2-51 | I23 | 1 | -25.42 ± 0.28 | 0.87 ± 0.01 |
| F2-51 | I24 | 1 | +23.75 ± 0.20 | 0.85 ± <0.01 |
| F2-199 | I1 | 1 | -25.32 ± 0.22 | 0.88 ± <0.01 |
| F2-199 | I2 | 1 | -26.48 ± 0.19 | 0.94 ± 0.01 |
| F2-199 | I3 | 1 | -26.33 ± 0.24 | 0.75 ± 0.01 |
| F2-199 | I4 | 1 | -25.39 ± 0.25 | 0.85 ± 0.01 |
| F2-199 | I5 | 1 | +29.78 ± 0.27 | 0.75 ± 0.03 |
| F2-199 | I6 | 1 | -29.72 ± 0.07 | 0.63 ± 0.03 |
| F2-199 | I7 | 1 | -28.27 ± 0.12 | 0.75 ± 0.03 |
| F2-199 | I8 | 1 | +28.73 ± 0.22 | 0.72 ± <0.01 |
| F2-199 | I9 | 1 | -27.85 ± 0.28 | 0.90 ± 0.01 |
| F2-199 | I10 | 1 | -25.22 (r²SCAN), +25.68 (HSE06) | 0.98 (r²SCAN), 1.00 (HSE06) |
| F2-199 | I11 | 1 | +24.71 ± 0.22 | 0.94 ± <0.01 |
| F2-199 | I12 | 1 | +25.22 ± 0.33 | 0.96 ± 0.01 |
| F2-199 | I13 | 1 | -30.29 ± 0.09 | 0.56 ± 0.03 |
| F2-199 | I14 | 1 | +30.53 ± 0.21 | 0.67 ± 0.01 |
| F2-199 | I15 | 1 | -30.16 ± 0.08 | 0.74 ± 0.03 |
| F2-199 | I16 | 1 | -31.57 ± 0.03 | 0.70 ± 0.03 |
| F2-199 | I17 | 1 | -26.13 ± 0.25 | 0.92 ± 0.01 |
| F2-199 | I18 | 1 | -30.49 ± 0.05 | 0.65 ± 0.03 |
| F2-199 | I19 | 1 | +24.90 ± 0.43 | 0.98 ± 0.02 |
| F2-199 | I20 | 1 | +22.82 ± 0.15 | 0.90 ± 0.01 |
| F2-199 | I21 | 1 | -24.78 ± 0.26 | 0.94 ± 0.02 |
| F2-199 | I22 | 1 | +23.41 ± 0.30 | 0.76 ± 0.01 |
| F2-199 | I23 | 1 | +32.09 ± 0.23 | 0.63 ± <0.01 |
| F2-199 | I24 | 1 | -27.51 ± 0.17 | 0.75 ± 0.03 |
| ZnCu2I4 | I1 | 4 | -27.60 ± 0.12 | 0.73 ± 0.03 |
| ZnAg2I4 | I1 | 4 | +24.45 ± 0.23 | 0.92 ± <0.01 |
| NaI | I1 | 1 | +0.00 ± <0.01 | none |
| ZnI2 | I1 | 16 | -42.15 ± 0.30 | 0.53 ± 0.01 |
| ZnI2 | I2 | 8 | -41.63 ± 0.28 | 0.70 ± 0.01 |
| ZnI2 | I3 | 8 | -40.95 ± 0.35 | 0.52 ± <0.01 |

The DFT code runs printed above had no spin, so they give no magnetic field at a nucleus.

### Pictures

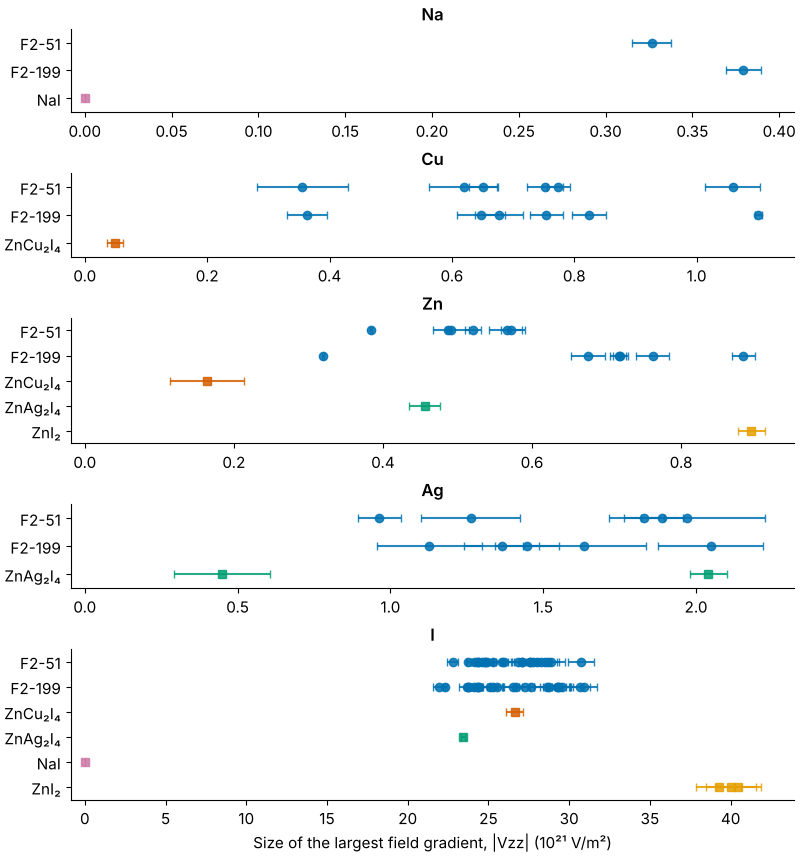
The size of the largest principal field gradient, |Vzz|, at each site of NaZn6Cu6Ag5I24 (F2), as circles, and of its competing phases, as squares, in VASP's r²SCAN. A bar is the change to LAK. Each element has its own scale.


Each is the whole time from the start to the converged result. Like runs can differ several times over from one machine to another.

```
Our DFT code, r²SCAN, densities at the nuclei, NaZn6Cu6Ag5I24 (F2-51), 42 atoms, 500 eV, 2×2×2 k-points: 1.3 min on 16 virtual CPU cores (Intel(R) Xeon(R) Processor @ 2.30GHz)
Our DFT code, HSE06, densities at the nuclei, NaZn6Cu6Ag5I24 (F2-51), 42 atoms, 500 eV, 2×2×2 k-points: 52.9 min on 16 virtual CPU cores (Intel(R) Xeon(R) Processor @ 2.30GHz)
Our DFT code, r²SCAN, densities at the nuclei, NaZn6Cu6Ag5I24 (F2-199), 42 atoms, 500 eV, 2×2×2 k-points: 1.0 min on 16 virtual CPU cores (Intel(R) Xeon(R) Processor @ 2.30GHz)
Our DFT code, HSE06, densities at the nuclei, NaZn6Cu6Ag5I24 (F2-199), 42 atoms, 500 eV, 2×2×2 k-points: 64.0 min on 16 virtual CPU cores (Intel(R) Xeon(R) Processor @ 2.30GHz)
Our DFT code, r²SCAN, densities at the nuclei, ZnCu2I4, 7 atoms, 500 eV, 4×4×3 k-points: 0.10 min on 16 virtual CPU cores (Intel(R) Xeon(R) Processor @ 2.30GHz)
Our DFT code, HSE06, densities at the nuclei, ZnCu2I4, 7 atoms, 500 eV, 4×4×3 k-points: 0.55 min on 16 virtual CPU cores (Intel(R) Xeon(R) Processor @ 2.30GHz)
Our DFT code, r²SCAN, densities at the nuclei, ZnAg2I4, 7 atoms, 500 eV, 3×3×3 k-points: 0.08 min on 16 virtual CPU cores (Intel(R) Xeon(R) Processor @ 2.30GHz)
Our DFT code, HSE06, densities at the nuclei, ZnAg2I4, 7 atoms, 500 eV, 3×3×3 k-points: 0.55 min on 16 virtual CPU cores (Intel(R) Xeon(R) Processor @ 2.30GHz)
Our DFT code, r²SCAN, densities at the nuclei, NaI, 2 atoms, 500 eV, 5×5×5 k-points: 0.07 min on 16 virtual CPU cores (Intel(R) Xeon(R) Processor @ 2.30GHz)
Our DFT code, HSE06, densities at the nuclei, NaI, 2 atoms, 500 eV, 5×5×5 k-points: 0.15 min on 16 virtual CPU cores (Intel(R) Xeon(R) Processor @ 2.30GHz)
Our DFT code, r²SCAN, densities at the nuclei, ZnI2, 48 atoms, 500 eV, 2×2×2 k-points: 0.85 min on 16 virtual CPU cores (Intel(R) Xeon(R) Processor @ 2.30GHz)
Our DFT code, HSE06, densities at the nuclei, ZnI2, 48 atoms, 500 eV, 2×2×2 k-points: 206.3 min on 16 virtual CPU cores (Intel(R) Xeon(R) Processor @ 2.30GHz)
```

Further known sources of error: the PAW files or their frozen cores.

## Core-level photoemission of NaZn6Cu6Ag5I24, polymorph F2

A core electron's binding energy is the cost of taking it out, and has two parts. The first is the depth of its level in the ground state, which follows the electrostatic potential at the atom. The second is the energy that the other electrons gain as they screen the hole. The second's change between crystals can outweigh the first's, so both are calculated. What the hole adds to the depth is E(hole) − E(ground) + the level in that supercell + the images' correction, or in a metal less the Fermi level in place of that correction. Softer PAW files move the zero of all levels, so a supercell's level differs from that in the crystal's own cell.

The depths come from the crystal's own cell, in r²SCAN at a cutoff of 500 eV, on the structure that r²SCAN+rVV10 relaxed. They are repeated in LAK, a meta-GGA of another design, for an error bar. A level includes exchange and correlation, and feels the potential over its own shell, so its shifts differ from shell to shell, and from those of the electrostatic potential at the core. The holes are made one at a time in supercells, in the same functional at 450 eV with the atoms held, and with softer PAW files for the atoms that only screen. They are made on sites that are picked to differ in depth and in neighbours, and each other site takes the screening of the one that is most like it in both.

Every energy with a hole holds a constant of that atom's PAW file, so the sums below aren't binding energies, and only their differences between crystals or sites have meaning. Each crystal's energies are counted from its own valence top, or from its Fermi level if it has no gap. A spectrometer counts from the Fermi level, whose place in a gap depends on the sample, so a measurement would shift all of one insulator's lines together, and their spacings are the safer test. Spin–orbit partners, multiplets and satellites aren't calculated.

Orderings of polymorph F2: F2-51, P1, 42 atoms, standing for orderings with 48% of the polymorph's weight at 300 K; F2-199, P1, 42 atoms, standing for orderings with 31% of the polymorph's weight at 300 K.

For reference, ZnCu2I4, ZnAg2I4, NaI and ZnI2 are relaxed in the same way and put through the same calculation. They made up the lowest mixture of competing phases at 0 K in the learned potential of the structure search. DFT may favour another mixture, so a sample that split could hold other phases, with other spectra.

### NaZn6Cu6Ag5I24, polymorph F2, ordering F2-51

Within 0.02 Å its space group is P1, and its cell of 42 atoms has these vectors in Å, which fix x, y and z: a₁ = (11.4365, 0.0108, -0.0278); a₂ = (-3.2698, 10.9469, -0.0068); a₃ = (-3.2835, -4.3921, 11.0082). Each atom's number in VASP's tables for this cell (a supercell has its own), its site and its fractional coordinates are:

(This output is printed above, under “Field gradients at the nuclei of NaZn6Cu6Ag5I24, polymorph F2”.)

(This table is printed above, under “NMR shieldings of NaZn6Cu6Ag5I24, polymorph F2”.)

The ground state in r²SCAN, on a 3×3×2 mesh, where the highest filled level is at 2.8996 and the lowest empty one at 5.0194 eV. Its core levels, by atom, are:

```
       N       E                     dE             d eps       ncg     rms          rms(c)
DAV:  10    -0.828491513644E+03   -0.78791E-06   -0.31315E-05  3936   0.486E-02
   1 F= -.82849151E+03 E0= -.82849151E+03  d E =-.830881E-73

the core state eigenenergies are
   1-  1s  -1044.7725  2s    -53.9519
   2-  1s  -8905.1589  2s  -1075.4874  2p   -931.1423  3s   -115.7681  3p    -72.4171
   3-  1s  -8905.1687  2s  -1075.4990  2p   -931.1539  3s   -115.7750  3p    -72.4235
   4-  1s  -8905.1619  2s  -1075.4970  2p   -931.1515  3s   -115.7712  3p    -72.4194
   5-  1s  -8905.1635  2s  -1075.4930  2p   -931.1479  3s   -115.7721  3p    -72.4208
   6-  1s  -8905.1747  2s  -1075.5082  2p   -931.1628  3s   -115.7849  3p    -72.4333
   7-  1s  -8905.1428  2s  -1075.4730  2p   -931.1277  3s   -115.7556  3p    -72.4046
   8-  1s  -9582.5955  2s  -1172.7083  2p  -1019.6264  3s   -131.4911  3p    -84.8845
   9-  1s  -9582.5944  2s  -1172.7082  2p  -1019.6262  3s   -131.4907  3p    -84.8841
  10-  1s  -9582.6005  2s  -1172.7123  2p  -1019.6305  3s   -131.4969  3p    -84.8904
  11-  1s  -9582.5947  2s  -1172.7093  2p  -1019.6272  3s   -131.4924  3p    -84.8858
  12-  1s  -9582.6003  2s  -1172.7143  2p  -1019.6323  3s   -131.4954  3p    -84.8887
  13-  1s  -9582.6274  2s  -1172.7374  2p  -1019.6557  3s   -131.5203  3p    -84.9137
  14-  1s -25428.1526  2s  -3761.5868  2p  -3379.2560  3s   -694.3242  3p   -567.4923
       3d   -367.4311
  15-  1s -25428.1774  2s  -3761.6033  2p  -3379.2730  3s   -694.3389  3p   -567.5069
       3d   -367.4456
  16-  1s -25428.1670  2s  -3761.5922  2p  -3379.2619  3s   -694.3272  3p   -567.4952
       3d   -367.4339
  17-  1s -25428.1450  2s  -3761.5754  2p  -3379.2448  3s   -694.3118  3p   -567.4798
       3d   -367.4186
  18-  1s -25428.1546  2s  -3761.5856  2p  -3379.2550  3s   -694.3224  3p   -567.4904
       3d   -367.4292
  19-  1s -33095.8287  2s  -5134.1375  2p  -4613.7894  3s  -1041.6470  3p   -871.8389
       3d   -617.7564  4s   -181.5335  4p   -127.7538  4d    -48.6878
  20-  1s -33095.6702  2s  -5133.9839  2p  -4613.6355  3s  -1041.4963  3p   -871.6882
       3d   -617.6055  4s   -181.3880  4p   -127.6091  4d    -48.5461
  21-  1s -33095.7892  2s  -5134.0998  2p  -4613.7517  3s  -1041.6096  3p   -871.8015
       3d   -617.7191  4s   -181.4966  4p   -127.7171  4d    -48.6520
  22-  1s -33095.7019  2s  -5134.0145  2p  -4613.6661  3s  -1041.5278  3p   -871.7197
       3d   -617.6369  4s   -181.4209  4p   -127.6420  4d    -48.5787
  23-  1s -33095.7609  2s  -5134.0727  2p  -4613.7244  3s  -1041.5849  3p   -871.7768
       3d   -617.6941  4s   -181.4762  4p   -127.6971  4d    -48.6332
  24-  1s -33095.7836  2s  -5134.0936  2p  -4613.7455  3s  -1041.6020  3p   -871.7940
       3d   -617.7117  4s   -181.4868  4p   -127.7071  4d    -48.6413
  25-  1s -33095.4391  2s  -5133.7616  2p  -4613.4122  3s  -1041.2830  3p   -871.4749
       3d   -617.3916  4s   -181.1891  4p   -127.4118  4d    -48.3547
  26-  1s -33095.7965  2s  -5134.1062  2p  -4613.7580  3s  -1041.6177  3p   -871.8096
       3d   -617.7269  4s   -181.5077  4p   -127.7284  4d    -48.6634
  27-  1s -33095.8082  2s  -5134.1179  2p  -4613.7697  3s  -1041.6292  3p   -871.8211
       3d   -617.7384  4s   -181.5191  4p   -127.7398  4d    -48.6749
  28-  1s -33095.4725  2s  -5133.7941  2p  -4613.4448  3s  -1041.3143  3p   -871.5062
       3d   -617.4230  4s   -181.2186  4p   -127.4412  4d    -48.3834
  29-  1s -33095.7337  2s  -5134.0453  2p  -4613.6970  3s  -1041.5568  3p   -871.7487
       3d   -617.6661  4s   -181.4469  4p   -127.6678  4d    -48.6036
  30-  1s -33095.7912  2s  -5134.1004  2p  -4613.7522  3s  -1041.6105  3p   -871.8024
       3d   -617.7198  4s   -181.4979  4p   -127.7183  4d    -48.6526
  31-  1s -33095.4523  2s  -5133.7739  2p  -4613.4247  3s  -1041.2941  3p   -871.4859
       3d   -617.4028  4s   -181.1982  4p   -127.4208  4d    -48.3631
  32-  1s -33095.8145  2s  -5134.1237  2p  -4613.7756  3s  -1041.6340  3p   -871.8259
       3d   -617.7433  4s   -181.5219  4p   -127.7423  4d    -48.6768
  33-  1s -33095.6970  2s  -5134.0101  2p  -4613.6616  3s  -1041.5242  3p   -871.7161
       3d   -617.6332  4s   -181.4189  4p   -127.6402  4d    -48.5774
  34-  1s -33095.5236  2s  -5133.8441  2p  -4613.4948  3s  -1041.3646  3p   -871.5564
       3d   -617.4732  4s   -181.2692  4p   -127.4916  4d    -48.4333
  35-  1s -33095.7423  2s  -5134.0537  2p  -4613.7055  3s  -1041.5649  3p   -871.7568
       3d   -617.6742  4s   -181.4543  4p   -127.6751  4d    -48.6108
  36-  1s -33095.7102  2s  -5134.0228  2p  -4613.6744  3s  -1041.5364  3p   -871.7284
       3d   -617.6455  4s   -181.4302  4p   -127.6514  4d    -48.5883
  37-  1s -33095.8253  2s  -5134.1338  2p  -4613.7858  3s  -1041.6431  3p   -871.8350
       3d   -617.7525  4s   -181.5291  4p   -127.7493  4d    -48.6832
  38-  1s -33095.6798  2s  -5133.9930  2p  -4613.6446  3s  -1041.5039  3p   -871.6959
       3d   -617.6134  4s   -181.3931  4p   -127.6140  4d    -48.5503
  39-  1s -33095.6521  2s  -5133.9658  2p  -4613.6173  3s  -1041.4776  3p   -871.6695
       3d   -617.5870  4s   -181.3682  4p   -127.5892  4d    -48.5259
  40-  1s -33095.7955  2s  -5134.1056  2p  -4613.7573  3s  -1041.6172  3p   -871.8091
       3d   -617.7264  4s   -181.5075  4p   -127.7283  4d    -48.6635
  41-  1s -33095.7622  2s  -5134.0733  2p  -4613.7250  3s  -1041.5842  3p   -871.7761
       3d   -617.6936  4s   -181.4733  4p   -127.6940  4d    -48.6294
  42-  1s -33095.6917  2s  -5134.0051  2p  -4613.6567  3s  -1041.5165  3p   -871.7084
       3d   -617.6258  4s   -181.4064  4p   -127.6273  4d    -48.5639
```

The ground state in LAK, on a 3×3×2 mesh, where the highest filled level is at 3.1829 and the lowest empty one at 5.4372 eV. Its core levels, by atom, are:

```
       N       E                     dE             d eps       ncg     rms          rms(c)
DAV:  12     0.108496581886E+04    0.64980E-05   -0.18729E-05  3496   0.348E-02
   1 F= 0.10849658E+04 E0= 0.10849658E+04  d E =-.867862E-53

the core state eigenenergies are
   1-  1s  -1046.2236  2s    -55.3848
   2-  1s  -8916.1396  2s  -1080.4587  2p   -936.8258  3s   -118.1001  3p    -74.3752
   3-  1s  -8916.1464  2s  -1080.4673  2p   -936.8344  3s   -118.1054  3p    -74.3801
   4-  1s  -8916.1404  2s  -1080.4657  2p   -936.8324  3s   -118.1038  3p    -74.3784
   5-  1s  -8916.1416  2s  -1080.4616  2p   -936.8287  3s   -118.1017  3p    -74.3766
   6-  1s  -8916.1538  2s  -1080.4775  2p   -936.8443  3s   -118.1167  3p    -74.3914
   7-  1s  -8916.1287  2s  -1080.4492  2p   -936.8162  3s   -118.0921  3p    -74.3673
   8-  1s  -9594.1939  2s  -1178.1240  2p  -1025.7612  3s   -133.9794  3p    -87.0055
   9-  1s  -9594.1957  2s  -1178.1268  2p  -1025.7639  3s   -133.9826  3p    -87.0087
  10-  1s  -9594.2037  2s  -1178.1328  2p  -1025.7700  3s   -133.9890  3p    -87.0151
  11-  1s  -9594.1960  2s  -1178.1277  2p  -1025.7648  3s   -133.9839  3p    -87.0100
  12-  1s  -9594.1962  2s  -1178.1275  2p  -1025.7646  3s   -133.9826  3p    -87.0088
  13-  1s  -9594.2288  2s  -1178.1560  2p  -1025.7935  3s   -134.0089  3p    -87.0350
  14-  1s -25449.2904  2s  -3773.1026  2p  -3391.8262  3s   -698.8435  3p   -572.0253
       3d   -372.2184
  15-  1s -25449.3252  2s  -3773.1296  2p  -3391.8536  3s   -698.8675  3p   -572.0493
       3d   -372.2424
  16-  1s -25449.3164  2s  -3773.1201  2p  -3391.8442  3s   -698.8576  3p   -572.0394
       3d   -372.2325
  17-  1s -25449.2878  2s  -3773.0963  2p  -3391.8202  3s   -698.8360  3p   -572.0178
       3d   -372.2109
  18-  1s -25449.2962  2s  -3773.1052  2p  -3391.8290  3s   -698.8452  3p   -572.0271
       3d   -372.2201
  19-  1s -33119.9933  2s  -5147.6711  2p  -4628.5026  3s  -1046.9360  3p   -877.2995
       3d   -623.9093  4s   -184.0943  4p   -130.2153  4d    -50.6580
  20-  1s -33119.8092  2s  -5147.4932  2p  -4628.3243  3s  -1046.7626  3p   -877.1261
       3d   -623.7356  4s   -183.9291  4p   -130.0518  4d    -50.5004
  21-  1s -33119.9459  2s  -5147.6259  2p  -4628.4573  3s  -1046.8915  3p   -877.2550
       3d   -623.8648  4s   -184.0511  4p   -130.1728  4d    -50.6176
  22-  1s -33119.8496  2s  -5147.5321  2p  -4628.3632  3s  -1046.8018  3p   -877.1652
       3d   -623.7747  4s   -183.9684  4p   -130.0907  4d    -50.5376
  23-  1s -33119.9106  2s  -5147.5920  2p  -4628.4232  3s  -1046.8604  3p   -877.2239
       3d   -623.8334  4s   -184.0249  4p   -130.1470  4d    -50.5931
  24-  1s -33119.9442  2s  -5147.6235  2p  -4628.4551  3s  -1046.8878  3p   -877.2512
       3d   -623.8612  4s   -184.0449  4p   -130.1663  4d    -50.6105
  25-  1s -33119.6269  2s  -5147.3156  2p  -4628.1463  3s  -1046.5883  3p   -876.9517
       3d   -623.5611  4s   -183.7597  4p   -129.8829  4d    -50.3353
  26-  1s -33119.9600  2s  -5147.6390  2p  -4628.4704  3s  -1046.9063  3p   -877.2697
       3d   -623.8793  4s   -184.0684  4p   -130.1898  4d    -50.6336
  27-  1s -33119.9730  2s  -5147.6519  2p  -4628.4832  3s  -1046.9191  3p   -877.2825
       3d   -623.8921  4s   -184.0813  4p   -130.2027  4d    -50.6465
  28-  1s -33119.6617  2s  -5147.3497  2p  -4628.1805  3s  -1046.6214  3p   -876.9849
       3d   -623.5943  4s   -183.7914  4p   -129.9145  4d    -50.3663
  29-  1s -33119.8860  2s  -5147.5674  2p  -4628.3987  3s  -1046.8353  3p   -877.1987
       3d   -623.8083  4s   -183.9988  4p   -130.1208  4d    -50.5669
  30-  1s -33119.9572  2s  -5147.6355  2p  -4628.4669  3s  -1046.9013  3p   -877.2648
       3d   -623.8745  4s   -184.0609  4p   -130.1821  4d    -50.6251
  31-  1s -33119.6406  2s  -5147.3287  2p  -4628.1595  3s  -1046.6006  3p   -876.9640
       3d   -623.5735  4s   -183.7708  4p   -129.8939  4d    -50.3460
  32-  1s -33119.9830  2s  -5147.6613  2p  -4628.4927  3s  -1046.9272  3p   -877.2907
       3d   -623.9004  4s   -184.0871  4p   -130.2083  4d    -50.6515
  33-  1s -33119.8501  2s  -5147.5331  2p  -4628.3641  3s  -1046.8038  3p   -877.1673
       3d   -623.7766  4s   -183.9723  4p   -130.0948  4d    -50.5422
  34-  1s -33119.7279  2s  -5147.4141  2p  -4628.2449  3s  -1046.6853  3p   -877.0488
       3d   -623.6582  4s   -183.8542  4p   -129.9768  4d    -50.4267
  35-  1s -33119.9001  2s  -5147.5812  2p  -4628.4125  3s  -1046.8487  3p   -877.2121
       3d   -623.8218  4s   -184.0115  4p   -130.1334  4d    -50.5792
  36-  1s -33119.8602  2s  -5147.5427  2p  -4628.3738  3s  -1046.8128  3p   -877.1763
       3d   -623.7857  4s   -183.9802  4p   -130.1026  4d    -50.5496
  37-  1s -33119.9912  2s  -5147.6689  2p  -4628.5004  3s  -1046.9337  3p   -877.2972
       3d   -623.9070  4s   -184.0917  4p   -130.2127  4d    -50.6553
  38-  1s -33119.8283  2s  -5147.5113  2p  -4628.3426  3s  -1046.7786  3p   -877.1421
       3d   -623.7518  4s   -183.9414  4p   -130.0637  4d    -50.5115
  39-  1s -33119.7974  2s  -5147.4811  2p  -4628.3122  3s  -1046.7496  3p   -877.1130
       3d   -623.7226  4s   -183.9142  4p   -130.0367  4d    -50.4849
  40-  1s -33119.9562  2s  -5147.6354  2p  -4628.4668  3s  -1046.9028  3p   -877.2663
       3d   -623.8759  4s   -184.0653  4p   -130.1869  4d    -50.6309
  41-  1s -33119.9167  2s  -5147.5975  2p  -4628.4288  3s  -1046.8647  3p   -877.2282
       3d   -623.8379  4s   -184.0271  4p   -130.1489  4d    -50.5945
  42-  1s -33119.8367  2s  -5147.5201  2p  -4628.3513  3s  -1046.7882  3p   -877.1516
       3d   -623.7613  4s   -183.9522  4p   -130.0747  4d    -50.5229
```

A level's depth is the highest filled level less its own energy:

| Site | Shell | Depth in r²SCAN (eV) | Depth in LAK (eV) |
| --- | --- | --- | --- |
| Na1 | 1s | 1047.672 | 1049.407 |
| Cu1 | 2p | 934.042 | 940.009 |
| Cu2 | 2p | 934.053 | 940.017 |
| Cu3 | 2p | 934.051 | 940.015 |
| Cu4 | 2p | 934.048 | 940.012 |
| Cu5 | 2p | 934.062 | 940.027 |
| Cu6 | 2p | 934.027 | 939.999 |
| Zn1 | 2p | 1022.526 | 1028.944 |
| Zn2 | 2p | 1022.526 | 1028.947 |
| Zn3 | 2p | 1022.530 | 1028.953 |
| Zn4 | 2p | 1022.527 | 1028.948 |
| Zn5 | 2p | 1022.532 | 1028.947 |
| Zn6 | 2p | 1022.555 | 1028.976 |
| Ag1 | 3d | 370.331 | 375.401 |
| Ag2 | 3d | 370.345 | 375.425 |
| Ag3 | 3d | 370.334 | 375.415 |
| Ag4 | 3d | 370.318 | 375.394 |
| Ag5 | 3d | 370.329 | 375.403 |
| I1 | 3d | 620.656 | 627.092 |
| I2 | 3d | 620.505 | 626.918 |
| I3 | 3d | 620.619 | 627.048 |
| I4 | 3d | 620.536 | 626.958 |
| I5 | 3d | 620.594 | 627.016 |
| I6 | 3d | 620.611 | 627.044 |
| I7 | 3d | 620.291 | 626.744 |
| I8 | 3d | 620.626 | 627.062 |
| I9 | 3d | 620.638 | 627.075 |
| I10 | 3d | 620.323 | 626.777 |
| I11 | 3d | 620.566 | 626.991 |
| I12 | 3d | 620.619 | 627.057 |
| I13 | 3d | 620.302 | 626.756 |
| I14 | 3d | 620.643 | 627.083 |
| I15 | 3d | 620.533 | 626.960 |
| I16 | 3d | 620.373 | 626.841 |
| I17 | 3d | 620.574 | 627.005 |
| I18 | 3d | 620.545 | 626.969 |
| I19 | 3d | 620.652 | 627.090 |
| I20 | 3d | 620.513 | 626.935 |
| I21 | 3d | 620.487 | 626.906 |
| I22 | 3d | 620.626 | 627.059 |
| I23 | 3d | 620.593 | 627.021 |
| I24 | 3d | 620.525 | 626.944 |

Its holes are made in a supercell of 42 atoms, in which a hole's images lie at least 11.4 Å away. The electron leaves the cell, whose charge a uniform background cancels.

The charge's images are screened by the electrons' permittivity, which r²SCAN gives, for independent particles and at zero frequency, as:

```
  frequency dependent      REAL DIELECTRIC FUNCTION (independent particle, no local field effects) density-density
     E(ev)        X           Y           Z
  ------------------------------------------------
    0.000000    4.980887    4.970418    4.979546
```

Only the diagonal is shown and used.

With it, Ewald's sum for a point charge in this supercell gives 0.374 eV, which the images have taken off the hole's energy and is added back.

A hole in Na1's 1s shell, on a 2×2×2 mesh. The settings with the hole are below, and then the last cycles without it and with it.

```
ENCUT = 450
LREAL = Auto
NBANDS = 192
ISMEAR = 0
SIGMA = 0.03
NELECT = 368.0
METAGGA = R2SCAN
ICORELEVEL = 2
CLNT = 1
CLN = 1
CLL = 0
CLZ = 1

       N       E                     dE             d eps       ncg     rms          rms(c)
DAV:   9    -0.838802036939E+03    0.52751E-04   -0.27968E-04  2580   0.267E-01    0.173E-02
DAV:  10    -0.838802038578E+03   -0.16392E-05   -0.11973E-04  2490   0.863E-02
   1 F= -.83880204E+03 E0= -.83880204E+03  d E =-.543801E-20
the core state eigenenergies are
   1-  1s  -1044.7930  2s    -53.9685

       N       E                     dE             d eps       ncg     rms          rms(c)
DAV:  19    -0.102312062975E+04   -0.75705E-04   -0.17328E-04  2835   0.496E-02    0.304E-01
DAV:  20    -0.102312063098E+04   -0.12308E-05   -0.15625E-05  1935   0.256E-02
   1 F= -.10231206E+04 E0= -.10231206E+04  d E =-.620909E-30
```

VASP's list of core levels for the supercell without the hole has it at -1044.7930 eV. So the hole adds (-1023.121) − (-838.802) + (-1044.793) + 0.374 = -1228.738 eV to the level's depth.

A hole in Cu4's 2p shell, on a 2×2×2 mesh. The settings with the hole are below, and then the last cycles without it and with it.

```
ENCUT = 450
LREAL = Auto
NBANDS = 189
ISMEAR = 0
SIGMA = 0.03
METAGGA = R2SCAN
ICORELEVEL = 2
CLNT = 2
CLN = 2
CLL = 1
CLZ = 1
NELECT = 362.0

       N       E                     dE             d eps       ncg     rms          rms(c)
DAV:   8    -0.838830437481E+03   -0.49117E-04   -0.58465E-04  4168   0.249E-01    0.675E-02
DAV:   9    -0.838830452619E+03   -0.15139E-04   -0.20880E-04  2496   0.159E-01
   1 F= -.83883045E+03 E0= -.83883045E+03  d E =-.430633E-12
the core state eigenenergies are
   2-  1s  -8905.1817  2s  -1075.5123  2p   -931.1669  3s   -115.7970  3p    -72.4459

       N       E                     dE             d eps       ncg     rms          rms(c)
DAV:  16    -0.110914533866E+04   -0.60663E-04   -0.14805E-03  3952   0.207E-01    0.136E-01
DAV:  17    -0.110914532123E+04    0.17422E-04   -0.10388E-04  2328   0.887E-02
   1 F= -.11091453E+04 E0= -.11091453E+04  d E =-.747073E-12
```

VASP's list of core levels for the supercell without the hole has it at -931.1669 eV. So the hole adds (-1109.145) − (-838.830) + (-931.167) + 0.374 = -1201.108 eV to the level's depth.

A hole in Zn3's 2p shell, on a 2×2×2 mesh. The settings with the hole are below, and then the last cycles without it and with it.

```
ENCUT = 450
LREAL = Auto
NBANDS = 189
ISMEAR = 0
SIGMA = 0.03
METAGGA = R2SCAN
ICORELEVEL = 2
CLNT = 3
CLN = 2
CLL = 1
CLZ = 1
NELECT = 362.0

       N       E                     dE             d eps       ncg     rms          rms(c)
DAV:  16    -0.838820049752E+03   -0.52422E-04   -0.52083E-04  3688   0.105E-01    0.660E-02
DAV:  17    -0.838820046169E+03    0.35827E-05   -0.24430E-05  1728   0.453E-02
   1 F= -.83882005E+03 E0= -.83882005E+03  d E =-.205067E-12
the core state eigenenergies are
   8-  1s  -9582.6194  2s  -1172.7232  2p  -1019.6433  3s   -131.4699  3p    -84.8624

       N       E                     dE             d eps       ncg     rms          rms(c)
DAV:  14    -0.115333348739E+04   -0.66770E-04   -0.74453E-04  3432   0.182E-01    0.124E-01
DAV:  15    -0.115333347894E+04    0.84447E-05   -0.62413E-05  1912   0.799E-02
   1 F= -.11533335E+04 E0= -.11533335E+04  d E =-.374623E-22
```

VASP's list of core levels for the supercell without the hole has it at -1019.6433 eV. So the hole adds (-1153.333) − (-838.820) + (-1019.643) + 0.374 = -1333.783 eV to the level's depth.

A hole in Ag1's 3d shell, on a 2×2×2 mesh. The settings with the hole are below, and then the last cycles without it and with it.

```
ENCUT = 450
LREAL = Auto
NBANDS = 193
ISMEAR = 0
SIGMA = 0.03
NELECT = 370.0
METAGGA = R2SCAN
ICORELEVEL = 2
CLNT = 4
CLN = 3
CLL = 2
CLZ = 1

       N       E                     dE             d eps       ncg     rms          rms(c)
DAV:  10    -0.836698234091E+03    0.54885E-04   -0.21073E-04  2904   0.279E-01    0.223E-02
DAV:  11    -0.836698246983E+03   -0.12892E-04   -0.29966E-04  3160   0.109E-01
   1 F= -.83669825E+03 E0= -.83669825E+03  d E =-.121816E-10
the core state eigenenergies are
  14-  1s -25428.0215  2s  -3761.4887  2p  -3379.1530  3s   -694.2831  3p   -567.4511
       3d   -367.3856

       N       E                     dE             d eps       ncg     rms          rms(c)
DAV:  14    -0.126332257562E+04    0.57277E-04   -0.16332E-03  4216   0.223E-01    0.212E-01
DAV:  15    -0.126332255955E+04    0.16068E-04   -0.14475E-04  2448   0.687E-02
   1 F= -.12633226E+04 E0= -.12633226E+04  d E =-.344463E-84
```

VASP's list of core levels for the supercell without the hole has it at -367.3856 eV. So the hole adds (-1263.323) − (-836.698) + (-367.386) + 0.374 = -793.636 eV to the level's depth.

A hole in I1's 3d shell, on a 2×2×2 mesh. The settings with the hole are below, and then the last cycles without it and with it.

```
ENCUT = 450
LREAL = Auto
NBANDS = 189
ISMEAR = 0
SIGMA = 0.03
METAGGA = R2SCAN
ICORELEVEL = 2
CLNT = 5
CLN = 3
CLL = 2
CLZ = 1
NELECT = 362.0

       N       E                     dE             d eps       ncg     rms          rms(c)
DAV:   8    -0.838827932821E+03   -0.10309E-03   -0.10422E-03  3992   0.213E-01    0.766E-02
DAV:   9    -0.838827953832E+03   -0.21011E-04   -0.35969E-04  2496   0.260E-01
   1 F= -.83882795E+03 E0= -.83882795E+03  d E =-.814631E-16
the core state eigenenergies are
  19-  1s -33095.8311  2s  -5134.1403  2p  -4613.7922  3s  -1041.6502  3p   -871.8421
       3d   -617.7596  4s   -181.5375  4p   -127.7579  4d    -48.6922

       N       E                     dE             d eps       ncg     rms          rms(c)
DAV:  15    -0.822343614066E+03   -0.70429E-04   -0.24965E-04  2808   0.173E-01    0.126E-01
DAV:  16    -0.822343590227E+03    0.23838E-04   -0.19560E-04  2920   0.109E-01
   1 F= -.82234359E+03 E0= -.82234359E+03  d E =-.445241E-16
```

VASP's list of core levels for the supercell without the hole has it at -617.7596 eV. So the hole adds (-822.344) − (-838.828) + (-617.760) + 0.374 = -600.901 eV to the level's depth.

A hole in I7's 3d shell, on a 2×2×2 mesh. The settings with the hole are below, and then the last cycles without it and with it.

```
ENCUT = 450
LREAL = Auto
NBANDS = 189
ISMEAR = 0
SIGMA = 0.03
METAGGA = R2SCAN
ICORELEVEL = 2
CLNT = 5
CLN = 3
CLL = 2
CLZ = 1
NELECT = 362.0

       N       E                     dE             d eps       ncg     rms          rms(c)
DAV:   8    -0.838826449850E+03   -0.10364E-03   -0.10607E-03  4112   0.221E-01    0.732E-02
DAV:   9    -0.838826471121E+03   -0.21272E-04   -0.35717E-04  2472   0.258E-01
   1 F= -.83882647E+03 E0= -.83882647E+03  d E =-.114207E-14
the core state eigenenergies are
  19-  1s -33095.4569  2s  -5133.7787  2p  -4613.4294  3s  -1041.2990  3p   -871.4909
       3d   -617.4077  4s   -181.2033  4p   -127.4258  4d    -48.3680

       N       E                     dE             d eps       ncg     rms          rms(c)
DAV:  14    -0.822581714789E+03   -0.11599E-04   -0.13370E-03  4008   0.125E-01    0.185E-01
DAV:  15    -0.822581675735E+03    0.39054E-04   -0.10831E-04  2264   0.466E-02
   1 F= -.82258168E+03 E0= -.82258168E+03  d E =-.711989E-20
```

VASP's list of core levels for the supercell without the hole has it at -617.4077 eV. So the hole adds (-822.582) − (-838.826) + (-617.408) + 0.374 = -600.789 eV to the level's depth.

A hole in I16's 3d shell, on a 2×2×2 mesh. The settings with the hole are below, and then the last cycles without it and with it.

```
ENCUT = 450
LREAL = Auto
NBANDS = 189
ISMEAR = 0
SIGMA = 0.03
METAGGA = R2SCAN
ICORELEVEL = 2
CLNT = 5
CLN = 3
CLL = 2
CLZ = 1
NELECT = 362.0

       N       E                     dE             d eps       ncg     rms          rms(c)
DAV:   8    -0.838826575017E+03   -0.10121E-03   -0.10663E-03  4136   0.222E-01    0.747E-02
DAV:   9    -0.838826597872E+03   -0.22854E-04   -0.37309E-04  2488   0.264E-01
   1 F= -.83882660E+03 E0= -.83882660E+03  d E =-.299260E-14
the core state eigenenergies are
  19-  1s -33095.5340  2s  -5133.8542  2p  -4613.5050  3s  -1041.3744  3p   -871.5662
       3d   -617.4830  4s   -181.2783  4p   -127.5007  4d    -48.4422

       N       E                     dE             d eps       ncg     rms          rms(c)
DAV:  14    -0.822495283910E+03   -0.13373E-04   -0.90802E-04  4432   0.187E-01    0.143E-01
DAV:  15    -0.822495297389E+03   -0.13479E-04   -0.68811E-05  2056   0.650E-02
   1 F= -.82249530E+03 E0= -.82249530E+03  d E =-.516354E-17
```

VASP's list of core levels for the supercell without the hole has it at -617.4830 eV. So the hole adds (-822.495) − (-838.827) + (-617.483) + 0.374 = -600.778 eV to the level's depth.

A hole in I23's 3d shell, on a 2×2×2 mesh. The settings with the hole are below, and then the last cycles without it and with it.

```
ENCUT = 450
LREAL = Auto
NBANDS = 189
ISMEAR = 0
SIGMA = 0.03
METAGGA = R2SCAN
ICORELEVEL = 2
CLNT = 5
CLN = 3
CLL = 2
CLZ = 1
NELECT = 362.0

       N       E                     dE             d eps       ncg     rms          rms(c)
DAV:   8    -0.838827674981E+03   -0.99305E-04   -0.99595E-04  3960   0.216E-01    0.766E-02
DAV:   9    -0.838827697682E+03   -0.22701E-04   -0.32916E-04  2456   0.251E-01
   1 F= -.83882770E+03 E0= -.83882770E+03  d E =-.107797E-14
the core state eigenenergies are
  19-  1s -33095.7688  2s  -5134.0800  2p  -4613.7318  3s  -1041.5912  3p   -871.7831
       3d   -617.7005  4s   -181.4806  4p   -127.7014  4d    -48.6369

       N       E                     dE             d eps       ncg     rms          rms(c)
DAV:  14    -0.822413324485E+03   -0.48364E-04   -0.99442E-04  4400   0.203E-01    0.798E-02
DAV:  15    -0.822413346211E+03   -0.21726E-04   -0.58603E-05  1960   0.512E-02
   1 F= -.82241335E+03 E0= -.82241335E+03  d E =-.327808E-15
```

VASP's list of core levels for the supercell without the hole has it at -617.7005 eV. So the hole adds (-822.413) − (-838.828) + (-617.701) + 0.374 = -600.912 eV to the level's depth.

A hole in I24's 3d shell, on a 2×2×2 mesh. The settings with the hole are below, and then the last cycles without it and with it.

```
ENCUT = 450
LREAL = Auto
NBANDS = 189
ISMEAR = 0
SIGMA = 0.03
METAGGA = R2SCAN
ICORELEVEL = 2
CLNT = 5
CLN = 3
CLL = 2
CLZ = 1
NELECT = 362.0

       N       E                     dE             d eps       ncg     rms          rms(c)
DAV:   8    -0.838827072375E+03   -0.10061E-03   -0.99677E-04  3992   0.220E-01    0.749E-02
DAV:   9    -0.838827093083E+03   -0.20707E-04   -0.31631E-04  2448   0.247E-01
   1 F= -.83882709E+03 E0= -.83882709E+03  d E =-.186974E-14
the core state eigenenergies are
  19-  1s -33095.7058  2s  -5134.0188  2p  -4613.6705  3s  -1041.5297  3p   -871.7216
       3d   -617.6391  4s   -181.4189  4p   -127.6398  4d    -48.5760

       N       E                     dE             d eps       ncg     rms          rms(c)
DAV:  17    -0.822493820092E+03   -0.80787E-05   -0.54450E-04  4168   0.784E-02    0.947E-02
DAV:  18    -0.822493820938E+03   -0.84570E-06   -0.91004E-05  2144   0.412E-02
   1 F= -.82249382E+03 E0= -.82249382E+03  d E =-.544420E-16
```

VASP's list of core levels for the supercell without the hole has it at -617.6391 eV. So the hole adds (-822.494) − (-838.827) + (-617.639) + 0.374 = -600.932 eV to the level's depth.

| Site | Depth (eV) | Hole taken from | What it adds (eV) | Sum (eV) |
| --- | --- | --- | --- | --- |
| Na1 | 1047.672 | Na1 | -1228.738 | -181.066 |
| Cu1 | 934.042 | Cu4 | -1201.108 | -267.066 |
| Cu2 | 934.053 | Cu4 | -1201.108 | -267.054 |
| Cu3 | 934.051 | Cu4 | -1201.108 | -267.057 |
| Cu4 | 934.048 | Cu4 | -1201.108 | -267.060 |
| Cu5 | 934.062 | Cu4 | -1201.108 | -267.046 |
| Cu6 | 934.027 | Cu4 | -1201.108 | -267.081 |
| Zn1 | 1022.526 | Zn3 | -1333.783 | -311.257 |
| Zn2 | 1022.526 | Zn3 | -1333.783 | -311.257 |
| Zn3 | 1022.530 | Zn3 | -1333.783 | -311.253 |
| Zn4 | 1022.527 | Zn3 | -1333.783 | -311.256 |
| Zn5 | 1022.532 | Zn3 | -1333.783 | -311.251 |
| Zn6 | 1022.555 | Zn3 | -1333.783 | -311.228 |
| Ag1 | 370.331 | Ag1 | -793.636 | -423.305 |
| Ag2 | 370.345 | Ag1 | -793.636 | -423.291 |
| Ag3 | 370.334 | Ag1 | -793.636 | -423.303 |
| Ag4 | 370.318 | Ag1 | -793.636 | -423.318 |
| Ag5 | 370.329 | Ag1 | -793.636 | -423.307 |
| I1 | 620.656 | I1 | -600.901 | 19.755 |
| I2 | 620.505 | I24 | -600.932 | 19.573 |
| I3 | 620.619 | I23 | -600.912 | 19.706 |
| I4 | 620.536 | I23 | -600.912 | 19.624 |
| I5 | 620.594 | I23 | -600.912 | 19.681 |
| I6 | 620.611 | I23 | -600.912 | 19.699 |
| I7 | 620.291 | I7 | -600.789 | 19.502 |
| I8 | 620.626 | I1 | -600.901 | 19.725 |
| I9 | 620.638 | I1 | -600.901 | 19.737 |
| I10 | 620.323 | I7 | -600.789 | 19.534 |
| I11 | 620.566 | I23 | -600.912 | 19.653 |
| I12 | 620.619 | I1 | -600.901 | 19.718 |
| I13 | 620.302 | I7 | -600.789 | 19.513 |
| I14 | 620.643 | I1 | -600.901 | 19.742 |
| I15 | 620.533 | I23 | -600.912 | 19.621 |
| I16 | 620.373 | I16 | -600.778 | 19.595 |
| I17 | 620.574 | I23 | -600.912 | 19.662 |
| I18 | 620.545 | I23 | -600.912 | 19.633 |
| I19 | 620.652 | I1 | -600.901 | 19.751 |
| I20 | 620.513 | I24 | -600.932 | 19.581 |
| I21 | 620.487 | I24 | -600.932 | 19.555 |
| I22 | 620.626 | I1 | -600.901 | 19.725 |
| I23 | 620.593 | I23 | -600.912 | 19.681 |
| I24 | 620.525 | I24 | -600.932 | 19.593 |

### NaZn6Cu6Ag5I24, polymorph F2, ordering F2-199

Within 0.02 Å its space group is P1, and its cell of 42 atoms has these vectors in Å, which fix x, y and z: a₁ = (11.4936, 0.0188, 0.0287); a₂ = (-3.2786, 10.9530, -0.0179); a₃ = (-3.2486, -4.3925, 10.9198). Each atom's number in VASP's tables for this cell (a supercell has its own), its site and its fractional coordinates are:

(This output is printed above, under “Field gradients at the nuclei of NaZn6Cu6Ag5I24, polymorph F2”.)

(This table is printed above, under “NMR shieldings of NaZn6Cu6Ag5I24, polymorph F2”.)

The ground state in r²SCAN, on a 3×3×2 mesh, where the highest filled level is at 2.8883 and the lowest empty one at 5.0264 eV. Its core levels, by atom, are:

```
       N       E                     dE             d eps       ncg     rms          rms(c)
DAV:  11    -0.828446798938E+03    0.21543E-05   -0.17563E-05  3240   0.325E-02
   1 F= -.82844680E+03 E0= -.82844680E+03  d E =-.246794E-61

the core state eigenenergies are
   1-  1s  -1044.7402  2s    -53.9234
   2-  1s  -8905.1565  2s  -1075.4879  2p   -931.1426  3s   -115.7656  3p    -72.4142
   3-  1s  -8905.1692  2s  -1075.5036  2p   -931.1581  3s   -115.7774  3p    -72.4256
   4-  1s  -8905.1478  2s  -1075.4771  2p   -931.1320  3s   -115.7570  3p    -72.4057
   5-  1s  -8905.1518  2s  -1075.4787  2p   -931.1337  3s   -115.7626  3p    -72.4117
   6-  1s  -8905.1482  2s  -1075.4766  2p   -931.1316  3s   -115.7569  3p    -72.4057
   7-  1s  -8905.1554  2s  -1075.4878  2p   -931.1425  3s   -115.7647  3p    -72.4133
   8-  1s  -9582.5839  2s  -1172.6973  2p  -1019.6153  3s   -131.4809  3p    -84.8743
   9-  1s  -9582.6152  2s  -1172.7258  2p  -1019.6441  3s   -131.5080  3p    -84.9014
  10-  1s  -9582.5812  2s  -1172.6954  2p  -1019.6134  3s   -131.4784  3p    -84.8717
  11-  1s  -9582.6059  2s  -1172.7174  2p  -1019.6356  3s   -131.5001  3p    -84.8935
  12-  1s  -9582.6066  2s  -1172.7198  2p  -1019.6379  3s   -131.5013  3p    -84.8946
  13-  1s  -9582.5966  2s  -1172.7101  2p  -1019.6281  3s   -131.4929  3p    -84.8863
  14-  1s -25428.1647  2s  -3761.5953  2p  -3379.2647  3s   -694.3314  3p   -567.4994
       3d   -367.4382
  15-  1s -25428.1425  2s  -3761.5732  2p  -3379.2425  3s   -694.3102  3p   -567.4782
       3d   -367.4170
  16-  1s -25428.1610  2s  -3761.5908  2p  -3379.2602  3s   -694.3275  3p   -567.4955
       3d   -367.4342
  17-  1s -25428.1673  2s  -3761.5946  2p  -3379.2641  3s   -694.3305  3p   -567.4985
       3d   -367.4372
  18-  1s -25428.1398  2s  -3761.5720  2p  -3379.2413  3s   -694.3091  3p   -567.4771
       3d   -367.4159
  19-  1s -33095.6467  2s  -5133.9609  2p  -4613.6124  3s  -1041.4739  3p   -871.6658
       3d   -617.5831  4s   -181.3667  4p   -127.5879  4d    -48.5252
  20-  1s -33095.7396  2s  -5134.0512  2p  -4613.7029  3s  -1041.5624  3p   -871.7543
       3d   -617.6717  4s   -181.4519  4p   -127.6727  4d    -48.6084
  21-  1s -33095.7497  2s  -5134.0615  2p  -4613.7132  3s  -1041.5735  3p   -871.7654
       3d   -617.6828  4s   -181.4644  4p   -127.6854  4d    -48.6214
  22-  1s -33095.7942  2s  -5134.1051  2p  -4613.7569  3s  -1041.6156  3p   -871.8075
       3d   -617.7250  4s   -181.5039  4p   -127.7245  4d    -48.6597
  23-  1s -33095.5130  2s  -5133.8342  2p  -4613.4848  3s  -1041.3559  3p   -871.5478
       3d   -617.4644  4s   -181.2627  4p   -127.4854  4d    -48.4278
  24-  1s -33095.7837  2s  -5134.0937  2p  -4613.7455  3s  -1041.6057  3p   -871.7976
       3d   -617.7149  4s   -181.4965  4p   -127.7172  4d    -48.6525
  25-  1s -33095.7547  2s  -5134.0657  2p  -4613.7173  3s  -1041.5790  3p   -871.7709
       3d   -617.6880  4s   -181.4722  4p   -127.6932  4d    -48.6293
  26-  1s -33095.4538  2s  -5133.7757  2p  -4613.4264  3s  -1041.2960  3p   -871.4879
       3d   -617.4047  4s   -181.2003  4p   -127.4229  4d    -48.3652
  27-  1s -33095.7337  2s  -5134.0448  2p  -4613.6966  3s  -1041.5553  3p   -871.7472
       3d   -617.6647  4s   -181.4434  4p   -127.6640  4d    -48.5992
  28-  1s -33095.7091  2s  -5134.0213  2p  -4613.6730  3s  -1041.5336  3p   -871.7255
       3d   -617.6428  4s   -181.4250  4p   -127.6460  4d    -48.5822
  29-  1s -33095.6960  2s  -5134.0090  2p  -4613.6607  3s  -1041.5202  3p   -871.7121
       3d   -617.6296  4s   -181.4098  4p   -127.6307  4d    -48.5670
  30-  1s -33095.7137  2s  -5134.0258  2p  -4613.6775  3s  -1041.5378  3p   -871.7297
       3d   -617.6470  4s   -181.4287  4p   -127.6496  4d    -48.5858
  31-  1s -33095.7820  2s  -5134.0915  2p  -4613.7433  3s  -1041.6022  3p   -871.7941
       3d   -617.7115  4s   -181.4909  4p   -127.7115  4d    -48.6462
  32-  1s -33095.4630  2s  -5133.7849  2p  -4613.4356  3s  -1041.3052  3p   -871.4971
       3d   -617.4139  4s   -181.2097  4p   -127.4323  4d    -48.3746
  33-  1s -33095.8271  2s  -5134.1353  2p  -4613.7873  3s  -1041.6437  3p   -871.8357
       3d   -617.7533  4s   -181.5284  4p   -127.7486  4d    -48.6820
  34-  1s -33095.8052  2s  -5134.1139  2p  -4613.7658  3s  -1041.6234  3p   -871.8153
       3d   -617.7328  4s   -181.5099  4p   -127.7302  4d    -48.6642
  35-  1s -33095.7743  2s  -5134.0856  2p  -4613.7374  3s  -1041.5969  3p   -871.7889
       3d   -617.7063  4s   -181.4867  4p   -127.7075  4d    -48.6431
  36-  1s -33095.8030  2s  -5134.1120  2p  -4613.7639  3s  -1041.6220  3p   -871.8139
       3d   -617.7314  4s   -181.5096  4p   -127.7300  4d    -48.6643
  37-  1s -33095.7256  2s  -5134.0378  2p  -4613.6894  3s  -1041.5501  3p   -871.7420
       3d   -617.6593  4s   -181.4416  4p   -127.6626  4d    -48.5988
  38-  1s -33095.6694  2s  -5133.9833  2p  -4613.6348  3s  -1041.4962  3p   -871.6881
       3d   -617.6054  4s   -181.3887  4p   -127.6100  4d    -48.5472
  39-  1s -33095.7390  2s  -5134.0507  2p  -4613.7023  3s  -1041.5625  3p   -871.7544
       3d   -617.6717  4s   -181.4532  4p   -127.6741  4d    -48.6100
  40-  1s -33095.6821  2s  -5133.9952  2p  -4613.6469  3s  -1041.5061  3p   -871.6980
       3d   -617.6155  4s   -181.3952  4p   -127.6160  4d    -48.5523
  41-  1s -33095.4369  2s  -5133.7587  2p  -4613.4094  3s  -1041.2789  3p   -871.4707
       3d   -617.3875  4s   -181.1829  4p   -127.4054  4d    -48.3476
  42-  1s -33095.7710  2s  -5134.0815  2p  -4613.7332  3s  -1041.5941  3p   -871.7860
       3d   -617.7032  4s   -181.4862  4p   -127.7071  4d    -48.6428
```

The ground state in LAK, on a 3×3×2 mesh, where the highest filled level is at 3.1701 and the lowest empty one at 5.4438 eV. Its core levels, by atom, are:

```
       N       E                     dE             d eps       ncg     rms          rms(c)
DAV:  13     0.108501523437E+04    0.76832E-05   -0.79732E-06  3064   0.267E-02
   1 F= 0.10850152E+04 E0= 0.10850152E+04  d E =-.612996E-45

the core state eigenenergies are
   1-  1s  -1046.1932  2s    -55.3572
   2-  1s  -8916.1380  2s  -1080.4596  2p   -936.8266  3s   -118.0989  3p    -74.3737
   3-  1s  -8916.1458  2s  -1080.4705  2p   -936.8373  3s   -118.1081  3p    -74.3826
   4-  1s  -8916.1323  2s  -1080.4520  2p   -936.8191  3s   -118.0920  3p    -74.3669
   5-  1s  -8916.1374  2s  -1080.4548  2p   -936.8220  3s   -118.0973  3p    -74.3724
   6-  1s  -8916.1314  2s  -1080.4502  2p   -936.8174  3s   -118.0901  3p    -74.3650
   7-  1s  -8916.1325  2s  -1080.4552  2p   -936.8221  3s   -118.0946  3p    -74.3694
   8-  1s  -9594.1851  2s  -1178.1156  2p  -1025.7527  3s   -133.9719  3p    -86.9980
   9-  1s  -9594.2145  2s  -1178.1425  2p  -1025.7798  3s   -133.9964  3p    -87.0225
  10-  1s  -9594.1791  2s  -1178.1107  2p  -1025.7477  3s   -133.9677  3p    -86.9938
  11-  1s  -9594.2074  2s  -1178.1361  2p  -1025.7734  3s   -133.9895  3p    -87.0155
  12-  1s  -9594.2060  2s  -1178.1364  2p  -1025.7736  3s   -133.9906  3p    -87.0166
  13-  1s  -9594.1979  2s  -1178.1284  2p  -1025.7656  3s   -133.9834  3p    -87.0095
  14-  1s -25449.3062  2s  -3773.1146  2p  -3391.8385  3s   -698.8538  3p   -572.0356
       3d   -372.2287
  15-  1s -25449.2866  2s  -3773.0952  2p  -3391.8190  3s   -698.8352  3p   -572.0170
       3d   -372.2100
  16-  1s -25449.3023  2s  -3773.1101  2p  -3391.8340  3s   -698.8497  3p   -572.0315
       3d   -372.2246
  17-  1s -25449.3128  2s  -3773.1183  2p  -3391.8423  3s   -698.8567  3p   -572.0386
       3d   -372.2316
  18-  1s -25449.2800  2s  -3773.0901  2p  -3391.8138  3s   -698.8305  3p   -572.0123
       3d   -372.2054
  19-  1s -33119.7861  2s  -5147.4705  2p  -4628.3015  3s  -1046.7403  3p   -877.1037
       3d   -623.7132  4s   -183.9073  4p   -130.0301  4d    -50.4790
  20-  1s -33119.8956  2s  -5147.5766  2p  -4628.4079  3s  -1046.8438  3p   -877.2072
       3d   -623.8169  4s   -184.0059  4p   -130.1278  4d    -50.5736
  21-  1s -33119.9010  2s  -5147.5825  2p  -4628.4137  3s  -1046.8507  3p   -877.2141
       3d   -623.8237  4s   -184.0147  4p   -130.1368  4d    -50.5829
  22-  1s -33119.9489  2s  -5147.6293  2p  -4628.4606  3s  -1046.8958  3p   -877.2592
       3d   -623.8690  4s   -184.0569  4p   -130.1786  4d    -50.6239
  23-  1s -33119.7125  2s  -5147.3994  2p  -4628.2302  3s  -1046.6720  3p   -877.0355
       3d   -623.6448  4s   -183.8432  4p   -129.9660  4d    -50.4166
  24-  1s -33119.9460  2s  -5147.6253  2p  -4628.4566  3s  -1046.8931  3p   -877.2566
       3d   -623.8661  4s   -184.0562  4p   -130.1777  4d    -50.6216
  25-  1s -33119.9200  2s  -5147.6003  2p  -4628.4315  3s  -1046.8695  3p   -877.2329
       3d   -623.8424  4s   -184.0352  4p   -130.1570  4d    -50.6019
  26-  1s -33119.6494  2s  -5147.3373  2p  -4628.1681  3s  -1046.6086  3p   -876.9721
       3d   -623.5816  4s   -183.7778  4p   -129.9007  4d    -50.3526
  27-  1s -33119.8957  2s  -5147.5762  2p  -4628.4076  3s  -1046.8426  3p   -877.2060
       3d   -623.8158  4s   -184.0033  4p   -130.1250  4d    -50.5703
  28-  1s -33119.8669  2s  -5147.5487  2p  -4628.3799  3s  -1046.8169  3p   -877.1804
       3d   -623.7899  4s   -183.9811  4p   -130.1031  4d    -50.5495
  29-  1s -33119.8425  2s  -5147.5254  2p  -4628.3567  3s  -1046.7931  3p   -877.1565
       3d   -623.7662  4s   -183.9563  4p   -130.0787  4d    -50.5263
  30-  1s -33119.8703  2s  -5147.5518  2p  -4628.3830  3s  -1046.8197  3p   -877.1831
       3d   -623.7927  4s   -183.9832  4p   -130.1052  4d    -50.5514
  31-  1s -33119.9479  2s  -5147.6266  2p  -4628.4580  3s  -1046.8930  3p   -877.2565
       3d   -623.8662  4s   -184.0538  4p   -130.1752  4d    -50.6187
  32-  1s -33119.6518  2s  -5147.3399  2p  -4628.1706  3s  -1046.6116  3p   -876.9751
       3d   -623.5845  4s   -183.7816  4p   -129.9047  4d    -50.3566
  33-  1s -33119.9946  2s  -5147.6719  2p  -4628.5035  3s  -1046.9360  3p   -877.2995
       3d   -623.9094  4s   -184.0926  4p   -130.2136  4d    -50.6558
  34-  1s -33119.9695  2s  -5147.6474  2p  -4628.4790  3s  -1046.9128  3p   -877.2762
       3d   -623.8860  4s   -184.0715  4p   -130.1927  4d    -50.6354
  35-  1s -33119.9263  2s  -5147.6072  2p  -4628.4385  3s  -1046.8746  3p   -877.2380
       3d   -623.8477  4s   -184.0372  4p   -130.1591  4d    -50.6048
  36-  1s -33119.9646  2s  -5147.6429  2p  -4628.4744  3s  -1046.9088  3p   -877.2722
       3d   -623.8820  4s   -184.0686  4p   -130.1898  4d    -50.6329
  37-  1s -33119.8796  2s  -5147.5613  2p  -4628.3925  3s  -1046.8295  3p   -877.1930
       3d   -623.8026  4s   -183.9937  4p   -130.1158  4d    -50.5620
  38-  1s -33119.8091  2s  -5147.4933  2p  -4628.3243  3s  -1046.7629  3p   -877.1264
       3d   -623.7358  4s   -183.9297  4p   -130.0525  4d    -50.5012
  39-  1s -33119.8928  2s  -5147.5741  2p  -4628.4053  3s  -1046.8420  3p   -877.2054
       3d   -623.8150  4s   -184.0056  4p   -130.1276  4d    -50.5735
  40-  1s -33119.8328  2s  -5147.5155  2p  -4628.3468  3s  -1046.7826  3p   -877.1460
       3d   -623.7558  4s   -183.9448  4p   -130.0671  4d    -50.5147
  41-  1s -33119.6280  2s  -5147.3159  2p  -4628.1467  3s  -1046.5872  3p   -876.9507
       3d   -623.5602  4s   -183.7564  4p   -129.8793  4d    -50.3310
  42-  1s -33119.9349  2s  -5147.6146  2p  -4628.4458  3s  -1046.8830  3p   -877.2464
       3d   -623.8559  4s   -184.0472  4p   -130.1689  4d    -50.6133
```

A level's depth is the highest filled level less its own energy:

| Site | Shell | Depth in r²SCAN (eV) | Depth in LAK (eV) |
| --- | --- | --- | --- |
| Na1 | 1s | 1047.629 | 1049.363 |
| Cu1 | 2p | 934.031 | 939.997 |
| Cu2 | 2p | 934.046 | 940.007 |
| Cu3 | 2p | 934.020 | 939.989 |
| Cu4 | 2p | 934.022 | 939.992 |
| Cu5 | 2p | 934.020 | 939.988 |
| Cu6 | 2p | 934.031 | 939.992 |
| Zn1 | 2p | 1022.504 | 1028.923 |
| Zn2 | 2p | 1022.532 | 1028.950 |
| Zn3 | 2p | 1022.502 | 1028.918 |
| Zn4 | 2p | 1022.524 | 1028.944 |
| Zn5 | 2p | 1022.526 | 1028.944 |
| Zn6 | 2p | 1022.516 | 1028.936 |
| Ag1 | 3d | 370.327 | 375.399 |
| Ag2 | 3d | 370.305 | 375.380 |
| Ag3 | 3d | 370.322 | 375.395 |
| Ag4 | 3d | 370.326 | 375.402 |
| Ag5 | 3d | 370.304 | 375.375 |
| I1 | 3d | 620.471 | 626.883 |
| I2 | 3d | 620.560 | 626.987 |
| I3 | 3d | 620.571 | 626.994 |
| I4 | 3d | 620.613 | 627.039 |
| I5 | 3d | 620.353 | 626.815 |
| I6 | 3d | 620.603 | 627.036 |
| I7 | 3d | 620.576 | 627.013 |
| I8 | 3d | 620.293 | 626.752 |
| I9 | 3d | 620.553 | 626.986 |
| I10 | 3d | 620.531 | 626.960 |
| I11 | 3d | 620.518 | 626.936 |
| I12 | 3d | 620.535 | 626.963 |
| I13 | 3d | 620.600 | 627.036 |
| I14 | 3d | 620.302 | 626.755 |
| I15 | 3d | 620.642 | 627.080 |
| I16 | 3d | 620.621 | 627.056 |
| I17 | 3d | 620.595 | 627.018 |
| I18 | 3d | 620.620 | 627.052 |
| I19 | 3d | 620.548 | 626.973 |
| I20 | 3d | 620.494 | 626.906 |
| I21 | 3d | 620.560 | 626.985 |
| I22 | 3d | 620.504 | 626.926 |
| I23 | 3d | 620.276 | 626.730 |
| I24 | 3d | 620.591 | 627.026 |

Its holes are made in a supercell of 42 atoms, in which a hole's images lie at least 11.4 Å away. The electron leaves the cell, whose charge a uniform background cancels.

The charge's images are screened by the electrons' permittivity, which r²SCAN gives, for independent particles and at zero frequency, as:

```
  frequency dependent      REAL DIELECTRIC FUNCTION (independent particle, no local field effects) density-density
     E(ev)        X           Y           Z
  ------------------------------------------------
    0.000000    4.987383    4.973562    4.977344
```

Only the diagonal is shown and used.

With it, Ewald's sum for a point charge in this supercell gives 0.374 eV, which the images have taken off the hole's energy and is added back.

A hole in Na1's 1s shell, on a 2×2×2 mesh. The settings with the hole are below, and then the last cycles without it and with it.

```
ENCUT = 450
LREAL = Auto
NBANDS = 192
ISMEAR = 0
SIGMA = 0.03
NELECT = 368.0
METAGGA = R2SCAN
ICORELEVEL = 2
CLNT = 1
CLN = 1
CLL = 0
CLZ = 1

       N       E                     dE             d eps       ncg     rms          rms(c)
DAV:   9    -0.838758465584E+03    0.70451E-04   -0.38151E-04  3000   0.300E-01    0.273E-02
DAV:  10    -0.838758463834E+03    0.17496E-05   -0.13330E-04  2430   0.109E-01
   1 F= -.83875846E+03 E0= -.83875846E+03  d E =-.121916E-10
the core state eigenenergies are
   1-  1s  -1044.7606  2s    -53.9400

       N       E                     dE             d eps       ncg     rms          rms(c)
DAV:  22    -0.102311954665E+04    0.23245E-03   -0.18705E-03  4590   0.193E-01    0.138E-01
DAV:  23    -0.102311951759E+04    0.29062E-04   -0.32156E-04  3465   0.193E-01
   1 F= -.10231195E+04 E0= -.10231195E+04  d E =-.104730E-31
```

VASP's list of core levels for the supercell without the hole has it at -1044.7606 eV. So the hole adds (-1023.120) − (-838.758) + (-1044.761) + 0.374 = -1228.748 eV to the level's depth.

A hole in Cu4's 2p shell, on a 2×2×2 mesh. The settings with the hole are below, and then the last cycles without it and with it.

```
ENCUT = 450
LREAL = Auto
NBANDS = 189
ISMEAR = 0
SIGMA = 0.03
METAGGA = R2SCAN
ICORELEVEL = 2
CLNT = 2
CLN = 2
CLL = 1
CLZ = 1
NELECT = 362.0

       N       E                     dE             d eps       ncg     rms          rms(c)
DAV:   8    -0.838788079138E+03   -0.65881E-04   -0.64124E-04  4088   0.273E-01    0.617E-02
DAV:   9    -0.838788070282E+03    0.88562E-05   -0.26884E-04  2680   0.206E-01
   1 F= -.83878807E+03 E0= -.83878807E+03  d E =-.219245E-16
the core state eigenenergies are
   2-  1s  -8905.1700  2s  -1075.4980  2p   -931.1527  3s   -115.7876  3p    -72.4369

       N       E                     dE             d eps       ncg     rms          rms(c)
DAV:  18    -0.110910837180E+04    0.16799E-03   -0.28790E-04  3016   0.147E-01    0.252E-01
DAV:  19    -0.110910833512E+04    0.36679E-04   -0.38732E-04  3504   0.102E-01
   1 F= -.11091083E+04 E0= -.11091083E+04  d E =-.168117E-14
```

VASP's list of core levels for the supercell without the hole has it at -931.1527 eV. So the hole adds (-1109.108) − (-838.788) + (-931.153) + 0.374 = -1201.099 eV to the level's depth.

A hole in Zn6's 2p shell, on a 2×2×2 mesh. The settings with the hole are below, and then the last cycles without it and with it.

```
ENCUT = 450
LREAL = Auto
NBANDS = 189
ISMEAR = 0
SIGMA = 0.03
METAGGA = R2SCAN
ICORELEVEL = 2
CLNT = 3
CLN = 2
CLL = 1
CLZ = 1
NELECT = 362.0

       N       E                     dE             d eps       ncg     rms          rms(c)
DAV:   7    -0.838777511822E+03   -0.27784E-03   -0.30288E-03  3512   0.190E-01    0.240E-01
DAV:   8    -0.838777543058E+03   -0.31236E-04   -0.15490E-04  2344   0.765E-02
   1 F= -.83877754E+03 E0= -.83877754E+03  d E =-.370315E-11
the core state eigenenergies are
   8-  1s  -9582.6177  2s  -1172.7236  2p  -1019.6434  3s   -131.4723  3p    -84.8647

       N       E                     dE             d eps       ncg     rms          rms(c)
DAV:  14    -0.115330127076E+04   -0.52138E-04   -0.66441E-04  3040   0.145E-01    0.107E-01
DAV:  15    -0.115330127736E+04   -0.65987E-05   -0.16625E-04  2568   0.146E-01
   1 F= -.11533013E+04 E0= -.11533013E+04  d E =-.344286E-22
```

VASP's list of core levels for the supercell without the hole has it at -1019.6434 eV. So the hole adds (-1153.301) − (-838.778) + (-1019.643) + 0.374 = -1333.793 eV to the level's depth.

A hole in Ag3's 3d shell, on a 2×2×2 mesh. The settings with the hole are below, and then the last cycles without it and with it.

```
ENCUT = 450
LREAL = Auto
NBANDS = 193
ISMEAR = 0
SIGMA = 0.03
NELECT = 370.0
METAGGA = R2SCAN
ICORELEVEL = 2
CLNT = 4
CLN = 3
CLL = 2
CLZ = 1

       N       E                     dE             d eps       ncg     rms          rms(c)
DAV:  10    -0.836655586138E+03    0.82376E-04   -0.26225E-04  2960   0.296E-01    0.215E-02
DAV:  11    -0.836655611533E+03   -0.25395E-04   -0.40447E-04  3448   0.104E-01
   1 F= -.83665561E+03 E0= -.83665561E+03  d E =-.435975E-15
the core state eigenenergies are
  14-  1s -25428.0291  2s  -3761.4919  2p  -3379.1564  3s   -694.2857  3p   -567.4536
       3d   -367.3879

       N       E                     dE             d eps       ncg     rms          rms(c)
DAV:  18    -0.126326551640E+04   -0.13105E-03   -0.13278E-03  4288   0.137E-01    0.131E-01
DAV:  19    -0.126326551096E+04    0.54400E-05   -0.43371E-05  2024   0.324E-02
   1 F= -.12632655E+04 E0= -.12632655E+04  d E =-.116875E-52
```

VASP's list of core levels for the supercell without the hole has it at -367.3879 eV. So the hole adds (-1263.266) − (-836.656) + (-367.388) + 0.374 = -793.624 eV to the level's depth.

A hole in I3's 3d shell, on a 2×2×2 mesh. The settings with the hole are below, and then the last cycles without it and with it.

```
ENCUT = 450
LREAL = Auto
NBANDS = 189
ISMEAR = 0
SIGMA = 0.03
METAGGA = R2SCAN
ICORELEVEL = 2
CLNT = 5
CLN = 3
CLL = 2
CLZ = 1
NELECT = 362.0

       N       E                     dE             d eps       ncg     rms          rms(c)
DAV:   9    -0.838784881742E+03    0.34946E-05   -0.45191E-04  3312   0.246E-01    0.287E-02
DAV:  10    -0.838784873387E+03    0.83550E-05   -0.70745E-05  1840   0.106E-01
   1 F= -.83878487E+03 E0= -.83878487E+03  d E =-.139095E-16
the core state eigenenergies are
  19-  1s -33095.7583  2s  -5134.0701  2p  -4613.7218  3s  -1041.5821  3p   -871.7741
       3d   -617.6914  4s   -181.4731  4p   -127.6940  4d    -48.6301

       N       E                     dE             d eps       ncg     rms          rms(c)
DAV:  14    -0.822382512568E+03   -0.87901E-04   -0.14963E-03  4248   0.199E-01    0.888E-02
DAV:  15    -0.822382518487E+03   -0.59189E-05   -0.67370E-05  2056   0.430E-02
   1 F= -.82238252E+03 E0= -.82238252E+03  d E =-.445361E-17
```

VASP's list of core levels for the supercell without the hole has it at -617.6914 eV. So the hole adds (-822.383) − (-838.785) + (-617.691) + 0.374 = -600.915 eV to the level's depth.

A hole in I5's 3d shell, on a 2×2×2 mesh. The settings with the hole are below, and then the last cycles without it and with it.

```
ENCUT = 450
LREAL = Auto
NBANDS = 189
ISMEAR = 0
SIGMA = 0.03
METAGGA = R2SCAN
ICORELEVEL = 2
CLNT = 5
CLN = 3
CLL = 2
CLZ = 1
NELECT = 362.0

       N       E                     dE             d eps       ncg     rms          rms(c)
DAV:   8    -0.838783642294E+03   -0.72693E-04   -0.93559E-04  4072   0.308E-01    0.753E-02
DAV:   9    -0.838783637739E+03    0.45549E-05   -0.30536E-04  2512   0.241E-01
   1 F= -.83878364E+03 E0= -.83878364E+03  d E =-.565636E-17
the core state eigenenergies are
  19-  1s -33095.5238  2s  -5133.8448  2p  -4613.4954  3s  -1041.3661  3p   -871.5580
       3d   -617.4746  4s   -181.2723  4p   -127.4949  4d    -48.4371

       N       E                     dE             d eps       ncg     rms          rms(c)
DAV:  14    -0.822462052255E+03    0.16597E-03   -0.15725E-03  4624   0.337E-01    0.190E-01
DAV:  15    -0.822462068413E+03   -0.16158E-04   -0.30494E-04  3248   0.965E-02
   1 F= -.82246207E+03 E0= -.82246207E+03  d E =-.185402E-15
```

VASP's list of core levels for the supercell without the hole has it at -617.4746 eV. So the hole adds (-822.462) − (-838.784) + (-617.475) + 0.374 = -600.779 eV to the level's depth.

A hole in I11's 3d shell, on a 2×2×2 mesh. The settings with the hole are below, and then the last cycles without it and with it.

```
ENCUT = 450
LREAL = Auto
NBANDS = 189
ISMEAR = 0
SIGMA = 0.03
METAGGA = R2SCAN
ICORELEVEL = 2
CLNT = 5
CLN = 3
CLL = 2
CLZ = 1
NELECT = 362.0

       N       E                     dE             d eps       ncg     rms          rms(c)
DAV:   8    -0.838784711471E+03   -0.77602E-04   -0.91311E-04  4008   0.257E-01    0.743E-02
DAV:   9    -0.838784727670E+03   -0.16199E-04   -0.32084E-04  2544   0.231E-01
   1 F= -.83878473E+03 E0= -.83878473E+03  d E =-.206870E-16
the core state eigenenergies are
  19-  1s -33095.7126  2s  -5134.0250  2p  -4613.6767  3s  -1041.5354  3p   -871.7273
       3d   -617.6449  4s   -181.4237  4p   -127.6444  4d    -48.5802

       N       E                     dE             d eps       ncg     rms          rms(c)
DAV:  17    -0.822443535388E+03    0.10912E-04   -0.57570E-04  4192   0.671E-02    0.743E-02
DAV:  18    -0.822443548135E+03   -0.12747E-04   -0.98752E-05  2288   0.402E-02
   1 F= -.82244355E+03 E0= -.82244355E+03  d E =-.144273E-11
```

VASP's list of core levels for the supercell without the hole has it at -617.6449 eV. So the hole adds (-822.444) − (-838.785) + (-617.645) + 0.374 = -600.930 eV to the level's depth.

A hole in I15's 3d shell, on a 2×2×2 mesh. The settings with the hole are below, and then the last cycles without it and with it.

```
ENCUT = 450
LREAL = Auto
NBANDS = 189
ISMEAR = 0
SIGMA = 0.03
METAGGA = R2SCAN
ICORELEVEL = 2
CLNT = 5
CLN = 3
CLL = 2
CLZ = 1
NELECT = 362.0

       N       E                     dE             d eps       ncg     rms          rms(c)
DAV:   8    -0.838785046125E+03   -0.84620E-04   -0.98683E-04  4088   0.249E-01    0.718E-02
DAV:   9    -0.838785064784E+03   -0.18659E-04   -0.30699E-04  2432   0.225E-01
   1 F= -.83878506E+03 E0= -.83878506E+03  d E =-.165026E-16
the core state eigenenergies are
  19-  1s -33095.8289  2s  -5134.1376  2p  -4613.7895  3s  -1041.6466  3p   -871.8385
       3d   -617.7561  4s   -181.5322  4p   -127.7524  4d    -48.6862

       N       E                     dE             d eps       ncg     rms          rms(c)
DAV:  14    -0.822307589362E+03   -0.25842E-04   -0.10590E-03  4440   0.255E-01    0.103E-01
DAV:  15    -0.822307614194E+03   -0.24831E-04   -0.98116E-05  2264   0.957E-02
   1 F= -.82230761E+03 E0= -.82230761E+03  d E =-.106415E-11
```

VASP's list of core levels for the supercell without the hole has it at -617.7561 eV. So the hole adds (-822.308) − (-838.785) + (-617.756) + 0.374 = -600.905 eV to the level's depth.

A hole in I23's 3d shell, on a 2×2×2 mesh. The settings with the hole are below, and then the last cycles without it and with it.

```
ENCUT = 450
LREAL = Auto
NBANDS = 189
ISMEAR = 0
SIGMA = 0.03
METAGGA = R2SCAN
ICORELEVEL = 2
CLNT = 5
CLN = 3
CLL = 2
CLZ = 1
NELECT = 362.0

       N       E                     dE             d eps       ncg     rms          rms(c)
DAV:   8    -0.838783438461E+03   -0.90793E-04   -0.10659E-03  4128   0.255E-01    0.618E-02
DAV:   9    -0.838783451906E+03   -0.13445E-04   -0.34390E-04  2448   0.243E-01
   1 F= -.83878345E+03 E0= -.83878345E+03  d E =-.152068E-16
the core state eigenenergies are
  19-  1s -33095.4540  2s  -5133.7750  2p  -4613.4258  3s  -1041.2943  3p   -871.4861
       3d   -617.4030  4s   -181.1967  4p   -127.4190  4d    -48.3606

       N       E                     dE             d eps       ncg     rms          rms(c)
DAV:  15    -0.822545468018E+03    0.55216E-04   -0.10185E-04  2248   0.467E-02    0.190E-01
DAV:  16    -0.822545452826E+03    0.15192E-04   -0.15661E-04  2584   0.688E-02
   1 F= -.82254545E+03 E0= -.82254545E+03  d E =-.523346E-20
```

VASP's list of core levels for the supercell without the hole has it at -617.4030 eV. So the hole adds (-822.545) − (-838.783) + (-617.403) + 0.374 = -600.791 eV to the level's depth.

| Site | Depth (eV) | Hole taken from | What it adds (eV) | Sum (eV) |
| --- | --- | --- | --- | --- |
| Na1 | 1047.629 | Na1 | -1228.748 | -181.119 |
| Cu1 | 934.031 | Cu4 | -1201.099 | -267.068 |
| Cu2 | 934.046 | Cu4 | -1201.099 | -267.053 |
| Cu3 | 934.020 | Cu4 | -1201.099 | -267.079 |
| Cu4 | 934.022 | Cu4 | -1201.099 | -267.077 |
| Cu5 | 934.020 | Cu4 | -1201.099 | -267.079 |
| Cu6 | 934.031 | Cu4 | -1201.099 | -267.068 |
| Zn1 | 1022.504 | Zn6 | -1333.793 | -311.290 |
| Zn2 | 1022.532 | Zn6 | -1333.793 | -311.261 |
| Zn3 | 1022.502 | Zn6 | -1333.793 | -311.292 |
| Zn4 | 1022.524 | Zn6 | -1333.793 | -311.269 |
| Zn5 | 1022.526 | Zn6 | -1333.793 | -311.267 |
| Zn6 | 1022.516 | Zn6 | -1333.793 | -311.277 |
| Ag1 | 370.327 | Ag3 | -793.624 | -423.297 |
| Ag2 | 370.305 | Ag3 | -793.624 | -423.319 |
| Ag3 | 370.322 | Ag3 | -793.624 | -423.301 |
| Ag4 | 370.326 | Ag3 | -793.624 | -423.298 |
| Ag5 | 370.304 | Ag3 | -793.624 | -423.320 |
| I1 | 620.471 | I11 | -600.930 | 19.542 |
| I2 | 620.560 | I3 | -600.915 | 19.645 |
| I3 | 620.571 | I3 | -600.915 | 19.656 |
| I4 | 620.613 | I3 | -600.915 | 19.698 |
| I5 | 620.353 | I5 | -600.779 | 19.574 |
| I6 | 620.603 | I15 | -600.905 | 19.698 |
| I7 | 620.576 | I15 | -600.905 | 19.671 |
| I8 | 620.293 | I23 | -600.791 | 19.502 |
| I9 | 620.553 | I3 | -600.915 | 19.638 |
| I10 | 620.531 | I3 | -600.915 | 19.616 |
| I11 | 620.518 | I11 | -600.930 | 19.588 |
| I12 | 620.535 | I3 | -600.915 | 19.620 |
| I13 | 620.600 | I15 | -600.905 | 19.695 |
| I14 | 620.302 | I23 | -600.791 | 19.511 |
| I15 | 620.642 | I15 | -600.905 | 19.737 |
| I16 | 620.621 | I15 | -600.905 | 19.716 |
| I17 | 620.595 | I3 | -600.915 | 19.679 |
| I18 | 620.620 | I15 | -600.905 | 19.715 |
| I19 | 620.548 | I3 | -600.915 | 19.632 |
| I20 | 620.494 | I11 | -600.930 | 19.564 |
| I21 | 620.560 | I3 | -600.915 | 19.645 |
| I22 | 620.504 | I11 | -600.930 | 19.574 |
| I23 | 620.276 | I23 | -600.791 | 19.485 |
| I24 | 620.591 | I15 | -600.905 | 19.687 |

### ZnCu2I4, a competing phase

Within 0.02 Å its space group is I-42m, and its cell of 7 atoms has these vectors in Å, which fix x, y and z: a₁ = (-6.0007, 0.0000, 0.0000); a₂ = (0.0000, 6.0007, 0.0000); a₃ = (3.0003, -3.0003, -5.8985). Each atom's number in VASP's tables for this cell (a supercell has its own), its site and its fractional coordinates are:

```
  1 Cu1   0.25000 0.75000 0.50000
  2 Cu1   0.75000 0.25000 0.50000
  3 Zn1   0.00000 0.00000 0.00000
  4 I1    0.13327 0.13327 0.75278
  5 I1    0.86673 0.38049 0.24722
  6 I1    0.61951 0.61951 0.75278
  7 I1    0.38049 0.86673 0.24722
```

(This table is printed above, under “NMR shieldings of NaZn6Cu6Ag5I24, polymorph F2”.)

The ground state in r²SCAN, on a 5×5×4 mesh, where the highest filled level is at 3.4548 and the lowest empty one at 5.6034 eV. Its core levels, by atom, are:

```
       N       E                     dE             d eps       ncg     rms          rms(c)
DAV:  10    -0.131759035308E+03   -0.21493E-06   -0.35508E-06  2138   0.157E-02
   1 F= -.13175904E+03 E0= -.13175904E+03  d E =-.220140E-17

the core state eigenenergies are
   1-  1s  -8904.8840  2s  -1075.2248  2p   -930.8790  3s   -115.4885  3p    -72.1359
   2-  1s  -8904.8840  2s  -1075.2248  2p   -930.8790  3s   -115.4885  3p    -72.1359
   3-  1s  -9582.2869  2s  -1172.4032  2p  -1019.3212  3s   -131.1783  3p    -84.5713
   4-  1s -33095.4646  2s  -5133.7756  2p  -4613.4272  3s  -1041.2898  3p   -871.4817
       3d   -617.3987  4s   -181.1844  4p   -127.4056  4d    -48.3420
   5-  1s -33095.4646  2s  -5133.7756  2p  -4613.4272  3s  -1041.2898  3p   -871.4817
       3d   -617.3987  4s   -181.1844  4p   -127.4056  4d    -48.3420
   6-  1s -33095.4646  2s  -5133.7756  2p  -4613.4272  3s  -1041.2898  3p   -871.4817
       3d   -617.3987  4s   -181.1844  4p   -127.4056  4d    -48.3420
   7-  1s -33095.4646  2s  -5133.7756  2p  -4613.4272  3s  -1041.2898  3p   -871.4817
       3d   -617.3987  4s   -181.1844  4p   -127.4056  4d    -48.3420
```

The ground state in LAK, on a 5×5×4 mesh, where the highest filled level is at 3.7675 and the lowest empty one at 6.0875 eV. Its core levels, by atom, are:

```
       N       E                     dE             d eps       ncg     rms          rms(c)
DAV:  13     0.168553940153E+03   -0.23865E-08   -0.29071E-07  1758   0.671E-03
   1 F= 0.16855394E+03 E0= 0.16855394E+03  d E =-.522755E-17

the core state eigenenergies are
   1-  1s  -8915.8288  2s  -1080.1597  2p   -936.5262  3s   -117.7909  3p    -74.0648
   2-  1s  -8915.8288  2s  -1080.1597  2p   -936.5262  3s   -117.7909  3p    -74.0648
   3-  1s  -9593.8621  2s  -1177.7960  2p  -1025.4331  3s   -133.6471  3p    -86.6732
   4-  1s -33119.6004  2s  -5147.2809  2p  -4628.1120  3s  -1046.5511  3p   -876.9146
       3d   -623.5239  4s   -183.7185  4p   -129.8404  4d    -50.2855
   5-  1s -33119.6004  2s  -5147.2809  2p  -4628.1120  3s  -1046.5511  3p   -876.9146
       3d   -623.5239  4s   -183.7185  4p   -129.8404  4d    -50.2855
   6-  1s -33119.6004  2s  -5147.2809  2p  -4628.1120  3s  -1046.5511  3p   -876.9146
       3d   -623.5239  4s   -183.7185  4p   -129.8404  4d    -50.2855
   7-  1s -33119.6004  2s  -5147.2809  2p  -4628.1120  3s  -1046.5511  3p   -876.9146
       3d   -623.5239  4s   -183.7185  4p   -129.8404  4d    -50.2855
```

A level's depth is the highest filled level less its own energy:

| Site | Shell | Depth in r²SCAN (eV) | Depth in LAK (eV) |
| --- | --- | --- | --- |
| Cu1 | 2p | 934.334 | 940.294 |
| Zn1 | 2p | 1022.776 | 1029.201 |
| I1 | 3d | 620.853 | 627.291 |

Its holes are made in a supercell of 35 atoms, in which a hole's images lie at least 11.2 Å away. The electron leaves the cell, whose charge a uniform background cancels.

The charge's images are screened by the electrons' permittivity, which r²SCAN gives, for independent particles and at zero frequency, as:

```
  frequency dependent      REAL DIELECTRIC FUNCTION (independent particle, no local field effects) density-density
     E(ev)        X           Y           Z
  ------------------------------------------------
    0.000000    5.385959    5.385959    5.366685
```

Only the diagonal is shown and used.

With it, Ewald's sum for a point charge in this supercell gives 0.379 eV, which the images have taken off the hole's energy and is added back.

A hole in Cu1's 2p shell, on a 2×2×2 mesh. The settings with the hole are below, and then the last cycles without it and with it.

```
ENCUT = 450
LREAL = Auto
NBANDS = 163
ISMEAR = 0
SIGMA = 0.03
METAGGA = R2SCAN
ICORELEVEL = 2
CLNT = 1
CLN = 2
CLL = 1
CLZ = 1
NELECT = 310.0

       N       E                     dE             d eps       ncg     rms          rms(c)
DAV:   9    -0.658517335230E+03   -0.10153E-04   -0.47636E-04  1232   0.302E-01    0.233E-02
DAV:  10    -0.658517320746E+03    0.14484E-04   -0.12317E-04   936   0.113E-01
   1 F= -.65851732E+03 E0= -.65851732E+03  d E =-.196749E-13
the core state eigenenergies are
   1-  1s  -8904.8707  2s  -1075.2126  2p   -930.8666  3s   -115.4826  3p    -72.1302

       N       E                     dE             d eps       ncg     rms          rms(c)
DAV:  15    -0.929199251941E+03   -0.90771E-04   -0.10469E-03  1816   0.156E-01    0.115E-01
DAV:  16    -0.929199251627E+03    0.31387E-06   -0.45869E-05   832   0.698E-02
   1 F= -.92919925E+03 E0= -.92919925E+03  d E =-.300335E-11
```

VASP's list of core levels for the supercell without the hole has it at -930.8666 eV. So the hole adds (-929.199) − (-658.517) + (-930.867) + 0.379 = -1201.170 eV to the level's depth.

A hole in Zn1's 2p shell, on a 2×2×2 mesh. The settings with the hole are below, and then the last cycles without it and with it.

```
ENCUT = 450
LREAL = Auto
NBANDS = 163
ISMEAR = 0
SIGMA = 0.03
METAGGA = R2SCAN
ICORELEVEL = 2
CLNT = 2
CLN = 2
CLL = 1
CLZ = 1
NELECT = 310.0

       N       E                     dE             d eps       ncg     rms          rms(c)
DAV:   7    -0.658503671114E+03   -0.31497E-03   -0.37862E-03  1920   0.278E-01    0.234E-01
DAV:   8    -0.658503647118E+03    0.23996E-04   -0.20754E-04  1128   0.236E-01
   1 F= -.65850365E+03 E0= -.65850365E+03  d E =-.951614E-13
the core state eigenenergies are
  11-  1s  -9582.2569  2s  -1172.3657  2p  -1019.2854  3s   -131.1079  3p    -84.5002

       N       E                     dE             d eps       ncg     rms          rms(c)
DAV:  21    -0.973464747560E+03   -0.36207E-04   -0.14150E-04  1088   0.867E-02    0.107E-01
DAV:  22    -0.973464748970E+03   -0.14109E-05   -0.30433E-05   752   0.686E-02
   1 F= -.97346475E+03 E0= -.97346475E+03  d E =-.783688E-15
```

VASP's list of core levels for the supercell without the hole has it at -1019.2854 eV. So the hole adds (-973.465) − (-658.504) + (-1019.285) + 0.379 = -1333.868 eV to the level's depth.

A hole in I1's 3d shell, on a 2×2×2 mesh. The settings with the hole are below, and then the last cycles without it and with it.

```
ENCUT = 450
LREAL = Auto
NBANDS = 163
ISMEAR = 0
SIGMA = 0.03
METAGGA = R2SCAN
ICORELEVEL = 2
CLNT = 3
CLN = 3
CLL = 2
CLZ = 1
NELECT = 310.0

       N       E                     dE             d eps       ncg     rms          rms(c)
DAV:   9    -0.658511889900E+03   -0.27950E-04   -0.69763E-04  2381   0.350E-01    0.324E-02
DAV:  10    -0.658511870715E+03    0.19184E-04   -0.77012E-05  1607   0.129E-01
   1 F= -.65851187E+03 E0= -.65851187E+03  d E =-.642286E-14
the core state eigenenergies are
  16-  1s -33095.4323  2s  -5133.7436  2p  -4613.3952  3s  -1041.2581  3p   -871.4500
       3d   -617.3670  4s   -181.1532  4p   -127.3745  4d    -48.3110

       N       E                     dE             d eps       ncg     rms          rms(c)
DAV:  14    -0.642458410305E+03    0.96058E-04   -0.88657E-04  3672   0.453E-01    0.122E-01
DAV:  15    -0.642458439047E+03   -0.28742E-04   -0.26248E-04  2640   0.149E-01
   1 F= -.64245844E+03 E0= -.64245844E+03  d E =-.957696E-21
```

VASP's list of core levels for the supercell without the hole has it at -617.3670 eV. So the hole adds (-642.458) − (-658.512) + (-617.367) + 0.379 = -600.935 eV to the level's depth.

| Site | Depth (eV) | Hole taken from | What it adds (eV) | Sum (eV) |
| --- | --- | --- | --- | --- |
| Cu1 | 934.334 | Cu1 | -1201.170 | -266.836 |
| Zn1 | 1022.776 | Zn1 | -1333.868 | -311.092 |
| I1 | 620.853 | I1 | -600.935 | 19.919 |

### ZnAg2I4, a competing phase

Within 0.02 Å its space group is I-4, and its cell of 7 atoms has these vectors in Å, which fix x, y and z: a₁ = (-6.2501, 0.0000, 0.0000); a₂ = (0.0000, 6.2501, 0.0000); a₃ = (3.1250, -3.1250, -6.1787). Each atom's number in VASP's tables for this cell (a supercell has its own), its site and its fractional coordinates are:

```
  1 Zn1   0.50000 0.50000 0.00000
  2 Ag1   0.25000 0.75000 0.50000
  3 Ag2   0.00000 0.00000 0.00000
  4 I1    0.84305 0.37291 0.25644
  5 I1    0.62709 0.58662 0.74356
  6 I1    0.41338 0.88353 0.25644
  7 I1    0.11647 0.15695 0.74356
```

(This table is printed above, under “NMR shieldings of NaZn6Cu6Ag5I24, polymorph F2”.)

The ground state in r²SCAN, on a 4×4×4 mesh, where the highest filled level is at 2.2894 and the lowest empty one at 4.8160 eV. Its core levels, by atom, are:

```
       N       E                     dE             d eps       ncg     rms          rms(c)
DAV:   9    -0.148998307383E+03    0.11589E-05   -0.68522E-06  1296   0.458E-02
   1 F= -.14899831E+03 E0= -.14899831E+03  d E =-.297305E-14

the core state eigenenergies are
   1-  1s  -9582.6133  2s  -1172.7255  2p  -1019.6436  3s   -131.5114  3p    -84.9049
   2-  1s -25428.1582  2s  -3761.5862  2p  -3379.2557  3s   -694.3224  3p   -567.4904
       3d   -367.4291
   3-  1s -25428.1736  2s  -3761.5990  2p  -3379.2687  3s   -694.3347  3p   -567.5027
       3d   -367.4413
   4-  1s -33095.7127  2s  -5134.0254  2p  -4613.6771  3s  -1041.5357  3p   -871.7277
       3d   -617.6452  4s   -181.4238  4p   -127.6446  4d    -48.5805
   5-  1s -33095.7127  2s  -5134.0254  2p  -4613.6771  3s  -1041.5357  3p   -871.7277
       3d   -617.6452  4s   -181.4238  4p   -127.6446  4d    -48.5805
   6-  1s -33095.7127  2s  -5134.0254  2p  -4613.6771  3s  -1041.5357  3p   -871.7277
       3d   -617.6452  4s   -181.4238  4p   -127.6446  4d    -48.5805
   7-  1s -33095.7127  2s  -5134.0254  2p  -4613.6771  3s  -1041.5357  3p   -871.7277
       3d   -617.6452  4s   -181.4238  4p   -127.6446  4d    -48.5805
```

The ground state in LAK, on a 4×4×4 mesh, where the highest filled level is at 2.4974 and the lowest empty one at 5.2140 eV. Its core levels, by atom, are:

```
       N       E                     dE             d eps       ncg     rms          rms(c)
DAV:  11     0.203695183261E+03    0.37518E-06   -0.41780E-06  1256   0.259E-02
   1 F= 0.20369518E+03 E0= 0.20369518E+03  d E =-.510865E-11

the core state eigenenergies are
   1-  1s  -9594.2161  2s  -1178.1453  2p  -1025.7825  3s   -134.0035  3p    -87.0296
   2-  1s -25449.3060  2s  -3773.1121  2p  -3391.8361  3s   -698.8510  3p   -572.0328
       3d   -372.2259
   3-  1s -25449.3260  2s  -3773.1298  2p  -3391.8538  3s   -698.8675  3p   -572.0493
       3d   -372.2424
   4-  1s -33119.8680  2s  -5147.5504  2p  -4628.3817  3s  -1046.8168  3p   -877.1802
       3d   -623.7900  4s   -183.9779  4p   -130.1001  4d    -50.5472
   5-  1s -33119.8680  2s  -5147.5504  2p  -4628.3817  3s  -1046.8168  3p   -877.1802
       3d   -623.7900  4s   -183.9779  4p   -130.1001  4d    -50.5472
   6-  1s -33119.8680  2s  -5147.5504  2p  -4628.3817  3s  -1046.8168  3p   -877.1802
       3d   -623.7900  4s   -183.9779  4p   -130.1001  4d    -50.5472
   7-  1s -33119.8680  2s  -5147.5504  2p  -4628.3817  3s  -1046.8168  3p   -877.1802
       3d   -623.7900  4s   -183.9779  4p   -130.1001  4d    -50.5472
```

A level's depth is the highest filled level less its own energy:

| Site | Shell | Depth in r²SCAN (eV) | Depth in LAK (eV) |
| --- | --- | --- | --- |
| Zn1 | 2p | 1021.933 | 1028.280 |
| Ag1 | 3d | 369.719 | 374.723 |
| Ag2 | 3d | 369.731 | 374.740 |
| I1 | 3d | 619.935 | 626.287 |

Its holes are made in a supercell of 35 atoms, in which a hole's images lie at least 11.7 Å away. The electron leaves the cell, whose charge a uniform background cancels.

The charge's images are screened by the electrons' permittivity, which r²SCAN gives, for independent particles and at zero frequency, as:

```
  frequency dependent      REAL DIELECTRIC FUNCTION (independent particle, no local field effects) density-density
     E(ev)        X           Y           Z
  ------------------------------------------------
    0.000000    4.862005    4.862005    4.782773
```

Only the diagonal is shown and used.

With it, Ewald's sum for a point charge in this supercell gives 0.404 eV, which the images have taken off the hole's energy and is added back.

A hole in Zn1's 2p shell, on a 2×2×2 mesh. The settings with the hole are below, and then the last cycles without it and with it.

```
ENCUT = 450
LREAL = Auto
NBANDS = 163
ISMEAR = 0
SIGMA = 0.03
METAGGA = R2SCAN
ICORELEVEL = 2
CLNT = 1
CLN = 2
CLL = 1
CLZ = 1
NELECT = 310.0

       N       E                     dE             d eps       ncg     rms          rms(c)
DAV:   7    -0.765933176862E+03   -0.51349E-04   -0.37932E-04  1376   0.605E-02    0.458E-02
DAV:   8    -0.765933168135E+03    0.87272E-05   -0.55693E-05   792   0.487E-02
   1 F= -.76593317E+03 E0= -.76593317E+03  d E =-.155270E-15
the core state eigenenergies are
   1-  1s  -9582.6415  2s  -1172.7462  2p  -1019.6661  3s   -131.4960  3p    -84.8886

       N       E                     dE             d eps       ncg     rms          rms(c)
DAV:  13    -0.108041701281E+04   -0.11685E-03   -0.52216E-04  1696   0.109E-01    0.309E-01
DAV:  14    -0.108041698287E+04    0.29941E-04   -0.12490E-04  1048   0.344E-02
   1 F= -.10804170E+04 E0= -.10804170E+04  d E =-.609697E-17
```

VASP's list of core levels for the supercell without the hole has it at -1019.6661 eV. So the hole adds (-1080.417) − (-765.933) + (-1019.666) + 0.404 = -1333.746 eV to the level's depth.

A hole in Ag1's 3d shell, on a 2×2×2 mesh. The settings with the hole are below, and then the last cycles without it and with it.

```
ENCUT = 450
LREAL = Auto
NBANDS = 167
ISMEAR = 0
SIGMA = 0.03
NELECT = 318.0
METAGGA = R2SCAN
ICORELEVEL = 2
CLNT = 2
CLN = 3
CLL = 2
CLZ = 1

       N       E                     dE             d eps       ncg     rms          rms(c)
DAV:   8    -0.763810296696E+03   -0.44343E-04   -0.11682E-04  1048   0.112E-01    0.223E-02
DAV:   9    -0.763810307184E+03   -0.10488E-04   -0.99336E-05   984   0.655E-02
   1 F= -.76381031E+03 E0= -.76381031E+03  d E =-.225579E-12
the core state eigenenergies are
   6-  1s -25428.0309  2s  -3761.4915  2p  -3379.1561  3s   -694.2853  3p   -567.4532
       3d   -367.3875

       N       E                     dE             d eps       ncg     rms          rms(c)
DAV:   4    -0.119041125685E+04   -0.40195E-05   -0.56342E-06   768   0.154E-02    0.561E-03
DAV:   5    -0.119041125601E+04    0.83145E-06   -0.17689E-06   768   0.933E-03
   1 F= -.11904113E+04 E0= -.11904113E+04  d E =-.555260E-14
```

VASP's list of core levels for the supercell without the hole has it at -367.3875 eV. So the hole adds (-1190.411) − (-763.810) + (-367.387) + 0.404 = -793.585 eV to the level's depth.

A hole in I1's 3d shell, on a 2×2×2 mesh. The settings with the hole are below, and then the last cycles without it and with it.

```
ENCUT = 450
LREAL = Auto
NBANDS = 163
ISMEAR = 0
SIGMA = 0.03
METAGGA = R2SCAN
ICORELEVEL = 2
CLNT = 3
CLN = 3
CLL = 2
CLZ = 1
NELECT = 310.0

       N       E                     dE             d eps       ncg     rms          rms(c)
DAV:   6    -0.765939974911E+03   -0.18941E-03   -0.78556E-04  2800   0.119E-01    0.128E-01
DAV:   7    -0.765939993996E+03   -0.19085E-04   -0.33384E-04  2648   0.830E-02
   1 F= -.76593999E+03 E0= -.76593999E+03  d E =-.126720E-10
the core state eigenenergies are
  16-  1s -33095.7419  2s  -5134.0544  2p  -4613.7061  3s  -1041.5645  3p   -871.7565
       3d   -617.6740  4s   -181.4523  4p   -127.6730  4d    -48.6088

       N       E                     dE             d eps       ncg     rms          rms(c)
DAV:  14    -0.749575862513E+03   -0.45938E-04   -0.47661E-04  2784   0.931E-02    0.151E-01
DAV:  15    -0.749575861701E+03    0.81262E-06   -0.57088E-05  1624   0.219E-02
   1 F= -.74957586E+03 E0= -.74957586E+03  d E =-.133350E-18
```

VASP's list of core levels for the supercell without the hole has it at -617.6740 eV. So the hole adds (-749.576) − (-765.940) + (-617.674) + 0.404 = -600.906 eV to the level's depth.

| Site | Depth (eV) | Hole taken from | What it adds (eV) | Sum (eV) |
| --- | --- | --- | --- | --- |
| Zn1 | 1021.933 | Zn1 | -1333.746 | -311.813 |
| Ag1 | 369.719 | Ag1 | -793.585 | -423.866 |
| Ag2 | 369.731 | Ag1 | -793.585 | -423.854 |
| I1 | 619.935 | I1 | -600.906 | 19.029 |

### NaI, a competing phase

Within 0.02 Å its space group is Fm-3m, and its cell of 2 atoms has these vectors in Å, which fix x, y and z: a₁ = (0.0000, 3.1948, 3.1948); a₂ = (3.1948, 0.0000, 3.1948); a₃ = (3.1948, 3.1948, 0.0000). Each atom's number in VASP's tables for this cell (a supercell has its own), its site and its fractional coordinates are:

```
  1 Na1   0.50000 0.50000 0.50000
  2 I1    0.00000 0.00000 0.00000
```

| Site | Atoms in the cell | Neighbours (within 1.2 times either atom's nearest, as they are or scaled by covalent radii, with no atom but hydrogen between; a cation among anions lists only those) |
| --- | --- | --- |
| Na1 | 1 | 6 I at 3.19 Å |
| I1 | 1 | 6 Na at 3.19 Å |

The ground state in r²SCAN, on a 6×6×6 mesh, where the highest filled level is at 0.7533 and the lowest empty one at 5.3082 eV. Its core levels, by atom, are:

```
       N       E                     dE             d eps       ncg     rms          rms(c)
DAV:   7    -0.310842479364E+02    0.16583E-06   -0.77072E-08   736   0.213E-03
   1 F= -.31084248E+02 E0= -.31084248E+02  d E =-.202227E-11

the core state eigenenergies are
   1-  1s  -1045.6677  2s    -54.8033
   2-  1s -33095.8245  2s  -5134.1557  2p  -4613.8055  3s  -1041.6815  3p   -871.8733
       3d   -617.7900  4s   -181.5929  4p   -127.8162  4d    -48.7632
```

The ground state in LAK, on a 6×6×6 mesh, where the highest filled level is at 0.8690 and the lowest empty one at 5.5740 eV. Its core levels, by atom, are:

```
       N       E                     dE             d eps       ncg     rms          rms(c)
DAV:  12     0.299182105475E+02    0.10309E-06   -0.37282E-09   368   0.265E-04
   1 F= 0.29918211E+02 E0= 0.29918211E+02  d E =-.363313E-19

the core state eigenenergies are
   1-  1s  -1047.2501  2s    -56.3973
   2-  1s -33120.1488  2s  -5147.8396  2p  -4628.6705  3s  -1047.1075  3p   -877.4710
       3d   -624.0812  4s   -184.2689  4p   -130.3907  4d    -50.8431
```

A level's depth is the highest filled level less its own energy:

| Site | Shell | Depth in r²SCAN (eV) | Depth in LAK (eV) |
| --- | --- | --- | --- |
| Na1 | 1s | 1046.421 | 1048.119 |
| I1 | 3d | 618.543 | 624.950 |

Its holes are made in a supercell of 26 atoms, in which a hole's images lie at least 10.1 Å away. The electron leaves the cell, whose charge a uniform background cancels.

The charge's images are screened by the electrons' permittivity, which r²SCAN gives, for independent particles and at zero frequency, as:

```
  frequency dependent      REAL DIELECTRIC FUNCTION (independent particle, no local field effects) density-density
     E(ev)        X           Y           Z          XY          YZ          ZX
  --------------------------------------------------------------------------------------------------------------
    0.000000    3.413148    3.413148    3.413148    0.000000    0.000000    0.000000
```

With it, Ewald's sum for a point charge in this supercell gives 0.643 eV, which the images have taken off the hole's energy and is added back.

A hole in Na1's 1s shell, on a 2×2×2 mesh. The settings with the hole are below, and then the last cycles without it and with it.

```
ENCUT = 450
LREAL = Auto
NBANDS = 63
ISMEAR = 0
SIGMA = 0.03
NELECT = 110.0
METAGGA = R2SCAN
ICORELEVEL = 2
CLNT = 1
CLN = 1
CLL = 0
CLZ = 1

       N       E                     dE             d eps       ncg     rms          rms(c)
DAV:   5    -0.404212193640E+03    0.99424E-04   -0.21606E-04   560   0.737E-02    0.945E-02
DAV:   6    -0.404212196452E+03   -0.28118E-05   -0.26400E-05   368   0.259E-02
   1 F= -.40421220E+03 E0= -.40421220E+03  d E =-.951683E-12
the core state eigenenergies are
   1-  1s  -1045.5432  2s    -54.6704

       N       E                     dE             d eps       ncg     rms          rms(c)
DAV:  23    -0.587652388397E+03    0.20160E-03   -0.22377E-04   464   0.312E-02    0.322E-02
DAV:  24    -0.587652403109E+03   -0.14712E-04   -0.10030E-05   392   0.104E-02
   1 F= -.58765240E+03 E0= -.58765240E+03  d E =-.145972E-40
```

VASP's list of core levels for the supercell without the hole has it at -1045.5432 eV. So the hole adds (-587.652) − (-404.212) + (-1045.543) + 0.643 = -1228.340 eV to the level's depth.

A hole in I1's 3d shell, on a 2×2×2 mesh. The settings with the hole are below, and then the last cycles without it and with it.

```
ENCUT = 450
LREAL = Auto
NBANDS = 60
ISMEAR = 0
SIGMA = 0.03
METAGGA = R2SCAN
ICORELEVEL = 2
CLNT = 2
CLN = 3
CLL = 2
CLZ = 1
NELECT = 104.0

       N       E                     dE             d eps       ncg     rms          rms(c)
DAV:   4    -0.404223142785E+03    0.39978E-03   -0.16438E-03   568   0.146E-01    0.167E-01
DAV:   5    -0.404223144470E+03   -0.16853E-05   -0.58293E-05   456   0.309E-02
   1 F= -.40422314E+03 E0= -.40422314E+03  d E =-.132208E-18
the core state eigenenergies are
  14-  1s -33095.6861  2s  -5134.0164  2p  -4613.6663  3s  -1041.5408  3p   -871.7327
       3d   -617.6495  4s   -181.4498  4p   -127.6728  4d    -48.6191

       N       E                     dE             d eps       ncg     rms          rms(c)
DAV:  12    -0.387523500769E+03    0.11989E-03   -0.44323E-04   600   0.638E-02    0.541E-02
DAV:  13    -0.387523496682E+03    0.40873E-05   -0.64192E-05   424   0.240E-02
   1 F= -.38752350E+03 E0= -.38752350E+03  d E =-.948285E-18
```

VASP's list of core levels for the supercell without the hole has it at -617.6495 eV. So the hole adds (-387.523) − (-404.223) + (-617.649) + 0.643 = -600.307 eV to the level's depth.

| Site | Depth (eV) | Hole taken from | What it adds (eV) | Sum (eV) |
| --- | --- | --- | --- | --- |
| Na1 | 1046.421 | Na1 | -1228.340 | -181.919 |
| I1 | 618.543 | I1 | -600.307 | 18.236 |

### ZnI2, a competing phase

Within 0.02 Å its space group is I41/acd, and its cell of 48 atoms has these vectors in Å, which fix x, y and z: a₁ = (-12.2088, 0.0000, 0.0000); a₂ = (0.0000, 12.2088, 0.0000); a₃ = (6.1044, -6.1044, -11.8001). Each atom's number in VASP's tables for this cell (a supercell has its own), its site and its fractional coordinates are:

(This output is printed above, under “NMR shieldings of NaZn6Cu6Ag5I24, polymorph F2”.)

(This table is printed above, under “NMR shieldings of NaZn6Cu6Ag5I24, polymorph F2”.)

The ground state in r²SCAN, on a 2×2×2 mesh, where the highest filled level is at 1.5484 and the lowest empty one at 4.8365 eV. Its core levels, by atom, are:

```
       N       E                     dE             d eps       ncg     rms          rms(c)
DAV:   9    -0.962033662794E+03    0.28723E-05   -0.88830E-06  1272   0.247E-02
   1 F= -.96203366E+03 E0= -.96203366E+03  d E =-.368548E-12

the core state eigenenergies are
   1-  1s  -9582.9665  2s  -1173.0779  2p  -1019.9960  3s   -131.8623  3p    -85.2555
   2-  1s  -9582.9665  2s  -1173.0779  2p  -1019.9960  3s   -131.8623  3p    -85.2555
   3-  1s  -9582.9663  2s  -1173.0777  2p  -1019.9959  3s   -131.8622  3p    -85.2554
   4-  1s  -9582.9664  2s  -1173.0778  2p  -1019.9959  3s   -131.8622  3p    -85.2554
   5-  1s  -9582.9664  2s  -1173.0778  2p  -1019.9959  3s   -131.8622  3p    -85.2554
   6-  1s  -9582.9664  2s  -1173.0778  2p  -1019.9959  3s   -131.8622  3p    -85.2554
   7-  1s  -9582.9664  2s  -1173.0778  2p  -1019.9959  3s   -131.8622  3p    -85.2554
   8-  1s  -9582.9663  2s  -1173.0777  2p  -1019.9959  3s   -131.8622  3p    -85.2554
   9-  1s  -9582.9665  2s  -1173.0779  2p  -1019.9960  3s   -131.8623  3p    -85.2555
  10-  1s  -9582.9665  2s  -1173.0779  2p  -1019.9960  3s   -131.8623  3p    -85.2555
  11-  1s  -9582.9663  2s  -1173.0777  2p  -1019.9959  3s   -131.8622  3p    -85.2554
  12-  1s  -9582.9664  2s  -1173.0778  2p  -1019.9959  3s   -131.8622  3p    -85.2554
  13-  1s  -9582.9664  2s  -1173.0778  2p  -1019.9959  3s   -131.8622  3p    -85.2554
  14-  1s  -9582.9664  2s  -1173.0778  2p  -1019.9959  3s   -131.8622  3p    -85.2554
  15-  1s  -9582.9664  2s  -1173.0778  2p  -1019.9959  3s   -131.8622  3p    -85.2554
  16-  1s  -9582.9663  2s  -1173.0777  2p  -1019.9959  3s   -131.8622  3p    -85.2554
  17-  1s -33095.9385  2s  -5134.2578  2p  -4613.9089  3s  -1041.7740  3p   -871.9659
       3d   -617.8831  4s   -181.6722  4p   -127.8943  4d    -48.8349
  18-  1s -33095.9385  2s  -5134.2578  2p  -4613.9089  3s  -1041.7740  3p   -871.9659
       3d   -617.8831  4s   -181.6722  4p   -127.8943  4d    -48.8349
  19-  1s -33095.9385  2s  -5134.2578  2p  -4613.9089  3s  -1041.7740  3p   -871.9659
       3d   -617.8831  4s   -181.6722  4p   -127.8943  4d    -48.8349
  20-  1s -33095.9385  2s  -5134.2578  2p  -4613.9089  3s  -1041.7740  3p   -871.9659
       3d   -617.8831  4s   -181.6722  4p   -127.8943  4d    -48.8349
  21-  1s -33095.9385  2s  -5134.2578  2p  -4613.9089  3s  -1041.7740  3p   -871.9659
       3d   -617.8831  4s   -181.6722  4p   -127.8943  4d    -48.8349
  22-  1s -33095.9385  2s  -5134.2578  2p  -4613.9089  3s  -1041.7740  3p   -871.9659
       3d   -617.8831  4s   -181.6722  4p   -127.8943  4d    -48.8349
  23-  1s -33095.9385  2s  -5134.2578  2p  -4613.9089  3s  -1041.7740  3p   -871.9659
       3d   -617.8831  4s   -181.6722  4p   -127.8943  4d    -48.8349
  24-  1s -33095.9385  2s  -5134.2578  2p  -4613.9089  3s  -1041.7740  3p   -871.9659
       3d   -617.8831  4s   -181.6722  4p   -127.8943  4d    -48.8349
  25-  1s -33095.9385  2s  -5134.2578  2p  -4613.9089  3s  -1041.7740  3p   -871.9659
       3d   -617.8831  4s   -181.6722  4p   -127.8943  4d    -48.8349
  26-  1s -33095.9385  2s  -5134.2578  2p  -4613.9089  3s  -1041.7740  3p   -871.9659
       3d   -617.8831  4s   -181.6722  4p   -127.8943  4d    -48.8349
  27-  1s -33095.9385  2s  -5134.2578  2p  -4613.9089  3s  -1041.7740  3p   -871.9659
       3d   -617.8831  4s   -181.6722  4p   -127.8943  4d    -48.8349
  28-  1s -33095.9385  2s  -5134.2578  2p  -4613.9089  3s  -1041.7740  3p   -871.9659
       3d   -617.8831  4s   -181.6722  4p   -127.8943  4d    -48.8349
  29-  1s -33095.9385  2s  -5134.2578  2p  -4613.9089  3s  -1041.7740  3p   -871.9659
       3d   -617.8831  4s   -181.6722  4p   -127.8943  4d    -48.8349
  30-  1s -33095.9385  2s  -5134.2578  2p  -4613.9089  3s  -1041.7740  3p   -871.9659
       3d   -617.8831  4s   -181.6722  4p   -127.8943  4d    -48.8349
  31-  1s -33095.9385  2s  -5134.2578  2p  -4613.9089  3s  -1041.7740  3p   -871.9659
       3d   -617.8831  4s   -181.6722  4p   -127.8943  4d    -48.8349
  32-  1s -33095.9385  2s  -5134.2578  2p  -4613.9089  3s  -1041.7740  3p   -871.9659
       3d   -617.8831  4s   -181.6722  4p   -127.8943  4d    -48.8349
  33-  1s -33095.8713  2s  -5134.1898  2p  -4613.8410  3s  -1041.7046  3p   -871.8965
       3d   -617.8138  4s   -181.6001  4p   -127.8219  4d    -48.7617
  34-  1s -33095.8713  2s  -5134.1898  2p  -4613.8410  3s  -1041.7046  3p   -871.8965
       3d   -617.8138  4s   -181.6001  4p   -127.8219  4d    -48.7617
  35-  1s -33095.8713  2s  -5134.1898  2p  -4613.8410  3s  -1041.7046  3p   -871.8965
       3d   -617.8138  4s   -181.6001  4p   -127.8219  4d    -48.7617
  36-  1s -33095.8713  2s  -5134.1898  2p  -4613.8410  3s  -1041.7046  3p   -871.8965
       3d   -617.8138  4s   -181.6001  4p   -127.8219  4d    -48.7617
  37-  1s -33095.8713  2s  -5134.1898  2p  -4613.8410  3s  -1041.7046  3p   -871.8965
       3d   -617.8138  4s   -181.6001  4p   -127.8219  4d    -48.7617
  38-  1s -33095.8713  2s  -5134.1898  2p  -4613.8410  3s  -1041.7046  3p   -871.8965
       3d   -617.8138  4s   -181.6001  4p   -127.8219  4d    -48.7617
  39-  1s -33095.8713  2s  -5134.1898  2p  -4613.8410  3s  -1041.7046  3p   -871.8965
       3d   -617.8138  4s   -181.6001  4p   -127.8219  4d    -48.7617
  40-  1s -33095.8713  2s  -5134.1898  2p  -4613.8410  3s  -1041.7046  3p   -871.8965
       3d   -617.8138  4s   -181.6001  4p   -127.8219  4d    -48.7617
  41-  1s -33095.9527  2s  -5134.2722  2p  -4613.9233  3s  -1041.7890  3p   -871.9809
       3d   -617.8980  4s   -181.6882  4p   -127.9103  4d    -48.8512
  42-  1s -33095.9527  2s  -5134.2722  2p  -4613.9233  3s  -1041.7890  3p   -871.9809
       3d   -617.8980  4s   -181.6882  4p   -127.9103  4d    -48.8512
  43-  1s -33095.9527  2s  -5134.2722  2p  -4613.9233  3s  -1041.7890  3p   -871.9809
       3d   -617.8980  4s   -181.6882  4p   -127.9103  4d    -48.8512
  44-  1s -33095.9527  2s  -5134.2722  2p  -4613.9233  3s  -1041.7890  3p   -871.9809
       3d   -617.8980  4s   -181.6882  4p   -127.9103  4d    -48.8512
  45-  1s -33095.9527  2s  -5134.2722  2p  -4613.9233  3s  -1041.7890  3p   -871.9809
       3d   -617.8980  4s   -181.6882  4p   -127.9103  4d    -48.8512
  46-  1s -33095.9527  2s  -5134.2722  2p  -4613.9233  3s  -1041.7890  3p   -871.9809
       3d   -617.8980  4s   -181.6882  4p   -127.9103  4d    -48.8512
  47-  1s -33095.9527  2s  -5134.2722  2p  -4613.9233  3s  -1041.7890  3p   -871.9809
       3d   -617.8980  4s   -181.6882  4p   -127.9103  4d    -48.8512
  48-  1s -33095.9527  2s  -5134.2722  2p  -4613.9233  3s  -1041.7890  3p   -871.9809
       3d   -617.8980  4s   -181.6882  4p   -127.9103  4d    -48.8512
```

The ground state in LAK, on a 2×2×2 mesh, where the highest filled level is at 1.7449 and the lowest empty one at 5.2240 eV. Its core levels, by atom, are:

```
       N       E                     dE             d eps       ncg     rms          rms(c)
DAV:   8     0.127440632606E+04    0.15541E-06   -0.25084E-05  1536   0.585E-02
   1 F= 0.12744063E+04 E0= 0.12744063E+04  d E =-.363293E-17

the core state eigenenergies are
   1-  1s  -9594.5956  2s  -1178.5244  2p  -1026.1616  3s   -134.3800  3p    -87.4058
   2-  1s  -9594.5956  2s  -1178.5244  2p  -1026.1616  3s   -134.3800  3p    -87.4058
   3-  1s  -9594.5950  2s  -1178.5237  2p  -1026.1610  3s   -134.3794  3p    -87.4052
   4-  1s  -9594.5949  2s  -1178.5236  2p  -1026.1609  3s   -134.3793  3p    -87.4051
   5-  1s  -9594.5954  2s  -1178.5241  2p  -1026.1613  3s   -134.3797  3p    -87.4055
   6-  1s  -9594.5949  2s  -1178.5236  2p  -1026.1609  3s   -134.3793  3p    -87.4051
   7-  1s  -9594.5954  2s  -1178.5241  2p  -1026.1613  3s   -134.3797  3p    -87.4055
   8-  1s  -9594.5950  2s  -1178.5237  2p  -1026.1610  3s   -134.3794  3p    -87.4052
   9-  1s  -9594.5956  2s  -1178.5244  2p  -1026.1616  3s   -134.3800  3p    -87.4058
  10-  1s  -9594.5956  2s  -1178.5244  2p  -1026.1616  3s   -134.3800  3p    -87.4058
  11-  1s  -9594.5950  2s  -1178.5237  2p  -1026.1610  3s   -134.3794  3p    -87.4052
  12-  1s  -9594.5949  2s  -1178.5236  2p  -1026.1609  3s   -134.3793  3p    -87.4051
  13-  1s  -9594.5954  2s  -1178.5241  2p  -1026.1613  3s   -134.3797  3p    -87.4055
  14-  1s  -9594.5949  2s  -1178.5236  2p  -1026.1609  3s   -134.3793  3p    -87.4051
  15-  1s  -9594.5954  2s  -1178.5241  2p  -1026.1613  3s   -134.3797  3p    -87.4055
  16-  1s  -9594.5950  2s  -1178.5237  2p  -1026.1610  3s   -134.3794  3p    -87.4052
  17-  1s -33120.1675  2s  -5147.8525  2p  -4628.6837  3s  -1047.1197  3p   -877.4831
       3d   -624.0929  4s   -184.2822  4p   -130.4048  4d    -50.8545
  18-  1s -33120.1675  2s  -5147.8525  2p  -4628.6837  3s  -1047.1197  3p   -877.4831
       3d   -624.0929  4s   -184.2822  4p   -130.4048  4d    -50.8545
  19-  1s -33120.1675  2s  -5147.8525  2p  -4628.6837  3s  -1047.1197  3p   -877.4831
       3d   -624.0929  4s   -184.2822  4p   -130.4048  4d    -50.8545
  20-  1s -33120.1675  2s  -5147.8525  2p  -4628.6837  3s  -1047.1197  3p   -877.4831
       3d   -624.0929  4s   -184.2822  4p   -130.4048  4d    -50.8545
  21-  1s -33120.1675  2s  -5147.8525  2p  -4628.6837  3s  -1047.1197  3p   -877.4831
       3d   -624.0929  4s   -184.2822  4p   -130.4048  4d    -50.8545
  22-  1s -33120.1675  2s  -5147.8525  2p  -4628.6837  3s  -1047.1197  3p   -877.4831
       3d   -624.0929  4s   -184.2822  4p   -130.4048  4d    -50.8545
  23-  1s -33120.1675  2s  -5147.8525  2p  -4628.6837  3s  -1047.1197  3p   -877.4831
       3d   -624.0929  4s   -184.2822  4p   -130.4048  4d    -50.8545
  24-  1s -33120.1675  2s  -5147.8525  2p  -4628.6837  3s  -1047.1197  3p   -877.4831
       3d   -624.0929  4s   -184.2822  4p   -130.4048  4d    -50.8545
  25-  1s -33120.1675  2s  -5147.8525  2p  -4628.6837  3s  -1047.1197  3p   -877.4831
       3d   -624.0929  4s   -184.2822  4p   -130.4048  4d    -50.8545
  26-  1s -33120.1675  2s  -5147.8525  2p  -4628.6837  3s  -1047.1197  3p   -877.4831
       3d   -624.0929  4s   -184.2822  4p   -130.4048  4d    -50.8545
  27-  1s -33120.1675  2s  -5147.8525  2p  -4628.6837  3s  -1047.1197  3p   -877.4831
       3d   -624.0929  4s   -184.2822  4p   -130.4048  4d    -50.8545
  28-  1s -33120.1675  2s  -5147.8525  2p  -4628.6837  3s  -1047.1197  3p   -877.4831
       3d   -624.0929  4s   -184.2822  4p   -130.4048  4d    -50.8545
  29-  1s -33120.1675  2s  -5147.8525  2p  -4628.6837  3s  -1047.1197  3p   -877.4831
       3d   -624.0929  4s   -184.2822  4p   -130.4048  4d    -50.8545
  30-  1s -33120.1675  2s  -5147.8525  2p  -4628.6837  3s  -1047.1197  3p   -877.4831
       3d   -624.0929  4s   -184.2822  4p   -130.4048  4d    -50.8545
  31-  1s -33120.1675  2s  -5147.8525  2p  -4628.6837  3s  -1047.1197  3p   -877.4831
       3d   -624.0929  4s   -184.2822  4p   -130.4048  4d    -50.8545
  32-  1s -33120.1675  2s  -5147.8525  2p  -4628.6837  3s  -1047.1197  3p   -877.4831
       3d   -624.0929  4s   -184.2822  4p   -130.4048  4d    -50.8545
  33-  1s -33120.0956  2s  -5147.7800  2p  -4628.6113  3s  -1047.0458  3p   -877.4093
       3d   -624.0192  4s   -184.2059  4p   -130.3283  4d    -50.7774
  34-  1s -33120.0956  2s  -5147.7800  2p  -4628.6113  3s  -1047.0458  3p   -877.4093
       3d   -624.0192  4s   -184.2059  4p   -130.3283  4d    -50.7774
  35-  1s -33120.0956  2s  -5147.7800  2p  -4628.6113  3s  -1047.0458  3p   -877.4093
       3d   -624.0192  4s   -184.2059  4p   -130.3283  4d    -50.7774
  36-  1s -33120.0956  2s  -5147.7800  2p  -4628.6113  3s  -1047.0458  3p   -877.4093
       3d   -624.0192  4s   -184.2059  4p   -130.3283  4d    -50.7774
  37-  1s -33120.0956  2s  -5147.7800  2p  -4628.6113  3s  -1047.0458  3p   -877.4093
       3d   -624.0192  4s   -184.2059  4p   -130.3283  4d    -50.7774
  38-  1s -33120.0956  2s  -5147.7800  2p  -4628.6113  3s  -1047.0458  3p   -877.4093
       3d   -624.0192  4s   -184.2059  4p   -130.3283  4d    -50.7774
  39-  1s -33120.0956  2s  -5147.7800  2p  -4628.6113  3s  -1047.0458  3p   -877.4093
       3d   -624.0192  4s   -184.2059  4p   -130.3283  4d    -50.7774
  40-  1s -33120.0956  2s  -5147.7800  2p  -4628.6113  3s  -1047.0458  3p   -877.4093
       3d   -624.0192  4s   -184.2059  4p   -130.3283  4d    -50.7774
  41-  1s -33120.1824  2s  -5147.8677  2p  -4628.6988  3s  -1047.1353  3p   -877.4988
       3d   -624.1085  4s   -184.2987  4p   -130.4214  4d    -50.8713
  42-  1s -33120.1824  2s  -5147.8677  2p  -4628.6988  3s  -1047.1353  3p   -877.4988
       3d   -624.1085  4s   -184.2987  4p   -130.4214  4d    -50.8713
  43-  1s -33120.1824  2s  -5147.8677  2p  -4628.6988  3s  -1047.1353  3p   -877.4988
       3d   -624.1085  4s   -184.2987  4p   -130.4214  4d    -50.8713
  44-  1s -33120.1824  2s  -5147.8677  2p  -4628.6988  3s  -1047.1353  3p   -877.4988
       3d   -624.1085  4s   -184.2987  4p   -130.4214  4d    -50.8713
  45-  1s -33120.1824  2s  -5147.8677  2p  -4628.6988  3s  -1047.1353  3p   -877.4988
       3d   -624.1085  4s   -184.2987  4p   -130.4214  4d    -50.8713
  46-  1s -33120.1824  2s  -5147.8677  2p  -4628.6988  3s  -1047.1353  3p   -877.4988
       3d   -624.1085  4s   -184.2987  4p   -130.4214  4d    -50.8713
  47-  1s -33120.1824  2s  -5147.8677  2p  -4628.6988  3s  -1047.1353  3p   -877.4988
       3d   -624.1085  4s   -184.2987  4p   -130.4214  4d    -50.8713
  48-  1s -33120.1824  2s  -5147.8677  2p  -4628.6988  3s  -1047.1353  3p   -877.4988
       3d   -624.1085  4s   -184.2987  4p   -130.4214  4d    -50.8713
```

A level's depth is the highest filled level less its own energy:

| Site | Shell | Depth in r²SCAN (eV) | Depth in LAK (eV) |
| --- | --- | --- | --- |
| Zn1 | 2p | 1021.544 | 1027.906 |
| I1 | 3d | 619.432 | 625.838 |
| I2 | 3d | 619.362 | 625.764 |
| I3 | 3d | 619.446 | 625.853 |

Its holes are made in a supercell of 48 atoms, in which a hole's images lie at least 12.2 Å away. The electron leaves the cell, whose charge a uniform background cancels.

The charge's images are screened by the electrons' permittivity, which r²SCAN gives, for independent particles and at zero frequency, as:

```
  frequency dependent      REAL DIELECTRIC FUNCTION (independent particle, no local field effects) density-density
     E(ev)        X           Y           Z          XY          YZ          ZX
  --------------------------------------------------------------------------------------------------------------
    0.000000    4.516579    4.516579    4.541135   -0.000000   -0.000000    0.000000
```

With it, Ewald's sum for a point charge in this supercell gives 0.379 eV, which the images have taken off the hole's energy and is added back.

A hole in Zn1's 2p shell, on a 2×2×2 mesh. The settings with the hole are below, and then the last cycles without it and with it.

```
ENCUT = 450
LREAL = Auto
NBANDS = 216
ISMEAR = 0
SIGMA = 0.03
METAGGA = R2SCAN
ICORELEVEL = 2
CLNT = 1
CLN = 2
CLL = 1
CLZ = 1
NELECT = 416.0

       N       E                     dE             d eps       ncg     rms          rms(c)
DAV:   9    -0.961919969028E+03   -0.70671E-04   -0.10875E-03  4968   0.241E-01    0.112E-01
DAV:  10    -0.961919938246E+03    0.30782E-04   -0.30271E-04  2888   0.108E-01
   1 F= -.96191994E+03 E0= -.96191994E+03  d E =-.134757E-11
the core state eigenenergies are
   1-  1s  -9583.4146  2s  -1173.5184  2p  -1020.4384  3s   -132.2654  3p    -85.6576

       N       E                     dE             d eps       ncg     rms          rms(c)
DAV:  11    -0.127553467197E+04   -0.53817E-03   -0.53916E-03  3888   0.197E-01    0.251E-01
DAV:  12    -0.127553467516E+04   -0.31892E-05   -0.22561E-04  2864   0.527E-02
   1 F= -.12755347E+04 E0= -.12755347E+04  d E =-.312748E-11
```

VASP's list of core levels for the supercell without the hole has it at -1020.4384 eV. So the hole adds (-1275.535) − (-961.920) + (-1020.438) + 0.379 = -1333.674 eV to the level's depth.

A hole in I1's 3d shell, on a 2×2×2 mesh. The settings with the hole are below, and then the last cycles without it and with it.

```
ENCUT = 450
LREAL = Auto
NBANDS = 216
ISMEAR = 0
SIGMA = 0.03
METAGGA = R2SCAN
ICORELEVEL = 2
CLNT = 2
CLN = 3
CLL = 2
CLZ = 1
NELECT = 416.0

       N       E                     dE             d eps       ncg     rms          rms(c)
DAV:   9    -0.961925901363E+03    0.33352E-04   -0.48348E-04  3112   0.219E-01    0.286E-02
DAV:  10    -0.961925887523E+03    0.13839E-04   -0.81639E-05  1944   0.397E-02
   1 F= -.96192589E+03 E0= -.96192589E+03  d E =-.335162E-15
the core state eigenenergies are
  17-  1s -33096.3645  2s  -5134.6839  2p  -4614.3350  3s  -1042.2003  3p   -872.3922
       3d   -618.3093  4s   -182.0987  4p   -128.3208  4d    -49.2614

       N       E                     dE             d eps       ncg     rms          rms(c)
DAV:  14    -0.944754282233E+03    0.24037E-03   -0.73636E-04  4048   0.230E-01    0.258E-01
DAV:  15    -0.944754290260E+03   -0.80272E-05   -0.14252E-04  2496   0.814E-02
   1 F= -.94475429E+03 E0= -.94475429E+03  d E =-.264285E-18
```

VASP's list of core levels for the supercell without the hole has it at -618.3093 eV. So the hole adds (-944.754) − (-961.926) + (-618.309) + 0.379 = -600.759 eV to the level's depth.

| Site | Depth (eV) | Hole taken from | What it adds (eV) | Sum (eV) |
| --- | --- | --- | --- | --- |
| Zn1 | 1021.544 | Zn1 | -1333.674 | -312.130 |
| I1 | 619.432 | I1 | -600.759 | 18.673 |
| I2 | 619.362 | I1 | -600.759 | 18.603 |
| I3 | 619.446 | I1 | -600.759 | 18.687 |

### Shifts

The mean of Cu's sums in ZnCu2I4, weighted by atoms, is -266.836 eV. So Cu1's line lies at -267.066 − (-266.836) = -0.23 eV from it. The column without the hole is the same difference of the depths alone, and the error bar is how much that changes in LAK.

| Element | Reference | Mean of its sums (eV) |
| --- | --- | --- |
| Na | NaI | -181.919 |
| Cu | ZnCu2I4 | -266.836 |
| Zn | ZnCu2I4 | -311.092 |
| Ag | ZnAg2I4 | -423.860 |
| I | ZnCu2I4 | 19.919 |

| Line | Phase | Site | Atoms | Reference | Shift (eV) | That shell's level, without the hole (eV) | Own hole |
| --- | --- | --- | --- | --- | --- | --- | --- |
| Na 1s | F2-51 | Na1 | 1 | NaI | +0.85 ± 0.04 | +1.25 | yes |
| Na 1s | F2-199 | Na1 | 1 | NaI | +0.80 ± 0.04 | +1.21 | yes |
| Cu 2p | F2-51 | Cu1 | 1 | ZnCu2I4 | -0.23 ± 0.01 | -0.29 | no |
| Cu 2p | F2-51 | Cu2 | 1 | ZnCu2I4 | -0.22 ± <0.01 | -0.28 | no |
| Cu 2p | F2-51 | Cu3 | 1 | ZnCu2I4 | -0.22 ± <0.01 | -0.28 | no |
| Cu 2p | F2-51 | Cu4 | 1 | ZnCu2I4 | -0.22 ± <0.01 | -0.29 | yes |
| Cu 2p | F2-51 | Cu5 | 1 | ZnCu2I4 | -0.21 ± <0.01 | -0.27 | no |
| Cu 2p | F2-51 | Cu6 | 1 | ZnCu2I4 | -0.24 ± 0.01 | -0.31 | no |
| Cu 2p | F2-199 | Cu1 | 1 | ZnCu2I4 | -0.23 ± 0.01 | -0.30 | no |
| Cu 2p | F2-199 | Cu2 | 1 | ZnCu2I4 | -0.22 ± <0.01 | -0.29 | no |
| Cu 2p | F2-199 | Cu3 | 1 | ZnCu2I4 | -0.24 ± 0.01 | -0.31 | no |
| Cu 2p | F2-199 | Cu4 | 1 | ZnCu2I4 | -0.24 ± 0.01 | -0.31 | yes |
| Cu 2p | F2-199 | Cu5 | 1 | ZnCu2I4 | -0.24 ± 0.01 | -0.31 | no |
| Cu 2p | F2-199 | Cu6 | 1 | ZnCu2I4 | -0.23 ± <0.01 | -0.30 | no |
| Zn 2p | F2-51 | Zn1 | 1 | ZnCu2I4 | -0.17 ± 0.01 | -0.25 | no |
| Zn 2p | F2-51 | Zn2 | 1 | ZnCu2I4 | -0.17 ± <0.01 | -0.25 | no |
| Zn 2p | F2-51 | Zn3 | 1 | ZnCu2I4 | -0.16 ± <0.01 | -0.25 | yes |
| Zn 2p | F2-51 | Zn4 | 1 | ZnCu2I4 | -0.16 ± <0.01 | -0.25 | no |
| Zn 2p | F2-51 | Zn5 | 1 | ZnCu2I4 | -0.16 ± 0.01 | -0.24 | no |
| Zn 2p | F2-51 | Zn6 | 1 | ZnCu2I4 | -0.14 ± <0.01 | -0.22 | no |
| Zn 2p | F2-199 | Zn1 | 1 | ZnCu2I4 | -0.20 ± 0.01 | -0.27 | no |
| Zn 2p | F2-199 | Zn2 | 1 | ZnCu2I4 | -0.17 ± 0.01 | -0.24 | no |
| Zn 2p | F2-199 | Zn3 | 1 | ZnCu2I4 | -0.20 ± 0.01 | -0.27 | no |
| Zn 2p | F2-199 | Zn4 | 1 | ZnCu2I4 | -0.18 ± <0.01 | -0.25 | no |
| Zn 2p | F2-199 | Zn5 | 1 | ZnCu2I4 | -0.18 ± 0.01 | -0.25 | no |
| Zn 2p | F2-199 | Zn6 | 1 | ZnCu2I4 | -0.19 ± 0.01 | -0.26 | yes |
| Zn 2p | ZnAg2I4 | Zn1 | 1 | ZnCu2I4 | -0.72 ± 0.08 | -0.84 | yes |
| Zn 2p | ZnI2 | Zn1 | 16 | ZnCu2I4 | -1.04 ± 0.06 | -1.23 | yes |
| Ag 3d | F2-51 | Ag1 | 1 | ZnAg2I4 | +0.55 ± 0.06 | +0.61 | yes |
| Ag 3d | F2-51 | Ag2 | 1 | ZnAg2I4 | +0.57 ± 0.07 | +0.62 | no |
| Ag 3d | F2-51 | Ag3 | 1 | ZnAg2I4 | +0.56 ± 0.07 | +0.61 | no |
| Ag 3d | F2-51 | Ag4 | 1 | ZnAg2I4 | +0.54 ± 0.07 | +0.59 | no |
| Ag 3d | F2-51 | Ag5 | 1 | ZnAg2I4 | +0.55 ± 0.07 | +0.60 | no |
| Ag 3d | F2-199 | Ag1 | 1 | ZnAg2I4 | +0.56 ± 0.07 | +0.60 | no |
| Ag 3d | F2-199 | Ag2 | 1 | ZnAg2I4 | +0.54 ± 0.07 | +0.58 | no |
| Ag 3d | F2-199 | Ag3 | 1 | ZnAg2I4 | +0.56 ± 0.07 | +0.60 | yes |
| Ag 3d | F2-199 | Ag4 | 1 | ZnAg2I4 | +0.56 ± 0.07 | +0.60 | no |
| Ag 3d | F2-199 | Ag5 | 1 | ZnAg2I4 | +0.54 ± 0.06 | +0.58 | no |
| Ag 3d | ZnAg2I4 | Ag1 | 1 | ZnAg2I4 | -0.01 ± <0.01 | -0.01 | yes |
| Ag 3d | ZnAg2I4 | Ag2 | 1 | ZnAg2I4 | +0.01 ± <0.01 | +0.01 | no |
| I 3d | F2-51 | I1 | 1 | ZnCu2I4 | -0.16 ± <0.01 | -0.20 | yes |
| I 3d | F2-51 | I2 | 1 | ZnCu2I4 | -0.35 ± 0.02 | -0.35 | no |
| I 3d | F2-51 | I3 | 1 | ZnCu2I4 | -0.21 ± 0.01 | -0.23 | no |
| I 3d | F2-51 | I4 | 1 | ZnCu2I4 | -0.29 ± 0.02 | -0.32 | no |
| I 3d | F2-51 | I5 | 1 | ZnCu2I4 | -0.24 ± 0.02 | -0.26 | no |
| I 3d | F2-51 | I6 | 1 | ZnCu2I4 | -0.22 ± 0.01 | -0.24 | no |
| I 3d | F2-51 | I7 | 1 | ZnCu2I4 | -0.42 ± 0.01 | -0.56 | yes |
| I 3d | F2-51 | I8 | 1 | ZnCu2I4 | -0.19 ± <0.01 | -0.23 | no |
| I 3d | F2-51 | I9 | 1 | ZnCu2I4 | -0.18 ± <0.01 | -0.22 | no |
| I 3d | F2-51 | I10 | 1 | ZnCu2I4 | -0.39 ± 0.02 | -0.53 | no |
| I 3d | F2-51 | I11 | 1 | ZnCu2I4 | -0.27 ± 0.01 | -0.29 | no |
| I 3d | F2-51 | I12 | 1 | ZnCu2I4 | -0.20 ± <0.01 | -0.23 | no |
| I 3d | F2-51 | I13 | 1 | ZnCu2I4 | -0.41 ± 0.02 | -0.55 | no |
| I 3d | F2-51 | I14 | 1 | ZnCu2I4 | -0.18 ± <0.01 | -0.21 | no |
| I 3d | F2-51 | I15 | 1 | ZnCu2I4 | -0.30 ± 0.01 | -0.32 | no |
| I 3d | F2-51 | I16 | 1 | ZnCu2I4 | -0.32 ± 0.03 | -0.48 | yes |
| I 3d | F2-51 | I17 | 1 | ZnCu2I4 | -0.26 ± 0.01 | -0.28 | no |
| I 3d | F2-51 | I18 | 1 | ZnCu2I4 | -0.29 ± 0.01 | -0.31 | no |
| I 3d | F2-51 | I19 | 1 | ZnCu2I4 | -0.17 ± <0.01 | -0.20 | no |
| I 3d | F2-51 | I20 | 1 | ZnCu2I4 | -0.34 ± 0.02 | -0.34 | no |
| I 3d | F2-51 | I21 | 1 | ZnCu2I4 | -0.36 ± 0.02 | -0.37 | no |
| I 3d | F2-51 | I22 | 1 | ZnCu2I4 | -0.19 ± 0.01 | -0.23 | no |
| I 3d | F2-51 | I23 | 1 | ZnCu2I4 | -0.24 ± 0.01 | -0.26 | yes |
| I 3d | F2-51 | I24 | 1 | ZnCu2I4 | -0.33 ± 0.02 | -0.33 | yes |
| I 3d | F2-199 | I1 | 1 | ZnCu2I4 | -0.38 ± 0.03 | -0.38 | no |
| I 3d | F2-199 | I2 | 1 | ZnCu2I4 | -0.27 ± 0.01 | -0.29 | no |
| I 3d | F2-199 | I3 | 1 | ZnCu2I4 | -0.26 ± 0.02 | -0.28 | yes |
| I 3d | F2-199 | I4 | 1 | ZnCu2I4 | -0.22 ± 0.01 | -0.24 | no |
| I 3d | F2-199 | I5 | 1 | ZnCu2I4 | -0.35 ± 0.02 | -0.50 | yes |
| I 3d | F2-199 | I6 | 1 | ZnCu2I4 | -0.22 ± <0.01 | -0.25 | no |
| I 3d | F2-199 | I7 | 1 | ZnCu2I4 | -0.25 ± <0.01 | -0.28 | no |
| I 3d | F2-199 | I8 | 1 | ZnCu2I4 | -0.42 ± 0.02 | -0.56 | no |
| I 3d | F2-199 | I9 | 1 | ZnCu2I4 | -0.28 ± 0.01 | -0.30 | no |
| I 3d | F2-199 | I10 | 1 | ZnCu2I4 | -0.30 ± 0.01 | -0.32 | no |
| I 3d | F2-199 | I11 | 1 | ZnCu2I4 | -0.33 ± 0.02 | -0.34 | yes |
| I 3d | F2-199 | I12 | 1 | ZnCu2I4 | -0.30 ± 0.01 | -0.32 | no |
| I 3d | F2-199 | I13 | 1 | ZnCu2I4 | -0.22 ± <0.01 | -0.25 | no |
| I 3d | F2-199 | I14 | 1 | ZnCu2I4 | -0.41 ± 0.01 | -0.55 | no |
| I 3d | F2-199 | I15 | 1 | ZnCu2I4 | -0.18 ± <0.01 | -0.21 | yes |
| I 3d | F2-199 | I16 | 1 | ZnCu2I4 | -0.20 ± <0.01 | -0.23 | no |
| I 3d | F2-199 | I17 | 1 | ZnCu2I4 | -0.24 ± 0.01 | -0.26 | no |
| I 3d | F2-199 | I18 | 1 | ZnCu2I4 | -0.20 ± 0.01 | -0.23 | no |
| I 3d | F2-199 | I19 | 1 | ZnCu2I4 | -0.29 ± 0.01 | -0.31 | no |
| I 3d | F2-199 | I20 | 1 | ZnCu2I4 | -0.35 ± 0.03 | -0.36 | no |
| I 3d | F2-199 | I21 | 1 | ZnCu2I4 | -0.27 ± 0.01 | -0.29 | no |
| I 3d | F2-199 | I22 | 1 | ZnCu2I4 | -0.34 ± 0.02 | -0.35 | no |
| I 3d | F2-199 | I23 | 1 | ZnCu2I4 | -0.43 ± 0.02 | -0.58 | yes |
| I 3d | F2-199 | I24 | 1 | ZnCu2I4 | -0.23 ± <0.01 | -0.26 | no |
| I 3d | ZnAg2I4 | I1 | 4 | ZnCu2I4 | -0.89 ± 0.09 | -0.92 | yes |
| I 3d | NaI | I1 | 1 | ZnCu2I4 | -1.68 ± 0.03 | -2.31 | yes |
| I 3d | ZnI2 | I1 | 16 | ZnCu2I4 | -1.25 ± 0.03 | -1.42 | yes |
| I 3d | ZnI2 | I2 | 8 | ZnCu2I4 | -1.32 ± 0.04 | -1.49 | no |
| I 3d | ZnI2 | I3 | 8 | ZnCu2I4 | -1.23 ± 0.03 | -1.41 | no |

The spacing of two elements' lines needs no valence top, and no correction for images while both holes stay compact, so its change from a competing phase is the surer mark. Its error bar is how much the same change, taken from the depths alone, differs in LAK.

| Lines | Phase | Competing phase | Difference of the mean sums (eV) | The same in the competing phase (eV) | Change (eV) |
| --- | --- | --- | --- | --- | --- |
| I 3d − Na 1s | F2-51 | NaI | 200.714 | 200.156 | +0.56 ± 0.01 |
| I 3d − Na 1s | F2-199 | NaI | 200.748 | 200.156 | +0.59 ± 0.01 |
| Zn 2p − Cu 2p | F2-51 | ZnCu2I4 | -44.190 | -44.256 | +0.07 ± 0.01 |
| Zn 2p − Cu 2p | F2-199 | ZnCu2I4 | -44.205 | -44.256 | +0.05 ± 0.01 |
| I 3d − Cu 2p | F2-51 | ZnCu2I4 | 286.709 | 286.755 | -0.05 ± 0.01 |
| I 3d − Cu 2p | F2-199 | ZnCu2I4 | 286.699 | 286.755 | -0.06 ± 0.01 |
| Ag 3d − Zn 2p | F2-51 | ZnAg2I4 | -112.055 | -112.047 | -0.01 ± <0.01 |
| Ag 3d − Zn 2p | F2-199 | ZnAg2I4 | -112.031 | -112.047 | +0.02 ± <0.01 |
| I 3d − Zn 2p | F2-51 | ZnCu2I4 | 330.898 | 331.010 | -0.11 ± <0.01 |
| I 3d − Zn 2p | F2-51 | ZnAg2I4 | 330.898 | 330.842 | +0.06 ± 0.01 |
| I 3d − Zn 2p | F2-51 | ZnI2 | 330.898 | 330.789 | +0.11 ± 0.03 |
| I 3d − Zn 2p | F2-199 | ZnCu2I4 | 330.905 | 331.010 | -0.11 ± <0.01 |
| I 3d − Zn 2p | F2-199 | ZnAg2I4 | 330.905 | 330.842 | +0.06 ± 0.01 |
| I 3d − Zn 2p | F2-199 | ZnI2 | 330.905 | 330.789 | +0.12 ± 0.03 |
| I 3d − Ag 3d | F2-51 | ZnAg2I4 | 442.953 | 442.889 | +0.06 ± 0.01 |
| I 3d − Ag 3d | F2-199 | ZnAg2I4 | 442.936 | 442.889 | +0.05 ± 0.01 |

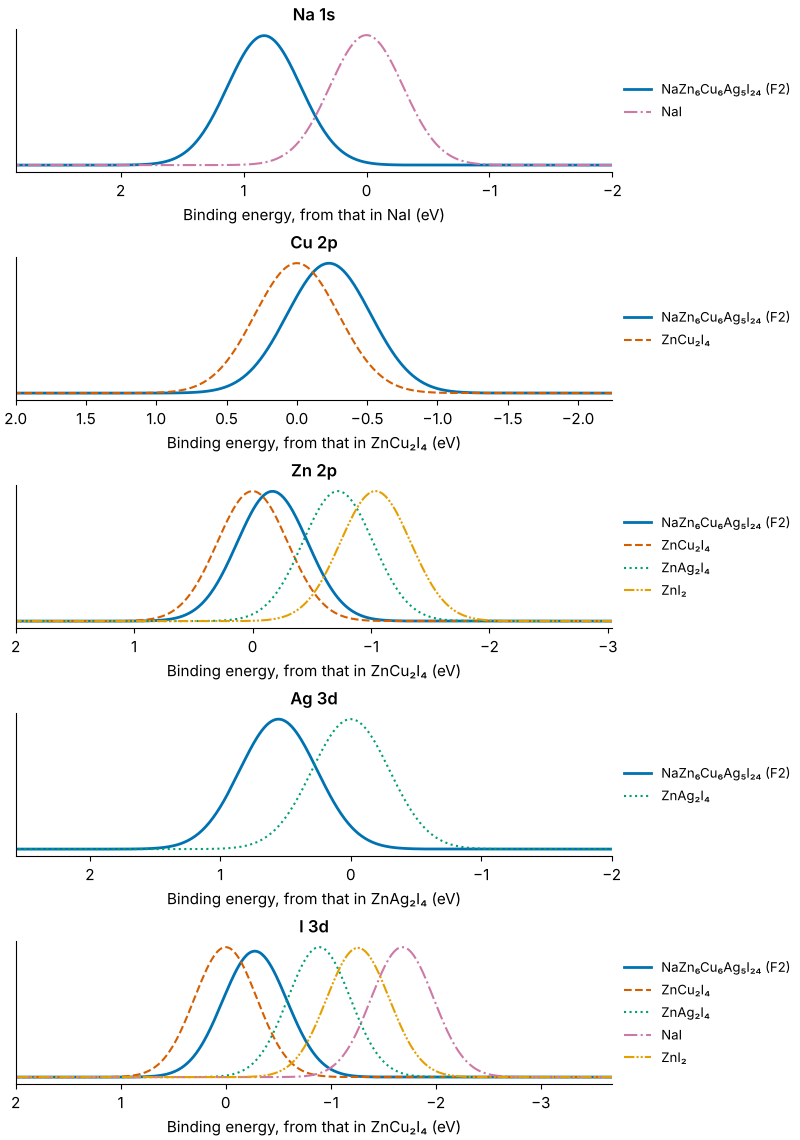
The core-level photoemission lines of NaZn6Cu6Ag5I24 (F2) and of its competing phases, with a core hole, in r²SCAN. Each crystal's energies are counted from its own valence top, or Fermi level if it has no gap, so unless both are metals, an offset between two crystals' lines includes the difference between those zeros. Each panel's zero is the mean line of the phase that its axis names. Lines are drawn 0.7 eV wide, without spin–orbit partners or satellites.


Each is the whole time from the start to the converged result. Like runs can differ several times over from one machine to another.

```
```

## Valence photoemission of NaZn6Cu6Ag5I24, polymorph F2

An X-ray ejects a valence electron from close to a nucleus, where its orbital is much as in the free atom. So the spectrum is the density of filled states, with each element's s, p, d and f parts weighted by that atomic shell's cross-section: I(E) = Σ (σ/s) × D(E), with s the share that is explained below. The weights fall at different rates as the photons harden, so two photon energies tell the orbitals apart.

The states are from r²SCAN, at a cutoff of 500 eV, on the structure that r²SCAN+rVV10 relaxed, and are repeated in LAK, a meta-GGA of another design, for an error bar. Their energies are Kohn–Sham levels, which put localised bands at too small a binding energy. Spin–orbit splitting, satellites, lifetimes and the angle of emission are left out. Spectra are broadened to 0.6 eV at half height.

A cross-section is for a whole electron, while D(E) counts only the part of each state that lies inside the atoms' spheres. So each cross-section is divided by the share of the free atom's orbital that lies inside the same sphere. That is rough where the share is small, as for a cation's empty outer shells.

Nothing bound by more than 34 eV is shown.

Orderings of polymorph F2: F2-51, P1, 42 atoms, standing for orderings with 48% of the polymorph's weight at 300 K; F2-199, P1, 42 atoms, standing for orderings with 31% of the polymorph's weight at 300 K.

For reference, ZnCu2I4, ZnAg2I4, NaI and ZnI2 are relaxed in the same way and put through the same calculation. They made up the lowest mixture of competing phases at 0 K in the learned potential of the structure search. DFT may favour another mixture, so a sample that split could hold other phases, with other spectra.

The cross-sections are calculated for free atoms in their ground configurations, in the Hartree–Fock–Slater model, without relativity. For each electron of a shell l they are σ = (4π²αω/3)[l R(l − 1)² + (l + 1) R(l + 1)²]/(2l + 1), with R the radial dipole integral to the continuum. Each orbital is given the cross-section of the element's outermost shell of that kind. Where the filled s or p shell beneath is in the valence too, states within 6 eV of that deep band's peak are given the deep shell's cross-section instead. A d or f part with no such shell in the valence is mostly the neighbours' tails, and gets no weight.

| Shell | Level in the free atom (eV) | Barns per electron at 1.5 keV | Barns per electron at 6 keV | Radius set for the sphere (Å) | Share inside it |
| --- | --- | --- | --- | --- | --- |
| Na 3p | -3.0 | 5.25 | 0.0344 | 1.45 | 0.0663 |
| Na 2p | -36.3 | 423 | 2.74 | 1.45 | 0.999 |
| Cu 4s | -6.9 | 288 | 15.4 | 1.32 | 0.382 |
| Cu 4p | -3.4 | 62.2 | 1.28 | 1.32 | 0.0978 |
| Cu 3d | -10.2 | 784 | 3.57 | 1.32 | 0.975 |
| Zn 4s | -8.4 | 408 | 22.3 | 1.22 | 0.432 |
| Zn 4p | -3.8 | 107 | 2.31 | 1.22 | 0.129 |
| Zn 3d | -17.1 | 1080 | 5.15 | 1.22 | 0.985 |
| Ag 5s | -6.4 | 271 | 18.3 | 1.45 | 0.375 |
| Ag 5p | -3.3 | 85 | 3.48 | 1.45 | 0.101 |
| Ag 4d | -12.7 | 2100 | 24.3 | 1.45 | 0.969 |
| I 5s | -19.5 | 979 | 67.7 | 1.39 | 0.841 |
| I 5p | -10.0 | 768 | 36.1 | 1.39 | 0.669 |
| Na 3s | -5.1 | 85.5 | 2.13 | 1.45 | 0.228 |

### NaZn6Cu6Ag5I24, polymorph F2, ordering F2-51

In r²SCAN, on a 3×3×3 mesh, the highest filled level is at 2.9013 eV. The settings and the last cycles are below, and then, as a sample of VASP's projections, those of the highest filled band at the first k-point. The atoms are 1 Na, 6 Cu, 6 Zn, 5 Ag, 24 I, in that order.

```
ENCUT = 500
ISMEAR = 0
SIGMA = 0.03
METAGGA = R2SCAN
LORBIT = 1
RWIGS = 1.45 1.32 1.22 1.45 1.39

       N       E                     dE             d eps       ncg     rms          rms(c)
DAV:   9    -0.828342125730E+03    0.35370E-04   -0.42963E-04  7744   0.186E-01    0.421E-02
DAV:  10    -0.828342108576E+03    0.17154E-04   -0.37617E-05  4416   0.885E-02
   1 F= -.82834211E+03 E0= -.82834211E+03  d E =-.754684E-45

band   204 # energy    2.90133058 # occ.  2.00000000
ion      s     py     pz     px    dxy    dyz    dz2    dxz  x2-y2  fy3x2   fxyz   fyz2    fz3   fxz2   fzx2    fx3    tot
    1  0.000  0.000  0.000  0.000  0.000  0.000  0.000  0.000  0.000  0.000  0.000  0.000  0.000  0.000  0.000  0.000  0.000
    2  0.000  0.001  0.000  0.000  0.012  0.000  0.000  0.012  0.086  0.000  0.000  0.000  0.000  0.000  0.000  0.000  0.112
    3  0.000  0.002  0.000  0.001  0.010  0.004  0.000  0.026  0.069  0.000  0.000  0.000  0.000  0.000  0.000  0.000  0.112
    4  0.000  0.001  0.000  0.001  0.002  0.015  0.003  0.013  0.058  0.000  0.000  0.000  0.000  0.000  0.000  0.000  0.093
    5  0.000  0.001  0.000  0.000  0.004  0.010  0.000  0.008  0.064  0.000  0.000  0.000  0.000  0.000  0.000  0.000  0.088
    6  0.000  0.002  0.000  0.001  0.005  0.008  0.000  0.007  0.080  0.000  0.000  0.000  0.000  0.000  0.000  0.000  0.102
    7  0.000  0.000  0.000  0.000  0.005  0.001  0.000  0.003  0.018  0.000  0.000  0.000  0.000  0.000  0.000  0.000  0.028
    8  0.000  0.000  0.000  0.000  0.000  0.000  0.000  0.000  0.001  0.000  0.000  0.000  0.000  0.000  0.000  0.000  0.002
    9  0.000  0.000  0.000  0.000  0.000  0.000  0.000  0.000  0.001  0.000  0.000  0.000  0.000  0.000  0.000  0.000  0.001
   10  0.000  0.000  0.000  0.000  0.000  0.000  0.000  0.000  0.001  0.000  0.000  0.000  0.000  0.000  0.000  0.000  0.002
   11  0.000  0.000  0.000  0.000  0.000  0.000  0.000  0.000  0.001  0.000  0.000  0.000  0.000  0.000  0.000  0.000  0.001
   12  0.000  0.000  0.000  0.000  0.000  0.000  0.000  0.000  0.001  0.000  0.000  0.000  0.000  0.000  0.000  0.000  0.002
   13  0.000  0.000  0.000  0.000  0.000  0.000  0.000  0.000  0.001  0.000  0.000  0.000  0.000  0.000  0.000  0.000  0.002
   14  0.000  0.000  0.000  0.000  0.001  0.000  0.000  0.002  0.006  0.000  0.000  0.000  0.000  0.000  0.000  0.000  0.010
   15  0.000  0.000  0.000  0.000  0.000  0.000  0.000  0.000  0.002  0.000  0.000  0.000  0.000  0.000  0.000  0.000  0.002
   16  0.000  0.000  0.000  0.000  0.000  0.000  0.000  0.000  0.001  0.000  0.000  0.000  0.000  0.000  0.000  0.000  0.002
   17  0.000  0.000  0.000  0.000  0.000  0.000  0.000  0.000  0.001  0.000  0.000  0.000  0.000  0.000  0.000  0.000  0.002
   18  0.000  0.000  0.000  0.000  0.000  0.000  0.000  0.000  0.001  0.000  0.000  0.000  0.000  0.000  0.000  0.000  0.002
   19  0.000  0.007  0.001  0.011  0.000  0.000  0.000  0.000  0.000  0.000  0.000  0.000  0.000  0.000  0.000  0.000  0.020
   20  0.000  0.001  0.000  0.000  0.000  0.000  0.000  0.000  0.000  0.000  0.000  0.000  0.000  0.000  0.000  0.000  0.002
   21  0.000  0.007  0.001  0.003  0.000  0.000  0.000  0.000  0.000  0.000  0.000  0.000  0.000  0.000  0.000  0.000  0.011
   22  0.000  0.007  0.001  0.009  0.000  0.000  0.000  0.000  0.000  0.000  0.000  0.000  0.000  0.000  0.000  0.000  0.017
   23  0.000  0.006  0.000  0.004  0.000  0.000  0.000  0.000  0.000  0.000  0.000  0.000  0.000  0.000  0.000  0.000  0.011
   24  0.000  0.002  0.000  0.002  0.000  0.000  0.000  0.000  0.000  0.000  0.000  0.000  0.000  0.000  0.000  0.000  0.005
   25  0.000  0.003  0.000  0.003  0.000  0.000  0.000  0.000  0.000  0.000  0.000  0.000  0.000  0.000  0.000  0.000  0.006
   26  0.000  0.016  0.002  0.010  0.000  0.000  0.000  0.000  0.000  0.000  0.000  0.000  0.000  0.000  0.000  0.000  0.028
   27  0.000  0.006  0.001  0.013  0.000  0.000  0.000  0.000  0.000  0.000  0.000  0.000  0.000  0.000  0.000  0.000  0.021
   28  0.000  0.000  0.000  0.001  0.000  0.000  0.000  0.000  0.000  0.000  0.000  0.000  0.000  0.000  0.000  0.000  0.002
   29  0.000  0.004  0.000  0.004  0.000  0.000  0.000  0.000  0.000  0.000  0.000  0.000  0.000  0.000  0.000  0.000  0.009
   30  0.000  0.016  0.002  0.008  0.000  0.000  0.000  0.000  0.000  0.000  0.000  0.000  0.000  0.000  0.000  0.000  0.027
   31  0.000  0.002  0.000  0.000  0.000  0.000  0.000  0.000  0.000  0.000  0.000  0.000  0.000  0.000  0.000  0.000  0.003
   32  0.000  0.016  0.003  0.012  0.000  0.000  0.000  0.000  0.000  0.000  0.000  0.000  0.000  0.000  0.000  0.000  0.032
   33  0.000  0.005  0.000  0.002  0.000  0.000  0.000  0.000  0.000  0.000  0.000  0.000  0.000  0.000  0.000  0.000  0.008
   34  0.000  0.003  0.000  0.000  0.000  0.000  0.000  0.000  0.000  0.000  0.000  0.000  0.000  0.000  0.000  0.000  0.003
   35  0.000  0.002  0.001  0.003  0.000  0.000  0.000  0.000  0.000  0.000  0.000  0.000  0.000  0.000  0.000  0.000  0.006
   36  0.000  0.011  0.001  0.006  0.000  0.000  0.000  0.000  0.000  0.000  0.000  0.000  0.000  0.000  0.000  0.000  0.019
   37  0.000  0.008  0.000  0.003  0.000  0.000  0.000  0.000  0.000  0.000  0.000  0.000  0.000  0.000  0.000  0.000  0.011
   38  0.000  0.000  0.000  0.001  0.000  0.000  0.000  0.000  0.000  0.000  0.000  0.000  0.000  0.000  0.000  0.000  0.002
   39  0.000  0.002  0.000  0.001  0.000  0.000  0.000  0.000  0.000  0.000  0.000  0.000  0.000  0.000  0.000  0.000  0.003
   40  0.000  0.016  0.001  0.007  0.000  0.000  0.000  0.000  0.000  0.000  0.000  0.000  0.000  0.000  0.000  0.000  0.024
   41  0.000  0.008  0.000  0.002  0.000  0.000  0.000  0.000  0.000  0.000  0.000  0.000  0.000  0.000  0.000  0.000  0.011
   42  0.000  0.001  0.000  0.001  0.000  0.000  0.000  0.000  0.000  0.000  0.000  0.000  0.000  0.000  0.000  0.000  0.002
tot    0.002  0.162  0.016  0.112  0.042  0.040  0.005  0.074  0.391  0.000  0.000  0.000  0.000  0.000  0.000  0.000  0.844
```

In LAK, on a 3×3×3 mesh, the highest filled level is at 3.1846 eV. The settings and the last cycles are below, and then, as a sample of VASP's projections, those of the highest filled band at the first k-point. The atoms are 1 Na, 6 Cu, 6 Zn, 5 Ag, 24 I, in that order.

```
ENCUT = 500
ISMEAR = 0
SIGMA = 0.03
METAGGA = LAK
LORBIT = 1
RWIGS = 1.45 1.32 1.22 1.45 1.39

       N       E                     dE             d eps       ncg     rms          rms(c)
DAV:   9     0.108583994816E+04    0.93686E-04   -0.50178E-04  6672   0.160E-01    0.314E-02
DAV:  10     0.108583993880E+04   -0.93573E-05   -0.85366E-05  5376   0.672E-02
   1 F= 0.10858399E+04 E0= 0.10858399E+04  d E =-.204137E-36

band   204 # energy    3.18462666 # occ.  2.00000000
ion      s     py     pz     px    dxy    dyz    dz2    dxz  x2-y2  fy3x2   fxyz   fyz2    fz3   fxz2   fzx2    fx3    tot
    1  0.000  0.000  0.000  0.000  0.000  0.000  0.000  0.000  0.000  0.000  0.000  0.000  0.000  0.000  0.000  0.000  0.000
    2  0.000  0.001  0.000  0.000  0.012  0.000  0.001  0.013  0.088  0.000  0.000  0.000  0.000  0.000  0.000  0.000  0.117
    3  0.000  0.002  0.000  0.001  0.011  0.005  0.000  0.028  0.072  0.000  0.000  0.000  0.000  0.000  0.000  0.000  0.118
    4  0.000  0.001  0.000  0.001  0.002  0.015  0.003  0.014  0.059  0.000  0.000  0.000  0.000  0.000  0.000  0.000  0.096
    5  0.000  0.001  0.000  0.000  0.004  0.011  0.000  0.008  0.065  0.000  0.000  0.000  0.000  0.000  0.000  0.000  0.091
    6  0.000  0.002  0.000  0.001  0.005  0.009  0.000  0.007  0.082  0.000  0.000  0.000  0.000  0.000  0.000  0.000  0.106
    7  0.000  0.000  0.000  0.000  0.005  0.001  0.000  0.003  0.018  0.000  0.000  0.000  0.000  0.000  0.000  0.000  0.027
    8  0.000  0.000  0.000  0.000  0.000  0.000  0.000  0.000  0.001  0.000  0.000  0.000  0.000  0.000  0.000  0.000  0.002
    9  0.000  0.000  0.000  0.000  0.000  0.000  0.000  0.000  0.001  0.000  0.000  0.000  0.000  0.000  0.000  0.000  0.001
   10  0.000  0.000  0.000  0.000  0.000  0.000  0.000  0.000  0.001  0.000  0.000  0.000  0.000  0.000  0.000  0.000  0.001
   11  0.000  0.000  0.000  0.000  0.000  0.000  0.000  0.000  0.001  0.000  0.000  0.000  0.000  0.000  0.000  0.000  0.001
   12  0.000  0.000  0.000  0.000  0.000  0.000  0.000  0.000  0.001  0.000  0.000  0.000  0.000  0.000  0.000  0.000  0.002
   13  0.000  0.000  0.000  0.000  0.000  0.000  0.000  0.000  0.001  0.000  0.000  0.000  0.000  0.000  0.000  0.000  0.002
   14  0.000  0.000  0.000  0.000  0.001  0.000  0.000  0.002  0.005  0.000  0.000  0.000  0.000  0.000  0.000  0.000  0.009
   15  0.000  0.000  0.000  0.000  0.000  0.000  0.000  0.000  0.001  0.000  0.000  0.000  0.000  0.000  0.000  0.000  0.002
   16  0.000  0.000  0.000  0.000  0.000  0.000  0.000  0.000  0.001  0.000  0.000  0.000  0.000  0.000  0.000  0.000  0.002
   17  0.000  0.000  0.000  0.000  0.000  0.000  0.000  0.000  0.001  0.000  0.000  0.000  0.000  0.000  0.000  0.000  0.001
   18  0.000  0.000  0.000  0.000  0.000  0.000  0.000  0.000  0.001  0.000  0.000  0.000  0.000  0.000  0.000  0.000  0.001
   19  0.000  0.007  0.001  0.011  0.000  0.000  0.000  0.000  0.000  0.000  0.000  0.000  0.000  0.000  0.000  0.000  0.020
   20  0.000  0.001  0.000  0.000  0.000  0.000  0.000  0.000  0.000  0.000  0.000  0.000  0.000  0.000  0.000  0.000  0.002
   21  0.000  0.007  0.001  0.003  0.000  0.000  0.000  0.000  0.000  0.000  0.000  0.000  0.000  0.000  0.000  0.000  0.010
   22  0.000  0.007  0.001  0.009  0.000  0.000  0.000  0.000  0.000  0.000  0.000  0.000  0.000  0.000  0.000  0.000  0.016
   23  0.000  0.006  0.000  0.003  0.000  0.000  0.000  0.000  0.000  0.000  0.000  0.000  0.000  0.000  0.000  0.000  0.010
   24  0.000  0.002  0.000  0.002  0.000  0.000  0.000  0.000  0.000  0.000  0.000  0.000  0.000  0.000  0.000  0.000  0.004
   25  0.000  0.003  0.000  0.002  0.000  0.000  0.000  0.000  0.000  0.000  0.000  0.000  0.000  0.000  0.000  0.000  0.006
   26  0.000  0.016  0.002  0.009  0.000  0.000  0.000  0.000  0.000  0.000  0.000  0.000  0.000  0.000  0.000  0.000  0.027
   27  0.000  0.006  0.001  0.013  0.000  0.000  0.000  0.000  0.000  0.000  0.000  0.000  0.000  0.000  0.000  0.000  0.020
   28  0.000  0.000  0.000  0.001  0.000  0.000  0.000  0.000  0.000  0.000  0.000  0.000  0.000  0.000  0.000  0.000  0.002
   29  0.000  0.004  0.000  0.004  0.000  0.000  0.000  0.000  0.000  0.000  0.000  0.000  0.000  0.000  0.000  0.000  0.008
   30  0.000  0.016  0.002  0.008  0.000  0.000  0.000  0.000  0.000  0.000  0.000  0.000  0.000  0.000  0.000  0.000  0.026
   31  0.000  0.002  0.000  0.000  0.000  0.000  0.000  0.000  0.000  0.000  0.000  0.000  0.000  0.000  0.000  0.000  0.002
   32  0.000  0.016  0.003  0.011  0.000  0.000  0.000  0.000  0.000  0.000  0.000  0.000  0.000  0.000  0.000  0.000  0.030
   33  0.000  0.005  0.000  0.002  0.000  0.000  0.000  0.000  0.000  0.000  0.000  0.000  0.000  0.000  0.000  0.000  0.007
   34  0.000  0.002  0.000  0.000  0.000  0.000  0.000  0.000  0.000  0.000  0.000  0.000  0.000  0.000  0.000  0.000  0.003
   35  0.000  0.002  0.000  0.003  0.000  0.000  0.000  0.000  0.000  0.000  0.000  0.000  0.000  0.000  0.000  0.000  0.006
   36  0.000  0.011  0.001  0.006  0.000  0.000  0.000  0.000  0.000  0.000  0.000  0.000  0.000  0.000  0.000  0.000  0.017
   37  0.000  0.008  0.000  0.002  0.000  0.000  0.000  0.000  0.000  0.000  0.000  0.000  0.000  0.000  0.000  0.000  0.010
   38  0.000  0.000  0.000  0.001  0.000  0.000  0.000  0.000  0.000  0.000  0.000  0.000  0.000  0.000  0.000  0.000  0.001
   39  0.000  0.002  0.000  0.000  0.000  0.000  0.000  0.000  0.000  0.000  0.000  0.000  0.000  0.000  0.000  0.000  0.002
   40  0.000  0.016  0.001  0.006  0.000  0.000  0.000  0.000  0.000  0.000  0.000  0.000  0.000  0.000  0.000  0.000  0.023
   41  0.000  0.007  0.000  0.002  0.000  0.000  0.000  0.000  0.000  0.000  0.000  0.000  0.000  0.000  0.000  0.000  0.010
   42  0.000  0.000  0.000  0.001  0.000  0.000  0.000  0.000  0.000  0.000  0.000  0.000  0.000  0.000  0.000  0.000  0.001
tot    0.002  0.155  0.014  0.106  0.042  0.043  0.005  0.078  0.398  0.000  0.000  0.000  0.000  0.000  0.000  0.000  0.847
```

The filled states of r²SCAN, per eV and atom, summed from VASP's projections with a Gaussian of standard deviation 0.15 eV, and the two spectra in barns per eV and atom, are below. Rows with next to no filled states are left out.

| Binding energy (eV) | Na p | Cu s | Cu p | Cu d | Zn s | Zn p | Zn d | Ag s | Ag p | Ag d | I s | I p | I d | At 1.5 keV | At 6 keV |
| --- | --- | --- | --- | --- | --- | --- | --- | --- | --- | --- | --- | --- | --- | --- | --- |
| -0.4 | 0.000 | 0.000 | 0.000 | 0.001 | 0.000 | 0.000 | 0.000 | 0.000 | 0.000 | 0.000 | 0.000 | 0.000 | 0.000 | 23.4 | 0.473 |
| -0.2 | 0.000 | 0.000 | 0.000 | 0.019 | 0.000 | 0.000 | 0.000 | 0.000 | 0.000 | 0.000 | 0.000 | 0.009 | 0.000 | 106 | 2.09 |
| 0.0 | 0.000 | 0.000 | 0.003 | 0.161 | 0.000 | 0.001 | 0.002 | 0.000 | 0.000 | 0.004 | 0.000 | 0.068 | 0.001 | 303 | 5.77 |
| 0.2 | 0.000 | 0.001 | 0.010 | 0.480 | 0.001 | 0.002 | 0.004 | 0.001 | 0.001 | 0.012 | 0.002 | 0.176 | 0.003 | 575 | 10.5 |
| 0.4 | 0.000 | 0.001 | 0.014 | 0.716 | 0.002 | 0.003 | 0.004 | 0.001 | 0.003 | 0.021 | 0.003 | 0.219 | 0.004 | 799 | 13.6 |
| 0.6 | 0.000 | 0.001 | 0.012 | 0.769 | 0.002 | 0.003 | 0.004 | 0.001 | 0.003 | 0.024 | 0.003 | 0.188 | 0.004 | 931 | 14.6 |
| 0.8 | 0.000 | 0.001 | 0.008 | 0.883 | 0.003 | 0.004 | 0.004 | 0.001 | 0.004 | 0.034 | 0.003 | 0.170 | 0.005 | 1050 | 15.3 |
| 1.0 | 0.000 | 0.002 | 0.004 | 1.093 | 0.003 | 0.005 | 0.005 | 0.001 | 0.006 | 0.067 | 0.003 | 0.198 | 0.006 | 1130 | 16.9 |
| 1.2 | 0.000 | 0.002 | 0.002 | 0.773 | 0.002 | 0.004 | 0.005 | 0.001 | 0.009 | 0.114 | 0.002 | 0.237 | 0.005 | 1090 | 18.8 |
| 1.4 | 0.000 | 0.001 | 0.001 | 0.283 | 0.001 | 0.003 | 0.005 | 0.001 | 0.011 | 0.141 | 0.002 | 0.266 | 0.002 | 971 | 20.6 |
| 1.6 | 0.001 | 0.001 | 0.002 | 0.151 | 0.001 | 0.004 | 0.007 | 0.001 | 0.012 | 0.170 | 0.003 | 0.319 | 0.002 | 914 | 22.7 |
| 1.8 | 0.001 | 0.001 | 0.002 | 0.135 | 0.002 | 0.006 | 0.009 | 0.001 | 0.012 | 0.184 | 0.003 | 0.361 | 0.002 | 908 | 24.5 |
| 2.0 | 0.002 | 0.001 | 0.003 | 0.110 | 0.002 | 0.008 | 0.011 | 0.002 | 0.009 | 0.144 | 0.004 | 0.360 | 0.001 | 911 | 26.2 |
| 2.2 | 0.001 | 0.002 | 0.005 | 0.129 | 0.002 | 0.012 | 0.015 | 0.003 | 0.006 | 0.127 | 0.005 | 0.434 | 0.001 | 957 | 28.9 |
| 2.4 | 0.001 | 0.003 | 0.008 | 0.162 | 0.002 | 0.015 | 0.019 | 0.004 | 0.006 | 0.137 | 0.007 | 0.526 | 0.002 | 1030 | 31.5 |
| 2.6 | 0.001 | 0.004 | 0.010 | 0.152 | 0.002 | 0.014 | 0.018 | 0.004 | 0.005 | 0.148 | 0.006 | 0.500 | 0.002 | 1070 | 32.2 |
| 2.8 | 0.001 | 0.004 | 0.012 | 0.135 | 0.002 | 0.014 | 0.018 | 0.005 | 0.004 | 0.175 | 0.005 | 0.443 | 0.002 | 1130 | 32.1 |
| 3.0 | 0.000 | 0.004 | 0.015 | 0.136 | 0.002 | 0.015 | 0.018 | 0.008 | 0.003 | 0.240 | 0.004 | 0.450 | 0.002 | 1280 | 33.5 |
| 3.2 | 0.000 | 0.004 | 0.020 | 0.135 | 0.002 | 0.016 | 0.017 | 0.011 | 0.003 | 0.378 | 0.004 | 0.479 | 0.002 | 1500 | 35.8 |
| 3.4 | 0.000 | 0.005 | 0.017 | 0.094 | 0.003 | 0.012 | 0.014 | 0.011 | 0.002 | 0.547 | 0.005 | 0.409 | 0.002 | 1680 | 36.7 |
| 3.6 | 0.000 | 0.007 | 0.011 | 0.050 | 0.004 | 0.010 | 0.013 | 0.012 | 0.002 | 0.574 | 0.006 | 0.337 | 0.002 | 1750 | 36.5 |
| 3.8 | 0.000 | 0.010 | 0.008 | 0.034 | 0.004 | 0.010 | 0.014 | 0.015 | 0.004 | 0.579 | 0.007 | 0.364 | 0.002 | 1780 | 37.1 |
| 4.0 | 0.000 | 0.011 | 0.008 | 0.026 | 0.003 | 0.011 | 0.015 | 0.017 | 0.006 | 0.624 | 0.007 | 0.406 | 0.002 | 1760 | 37.4 |
| 4.2 | 0.000 | 0.012 | 0.006 | 0.018 | 0.002 | 0.010 | 0.012 | 0.022 | 0.006 | 0.543 | 0.005 | 0.395 | 0.002 | 1530 | 34.2 |
| 4.4 | 0.000 | 0.024 | 0.004 | 0.011 | 0.002 | 0.007 | 0.009 | 0.020 | 0.004 | 0.304 | 0.004 | 0.304 | 0.001 | 1100 | 26.9 |
| 4.6 | 0.000 | 0.047 | 0.002 | 0.006 | 0.002 | 0.005 | 0.007 | 0.009 | 0.002 | 0.102 | 0.004 | 0.224 | 0.001 | 652 | 18.4 |
| 4.8 | 0.000 | 0.039 | 0.001 | 0.003 | 0.001 | 0.003 | 0.004 | 0.003 | 0.001 | 0.029 | 0.002 | 0.137 | 0.001 | 341 | 11.4 |
| 5.0 | 0.000 | 0.009 | 0.000 | 0.001 | 0.006 | 0.001 | 0.001 | 0.001 | 0.000 | 0.006 | 0.001 | 0.040 | 0.000 | 210 | 8.34 |
| 5.2 | 0.000 | 0.003 | 0.001 | 0.003 | 0.050 | 0.000 | 0.001 | 0.001 | 0.001 | 0.013 | 0.006 | 0.108 | 0.002 | 238 | 10.4 |
| 5.4 | 0.000 | 0.007 | 0.003 | 0.006 | 0.103 | 0.000 | 0.002 | 0.002 | 0.002 | 0.024 | 0.012 | 0.222 | 0.003 | 280 | 12.4 |
| 5.6 | 0.000 | 0.004 | 0.002 | 0.003 | 0.051 | 0.000 | 0.001 | 0.001 | 0.001 | 0.011 | 0.006 | 0.111 | 0.002 | 208 | 9.26 |
| 5.8 | 0.000 | 0.001 | 0.000 | 0.000 | 0.006 | 0.000 | 0.000 | 0.000 | 0.000 | 0.001 | 0.001 | 0.013 | 0.000 | 88.3 | 3.94 |
| 6.6 | 0.000 | 0.000 | 0.000 | 0.000 | 0.000 | 0.000 | 0.001 | 0.000 | 0.000 | 0.000 | 0.000 | 0.000 | 0.000 | 109 | 0.607 |
| 6.8 | 0.000 | 0.000 | 0.000 | 0.000 | 0.000 | 0.000 | 0.068 | 0.000 | 0.000 | 0.000 | 0.000 | 0.001 | 0.000 | 544 | 3.07 |
| 7.0 | 0.000 | 0.000 | 0.000 | 0.000 | 0.000 | 0.000 | 1.070 | 0.000 | 0.000 | 0.000 | 0.002 | 0.015 | 0.001 | 1500 | 8.56 |
| 7.2 | 0.000 | 0.001 | 0.000 | 0.000 | 0.000 | 0.000 | 3.279 | 0.001 | 0.000 | 0.001 | 0.011 | 0.056 | 0.003 | 2260 | 13.1 |
| 7.4 | 0.000 | 0.001 | 0.000 | 0.000 | 0.000 | 0.000 | 1.972 | 0.000 | 0.000 | 0.001 | 0.008 | 0.040 | 0.002 | 1880 | 11 |
| 7.6 | 0.000 | 0.000 | 0.000 | 0.000 | 0.000 | 0.000 | 0.229 | 0.000 | 0.000 | 0.000 | 0.001 | 0.005 | 0.000 | 857 | 5.1 |
| 7.8 | 0.000 | 0.000 | 0.000 | 0.000 | 0.000 | 0.000 | 0.005 | 0.000 | 0.000 | 0.000 | 0.000 | 0.000 | 0.000 | 215 | 1.29 |
| 12.4 | 0.000 | 0.000 | 0.000 | 0.000 | 0.000 | 0.000 | 0.000 | 0.000 | 0.000 | 0.000 | 0.005 | 0.000 | 0.000 | 97.6 | 6.59 |
| 12.6 | 0.000 | 0.000 | 0.000 | 0.000 | 0.000 | 0.001 | 0.001 | 0.000 | 0.000 | 0.001 | 0.125 | 0.000 | 0.000 | 365 | 24.6 |
| 12.8 | 0.000 | 0.001 | 0.003 | 0.002 | 0.001 | 0.004 | 0.007 | 0.002 | 0.002 | 0.004 | 0.699 | 0.001 | 0.000 | 833 | 56.3 |
| 13.0 | 0.000 | 0.003 | 0.007 | 0.005 | 0.004 | 0.007 | 0.013 | 0.003 | 0.004 | 0.006 | 1.332 | 0.001 | 0.000 | 1200 | 81.1 |
| 13.2 | 0.000 | 0.006 | 0.007 | 0.005 | 0.008 | 0.005 | 0.008 | 0.003 | 0.003 | 0.004 | 1.113 | 0.001 | 0.000 | 1140 | 77.3 |
| 13.4 | 0.000 | 0.006 | 0.003 | 0.002 | 0.008 | 0.001 | 0.002 | 0.002 | 0.001 | 0.001 | 0.571 | 0.001 | 0.000 | 761 | 51.7 |
| 13.6 | 0.000 | 0.004 | 0.001 | 0.000 | 0.004 | 0.000 | 0.000 | 0.001 | 0.000 | 0.000 | 0.230 | 0.000 | 0.000 | 378 | 25.7 |
| 13.8 | 0.000 | 0.001 | 0.000 | 0.000 | 0.001 | 0.000 | 0.000 | 0.000 | 0.000 | 0.000 | 0.051 | 0.000 | 0.000 | 141 | 9.6 |
| 14.0 | 0.000 | 0.000 | 0.000 | 0.000 | 0.000 | 0.000 | 0.000 | 0.000 | 0.000 | 0.000 | 0.003 | 0.000 | 0.000 | 37.1 | 2.54 |
| 24.0 | 0.001 | 0.000 | 0.000 | 0.000 | 0.000 | 0.000 | 0.000 | 0.000 | 0.000 | 0.000 | 0.000 | 0.000 | 0.000 | 10.1 | 0.0655 |
| 24.2 | 0.030 | 0.000 | 0.000 | 0.000 | 0.000 | 0.000 | 0.000 | 0.000 | 0.000 | 0.000 | 0.000 | 0.000 | 0.000 | 39 | 0.252 |
| 24.4 | 0.246 | 0.000 | 0.000 | 0.000 | 0.000 | 0.000 | 0.000 | 0.000 | 0.000 | 0.000 | 0.000 | 0.000 | 0.000 | 81 | 0.524 |
| 24.6 | 0.344 | 0.000 | 0.000 | 0.000 | 0.000 | 0.000 | 0.000 | 0.000 | 0.000 | 0.000 | 0.000 | 0.000 | 0.000 | 90.9 | 0.588 |
| 24.8 | 0.082 | 0.000 | 0.000 | 0.000 | 0.000 | 0.000 | 0.000 | 0.000 | 0.000 | 0.000 | 0.000 | 0.000 | 0.000 | 55.2 | 0.357 |
| 25.0 | 0.003 | 0.000 | 0.000 | 0.000 | 0.000 | 0.000 | 0.000 | 0.000 | 0.000 | 0.000 | 0.000 | 0.000 | 0.000 | 18.1 | 0.117 |

The peaks at 1.5 keV are below. A peak's place in LAK is the energy that has the same share of the electrons above it.

| Phase | Binding energy (eV) | In LAK (eV) | Height (b/eV per atom) | Made of |
| --- | --- | --- | --- | --- |
| F2-51 | 1.0 ± <0.1 | 1.0 | 1130 | Cu d 63%, I p 21%, Ag d 14% |
| F2-51 | 3.9 ± 0.1 | 4.0 | 1790 | Ag d 71%, I p 24% |
| F2-51 | 7.2 ± <0.1 | 7.2 | 2260 | Zn d 98% |
| F2-51 | 13.1 ± <0.1 | 13.1 | 1230 | I s 97% |

### NaZn6Cu6Ag5I24, polymorph F2, ordering F2-199

In r²SCAN, on a 3×3×3 mesh, the highest filled level is at 2.8897 eV. The settings and the last cycles are below, and then, as a sample of VASP's projections, those of the highest filled band at the first k-point. The atoms are 1 Na, 6 Cu, 6 Zn, 5 Ag, 24 I, in that order.

```
ENCUT = 500
ISMEAR = 0
SIGMA = 0.03
METAGGA = R2SCAN
LORBIT = 1
RWIGS = 1.45 1.32 1.22 1.45 1.39

       N       E                     dE             d eps       ncg     rms          rms(c)
DAV:   8    -0.828297193117E+03    0.26699E-04   -0.54112E-04  8760   0.248E-01    0.516E-02
DAV:   9    -0.828297153098E+03    0.40019E-04   -0.28238E-04  6880   0.161E-01
   1 F= -.82829715E+03 E0= -.82829715E+03  d E =-.141082E-46

band   204 # energy    2.88974050 # occ.  2.00000000
ion      s     py     pz     px    dxy    dyz    dz2    dxz  x2-y2  fy3x2   fxyz   fyz2    fz3   fxz2   fzx2    fx3    tot
    1  0.000  0.000  0.000  0.000  0.000  0.000  0.000  0.000  0.000  0.000  0.000  0.000  0.000  0.000  0.000  0.000  0.000
    2  0.000  0.001  0.000  0.000  0.001  0.031  0.014  0.019  0.015  0.000  0.000  0.000  0.000  0.000  0.000  0.000  0.081
    3  0.000  0.002  0.000  0.000  0.000  0.041  0.004  0.012  0.043  0.000  0.000  0.000  0.000  0.000  0.000  0.000  0.102
    4  0.000  0.001  0.000  0.000  0.000  0.035  0.001  0.023  0.021  0.000  0.000  0.000  0.000  0.000  0.000  0.000  0.082
    5  0.000  0.002  0.000  0.000  0.001  0.034  0.011  0.011  0.021  0.000  0.000  0.000  0.000  0.000  0.000  0.000  0.081
    6  0.000  0.002  0.000  0.000  0.004  0.026  0.008  0.014  0.041  0.000  0.000  0.000  0.000  0.000  0.000  0.000  0.095
    7  0.000  0.001  0.000  0.000  0.001  0.021  0.011  0.021  0.033  0.000  0.000  0.000  0.000  0.000  0.000  0.000  0.089
    8  0.000  0.000  0.000  0.000  0.000  0.000  0.000  0.000  0.000  0.000  0.000  0.000  0.000  0.000  0.000  0.000  0.001
    9  0.000  0.000  0.000  0.000  0.000  0.000  0.000  0.000  0.001  0.000  0.000  0.000  0.000  0.000  0.000  0.000  0.002
   10  0.000  0.000  0.000  0.000  0.000  0.000  0.000  0.000  0.000  0.000  0.000  0.000  0.000  0.000  0.000  0.000  0.001
   11  0.000  0.000  0.000  0.000  0.000  0.000  0.000  0.000  0.001  0.000  0.000  0.000  0.000  0.000  0.000  0.000  0.002
   12  0.000  0.000  0.000  0.000  0.000  0.001  0.000  0.000  0.001  0.000  0.000  0.000  0.000  0.000  0.000  0.000  0.002
   13  0.000  0.000  0.000  0.000  0.000  0.000  0.000  0.000  0.001  0.000  0.000  0.000  0.000  0.000  0.000  0.000  0.002
   14  0.000  0.000  0.000  0.000  0.000  0.001  0.000  0.001  0.002  0.000  0.000  0.000  0.000  0.000  0.000  0.000  0.004
   15  0.000  0.000  0.000  0.000  0.000  0.000  0.000  0.001  0.001  0.000  0.000  0.000  0.000  0.000  0.000  0.000  0.002
   16  0.000  0.000  0.000  0.000  0.000  0.002  0.000  0.000  0.002  0.000  0.000  0.000  0.000  0.000  0.000  0.000  0.005
   17  0.000  0.000  0.000  0.000  0.000  0.001  0.000  0.001  0.001  0.000  0.000  0.000  0.000  0.000  0.000  0.000  0.004
   18  0.000  0.000  0.000  0.000  0.000  0.001  0.000  0.002  0.002  0.000  0.000  0.000  0.000  0.000  0.000  0.000  0.006
   19  0.000  0.003  0.000  0.001  0.000  0.000  0.000  0.000  0.000  0.000  0.000  0.000  0.000  0.000  0.000  0.000  0.004
   20  0.000  0.009  0.001  0.000  0.000  0.000  0.000  0.000  0.000  0.000  0.000  0.000  0.000  0.000  0.000  0.000  0.011
   21  0.000  0.014  0.001  0.000  0.000  0.000  0.000  0.000  0.000  0.000  0.000  0.000  0.000  0.000  0.000  0.000  0.016
   22  0.000  0.012  0.000  0.000  0.000  0.000  0.000  0.000  0.000  0.000  0.000  0.000  0.000  0.000  0.000  0.000  0.012
   23  0.000  0.007  0.001  0.000  0.000  0.000  0.000  0.000  0.000  0.000  0.000  0.000  0.000  0.000  0.000  0.000  0.008
   24  0.000  0.025  0.000  0.001  0.000  0.000  0.000  0.000  0.000  0.000  0.000  0.000  0.000  0.000  0.000  0.000  0.026
   25  0.000  0.016  0.003  0.000  0.000  0.000  0.000  0.000  0.000  0.000  0.000  0.000  0.000  0.000  0.000  0.000  0.019
   26  0.000  0.001  0.000  0.000  0.000  0.000  0.000  0.000  0.000  0.000  0.000  0.000  0.000  0.000  0.000  0.000  0.002
   27  0.000  0.009  0.001  0.000  0.000  0.000  0.000  0.000  0.000  0.000  0.000  0.000  0.000  0.000  0.000  0.000  0.011
   28  0.000  0.012  0.000  0.001  0.000  0.000  0.000  0.000  0.000  0.000  0.000  0.000  0.000  0.000  0.000  0.000  0.013
   29  0.000  0.005  0.000  0.000  0.000  0.000  0.000  0.000  0.000  0.000  0.000  0.000  0.000  0.000  0.000  0.000  0.006
   30  0.000  0.006  0.000  0.001  0.000  0.000  0.000  0.000  0.000  0.000  0.000  0.000  0.000  0.000  0.000  0.000  0.007
   31  0.000  0.007  0.001  0.004  0.000  0.000  0.000  0.000  0.000  0.000  0.000  0.000  0.000  0.000  0.000  0.000  0.013
   32  0.000  0.001  0.000  0.000  0.000  0.000  0.000  0.000  0.000  0.000  0.000  0.000  0.000  0.000  0.000  0.000  0.002
   33  0.000  0.021  0.002  0.000  0.000  0.000  0.000  0.000  0.000  0.000  0.000  0.000  0.000  0.000  0.000  0.000  0.023
   34  0.000  0.017  0.000  0.001  0.000  0.000  0.000  0.000  0.000  0.000  0.000  0.000  0.000  0.000  0.000  0.000  0.019
   35  0.000  0.010  0.000  0.001  0.000  0.000  0.000  0.000  0.000  0.000  0.000  0.000  0.000  0.000  0.000  0.000  0.012
   36  0.000  0.019  0.001  0.000  0.000  0.000  0.000  0.000  0.000  0.000  0.000  0.000  0.000  0.000  0.000  0.000  0.021
   37  0.000  0.008  0.001  0.001  0.000  0.000  0.000  0.000  0.000  0.000  0.000  0.000  0.000  0.000  0.000  0.000  0.010
   38  0.000  0.005  0.000  0.001  0.000  0.000  0.000  0.000  0.000  0.000  0.000  0.000  0.000  0.000  0.000  0.000  0.006
   39  0.000  0.011  0.001  0.001  0.000  0.000  0.000  0.000  0.000  0.000  0.000  0.000  0.000  0.000  0.000  0.000  0.013
   40  0.000  0.003  0.000  0.000  0.000  0.000  0.000  0.000  0.000  0.000  0.000  0.000  0.000  0.000  0.000  0.000  0.003
   41  0.000  0.002  0.000  0.001  0.000  0.000  0.000  0.000  0.000  0.000  0.000  0.000  0.000  0.000  0.000  0.000  0.003
   42  0.000  0.020  0.000  0.002  0.000  0.000  0.000  0.000  0.000  0.000  0.000  0.000  0.000  0.000  0.000  0.000  0.023
tot    0.002  0.257  0.015  0.019  0.010  0.198  0.051  0.106  0.186  0.000  0.000  0.000  0.000  0.000  0.000  0.000  0.845
```

In LAK, on a 3×3×3 mesh, the highest filled level is at 3.1714 eV. The settings and the last cycles are below, and then, as a sample of VASP's projections, those of the highest filled band at the first k-point. The atoms are 1 Na, 6 Cu, 6 Zn, 5 Ag, 24 I, in that order.

```
ENCUT = 500
ISMEAR = 0
SIGMA = 0.03
METAGGA = LAK
LORBIT = 1
RWIGS = 1.45 1.32 1.22 1.45 1.39

       N       E                     dE             d eps       ncg     rms          rms(c)
DAV:   9     0.108588949388E+04    0.32827E-04   -0.45909E-04  7512   0.105E-01    0.375E-02
DAV:  10     0.108588952452E+04    0.30643E-04   -0.59261E-05  4888   0.846E-02
   1 F= 0.10858895E+04 E0= 0.10858895E+04  d E =-.715318E-33

band   204 # energy    3.17142589 # occ.  2.00000000
ion      s     py     pz     px    dxy    dyz    dz2    dxz  x2-y2  fy3x2   fxyz   fyz2    fz3   fxz2   fzx2    fx3    tot
    1  0.000  0.000  0.000  0.000  0.000  0.000  0.000  0.000  0.000  0.000  0.000  0.000  0.000  0.000  0.000  0.000  0.000
    2  0.000  0.001  0.000  0.000  0.001  0.033  0.014  0.021  0.015  0.000  0.000  0.000  0.000  0.000  0.000  0.000  0.084
    3  0.000  0.002  0.000  0.000  0.000  0.043  0.004  0.013  0.044  0.000  0.000  0.000  0.000  0.000  0.000  0.000  0.107
    4  0.000  0.001  0.000  0.000  0.000  0.035  0.001  0.026  0.020  0.000  0.000  0.000  0.000  0.000  0.000  0.000  0.085
    5  0.000  0.002  0.000  0.000  0.001  0.036  0.010  0.012  0.020  0.000  0.000  0.000  0.000  0.000  0.000  0.000  0.081
    6  0.000  0.002  0.000  0.000  0.004  0.027  0.008  0.016  0.042  0.000  0.000  0.000  0.000  0.000  0.000  0.000  0.099
    7  0.000  0.001  0.000  0.000  0.002  0.022  0.011  0.024  0.033  0.000  0.000  0.000  0.000  0.000  0.000  0.000  0.094
    8  0.000  0.000  0.000  0.000  0.000  0.000  0.000  0.000  0.000  0.000  0.000  0.000  0.000  0.000  0.000  0.000  0.001
    9  0.000  0.000  0.000  0.000  0.000  0.000  0.000  0.000  0.001  0.000  0.000  0.000  0.000  0.000  0.000  0.000  0.002
   10  0.000  0.000  0.000  0.000  0.000  0.000  0.000  0.000  0.000  0.000  0.000  0.000  0.000  0.000  0.000  0.000  0.001
   11  0.000  0.000  0.000  0.000  0.000  0.000  0.000  0.000  0.001  0.000  0.000  0.000  0.000  0.000  0.000  0.000  0.002
   12  0.000  0.000  0.000  0.000  0.000  0.001  0.000  0.000  0.001  0.000  0.000  0.000  0.000  0.000  0.000  0.000  0.002
   13  0.000  0.000  0.000  0.000  0.000  0.000  0.000  0.000  0.000  0.000  0.000  0.000  0.000  0.000  0.000  0.000  0.001
   14  0.000  0.000  0.000  0.000  0.000  0.001  0.000  0.001  0.001  0.000  0.000  0.000  0.000  0.000  0.000  0.000  0.004
   15  0.000  0.000  0.000  0.000  0.000  0.000  0.000  0.001  0.001  0.000  0.000  0.000  0.000  0.000  0.000  0.000  0.002
   16  0.000  0.000  0.000  0.000  0.000  0.002  0.000  0.000  0.002  0.000  0.000  0.000  0.000  0.000  0.000  0.000  0.004
   17  0.000  0.000  0.000  0.000  0.000  0.001  0.000  0.001  0.001  0.000  0.000  0.000  0.000  0.000  0.000  0.000  0.003
   18  0.000  0.000  0.000  0.000  0.000  0.001  0.000  0.002  0.002  0.000  0.000  0.000  0.000  0.000  0.000  0.000  0.006
   19  0.000  0.002  0.000  0.001  0.000  0.000  0.000  0.000  0.000  0.000  0.000  0.000  0.000  0.000  0.000  0.000  0.003
   20  0.000  0.008  0.001  0.001  0.000  0.000  0.000  0.000  0.000  0.000  0.000  0.000  0.000  0.000  0.000  0.000  0.010
   21  0.000  0.014  0.001  0.000  0.000  0.000  0.000  0.000  0.000  0.000  0.000  0.000  0.000  0.000  0.000  0.000  0.015
   22  0.000  0.011  0.000  0.000  0.000  0.000  0.000  0.000  0.000  0.000  0.000  0.000  0.000  0.000  0.000  0.000  0.012
   23  0.000  0.007  0.001  0.000  0.000  0.000  0.000  0.000  0.000  0.000  0.000  0.000  0.000  0.000  0.000  0.000  0.008
   24  0.000  0.024  0.000  0.001  0.000  0.000  0.000  0.000  0.000  0.000  0.000  0.000  0.000  0.000  0.000  0.000  0.026
   25  0.000  0.015  0.003  0.000  0.000  0.000  0.000  0.000  0.000  0.000  0.000  0.000  0.000  0.000  0.000  0.000  0.018
   26  0.000  0.001  0.000  0.000  0.000  0.000  0.000  0.000  0.000  0.000  0.000  0.000  0.000  0.000  0.000  0.000  0.002
   27  0.000  0.009  0.002  0.000  0.000  0.000  0.000  0.000  0.000  0.000  0.000  0.000  0.000  0.000  0.000  0.000  0.010
   28  0.000  0.011  0.000  0.001  0.000  0.000  0.000  0.000  0.000  0.000  0.000  0.000  0.000  0.000  0.000  0.000  0.012
   29  0.000  0.004  0.000  0.000  0.000  0.000  0.000  0.000  0.000  0.000  0.000  0.000  0.000  0.000  0.000  0.000  0.005
   30  0.000  0.005  0.001  0.001  0.000  0.000  0.000  0.000  0.000  0.000  0.000  0.000  0.000  0.000  0.000  0.000  0.006
   31  0.000  0.007  0.001  0.004  0.000  0.000  0.000  0.000  0.000  0.000  0.000  0.000  0.000  0.000  0.000  0.000  0.012
   32  0.000  0.001  0.000  0.000  0.000  0.000  0.000  0.000  0.000  0.000  0.000  0.000  0.000  0.000  0.000  0.000  0.001
   33  0.000  0.019  0.002  0.000  0.000  0.000  0.000  0.000  0.000  0.000  0.000  0.000  0.000  0.000  0.000  0.000  0.022
   34  0.000  0.017  0.000  0.001  0.000  0.000  0.000  0.000  0.000  0.000  0.000  0.000  0.000  0.000  0.000  0.000  0.018
   35  0.000  0.009  0.000  0.001  0.000  0.000  0.000  0.000  0.000  0.000  0.000  0.000  0.000  0.000  0.000  0.000  0.012
   36  0.000  0.019  0.002  0.000  0.000  0.000  0.000  0.000  0.000  0.000  0.000  0.000  0.000  0.000  0.000  0.000  0.020
   37  0.000  0.008  0.001  0.001  0.000  0.000  0.000  0.000  0.000  0.000  0.000  0.000  0.000  0.000  0.000  0.000  0.009
   38  0.000  0.004  0.000  0.001  0.000  0.000  0.000  0.000  0.000  0.000  0.000  0.000  0.000  0.000  0.000  0.000  0.005
   39  0.000  0.010  0.001  0.001  0.000  0.000  0.000  0.000  0.000  0.000  0.000  0.000  0.000  0.000  0.000  0.000  0.012
   40  0.000  0.002  0.000  0.000  0.000  0.000  0.000  0.000  0.000  0.000  0.000  0.000  0.000  0.000  0.000  0.000  0.003
   41  0.000  0.002  0.000  0.001  0.000  0.000  0.000  0.000  0.000  0.000  0.000  0.000  0.000  0.000  0.000  0.000  0.003
   42  0.000  0.020  0.000  0.002  0.000  0.000  0.000  0.000  0.000  0.000  0.000  0.000  0.000  0.000  0.000  0.000  0.022
tot    0.002  0.240  0.017  0.020  0.010  0.204  0.050  0.117  0.185  0.000  0.000  0.000  0.000  0.000  0.000  0.000  0.847
```

The filled states of r²SCAN, per eV and atom, summed from VASP's projections with a Gaussian of standard deviation 0.15 eV, and the two spectra in barns per eV and atom, are below. Rows with next to no filled states are left out.

| Binding energy (eV) | Na p | Cu s | Cu p | Cu d | Zn s | Zn p | Zn d | Ag s | Ag p | Ag d | I s | I p | I d | At 1.5 keV | At 6 keV |
| --- | --- | --- | --- | --- | --- | --- | --- | --- | --- | --- | --- | --- | --- | --- | --- |
| -0.4 | 0.000 | 0.000 | 0.000 | 0.001 | 0.000 | 0.000 | 0.000 | 0.000 | 0.000 | 0.000 | 0.000 | 0.000 | 0.000 | 26.4 | 0.531 |
| -0.2 | 0.000 | 0.000 | 0.000 | 0.022 | 0.000 | 0.000 | 0.000 | 0.000 | 0.000 | 0.001 | 0.000 | 0.010 | 0.000 | 117 | 2.3 |
| 0.0 | 0.000 | 0.000 | 0.004 | 0.181 | 0.000 | 0.001 | 0.002 | 0.000 | 0.000 | 0.004 | 0.001 | 0.075 | 0.001 | 325 | 6.19 |
| 0.2 | 0.000 | 0.001 | 0.011 | 0.517 | 0.001 | 0.002 | 0.004 | 0.001 | 0.002 | 0.013 | 0.002 | 0.187 | 0.003 | 600 | 10.9 |
| 0.4 | 0.000 | 0.001 | 0.014 | 0.719 | 0.002 | 0.003 | 0.004 | 0.001 | 0.003 | 0.021 | 0.003 | 0.219 | 0.004 | 812 | 13.8 |
| 0.6 | 0.000 | 0.001 | 0.011 | 0.760 | 0.002 | 0.003 | 0.003 | 0.001 | 0.003 | 0.025 | 0.003 | 0.181 | 0.004 | 937 | 14.5 |
| 0.8 | 0.000 | 0.002 | 0.007 | 0.924 | 0.003 | 0.004 | 0.004 | 0.001 | 0.004 | 0.036 | 0.003 | 0.172 | 0.005 | 1050 | 15.1 |
| 1.0 | 0.000 | 0.002 | 0.004 | 1.095 | 0.003 | 0.005 | 0.004 | 0.001 | 0.006 | 0.060 | 0.002 | 0.185 | 0.006 | 1130 | 16.9 |
| 1.2 | 0.000 | 0.001 | 0.002 | 0.693 | 0.002 | 0.003 | 0.005 | 0.001 | 0.010 | 0.122 | 0.002 | 0.239 | 0.004 | 1100 | 19.4 |
| 1.4 | 0.001 | 0.001 | 0.002 | 0.287 | 0.002 | 0.003 | 0.006 | 0.001 | 0.013 | 0.176 | 0.002 | 0.309 | 0.002 | 1010 | 21.8 |
| 1.6 | 0.001 | 0.001 | 0.002 | 0.160 | 0.001 | 0.004 | 0.007 | 0.001 | 0.012 | 0.173 | 0.003 | 0.322 | 0.002 | 918 | 23 |
| 1.8 | 0.001 | 0.001 | 0.002 | 0.118 | 0.001 | 0.006 | 0.009 | 0.001 | 0.010 | 0.150 | 0.003 | 0.334 | 0.001 | 866 | 23.8 |
| 2.0 | 0.002 | 0.001 | 0.003 | 0.110 | 0.001 | 0.008 | 0.011 | 0.002 | 0.008 | 0.126 | 0.004 | 0.363 | 0.001 | 880 | 25.9 |
| 2.2 | 0.002 | 0.003 | 0.005 | 0.134 | 0.002 | 0.012 | 0.016 | 0.003 | 0.007 | 0.130 | 0.006 | 0.459 | 0.002 | 961 | 29.2 |
| 2.4 | 0.001 | 0.004 | 0.008 | 0.153 | 0.002 | 0.015 | 0.019 | 0.004 | 0.006 | 0.147 | 0.007 | 0.522 | 0.002 | 1040 | 31.8 |
| 2.6 | 0.001 | 0.003 | 0.010 | 0.145 | 0.002 | 0.015 | 0.018 | 0.004 | 0.005 | 0.160 | 0.006 | 0.480 | 0.002 | 1090 | 32.3 |
| 2.8 | 0.001 | 0.003 | 0.013 | 0.144 | 0.002 | 0.014 | 0.018 | 0.005 | 0.004 | 0.185 | 0.005 | 0.455 | 0.002 | 1150 | 32.4 |
| 3.0 | 0.000 | 0.004 | 0.017 | 0.144 | 0.002 | 0.015 | 0.018 | 0.007 | 0.003 | 0.238 | 0.004 | 0.466 | 0.002 | 1290 | 33.7 |
| 3.2 | 0.000 | 0.005 | 0.019 | 0.126 | 0.002 | 0.015 | 0.017 | 0.010 | 0.003 | 0.379 | 0.004 | 0.459 | 0.002 | 1500 | 35.5 |
| 3.4 | 0.000 | 0.006 | 0.016 | 0.085 | 0.003 | 0.012 | 0.014 | 0.011 | 0.002 | 0.554 | 0.005 | 0.394 | 0.002 | 1680 | 36.4 |
| 3.6 | 0.000 | 0.007 | 0.011 | 0.050 | 0.004 | 0.010 | 0.013 | 0.013 | 0.003 | 0.587 | 0.006 | 0.346 | 0.002 | 1760 | 36.6 |
| 3.8 | 0.000 | 0.010 | 0.009 | 0.033 | 0.004 | 0.010 | 0.015 | 0.015 | 0.004 | 0.588 | 0.007 | 0.366 | 0.002 | 1780 | 37.1 |
| 4.0 | 0.000 | 0.010 | 0.007 | 0.025 | 0.003 | 0.011 | 0.015 | 0.016 | 0.006 | 0.609 | 0.007 | 0.399 | 0.002 | 1730 | 36.9 |
| 4.2 | 0.000 | 0.013 | 0.006 | 0.018 | 0.002 | 0.010 | 0.012 | 0.021 | 0.006 | 0.515 | 0.005 | 0.383 | 0.002 | 1490 | 33.5 |
| 4.4 | 0.000 | 0.027 | 0.004 | 0.010 | 0.002 | 0.007 | 0.009 | 0.021 | 0.004 | 0.297 | 0.004 | 0.310 | 0.001 | 1080 | 26.6 |
| 4.6 | 0.000 | 0.048 | 0.002 | 0.006 | 0.002 | 0.005 | 0.007 | 0.009 | 0.002 | 0.102 | 0.004 | 0.227 | 0.001 | 641 | 18.2 |
| 4.8 | 0.000 | 0.035 | 0.001 | 0.003 | 0.001 | 0.003 | 0.003 | 0.002 | 0.001 | 0.025 | 0.002 | 0.121 | 0.001 | 330 | 11.1 |
| 5.0 | 0.000 | 0.008 | 0.000 | 0.001 | 0.007 | 0.001 | 0.001 | 0.000 | 0.000 | 0.005 | 0.001 | 0.038 | 0.000 | 208 | 8.33 |
| 5.2 | 0.000 | 0.004 | 0.001 | 0.003 | 0.057 | 0.000 | 0.001 | 0.001 | 0.001 | 0.015 | 0.007 | 0.122 | 0.002 | 245 | 10.7 |
| 5.4 | 0.000 | 0.007 | 0.003 | 0.006 | 0.103 | 0.000 | 0.002 | 0.002 | 0.002 | 0.025 | 0.012 | 0.222 | 0.003 | 280 | 12.4 |
| 5.6 | 0.000 | 0.004 | 0.001 | 0.002 | 0.044 | 0.000 | 0.001 | 0.001 | 0.001 | 0.010 | 0.005 | 0.096 | 0.001 | 197 | 8.76 |
| 5.8 | 0.000 | 0.000 | 0.000 | 0.000 | 0.004 | 0.000 | 0.000 | 0.000 | 0.000 | 0.001 | 0.000 | 0.010 | 0.000 | 79.4 | 3.54 |
| 6.6 | 0.000 | 0.000 | 0.000 | 0.000 | 0.000 | 0.000 | 0.001 | 0.000 | 0.000 | 0.000 | 0.000 | 0.000 | 0.000 | 127 | 0.706 |
| 6.8 | 0.000 | 0.000 | 0.000 | 0.000 | 0.000 | 0.000 | 0.090 | 0.000 | 0.000 | 0.000 | 0.000 | 0.001 | 0.000 | 603 | 3.41 |
| 7.0 | 0.000 | 0.000 | 0.000 | 0.000 | 0.000 | 0.000 | 1.241 | 0.000 | 0.000 | 0.000 | 0.003 | 0.017 | 0.001 | 1580 | 9.05 |
| 7.2 | 0.000 | 0.001 | 0.000 | 0.000 | 0.000 | 0.000 | 3.342 | 0.001 | 0.000 | 0.001 | 0.011 | 0.058 | 0.003 | 2270 | 13.2 |
| 7.4 | 0.000 | 0.001 | 0.000 | 0.000 | 0.000 | 0.000 | 1.766 | 0.000 | 0.000 | 0.001 | 0.007 | 0.037 | 0.002 | 1800 | 10.6 |
| 7.6 | 0.000 | 0.000 | 0.000 | 0.000 | 0.000 | 0.000 | 0.180 | 0.000 | 0.000 | 0.000 | 0.001 | 0.004 | 0.000 | 785 | 4.68 |
| 7.8 | 0.000 | 0.000 | 0.000 | 0.000 | 0.000 | 0.000 | 0.003 | 0.000 | 0.000 | 0.000 | 0.000 | 0.000 | 0.000 | 188 | 1.13 |
| 12.4 | 0.000 | 0.000 | 0.000 | 0.000 | 0.000 | 0.000 | 0.000 | 0.000 | 0.000 | 0.000 | 0.007 | 0.000 | 0.000 | 110 | 7.44 |
| 12.6 | 0.000 | 0.000 | 0.000 | 0.000 | 0.000 | 0.001 | 0.002 | 0.000 | 0.001 | 0.001 | 0.149 | 0.000 | 0.000 | 398 | 26.9 |
| 12.8 | 0.001 | 0.001 | 0.003 | 0.002 | 0.001 | 0.004 | 0.008 | 0.002 | 0.003 | 0.004 | 0.767 | 0.001 | 0.000 | 875 | 59.1 |
| 13.0 | 0.000 | 0.004 | 0.007 | 0.005 | 0.004 | 0.007 | 0.013 | 0.004 | 0.004 | 0.006 | 1.355 | 0.001 | 0.000 | 1220 | 82.2 |
| 13.2 | 0.000 | 0.006 | 0.006 | 0.004 | 0.008 | 0.004 | 0.007 | 0.003 | 0.003 | 0.004 | 1.065 | 0.001 | 0.000 | 1120 | 75.7 |
| 13.4 | 0.000 | 0.006 | 0.002 | 0.002 | 0.008 | 0.001 | 0.002 | 0.002 | 0.001 | 0.001 | 0.531 | 0.001 | 0.000 | 725 | 49.2 |
| 13.6 | 0.000 | 0.004 | 0.001 | 0.000 | 0.004 | 0.000 | 0.000 | 0.001 | 0.000 | 0.000 | 0.210 | 0.000 | 0.000 | 351 | 23.9 |
| 13.8 | 0.000 | 0.001 | 0.000 | 0.000 | 0.001 | 0.000 | 0.000 | 0.000 | 0.000 | 0.000 | 0.043 | 0.000 | 0.000 | 127 | 8.7 |
| 14.0 | 0.000 | 0.000 | 0.000 | 0.000 | 0.000 | 0.000 | 0.000 | 0.000 | 0.000 | 0.000 | 0.003 | 0.000 | 0.000 | 32.6 | 2.23 |
| 24.0 | 0.001 | 0.000 | 0.000 | 0.000 | 0.000 | 0.000 | 0.000 | 0.000 | 0.000 | 0.000 | 0.000 | 0.000 | 0.000 | 13.7 | 0.089 |
| 24.2 | 0.051 | 0.000 | 0.000 | 0.000 | 0.000 | 0.000 | 0.000 | 0.000 | 0.000 | 0.000 | 0.000 | 0.000 | 0.000 | 46.9 | 0.304 |
| 24.4 | 0.301 | 0.000 | 0.000 | 0.000 | 0.000 | 0.000 | 0.000 | 0.000 | 0.000 | 0.000 | 0.000 | 0.000 | 0.000 | 86.8 | 0.563 |
| 24.6 | 0.300 | 0.000 | 0.000 | 0.000 | 0.000 | 0.000 | 0.000 | 0.000 | 0.000 | 0.000 | 0.000 | 0.000 | 0.000 | 86.7 | 0.563 |
| 24.8 | 0.051 | 0.000 | 0.000 | 0.000 | 0.000 | 0.000 | 0.000 | 0.000 | 0.000 | 0.000 | 0.000 | 0.000 | 0.000 | 46.8 | 0.304 |
| 25.0 | 0.001 | 0.000 | 0.000 | 0.000 | 0.000 | 0.000 | 0.000 | 0.000 | 0.000 | 0.000 | 0.000 | 0.000 | 0.000 | 13.7 | 0.0886 |

The peaks at 1.5 keV are below. A peak's place in LAK is the energy that has the same share of the electrons above it.

| Phase | Binding energy (eV) | In LAK (eV) | Height (b/eV per atom) | Made of |
| --- | --- | --- | --- | --- |
| F2-199 | 1.0 ± <0.1 | 1.0 | 1130 | Cu d 63%, I p 21%, Ag d 14% |
| F2-199 | 3.8 ± 0.1 | 3.9 | 1780 | Ag d 71%, I p 24% |
| F2-199 | 7.2 ± <0.1 | 7.2 | 2270 | Zn d 98% |
| F2-199 | 13.1 ± <0.1 | 13.1 | 1220 | I s 97% |

### ZnCu2I4, a competing phase

In r²SCAN, on a 5×5×5 mesh, the highest filled level is at 3.4573 eV. The settings and the last cycles are below, and then, as a sample of VASP's projections, those of the highest filled band at the first k-point. The atoms are 2 Cu, 1 Zn, 4 I, in that order.

```
ENCUT = 500
ISMEAR = 0
SIGMA = 0.03
METAGGA = R2SCAN
LORBIT = 1
RWIGS = 1.32 1.22 1.39

       N       E                     dE             d eps       ncg     rms          rms(c)
DAV:   8    -0.131730880394E+03   -0.88317E-06   -0.89932E-05  1976   0.143E-01    0.173E-02
DAV:   9    -0.131730883479E+03   -0.30852E-05   -0.76963E-06  1136   0.478E-02
   1 F= -.13173088E+03 E0= -.13173088E+03  d E =-.135994E-20

band    31 # energy    3.45727369 # occ.  2.00000000
ion      s     py     pz     px    dxy    dyz    dz2    dxz  x2-y2  fy3x2   fxyz   fyz2    fz3   fxz2   fzx2    fx3    tot
    1  0.000  0.003  0.000  0.002  0.000  0.121  0.000  0.143  0.000  0.000  0.000  0.000  0.000  0.000  0.000  0.000  0.271
    2  0.000  0.002  0.000  0.003  0.000  0.143  0.000  0.121  0.000  0.000  0.000  0.000  0.000  0.000  0.000  0.000  0.271
    3  0.000  0.000  0.000  0.000  0.000  0.004  0.000  0.004  0.000  0.000  0.000  0.000  0.000  0.000  0.000  0.000  0.010
    4  0.000  0.029  0.001  0.029  0.000  0.000  0.000  0.000  0.000  0.000  0.000  0.000  0.000  0.000  0.000  0.000  0.059
    5  0.000  0.046  0.000  0.046  0.000  0.000  0.000  0.000  0.000  0.000  0.000  0.000  0.000  0.000  0.000  0.000  0.093
    6  0.000  0.029  0.001  0.029  0.000  0.000  0.000  0.000  0.000  0.000  0.000  0.000  0.000  0.000  0.000  0.000  0.059
    7  0.000  0.046  0.000  0.046  0.000  0.000  0.000  0.000  0.000  0.000  0.000  0.000  0.000  0.000  0.000  0.000  0.093
tot    0.000  0.157  0.001  0.157  0.000  0.269  0.000  0.269  0.000  0.001  0.000  0.000  0.000  0.000  0.000  0.001  0.856
```

In LAK, on a 5×5×5 mesh, the highest filled level is at 3.7686 eV. The settings and the last cycles are below, and then, as a sample of VASP's projections, those of the highest filled band at the first k-point. The atoms are 2 Cu, 1 Zn, 4 I, in that order.

```
ENCUT = 500
ISMEAR = 0
SIGMA = 0.03
METAGGA = LAK
LORBIT = 1
RWIGS = 1.32 1.22 1.39

       N       E                     dE             d eps       ncg     rms          rms(c)
DAV:  11     0.168702892963E+03    0.96098E-05   -0.19180E-06  1064   0.256E-02    0.201E-03
DAV:  12     0.168702888058E+03   -0.49055E-05   -0.14327E-06  1056   0.163E-02
   1 F= 0.16870289E+03 E0= 0.16870289E+03  d E =-.123169E-20

band    31 # energy    3.76861113 # occ.  2.00000000
ion      s     py     pz     px    dxy    dyz    dz2    dxz  x2-y2  fy3x2   fxyz   fyz2    fz3   fxz2   fzx2    fx3    tot
    1  0.000  0.004  0.000  0.003  0.000  0.124  0.000  0.147  0.000  0.000  0.000  0.000  0.000  0.000  0.000  0.000  0.278
    2  0.000  0.003  0.000  0.004  0.000  0.147  0.000  0.124  0.000  0.000  0.000  0.000  0.000  0.000  0.000  0.000  0.278
    3  0.000  0.000  0.000  0.000  0.000  0.004  0.000  0.004  0.000  0.000  0.000  0.000  0.000  0.000  0.000  0.000  0.010
    4  0.000  0.027  0.001  0.027  0.000  0.000  0.000  0.000  0.000  0.000  0.000  0.000  0.000  0.000  0.000  0.000  0.056
    5  0.000  0.045  0.000  0.045  0.000  0.000  0.000  0.000  0.000  0.000  0.000  0.000  0.000  0.000  0.000  0.000  0.090
    6  0.000  0.027  0.001  0.027  0.000  0.000  0.000  0.000  0.000  0.000  0.000  0.000  0.000  0.000  0.000  0.000  0.056
    7  0.000  0.045  0.000  0.045  0.000  0.000  0.000  0.000  0.000  0.000  0.000  0.000  0.000  0.000  0.000  0.000  0.090
tot    0.000  0.151  0.001  0.151  0.000  0.276  0.000  0.276  0.000  0.001  0.000  0.000  0.000  0.000  0.000  0.001  0.858
```

The filled states of r²SCAN, per eV and atom, summed from VASP's projections with a Gaussian of standard deviation 0.15 eV, and the two spectra in barns per eV and atom, are below. Rows with next to no filled states are left out.

| Binding energy (eV) | Cu s | Cu p | Cu d | Zn s | Zn p | Zn d | I s | I p | I d | I f | At 1.5 keV | At 6 keV |
| --- | --- | --- | --- | --- | --- | --- | --- | --- | --- | --- | --- | --- |
| -0.4 | 0.000 | 0.000 | 0.000 | 0.000 | 0.000 | 0.000 | 0.000 | 0.000 | 0.000 | 0.000 | 15.4 | 0.335 |
| -0.2 | 0.000 | 0.000 | 0.011 | 0.000 | 0.000 | 0.000 | 0.000 | 0.006 | 0.000 | 0.000 | 76.2 | 1.61 |
| 0.0 | 0.000 | 0.003 | 0.102 | 0.000 | 0.000 | 0.001 | 0.000 | 0.050 | 0.001 | 0.000 | 245 | 4.96 |
| 0.2 | 0.001 | 0.011 | 0.389 | 0.000 | 0.002 | 0.003 | 0.001 | 0.161 | 0.002 | 0.001 | 535 | 10.3 |
| 0.4 | 0.002 | 0.022 | 0.769 | 0.001 | 0.003 | 0.005 | 0.003 | 0.263 | 0.005 | 0.001 | 849 | 15.1 |
| 0.6 | 0.003 | 0.024 | 0.977 | 0.002 | 0.004 | 0.005 | 0.005 | 0.251 | 0.007 | 0.002 | 1090 | 17.3 |
| 0.8 | 0.004 | 0.022 | 1.198 | 0.003 | 0.005 | 0.005 | 0.006 | 0.221 | 0.008 | 0.003 | 1280 | 17.4 |
| 1.0 | 0.004 | 0.019 | 1.490 | 0.005 | 0.007 | 0.005 | 0.006 | 0.189 | 0.010 | 0.003 | 1510 | 16.8 |
| 1.2 | 0.005 | 0.015 | 2.037 | 0.007 | 0.008 | 0.004 | 0.006 | 0.145 | 0.015 | 0.004 | 1710 | 15.5 |
| 1.4 | 0.006 | 0.008 | 2.435 | 0.006 | 0.005 | 0.003 | 0.005 | 0.077 | 0.018 | 0.005 | 1610 | 12.2 |
| 1.6 | 0.003 | 0.002 | 1.295 | 0.002 | 0.001 | 0.001 | 0.002 | 0.018 | 0.010 | 0.002 | 1070 | 7.19 |
| 1.8 | 0.000 | 0.000 | 0.174 | 0.000 | 0.000 | 0.000 | 0.000 | 0.002 | 0.001 | 0.000 | 472 | 3.61 |
| 2.0 | 0.000 | 0.000 | 0.010 | 0.000 | 0.000 | 0.001 | 0.000 | 0.015 | 0.000 | 0.000 | 233 | 4.97 |
| 2.2 | 0.001 | 0.004 | 0.071 | 0.000 | 0.003 | 0.006 | 0.001 | 0.156 | 0.001 | 0.000 | 373 | 12.7 |
| 2.4 | 0.004 | 0.009 | 0.257 | 0.001 | 0.009 | 0.016 | 0.005 | 0.490 | 0.002 | 0.001 | 657 | 22.9 |
| 2.6 | 0.005 | 0.010 | 0.320 | 0.002 | 0.010 | 0.018 | 0.007 | 0.566 | 0.003 | 0.001 | 818 | 28.4 |
| 2.8 | 0.002 | 0.010 | 0.254 | 0.002 | 0.011 | 0.015 | 0.006 | 0.457 | 0.003 | 0.001 | 841 | 29.2 |
| 3.0 | 0.002 | 0.016 | 0.218 | 0.002 | 0.015 | 0.022 | 0.004 | 0.466 | 0.003 | 0.000 | 915 | 32 |
| 3.2 | 0.004 | 0.041 | 0.348 | 0.001 | 0.018 | 0.032 | 0.003 | 0.728 | 0.005 | 0.000 | 1070 | 37.9 |
| 3.4 | 0.008 | 0.052 | 0.376 | 0.001 | 0.016 | 0.025 | 0.003 | 0.793 | 0.005 | 0.000 | 1120 | 40.1 |
| 3.6 | 0.013 | 0.038 | 0.230 | 0.002 | 0.016 | 0.017 | 0.004 | 0.607 | 0.004 | 0.000 | 982 | 36.2 |
| 3.8 | 0.018 | 0.028 | 0.142 | 0.003 | 0.016 | 0.018 | 0.005 | 0.511 | 0.003 | 0.000 | 786 | 30.1 |
| 4.0 | 0.018 | 0.022 | 0.084 | 0.002 | 0.013 | 0.016 | 0.005 | 0.405 | 0.002 | 0.000 | 611 | 24.3 |
| 4.2 | 0.020 | 0.015 | 0.050 | 0.002 | 0.011 | 0.012 | 0.005 | 0.315 | 0.001 | 0.000 | 465 | 19.1 |
| 4.4 | 0.024 | 0.009 | 0.027 | 0.001 | 0.007 | 0.008 | 0.005 | 0.216 | 0.001 | 0.000 | 360 | 15.3 |
| 4.6 | 0.038 | 0.006 | 0.019 | 0.001 | 0.005 | 0.006 | 0.006 | 0.178 | 0.001 | 0.000 | 319 | 14 |
| 4.8 | 0.065 | 0.006 | 0.019 | 0.001 | 0.004 | 0.007 | 0.007 | 0.224 | 0.002 | 0.000 | 329 | 14.8 |
| 5.0 | 0.083 | 0.006 | 0.014 | 0.001 | 0.004 | 0.008 | 0.005 | 0.251 | 0.002 | 0.000 | 324 | 14.7 |
| 5.2 | 0.054 | 0.004 | 0.006 | 0.002 | 0.003 | 0.005 | 0.003 | 0.162 | 0.001 | 0.000 | 279 | 12.9 |
| 5.4 | 0.021 | 0.003 | 0.005 | 0.027 | 0.001 | 0.002 | 0.004 | 0.113 | 0.001 | 0.000 | 265 | 12.5 |
| 5.6 | 0.014 | 0.005 | 0.011 | 0.096 | 0.000 | 0.003 | 0.012 | 0.216 | 0.004 | 0.000 | 285 | 13.6 |
| 5.8 | 0.009 | 0.004 | 0.008 | 0.080 | 0.000 | 0.002 | 0.009 | 0.175 | 0.003 | 0.000 | 237 | 11.4 |
| 6.0 | 0.002 | 0.001 | 0.001 | 0.016 | 0.000 | 0.001 | 0.002 | 0.035 | 0.001 | 0.000 | 121 | 5.84 |
| 6.2 | 0.000 | 0.000 | 0.000 | 0.001 | 0.000 | 0.000 | 0.000 | 0.002 | 0.000 | 0.000 | 35.8 | 1.73 |
| 7.0 | 0.000 | 0.000 | 0.000 | 0.000 | 0.000 | 0.032 | 0.000 | 0.000 | 0.000 | 0.000 | 414 | 2.35 |
| 7.2 | 0.000 | 0.000 | 0.000 | 0.000 | 0.000 | 0.703 | 0.002 | 0.010 | 0.001 | 0.000 | 1280 | 7.37 |
| 7.4 | 0.002 | 0.001 | 0.002 | 0.000 | 0.000 | 2.969 | 0.009 | 0.052 | 0.004 | 0.001 | 2180 | 12.7 |
| 7.6 | 0.003 | 0.001 | 0.002 | 0.000 | 0.000 | 2.486 | 0.009 | 0.053 | 0.004 | 0.001 | 2040 | 12.1 |
| 7.8 | 0.001 | 0.000 | 0.000 | 0.000 | 0.000 | 0.409 | 0.002 | 0.010 | 0.001 | 0.000 | 1050 | 6.33 |
| 8.0 | 0.000 | 0.000 | 0.000 | 0.000 | 0.000 | 0.013 | 0.000 | 0.000 | 0.000 | 0.000 | 300 | 1.82 |
| 12.8 | 0.000 | 0.000 | 0.000 | 0.000 | 0.000 | 0.000 | 0.006 | 0.000 | 0.000 | 0.000 | 128 | 8.64 |
| 13.0 | 0.000 | 0.002 | 0.002 | 0.000 | 0.001 | 0.002 | 0.165 | 0.000 | 0.000 | 0.000 | 463 | 31.3 |
| 13.2 | 0.004 | 0.012 | 0.009 | 0.002 | 0.005 | 0.009 | 0.952 | 0.001 | 0.000 | 0.000 | 979 | 66.2 |
| 13.4 | 0.011 | 0.017 | 0.013 | 0.005 | 0.007 | 0.013 | 1.446 | 0.003 | 0.000 | 0.000 | 1260 | 85.1 |
| 13.6 | 0.013 | 0.008 | 0.006 | 0.008 | 0.003 | 0.006 | 0.901 | 0.002 | 0.000 | 0.000 | 1050 | 71.2 |
| 13.8 | 0.010 | 0.003 | 0.002 | 0.007 | 0.001 | 0.002 | 0.432 | 0.001 | 0.000 | 0.000 | 630 | 42.8 |
| 14.0 | 0.006 | 0.001 | 0.000 | 0.003 | 0.000 | 0.000 | 0.180 | 0.000 | 0.000 | 0.000 | 297 | 20.2 |
| 14.2 | 0.001 | 0.000 | 0.000 | 0.001 | 0.000 | 0.000 | 0.039 | 0.000 | 0.000 | 0.000 | 109 | 7.44 |
| 14.4 | 0.000 | 0.000 | 0.000 | 0.000 | 0.000 | 0.000 | 0.003 | 0.000 | 0.000 | 0.000 | 28.7 | 1.96 |

The peaks at 1.5 keV are below. A peak's place in LAK is the energy that has the same share of the electrons above it.

| Phase | Binding energy (eV) | In LAK (eV) | Height (b/eV per atom) | Made of |
| --- | --- | --- | --- | --- |
| ZnCu2I4 | 1.3 ± <0.1 | 1.3 | 1720 | Cu d 91% |
| ZnCu2I4 | 3.3 ± <0.1 | 3.3 | 1120 | I p 70%, Cu d 23% |
| ZnCu2I4 | 7.5 ± 0.1 | 7.6 | 2270 | Zn d 98% |
| ZnCu2I4 | 13.4 ± <0.1 | 13.4 | 1260 | I s 97% |

### ZnAg2I4, a competing phase

In r²SCAN, on a 5×5×5 mesh, the highest filled level is at 2.2919 eV. The settings and the last cycles are below, and then, as a sample of VASP's projections, those of the highest filled band at the first k-point. The atoms are 1 Zn, 2 Ag, 4 I, in that order.

```
ENCUT = 500
ISMEAR = 0
SIGMA = 0.03
METAGGA = R2SCAN
LORBIT = 1
RWIGS = 1.22 1.45 1.39

       N       E                     dE             d eps       ncg     rms          rms(c)
DAV:   7    -0.148974959704E+03   -0.60482E-04   -0.43114E-04  2544   0.155E-01    0.649E-02
DAV:   8    -0.148974964195E+03   -0.44910E-05   -0.13068E-05  1456   0.622E-02
   1 F= -.14897496E+03 E0= -.14897496E+03  d E =-.748149E-89

band    39 # energy    2.29189908 # occ.  2.00000000
ion      s     py     pz     px    dxy    dyz    dz2    dxz  x2-y2  fy3x2   fxyz   fyz2    fz3   fxz2   fzx2    fx3    tot
    1  0.000  0.000  0.004  0.000  0.015  0.000  0.000  0.000  0.001  0.000  0.000  0.000  0.000  0.000  0.000  0.000  0.020
    2  0.000  0.000  0.002  0.000  0.112  0.000  0.000  0.000  0.007  0.000  0.000  0.000  0.001  0.000  0.000  0.000  0.121
    3  0.000  0.000  0.005  0.000  0.110  0.000  0.000  0.000  0.004  0.000  0.000  0.000  0.001  0.000  0.000  0.000  0.120
    4  0.000  0.000  0.122  0.001  0.000  0.000  0.000  0.000  0.000  0.000  0.000  0.000  0.000  0.000  0.000  0.000  0.123
    5  0.000  0.001  0.122  0.000  0.000  0.000  0.000  0.000  0.000  0.000  0.000  0.000  0.000  0.000  0.000  0.000  0.123
    6  0.000  0.000  0.122  0.001  0.000  0.000  0.000  0.000  0.000  0.000  0.000  0.000  0.000  0.000  0.000  0.000  0.123
    7  0.000  0.001  0.122  0.000  0.000  0.000  0.000  0.000  0.000  0.000  0.000  0.000  0.000  0.000  0.000  0.000  0.123
tot    0.001  0.001  0.497  0.001  0.238  0.001  0.000  0.001  0.011  0.000  0.000  0.000  0.002  0.000  0.000  0.000  0.753
```

In LAK, on a 5×5×5 mesh, the highest filled level is at 2.5013 eV. The settings and the last cycles are below, and then, as a sample of VASP's projections, those of the highest filled band at the first k-point. The atoms are 1 Zn, 2 Ag, 4 I, in that order.

```
ENCUT = 500
ISMEAR = 0
SIGMA = 0.03
METAGGA = LAK
LORBIT = 1
RWIGS = 1.22 1.45 1.39

       N       E                     dE             d eps       ncg     rms          rms(c)
DAV:   7     0.203838693201E+03   -0.11475E-03   -0.11348E-03  2704   0.232E-01    0.206E-01
DAV:   8     0.203838689135E+03   -0.40665E-05   -0.46088E-05  2432   0.672E-02
   1 F= 0.20383869E+03 E0= 0.20383869E+03  d E =-.267620E-95

band    39 # energy    2.50133473 # occ.  2.00000000
ion      s     py     pz     px    dxy    dyz    dz2    dxz  x2-y2  fy3x2   fxyz   fyz2    fz3   fxz2   fzx2    fx3    tot
    1  0.000  0.000  0.004  0.000  0.016  0.000  0.000  0.000  0.001  0.000  0.000  0.000  0.001  0.000  0.000  0.000  0.021
    2  0.000  0.000  0.002  0.000  0.111  0.000  0.000  0.000  0.007  0.000  0.000  0.000  0.001  0.000  0.000  0.000  0.120
    3  0.000  0.000  0.005  0.000  0.106  0.000  0.000  0.000  0.004  0.000  0.000  0.000  0.001  0.000  0.000  0.000  0.115
    4  0.000  0.000  0.122  0.000  0.000  0.000  0.000  0.000  0.000  0.000  0.000  0.000  0.000  0.000  0.000  0.000  0.123
    5  0.000  0.001  0.122  0.000  0.000  0.000  0.000  0.000  0.000  0.000  0.000  0.000  0.000  0.000  0.000  0.000  0.123
    6  0.000  0.000  0.122  0.000  0.000  0.000  0.000  0.000  0.000  0.000  0.000  0.000  0.000  0.000  0.000  0.000  0.123
    7  0.000  0.000  0.122  0.000  0.000  0.000  0.000  0.000  0.000  0.000  0.000  0.000  0.000  0.000  0.000  0.000  0.123
tot    0.001  0.001  0.497  0.001  0.233  0.001  0.000  0.001  0.011  0.000  0.000  0.000  0.002  0.000  0.000  0.000  0.748
```

The filled states of r²SCAN, per eV and atom, summed from VASP's projections with a Gaussian of standard deviation 0.15 eV, and the two spectra in barns per eV and atom, are below. Rows with next to no filled states are left out.

| Binding energy (eV) | Zn s | Zn p | Zn d | Ag s | Ag p | Ag d | I s | I p | I d | At 1.5 keV | At 6 keV |
| --- | --- | --- | --- | --- | --- | --- | --- | --- | --- | --- | --- |
| -0.4 | 0.000 | 0.000 | 0.000 | 0.000 | 0.000 | 0.000 | 0.000 | 0.000 | 0.000 | 23.8 | 0.711 |
| -0.2 | 0.000 | 0.000 | 0.000 | 0.000 | 0.000 | 0.005 | 0.000 | 0.012 | 0.000 | 114 | 3.37 |
| 0.0 | 0.000 | 0.001 | 0.003 | 0.000 | 0.003 | 0.047 | 0.000 | 0.097 | 0.000 | 349 | 10.3 |
| 0.2 | 0.000 | 0.002 | 0.007 | 0.001 | 0.012 | 0.163 | 0.001 | 0.317 | 0.001 | 720 | 21 |
| 0.4 | 0.001 | 0.003 | 0.010 | 0.002 | 0.022 | 0.280 | 0.002 | 0.506 | 0.002 | 1070 | 30.9 |
| 0.6 | 0.001 | 0.003 | 0.010 | 0.003 | 0.026 | 0.303 | 0.002 | 0.525 | 0.003 | 1270 | 36.2 |
| 0.8 | 0.002 | 0.005 | 0.011 | 0.004 | 0.028 | 0.323 | 0.003 | 0.531 | 0.003 | 1360 | 38.2 |
| 1.0 | 0.002 | 0.008 | 0.013 | 0.005 | 0.030 | 0.362 | 0.004 | 0.557 | 0.003 | 1370 | 37.9 |
| 1.2 | 0.002 | 0.009 | 0.012 | 0.004 | 0.027 | 0.323 | 0.004 | 0.457 | 0.003 | 1300 | 35.2 |
| 1.4 | 0.002 | 0.012 | 0.012 | 0.005 | 0.021 | 0.297 | 0.004 | 0.390 | 0.003 | 1230 | 32.7 |
| 1.6 | 0.002 | 0.018 | 0.015 | 0.010 | 0.016 | 0.318 | 0.007 | 0.412 | 0.003 | 1230 | 32.2 |
| 1.8 | 0.003 | 0.023 | 0.016 | 0.013 | 0.014 | 0.353 | 0.008 | 0.420 | 0.004 | 1250 | 31.8 |
| 2.0 | 0.004 | 0.022 | 0.014 | 0.011 | 0.013 | 0.368 | 0.007 | 0.359 | 0.003 | 1220 | 29.1 |
| 2.2 | 0.003 | 0.014 | 0.011 | 0.011 | 0.008 | 0.304 | 0.006 | 0.239 | 0.002 | 1260 | 26.4 |
| 2.4 | 0.003 | 0.006 | 0.007 | 0.019 | 0.004 | 0.460 | 0.006 | 0.159 | 0.002 | 1730 | 29.8 |
| 2.6 | 0.006 | 0.005 | 0.008 | 0.028 | 0.004 | 1.185 | 0.008 | 0.183 | 0.005 | 2650 | 40.7 |
| 2.8 | 0.006 | 0.006 | 0.011 | 0.024 | 0.004 | 1.704 | 0.010 | 0.228 | 0.006 | 3360 | 51.1 |
| 3.0 | 0.004 | 0.009 | 0.018 | 0.030 | 0.006 | 1.395 | 0.011 | 0.331 | 0.006 | 3470 | 55.6 |
| 3.2 | 0.003 | 0.010 | 0.023 | 0.036 | 0.009 | 1.209 | 0.011 | 0.424 | 0.006 | 3330 | 57.3 |
| 3.4 | 0.003 | 0.009 | 0.020 | 0.029 | 0.012 | 1.218 | 0.006 | 0.462 | 0.006 | 3260 | 59.4 |
| 3.6 | 0.002 | 0.012 | 0.018 | 0.043 | 0.017 | 1.259 | 0.003 | 0.597 | 0.007 | 3020 | 58.4 |
| 3.8 | 0.001 | 0.015 | 0.013 | 0.059 | 0.013 | 0.865 | 0.002 | 0.561 | 0.005 | 2270 | 46.5 |
| 4.0 | 0.000 | 0.007 | 0.004 | 0.026 | 0.004 | 0.268 | 0.001 | 0.214 | 0.001 | 1210 | 26.1 |
| 4.2 | 0.000 | 0.001 | 0.000 | 0.003 | 0.000 | 0.024 | 0.000 | 0.022 | 0.000 | 432 | 10 |
| 4.4 | 0.003 | 0.000 | 0.000 | 0.000 | 0.000 | 0.002 | 0.000 | 0.007 | 0.000 | 175 | 5.58 |
| 4.6 | 0.045 | 0.000 | 0.001 | 0.002 | 0.002 | 0.024 | 0.005 | 0.093 | 0.002 | 237 | 9.4 |
| 4.8 | 0.111 | 0.000 | 0.002 | 0.005 | 0.004 | 0.060 | 0.013 | 0.233 | 0.004 | 314 | 12.7 |
| 5.0 | 0.050 | 0.000 | 0.001 | 0.003 | 0.002 | 0.027 | 0.006 | 0.105 | 0.002 | 236 | 9.54 |
| 5.2 | 0.004 | 0.000 | 0.000 | 0.000 | 0.000 | 0.002 | 0.000 | 0.009 | 0.000 | 97.2 | 3.92 |
| 6.0 | 0.000 | 0.000 | 0.001 | 0.000 | 0.000 | 0.000 | 0.000 | 0.000 | 0.000 | 103 | 0.577 |
| 6.2 | 0.000 | 0.000 | 0.060 | 0.000 | 0.000 | 0.000 | 0.000 | 0.001 | 0.000 | 524 | 2.98 |
| 6.4 | 0.000 | 0.000 | 1.007 | 0.000 | 0.000 | 0.001 | 0.002 | 0.014 | 0.001 | 1470 | 8.46 |
| 6.6 | 0.000 | 0.000 | 3.259 | 0.002 | 0.001 | 0.004 | 0.011 | 0.056 | 0.005 | 2260 | 13.2 |
| 6.8 | 0.000 | 0.000 | 2.047 | 0.001 | 0.001 | 0.003 | 0.009 | 0.042 | 0.004 | 1910 | 11.3 |
| 7.0 | 0.000 | 0.000 | 0.245 | 0.000 | 0.000 | 0.000 | 0.001 | 0.006 | 0.000 | 885 | 5.29 |
| 7.2 | 0.000 | 0.000 | 0.005 | 0.000 | 0.000 | 0.000 | 0.000 | 0.000 | 0.000 | 225 | 1.36 |
| 11.8 | 0.000 | 0.000 | 0.000 | 0.000 | 0.000 | 0.000 | 0.002 | 0.000 | 0.000 | 89.6 | 6.01 |
| 12.0 | 0.000 | 0.000 | 0.001 | 0.000 | 0.001 | 0.001 | 0.079 | 0.000 | 0.000 | 384 | 25.8 |
| 12.2 | 0.001 | 0.004 | 0.008 | 0.003 | 0.005 | 0.008 | 0.767 | 0.001 | 0.000 | 935 | 62.8 |
| 12.4 | 0.004 | 0.009 | 0.016 | 0.009 | 0.011 | 0.016 | 1.608 | 0.003 | 0.000 | 1330 | 89.6 |
| 12.6 | 0.010 | 0.004 | 0.007 | 0.007 | 0.007 | 0.009 | 1.061 | 0.002 | 0.000 | 1180 | 79.2 |
| 12.8 | 0.010 | 0.001 | 0.001 | 0.005 | 0.002 | 0.003 | 0.478 | 0.001 | 0.000 | 694 | 46.9 |
| 13.0 | 0.003 | 0.000 | 0.000 | 0.002 | 0.000 | 0.001 | 0.125 | 0.000 | 0.000 | 289 | 19.6 |
| 13.2 | 0.000 | 0.000 | 0.000 | 0.000 | 0.000 | 0.000 | 0.011 | 0.000 | 0.000 | 83.5 | 5.68 |

The peaks at 1.5 keV are below. A peak's place in LAK is the energy that has the same share of the electrons above it.

| Phase | Binding energy (eV) | In LAK (eV) | Height (b/eV per atom) | Made of |
| --- | --- | --- | --- | --- |
| ZnAg2I4 | 2.9 ± <0.1 | 2.9 | 3480 | Ag d 89% |
| ZnAg2I4 | 6.6 ± <0.1 | 6.6 | 2260 | Zn d 97% |
| ZnAg2I4 | 12.4 ± 0.1 | 12.3 | 1330 | I s 96% |

### NaI, a competing phase

In r²SCAN, on a 7×7×7 mesh, the highest filled level is at 0.7572 eV. The settings and the last cycles are below, and then, as a sample of VASP's projections, those of the highest filled band at the first k-point. The atoms are 1 Na, 1 I, in that order.

```
ENCUT = 500
ISMEAR = 0
SIGMA = 0.03
METAGGA = R2SCAN
LORBIT = 1
RWIGS = 1.45 1.39

       N       E                     dE             d eps       ncg     rms          rms(c)
DAV:   8    -0.310821548408E+02    0.24991E-05   -0.33523E-08   416   0.160E-03    0.357E-04
DAV:   9    -0.310821545361E+02    0.30471E-06   -0.58890E-09   352   0.686E-04
   1 F= -.31082155E+02 E0= -.31082155E+02  d E =-.168438E-32

band     7 # energy    0.75719928 # occ.  2.00000000
ion      s     py     pz     px    dxy    dyz    dz2    dxz  x2-y2    tot
    1  0.000  0.004  0.004  0.004  0.000  0.000  0.000  0.000  0.000  0.013
    2  0.000  0.205  0.205  0.205  0.000  0.000  0.000  0.000  0.000  0.616
tot    0.000  0.209  0.209  0.209  0.000  0.000  0.000  0.000  0.000  0.628
```

In LAK, on a 7×7×7 mesh, the highest filled level is at 0.8730 eV. The settings and the last cycles are below, and then, as a sample of VASP's projections, those of the highest filled band at the first k-point. The atoms are 1 Na, 1 I, in that order.

```
ENCUT = 500
ISMEAR = 0
SIGMA = 0.03
METAGGA = LAK
LORBIT = 1
RWIGS = 1.45 1.39

       N       E                     dE             d eps       ncg     rms          rms(c)
DAV:   9     0.299523171807E+02    0.50782E-05   -0.31398E-08   384   0.146E-03    0.210E-04
DAV:  10     0.299523178753E+02    0.69469E-06   -0.24391E-09   416   0.365E-04
   1 F= 0.29952318E+02 E0= 0.29952318E+02  d E =-.297896E-14

band     7 # energy    0.87304864 # occ.  2.00000000
ion      s     py     pz     px    dxy    dyz    dz2    dxz  x2-y2    tot
    1  0.000  0.004  0.004  0.004  0.000  0.000  0.000  0.000  0.000  0.013
    2  0.000  0.204  0.203  0.204  0.000  0.000  0.000  0.000  0.000  0.610
tot    0.000  0.208  0.208  0.208  0.000  0.000  0.000  0.000  0.000  0.623
```

The filled states of r²SCAN, per eV and atom, summed from VASP's projections with a Gaussian of standard deviation 0.15 eV, and the two spectra in barns per eV and atom, are below. Rows with next to no filled states are left out.

| Binding energy (eV) | Na s | Na p | Na d | I s | I p | At 1.5 keV | At 6 keV |
| --- | --- | --- | --- | --- | --- | --- | --- |
| -0.4 | 0.000 | 0.000 | 0.000 | 0.000 | 0.001 | 32.3 | 1.52 |
| -0.2 | 0.000 | 0.001 | 0.000 | 0.000 | 0.036 | 142 | 6.68 |
| 0.0 | 0.000 | 0.003 | 0.003 | 0.000 | 0.251 | 409 | 19.2 |
| 0.2 | 0.000 | 0.009 | 0.012 | 0.000 | 0.722 | 806 | 37.8 |
| 0.4 | 0.002 | 0.018 | 0.020 | 0.001 | 1.160 | 1150 | 53.8 |
| 0.6 | 0.006 | 0.027 | 0.018 | 0.002 | 1.235 | 1230 | 57.7 |
| 0.8 | 0.008 | 0.028 | 0.010 | 0.001 | 0.937 | 1050 | 49.5 |
| 1.0 | 0.008 | 0.023 | 0.005 | 0.002 | 0.616 | 796 | 37.3 |
| 1.2 | 0.011 | 0.019 | 0.004 | 0.003 | 0.493 | 604 | 28.3 |
| 1.4 | 0.014 | 0.012 | 0.003 | 0.004 | 0.359 | 525 | 24.6 |
| 1.6 | 0.022 | 0.015 | 0.003 | 0.004 | 0.436 | 568 | 26.5 |
| 1.8 | 0.041 | 0.022 | 0.005 | 0.005 | 0.660 | 629 | 29.3 |
| 2.0 | 0.037 | 0.018 | 0.004 | 0.003 | 0.556 | 541 | 25.2 |
| 2.2 | 0.019 | 0.005 | 0.001 | 0.001 | 0.213 | 320 | 14.9 |
| 2.4 | 0.006 | 0.000 | 0.000 | 0.000 | 0.049 | 128 | 5.94 |
| 2.6 | 0.000 | 0.000 | 0.000 | 0.000 | 0.003 | 34.4 | 1.6 |
| 10.6 | 0.000 | 0.000 | 0.000 | 0.026 | 0.000 | 249 | 17.2 |
| 10.8 | 0.000 | 0.002 | 0.001 | 0.442 | 0.000 | 725 | 50.1 |
| 11.0 | 0.002 | 0.007 | 0.003 | 1.524 | 0.000 | 1200 | 82.7 |
| 11.2 | 0.004 | 0.006 | 0.002 | 1.269 | 0.000 | 1140 | 79 |
| 11.4 | 0.003 | 0.001 | 0.000 | 0.380 | 0.000 | 651 | 45 |
| 11.6 | 0.001 | 0.000 | 0.000 | 0.052 | 0.000 | 228 | 15.8 |
| 11.8 | 0.000 | 0.000 | 0.000 | 0.002 | 0.000 | 50.3 | 3.47 |
| 22.6 | 0.000 | 0.002 | 0.000 | 0.000 | 0.000 | 106 | 0.688 |
| 22.8 | 0.000 | 0.169 | 0.000 | 0.000 | 0.000 | 520 | 3.37 |
| 23.0 | 0.000 | 2.804 | 0.000 | 0.000 | 0.000 | 1380 | 8.91 |
| 23.2 | 0.000 | 7.847 | 0.000 | 0.000 | 0.000 | 1970 | 12.7 |
| 23.4 | 0.000 | 3.712 | 0.000 | 0.000 | 0.000 | 1520 | 9.82 |
| 23.6 | 0.000 | 0.297 | 0.000 | 0.000 | 0.000 | 632 | 4.09 |
| 23.8 | 0.000 | 0.004 | 0.000 | 0.000 | 0.000 | 142 | 0.921 |

The peaks at 1.5 keV are below. A peak's place in LAK is the energy that has the same share of the electrons above it.

| Phase | Binding energy (eV) | In LAK (eV) | Height (b/eV per atom) | Made of |
| --- | --- | --- | --- | --- |
| NaI | 0.6 ± <0.1 | 0.6 | 1230 | I p 100% |
| NaI | 1.8 ± <0.1 | 1.8 | 629 | I p 97% |
| NaI | 11.1 ± <0.1 | 11.1 | 1250 | I s 100% |
| NaI | 23.2 ± 0.2 | 23.4 | 1970 | Na p 100% |

### ZnI2, a competing phase

In r²SCAN, on a 3×3×3 mesh, the highest filled level is at 1.5536 eV. The settings and the last cycles are below, and then, as a sample of VASP's projections, those of the highest filled band at the first k-point. The atoms are 16 Zn, 32 I, in that order.

```
ENCUT = 500
ISMEAR = 0
SIGMA = 0.03
METAGGA = R2SCAN
LORBIT = 1
RWIGS = 1.22 1.39

       N       E                     dE             d eps       ncg     rms          rms(c)
DAV:   5    -0.961868792787E+03    0.50407E-04   -0.18805E-03  4912   0.222E-01    0.337E-01
DAV:   6    -0.961868819102E+03   -0.26315E-04   -0.13507E-04  2728   0.833E-02
   1 F= -.96186882E+03 E0= -.96186882E+03  d E =-.197673E-11

band   208 # energy    1.55358808 # occ.  2.00000000
ion      s     py     pz     px    dxy    dyz    dz2    dxz  x2-y2    tot
    1  0.000  0.000  0.000  0.000  0.002  0.000  0.000  0.000  0.000  0.003
    2  0.000  0.000  0.000  0.000  0.002  0.000  0.000  0.000  0.000  0.003
    3  0.000  0.000  0.000  0.000  0.002  0.000  0.000  0.000  0.000  0.003
    4  0.000  0.000  0.000  0.000  0.002  0.000  0.000  0.000  0.000  0.003
    5  0.000  0.000  0.000  0.000  0.002  0.000  0.000  0.000  0.000  0.003
    6  0.000  0.000  0.000  0.000  0.002  0.000  0.000  0.000  0.000  0.003
    7  0.000  0.000  0.000  0.000  0.002  0.000  0.000  0.000  0.000  0.003
    8  0.000  0.000  0.000  0.000  0.002  0.000  0.000  0.000  0.000  0.003
    9  0.000  0.000  0.000  0.000  0.002  0.000  0.000  0.000  0.000  0.003
   10  0.000  0.000  0.000  0.000  0.002  0.000  0.000  0.000  0.000  0.003
   11  0.000  0.000  0.000  0.000  0.002  0.000  0.000  0.000  0.000  0.003
   12  0.000  0.000  0.000  0.000  0.002  0.000  0.000  0.000  0.000  0.003
   13  0.000  0.000  0.000  0.000  0.002  0.000  0.000  0.000  0.000  0.003
   14  0.000  0.000  0.000  0.000  0.002  0.000  0.000  0.000  0.000  0.003
   15  0.000  0.000  0.000  0.000  0.002  0.000  0.000  0.000  0.000  0.003
   16  0.000  0.000  0.000  0.000  0.002  0.000  0.000  0.000  0.000  0.003
   17  0.000  0.000  0.020  0.001  0.000  0.000  0.000  0.000  0.000  0.020
   18  0.000  0.001  0.020  0.000  0.000  0.000  0.000  0.000  0.000  0.020
   19  0.000  0.001  0.020  0.000  0.000  0.000  0.000  0.000  0.000  0.020
   20  0.000  0.000  0.020  0.001  0.000  0.000  0.000  0.000  0.000  0.020
   21  0.000  0.000  0.020  0.001  0.000  0.000  0.000  0.000  0.000  0.020
   22  0.000  0.001  0.020  0.000  0.000  0.000  0.000  0.000  0.000  0.020
   23  0.000  0.001  0.020  0.000  0.000  0.000  0.000  0.000  0.000  0.020
   24  0.000  0.000  0.020  0.001  0.000  0.000  0.000  0.000  0.000  0.020
   25  0.000  0.000  0.020  0.001  0.000  0.000  0.000  0.000  0.000  0.020
   26  0.000  0.001  0.020  0.000  0.000  0.000  0.000  0.000  0.000  0.020
   27  0.000  0.001  0.020  0.000  0.000  0.000  0.000  0.000  0.000  0.020
   28  0.000  0.000  0.020  0.001  0.000  0.000  0.000  0.000  0.000  0.020
   29  0.000  0.000  0.020  0.001  0.000  0.000  0.000  0.000  0.000  0.020
   30  0.000  0.001  0.020  0.000  0.000  0.000  0.000  0.000  0.000  0.020
   31  0.000  0.001  0.020  0.000  0.000  0.000  0.000  0.000  0.000  0.020
   32  0.000  0.000  0.020  0.001  0.000  0.000  0.000  0.000  0.000  0.020
   33  0.000  0.002  0.021  0.000  0.000  0.000  0.000  0.000  0.000  0.023
   34  0.000  0.000  0.021  0.002  0.000  0.000  0.000  0.000  0.000  0.023
   35  0.000  0.000  0.021  0.002  0.000  0.000  0.000  0.000  0.000  0.023
   36  0.000  0.002  0.021  0.000  0.000  0.000  0.000  0.000  0.000  0.023
   37  0.000  0.002  0.021  0.000  0.000  0.000  0.000  0.000  0.000  0.023
   38  0.000  0.000  0.021  0.002  0.000  0.000  0.000  0.000  0.000  0.023
   39  0.000  0.000  0.021  0.002  0.000  0.000  0.000  0.000  0.000  0.023
   40  0.000  0.002  0.021  0.000  0.000  0.000  0.000  0.000  0.000  0.023
   41  0.000  0.000  0.015  0.000  0.000  0.000  0.000  0.000  0.000  0.015
   42  0.000  0.000  0.015  0.000  0.000  0.000  0.000  0.000  0.000  0.015
   43  0.000  0.000  0.015  0.000  0.000  0.000  0.000  0.000  0.000  0.015
   44  0.000  0.000  0.015  0.000  0.000  0.000  0.000  0.000  0.000  0.015
   45  0.000  0.000  0.015  0.000  0.000  0.000  0.000  0.000  0.000  0.015
   46  0.000  0.000  0.015  0.000  0.000  0.000  0.000  0.000  0.000  0.015
   47  0.000  0.000  0.015  0.000  0.000  0.000  0.000  0.000  0.000  0.015
   48  0.000  0.000  0.015  0.000  0.000  0.000  0.000  0.000  0.000  0.015
tot    0.001  0.013  0.604  0.013  0.039  0.001  0.000  0.001  0.001  0.672
```

In LAK, on a 3×3×3 mesh, the highest filled level is at 1.7491 eV. The settings and the last cycles are below, and then, as a sample of VASP's projections, those of the highest filled band at the first k-point. The atoms are 16 Zn, 32 I, in that order.

```
ENCUT = 500
ISMEAR = 0
SIGMA = 0.03
METAGGA = LAK
LORBIT = 1
RWIGS = 1.22 1.39

       N       E                     dE             d eps       ncg     rms          rms(c)
DAV:   6     0.127551506460E+04   -0.89885E-03   -0.31597E-03  4088   0.177E-01    0.833E-02
DAV:   7     0.127551506186E+04   -0.27408E-05   -0.26608E-04  3312   0.705E-02
   1 F= 0.12755151E+04 E0= 0.12755151E+04  d E =-.504354E-18

band   208 # energy    1.74912583 # occ.  2.00000000
ion      s     py     pz     px    dxy    dyz    dz2    dxz  x2-y2    tot
    1  0.000  0.000  0.000  0.000  0.002  0.000  0.000  0.000  0.000  0.003
    2  0.000  0.000  0.000  0.000  0.002  0.000  0.000  0.000  0.000  0.003
    3  0.000  0.000  0.000  0.000  0.002  0.000  0.000  0.000  0.000  0.003
    4  0.000  0.000  0.000  0.000  0.002  0.000  0.000  0.000  0.000  0.003
    5  0.000  0.000  0.000  0.000  0.002  0.000  0.000  0.000  0.000  0.003
    6  0.000  0.000  0.000  0.000  0.002  0.000  0.000  0.000  0.000  0.003
    7  0.000  0.000  0.000  0.000  0.002  0.000  0.000  0.000  0.000  0.003
    8  0.000  0.000  0.000  0.000  0.002  0.000  0.000  0.000  0.000  0.003
    9  0.000  0.000  0.000  0.000  0.002  0.000  0.000  0.000  0.000  0.003
   10  0.000  0.000  0.000  0.000  0.002  0.000  0.000  0.000  0.000  0.003
   11  0.000  0.000  0.000  0.000  0.002  0.000  0.000  0.000  0.000  0.003
   12  0.000  0.000  0.000  0.000  0.002  0.000  0.000  0.000  0.000  0.003
   13  0.000  0.000  0.000  0.000  0.002  0.000  0.000  0.000  0.000  0.003
   14  0.000  0.000  0.000  0.000  0.002  0.000  0.000  0.000  0.000  0.003
   15  0.000  0.000  0.000  0.000  0.002  0.000  0.000  0.000  0.000  0.003
   16  0.000  0.000  0.000  0.000  0.002  0.000  0.000  0.000  0.000  0.003
   17  0.000  0.000  0.020  0.001  0.000  0.000  0.000  0.000  0.000  0.020
   18  0.000  0.001  0.020  0.000  0.000  0.000  0.000  0.000  0.000  0.020
   19  0.000  0.001  0.020  0.000  0.000  0.000  0.000  0.000  0.000  0.020
   20  0.000  0.000  0.020  0.001  0.000  0.000  0.000  0.000  0.000  0.020
   21  0.000  0.000  0.020  0.001  0.000  0.000  0.000  0.000  0.000  0.020
   22  0.000  0.001  0.020  0.000  0.000  0.000  0.000  0.000  0.000  0.020
   23  0.000  0.001  0.020  0.000  0.000  0.000  0.000  0.000  0.000  0.020
   24  0.000  0.000  0.020  0.001  0.000  0.000  0.000  0.000  0.000  0.020
   25  0.000  0.000  0.020  0.001  0.000  0.000  0.000  0.000  0.000  0.020
   26  0.000  0.001  0.020  0.000  0.000  0.000  0.000  0.000  0.000  0.020
   27  0.000  0.001  0.020  0.000  0.000  0.000  0.000  0.000  0.000  0.020
   28  0.000  0.000  0.020  0.001  0.000  0.000  0.000  0.000  0.000  0.020
   29  0.000  0.000  0.020  0.001  0.000  0.000  0.000  0.000  0.000  0.020
   30  0.000  0.001  0.020  0.000  0.000  0.000  0.000  0.000  0.000  0.020
   31  0.000  0.001  0.020  0.000  0.000  0.000  0.000  0.000  0.000  0.020
   32  0.000  0.000  0.020  0.001  0.000  0.000  0.000  0.000  0.000  0.020
   33  0.000  0.002  0.020  0.000  0.000  0.000  0.000  0.000  0.000  0.022
   34  0.000  0.000  0.020  0.002  0.000  0.000  0.000  0.000  0.000  0.022
   35  0.000  0.000  0.020  0.002  0.000  0.000  0.000  0.000  0.000  0.022
   36  0.000  0.002  0.020  0.000  0.000  0.000  0.000  0.000  0.000  0.022
   37  0.000  0.002  0.020  0.000  0.000  0.000  0.000  0.000  0.000  0.022
   38  0.000  0.000  0.020  0.002  0.000  0.000  0.000  0.000  0.000  0.022
   39  0.000  0.000  0.020  0.002  0.000  0.000  0.000  0.000  0.000  0.022
   40  0.000  0.002  0.020  0.000  0.000  0.000  0.000  0.000  0.000  0.022
   41  0.000  0.000  0.015  0.000  0.000  0.000  0.000  0.000  0.000  0.015
   42  0.000  0.000  0.015  0.000  0.000  0.000  0.000  0.000  0.000  0.015
   43  0.000  0.000  0.015  0.000  0.000  0.000  0.000  0.000  0.000  0.015
   44  0.000  0.000  0.015  0.000  0.000  0.000  0.000  0.000  0.000  0.015
   45  0.000  0.000  0.015  0.000  0.000  0.000  0.000  0.000  0.000  0.015
   46  0.000  0.000  0.015  0.000  0.000  0.000  0.000  0.000  0.000  0.015
   47  0.000  0.000  0.015  0.000  0.000  0.000  0.000  0.000  0.000  0.015
   48  0.000  0.000  0.015  0.000  0.000  0.000  0.000  0.000  0.000  0.015
tot    0.001  0.012  0.601  0.012  0.040  0.001  0.000  0.001  0.001  0.669
```

The filled states of r²SCAN, per eV and atom, summed from VASP's projections with a Gaussian of standard deviation 0.15 eV, and the two spectra in barns per eV and atom, are below. Rows with next to no filled states are left out.

| Binding energy (eV) | Zn s | Zn p | Zn d | I s | I p | I d | At 1.5 keV | At 6 keV |
| --- | --- | --- | --- | --- | --- | --- | --- | --- |
| -0.4 | 0.000 | 0.000 | 0.000 | 0.000 | 0.001 | 0.000 | 33.2 | 1.49 |
| -0.2 | 0.000 | 0.000 | 0.002 | 0.000 | 0.036 | 0.000 | 138 | 6.24 |
| 0.0 | 0.000 | 0.001 | 0.012 | 0.000 | 0.251 | 0.000 | 363 | 16.4 |
| 0.2 | 0.001 | 0.004 | 0.026 | 0.001 | 0.601 | 0.000 | 644 | 29.1 |
| 0.4 | 0.001 | 0.009 | 0.032 | 0.002 | 0.761 | 0.000 | 862 | 38.9 |
| 0.6 | 0.002 | 0.016 | 0.039 | 0.003 | 0.837 | 0.000 | 974 | 43.8 |
| 0.8 | 0.002 | 0.024 | 0.043 | 0.004 | 0.836 | 0.001 | 1000 | 44.7 |
| 1.0 | 0.003 | 0.031 | 0.043 | 0.005 | 0.779 | 0.001 | 976 | 43.3 |
| 1.2 | 0.003 | 0.038 | 0.043 | 0.005 | 0.745 | 0.001 | 923 | 40.8 |
| 1.4 | 0.004 | 0.042 | 0.043 | 0.005 | 0.688 | 0.001 | 838 | 36.8 |
| 1.6 | 0.004 | 0.038 | 0.034 | 0.004 | 0.519 | 0.001 | 739 | 32.3 |
| 1.8 | 0.006 | 0.044 | 0.032 | 0.006 | 0.503 | 0.001 | 683 | 29.8 |
| 2.0 | 0.006 | 0.047 | 0.032 | 0.007 | 0.524 | 0.001 | 664 | 29 |
| 2.2 | 0.006 | 0.042 | 0.030 | 0.006 | 0.473 | 0.001 | 644 | 28.1 |
| 2.4 | 0.007 | 0.045 | 0.033 | 0.005 | 0.494 | 0.001 | 602 | 26.2 |
| 2.6 | 0.007 | 0.041 | 0.029 | 0.004 | 0.436 | 0.000 | 481 | 20.9 |
| 2.8 | 0.003 | 0.017 | 0.012 | 0.002 | 0.177 | 0.000 | 282 | 12.2 |
| 3.0 | 0.000 | 0.002 | 0.001 | 0.000 | 0.020 | 0.000 | 119 | 5.25 |
| 3.2 | 0.004 | 0.000 | 0.000 | 0.002 | 0.012 | 0.000 | 76.3 | 3.64 |
| 3.4 | 0.028 | 0.001 | 0.003 | 0.012 | 0.072 | 0.000 | 124 | 6.1 |
| 3.6 | 0.047 | 0.002 | 0.005 | 0.019 | 0.119 | 0.001 | 192 | 9.4 |
| 3.8 | 0.056 | 0.002 | 0.009 | 0.015 | 0.125 | 0.001 | 258 | 12.5 |
| 4.0 | 0.098 | 0.003 | 0.019 | 0.020 | 0.194 | 0.003 | 323 | 15.5 |
| 4.2 | 0.106 | 0.004 | 0.021 | 0.017 | 0.198 | 0.004 | 359 | 17.1 |
| 4.4 | 0.123 | 0.004 | 0.021 | 0.013 | 0.221 | 0.004 | 329 | 15.6 |
| 4.6 | 0.069 | 0.003 | 0.011 | 0.006 | 0.123 | 0.002 | 220 | 10.4 |
| 4.8 | 0.010 | 0.000 | 0.002 | 0.001 | 0.018 | 0.000 | 94.2 | 4.47 |
| 5.0 | 0.000 | 0.000 | 0.000 | 0.000 | 0.001 | 0.000 | 24.1 | 1.14 |
| 5.6 | 0.000 | 0.000 | 0.004 | 0.000 | 0.000 | 0.000 | 282 | 1.58 |
| 5.8 | 0.000 | 0.000 | 0.239 | 0.002 | 0.002 | 0.000 | 1290 | 7.25 |
| 6.0 | 0.001 | 0.000 | 2.668 | 0.016 | 0.023 | 0.001 | 3340 | 19 |
| 6.2 | 0.006 | 0.000 | 6.708 | 0.028 | 0.093 | 0.003 | 4990 | 28.7 |
| 6.4 | 0.006 | 0.000 | 4.794 | 0.011 | 0.106 | 0.005 | 4340 | 25.4 |
| 6.6 | 0.001 | 0.000 | 1.014 | 0.001 | 0.029 | 0.001 | 2210 | 13.1 |
| 6.8 | 0.000 | 0.000 | 0.050 | 0.000 | 0.002 | 0.000 | 657 | 3.95 |
| 7.0 | 0.000 | 0.000 | 0.000 | 0.000 | 0.000 | 0.000 | 112 | 0.684 |
| 11.4 | 0.000 | 0.000 | 0.000 | 0.017 | 0.000 | 0.000 | 205 | 13.8 |
| 11.6 | 0.000 | 0.004 | 0.007 | 0.322 | 0.001 | 0.000 | 653 | 44.1 |
| 11.8 | 0.005 | 0.015 | 0.029 | 1.311 | 0.003 | 0.000 | 1230 | 83.1 |
| 12.0 | 0.015 | 0.016 | 0.029 | 1.568 | 0.004 | 0.000 | 1440 | 97.6 |
| 12.2 | 0.020 | 0.007 | 0.012 | 0.941 | 0.003 | 0.000 | 1130 | 76.8 |
| 12.4 | 0.016 | 0.002 | 0.003 | 0.446 | 0.002 | 0.000 | 651 | 44.3 |
| 12.6 | 0.007 | 0.000 | 0.000 | 0.158 | 0.001 | 0.000 | 289 | 19.7 |
| 12.8 | 0.001 | 0.000 | 0.000 | 0.022 | 0.000 | 0.000 | 95.3 | 6.51 |
| 13.0 | 0.000 | 0.000 | 0.000 | 0.001 | 0.000 | 0.000 | 21.3 | 1.46 |

The peaks at 1.5 keV are below. A peak's place in LAK is the energy that has the same share of the electrons above it.

| Phase | Binding energy (eV) | In LAK (eV) | Height (b/eV per atom) | Made of |
| --- | --- | --- | --- | --- |
| ZnI2 | 0.8 ± <0.1 | 0.8 | 1000 | I p 93% |
| ZnI2 | 4.2 ± <0.1 | 4.2 | 359 | I p 61%, Zn s 27% |
| ZnI2 | 6.2 ± <0.1 | 6.2 | 4990 | Zn d 98% |
| ZnI2 | 12.0 ± <0.1 | 12.0 | 1440 | I s 97% |

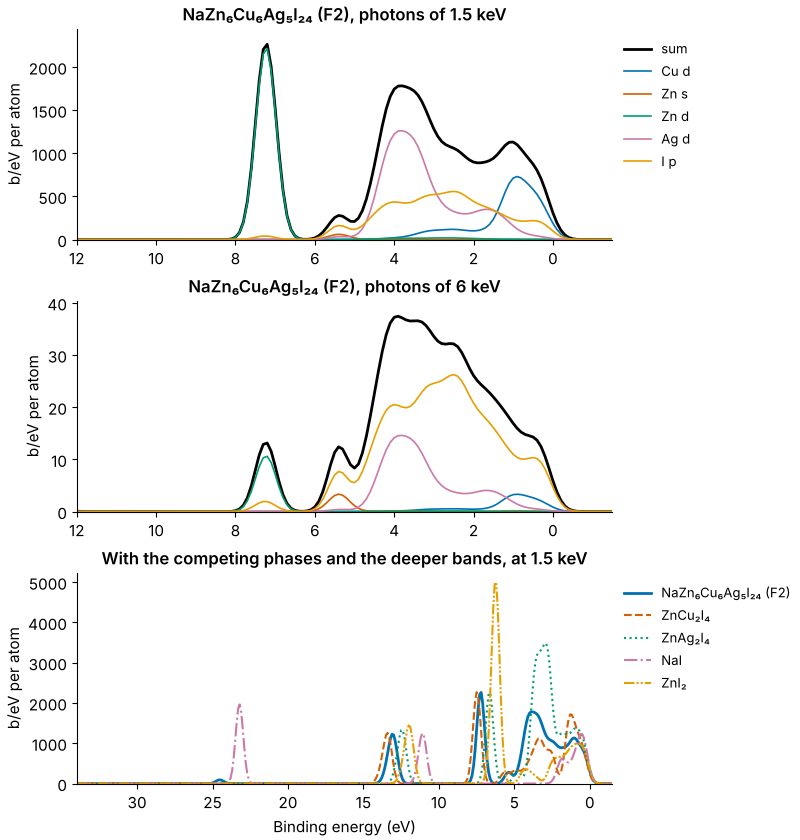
The valence photoemission of NaZn6Cu6Ag5I24 (F2) in r²SCAN without spin–orbit coupling, by orbital at two photon energies, and beside its competing phases. Each crystal's energies are counted from its own valence top, or Fermi level if it has no gap, and lines are drawn 0.6 eV wide. The first two panels are scaled to the upper band, so a deeper peak may run off them.


Each is the whole time from the start to the converged result. Like runs can differ several times over from one machine to another.

```
```

## X-ray absorption at the K edges of NaZn6Cu6Ag5I24, polymorph F2

At a K edge an X-ray lifts a 1s electron into the empty states that have p character at the same atom. The edge's place follows the atom's charge, and its shape the neighbours' arrangement, so it is a fingerprint of the site that needs no long-range order. An electron-loss spectrum at small angles has the same shape.

The hole pulls those states down, so it is put in. For each absorbing site a supercell is converged in r²SCAN at a cutoff of 450 eV, with the atoms held and one electron taken from that atom's 1s shell. With that density held, many more bands are found on a mesh at least as fine, and VASP sums the dipole transitions into the imaginary permittivity ε₂. It prints that multiplied by the factor CH_AMPLIFICATION, and the cross-section is σ = ωε₂V/c, with V the supercell's volume.

A transition's energy is the cost of making the hole, plus the empty level's own energy, which in a metal is counted from the Fermi level. That holds a constant of the absorber's PAW file, so only differences between crystals have meaning. The absorbing atom can have a fuller PAW file than the others, with its hole or without, so one supercell's energy and count of electrons can differ from one absorbing element to the next. The holes are made on sites that are picked to differ in the ground state's core levels and in neighbours, and each stands for the sites that are most like it in both. Quadrupole transitions, spin–orbit coupling, vibrations, multiplets and the hole's lifetime are left out.

Orderings of polymorph F2: F2-51, P1, 42 atoms, standing for orderings with 48% of the polymorph's weight at 300 K; F2-199, P1, 42 atoms, standing for orderings with 31% of the polymorph's weight at 300 K.

For reference, ZnCu2I4, ZnAg2I4, NaI and ZnI2 are relaxed in the same way and put through the same calculation. They made up the lowest mixture of competing phases at 0 K in the learned potential of the structure search. DFT may favour another mixture, so a sample that split could hold other phases, with other spectra.

### NaZn6Cu6Ag5I24, polymorph F2, ordering F2-51

Within 0.02 Å its space group is P1, and its cell of 42 atoms has these vectors in Å, which fix x, y and z: a₁ = (11.4365, 0.0108, -0.0278); a₂ = (-3.2698, 10.9469, -0.0068); a₃ = (-3.2835, -4.3921, 11.0082). Each atom's number in VASP's tables for this cell (a supercell has its own), its site and its fractional coordinates are:

(This output is printed above, under “Field gradients at the nuclei of NaZn6Cu6Ag5I24, polymorph F2”.)

(This table is printed above, under “NMR shieldings of NaZn6Cu6Ag5I24, polymorph F2”.)

Its holes are made in a supercell of 42 atoms, in which a hole's images lie at least 11.4 Å away. The electron leaves the cell, whose charge a uniform background cancels.

With this electronic permittivity, from r²SCAN for independent particles, the images' energy is 0.374 eV.

```
  frequency dependent      REAL DIELECTRIC FUNCTION (independent particle, no local field effects) density-density
     E(ev)        X           Y           Z
  ------------------------------------------------
    0.000000    4.980887    4.970418    4.979546
```

Only the diagonal is shown and used.

A hole in Na1's 1s shell, on a 2×2×2 mesh. The settings with the hole are below, and then the last cycles without it and with it.

(This output is printed above, under “Core-level photoemission of NaZn6Cu6Ag5I24, polymorph F2”.)

The transitions use 960 bands on a 3×3×3 mesh, and are amplified 40000 times. These are VASP's rows round the strongest, with the energy in eV on its own scale and ε₂ along xx, yy and zz, cut of the off-diagonal columns, which aren't used:

```
   1040.278096787375      0.149932990254      0.245713918062      0.166332389188
   1040.303461470830      0.154090799994      0.213694968221      0.162027505380
   1040.328826154286      0.150436559827      0.160446314871      0.161829683926
   1040.354190837741      0.154227820634      0.135794813214      0.170038267004
   1040.379555521196      0.183492440477      0.166429280559      0.199384800510
   1040.404920204651      0.232934232648      0.224328616565      0.242614488987
   1040.430284888107      0.268949247466      0.252707370615      0.256958194536
   1040.455649571562      0.262756762586      0.226943471556      0.217130622964
   1040.481014255017      0.226815485475      0.180195931180      0.153556839684
   1040.506378938473      0.205969801946      0.168592841061      0.121825319968
   1040.531743621928      0.214307735730      0.198765723795      0.134278707882
   1040.557108305383      0.227465796334      0.223881894605      0.151553585843
   1040.582472988839      0.234717908749      0.218732735566      0.143154945121
```

In the strongest row the mean of xx, yy and zz is 0.26, so before any further broadening σ = 1040.4 eV × (0.26/40000) × 1377 Å³/(ħc = 1973.3 eV Å) = 0.471 Mb, as 1 Å² is 100 Mb. The table's scale differs from the bands' by a constant, and on theirs that row is at 6.68 eV.

With the PAW file's arbitrary constant, the hole changes the energy by (-1023.121) − (-838.802) = -184.319 eV, and the lowest empty level is at 4.702 eV. So on the scale with that constant, which isn't the photon's energy, the transitions begin at -179.616 eV. This site stands for Na1.

A hole in Cu4's 1s shell, on a 2×2×2 mesh. The settings with the hole are below, and then the last cycles without it and with it.

```
ENCUT = 450
LREAL = Auto
NBANDS = 189
ISMEAR = 0
SIGMA = 0.03
METAGGA = R2SCAN
ICORELEVEL = 2
CLNT = 2
CLN = 1
CLL = 0
CLZ = 1
NELECT = 362.0

       N       E                     dE             d eps       ncg     rms          rms(c)
DAV:   8    -0.838830453091E+03   -0.65013E-04   -0.57107E-04  4320   0.250E-01    0.604E-02
DAV:   9    -0.838830460601E+03   -0.75105E-05   -0.13863E-04  2355   0.147E-01
   1 F= -.83883046E+03 E0= -.83883046E+03  d E =-.302193E-13
the core state eigenenergies are
   2-  1s  -8905.1835  2s  -1075.5141  2p   -931.1688  3s   -115.7987  3p    -72.4475

       N       E                     dE             d eps       ncg     rms          rms(c)
DAV:  16    -0.897768730134E+03   -0.10227E-03   -0.91840E-04  3585   0.114E-01    0.103E-01
DAV:  17    -0.897768719246E+03    0.10888E-04   -0.16226E-04  2565   0.883E-02
   1 F= -.89776872E+03 E0= -.89776872E+03  d E =-.113643E-14
```

The transitions use 960 bands on a 3×3×3 mesh, and are amplified 3e+06 times. These are VASP's rows round the strongest, with the energy in eV on its own scale and ε₂ along xx, yy and zz, cut of the off-diagonal columns, which aren't used:

```
   8858.911609900902      0.456748996933      0.300374800141      0.331686426308
   8858.935491706019      0.422795003187      0.253421437329      0.313922406541
   8858.959373511136      0.403642008880      0.229373667108      0.329533062066
   8858.983255316252      0.419180865279      0.265694872305      0.390153267905
   8859.007137121371      0.482873998854      0.352793698118      0.453822786193
   8859.031018926487      0.559588092022      0.448446111470      0.477699550924
   8859.054900731604      0.564386375600      0.505836343877      0.472653974213
   8859.078782536721      0.474978566700      0.504053539469      0.479448601306
   8859.102664341839      0.372693985967      0.473894056135      0.511159076299
   8859.126546146956      0.338529310566      0.466140594418      0.548713839785
   8859.150427952072      0.375372771959      0.489334599770      0.570094118054
   8859.174309757189      0.428966305705      0.509447481358      0.576731790909
   8859.198191562307      0.442796736853      0.494107134223      0.580939995161
```

In the strongest row the mean of xx, yy and zz is 0.514, so before any further broadening σ = 8859.1 eV × (0.514/3e+06) × 1377 Å³/(ħc = 1973.3 eV Å) = 0.106 Mb, as 1 Å² is 100 Mb. The table's scale differs from the bands' by a constant, and on theirs that row is at 8.61 eV.

With the PAW file's arbitrary constant, the hole changes the energy by (-897.769) − (-838.830) = -58.938 eV, and the lowest empty level is at 4.888 eV. So on the scale with that constant, which isn't the photon's energy, the transitions begin at -54.051 eV. This site stands for Cu1, Cu2, Cu3, Cu4, Cu5, Cu6.

A hole in Zn3's 1s shell, on a 2×2×2 mesh. The settings with the hole are below, and then the last cycles without it and with it.

```
ENCUT = 450
LREAL = Auto
NBANDS = 189
ISMEAR = 0
SIGMA = 0.03
METAGGA = R2SCAN
ICORELEVEL = 2
CLNT = 3
CLN = 1
CLL = 0
CLZ = 1
NELECT = 362.0

       N       E                     dE             d eps       ncg     rms          rms(c)
DAV:   8    -0.838820072796E+03   -0.52170E-04   -0.42436E-04  3735   0.219E-01    0.455E-02
DAV:   9    -0.838820049284E+03    0.23512E-04   -0.24934E-04  2580   0.266E-01
   1 F= -.83882005E+03 E0= -.83882005E+03  d E =-.294256E-14
the core state eigenenergies are
   8-  1s  -9582.6209  2s  -1172.7247  2p  -1019.6448  3s   -131.4705  3p    -84.8630

       N       E                     dE             d eps       ncg     rms          rms(c)
DAV:  13    -0.935958445062E+03   -0.40950E-04   -0.68299E-04  4125   0.249E-01    0.103E-01
DAV:  14    -0.935958464213E+03   -0.19151E-04   -0.14678E-04  2595   0.104E-01
   1 F= -.93595846E+03 E0= -.93595846E+03  d E =-.266400E-12
```

The transitions use 960 bands on a 3×3×3 mesh, and are amplified 4e+06 times. These are VASP's rows round the strongest, with the energy in eV on its own scale and ε₂ along xx, yy and zz, cut of the off-diagonal columns, which aren't used:

```
   9531.162545818472      0.260584546701      0.487960332920      0.983041378559
   9531.186631043831      0.243702555825      0.574986139705      1.207199759211
   9531.210716269190      0.329216029901      0.910336782127      1.780658325924
   9531.234801494549      0.582325208697      1.632750704619      2.629024312949
   9531.258886719908      1.060059371980      2.701904032618      3.237157876006
   9531.282971945267      1.717664805809      3.791539812927      3.202442536044
   9531.307057170627      2.286267242313      4.421456886431      2.789411159129
   9531.331142395988      2.483761629258      4.189250394150      2.480452909167
   9531.355227621347      2.484457392269      3.158424140404      2.343858878475
   9531.379312846706      2.721278805401      1.998053302910      2.131711008594
   9531.403398072065      3.112735496573      1.270102851537      1.705645716559
   9531.427483297424      3.146471496125      0.952563036989      1.147973571881
   9531.451568522783      2.637120826948      0.811836436240      0.634213902804
```

In the strongest row the mean of xx, yy and zz is 3.17, so before any further broadening σ = 9531.3 eV × (3.17/4e+06) × 1377 Å³/(ħc = 1973.3 eV Å) = 0.526 Mb, as 1 Å² is 100 Mb. The table's scale differs from the bands' by a constant, and on theirs that row is at 6.36 eV.

With the PAW file's arbitrary constant, the hole changes the energy by (-935.958) − (-838.820) = -97.138 eV, and the lowest empty level is at 4.200 eV. So on the scale with that constant, which isn't the photon's energy, the transitions begin at -92.938 eV. This site stands for Zn1, Zn2, Zn3, Zn4, Zn5, Zn6.

A hole in Ag1's 1s shell, on a 2×2×2 mesh. The settings with the hole are below, and then the last cycles without it and with it.

```
ENCUT = 450
LREAL = Auto
NBANDS = 193
ISMEAR = 0
SIGMA = 0.03
NELECT = 370.0
METAGGA = R2SCAN
ICORELEVEL = 2
CLNT = 4
CLN = 1
CLL = 0
CLZ = 1

       N       E                     dE             d eps       ncg     rms          rms(c)
DAV:  11    -0.836698247972E+03   -0.26179E-04   -0.68928E-04  4080   0.184E-01    0.201E-02
DAV:  12    -0.836698247818E+03    0.15335E-06   -0.81308E-05  2520   0.769E-02
   1 F= -.83669825E+03 E0= -.83669825E+03  d E =-.195247E-50
the core state eigenenergies are
  14-  1s -25428.0166  2s  -3761.4839  2p  -3379.1481  3s   -694.2788  3p   -567.4468
       3d   -367.3812

       N       E                     dE             d eps       ncg     rms          rms(c)
DAV:  13    -0.825573229902E+03   -0.14732E-03   -0.10173E-03  4230   0.173E-01    0.121E-01
DAV:  14    -0.825573241586E+03   -0.11684E-04   -0.61069E-05  2100   0.430E-02
   1 F= -.82557324E+03 E0= -.82557324E+03  d E =-.759880E-33
```

The transitions use 960 bands on a 3×3×3 mesh, and are amplified 2e+07 times. These are VASP's rows round the strongest, with the energy in eV on its own scale and ε₂ along xx, yy and zz, cut of the off-diagonal columns, which aren't used:

```
  25328.123933895164      0.020781161299      0.017282534743      0.019290950033
  25328.149493712277      0.031330583865      0.028212962765      0.044448410475
  25328.175053529394      0.036665712400      0.041086088891      0.104304113763
  25328.200613346511      0.047428637878      0.064559589706      0.214009523249
  25328.226173163628      0.081691415982      0.106143052369      0.358606030975
  25328.251732980742      0.137714675342      0.155341103820      0.478119345803
  25328.277292797859      0.190024120909      0.191383041208      0.497214162468
  25328.302852614976      0.214272221489      0.202168860129      0.411140152892
  25328.328412432093      0.210834016422      0.190421368802      0.307144684786
  25328.353972249210      0.202763157932      0.184196134613      0.265564496162
  25328.379532066323      0.209285875089      0.222583067606      0.290596082661
  25328.405091883440      0.226956270043      0.291009221879      0.319538983323
  25328.430651700557      0.243243402995      0.328409235548      0.296938993420
```

In the strongest row the mean of xx, yy and zz is 0.293, so before any further broadening σ = 25328.3 eV × (0.293/2e+07) × 1377 Å³/(ħc = 1973.3 eV Å) = 0.0259 Mb, as 1 Å² is 100 Mb. The table's scale differs from the bands' by a constant, and on theirs that row is at 6.56 eV.

With the PAW file's arbitrary constant, the hole changes the energy by (-825.573) − (-836.698) = 11.125 eV, and the lowest empty level is at 4.872 eV. So on the scale with that constant, which isn't the photon's energy, the transitions begin at 15.997 eV. This site stands for Ag1, Ag2, Ag3, Ag4, Ag5.

A hole in I1's 1s shell, on a 2×2×2 mesh. The settings with the hole are below, and then the last cycles without it and with it.

```
ENCUT = 450
LREAL = Auto
NBANDS = 189
ISMEAR = 0
SIGMA = 0.03
METAGGA = R2SCAN
ICORELEVEL = 2
CLNT = 5
CLN = 1
CLL = 0
CLZ = 1
NELECT = 362.0

       N       E                     dE             d eps       ncg     rms          rms(c)
DAV:   8    -0.838827966343E+03   -0.90180E-04   -0.67937E-04  3855   0.345E-01    0.675E-02
DAV:   9    -0.838827936621E+03    0.29722E-04   -0.24515E-04  2520   0.231E-01
   1 F= -.83882794E+03 E0= -.83882794E+03  d E =-.188288E-13
the core state eigenenergies are
  19-  1s -33095.8307  2s  -5134.1399  2p  -4613.7918  3s  -1041.6499  3p   -871.8418
       3d   -617.7593  4s   -181.5373  4p   -127.7577  4d    -48.6920

       N       E                     dE             d eps       ncg     rms          rms(c)
DAV:  13    -0.252068326737E+03   -0.64568E-04   -0.11997E-03  4680   0.288E-01    0.170E-01
DAV:  14    -0.252068332370E+03   -0.56324E-05   -0.13236E-04  2715   0.108E-01
   1 F= -.25206833E+03 E0= -.25206833E+03  d E =-.203236E-16
```

The transitions use 960 bands on a 3×3×3 mesh, and are amplified 4e+07 times. These are VASP's rows round the strongest, with the energy in eV on its own scale and ε₂ along xx, yy and zz, cut of the off-diagonal columns, which aren't used:

```
  32981.404917083259      0.000192775823      0.123820472978      0.000488483974
  32981.429583535792      0.000553385892      0.361904759208      0.001734737406
  32981.454249988332      0.001261794167      0.788539819104      0.004718800331
  32981.478916440872      0.002689882208      1.389078721171      0.010703691625
  32981.503582893412      0.005446682336      2.121596191704      0.020967422864
  32981.528249345945      0.008863335641      2.777633936325      0.032836417611
  32981.552915798486      0.010034972318      2.820089657055      0.036742277984
  32981.577582251026      0.007409344387      2.002298900554      0.027321916467
  32981.602248703566      0.003484318997      0.935136462579      0.013054180147
  32981.626915156099      0.001034693630      0.279160542409      0.003950643832
  32981.651581608639      0.000193342666      0.052600480560      0.000752433379
  32981.676248061180      0.000022687554      0.006219378882      0.000089881930
  32981.700914513720      0.000001679155      0.000464566942      0.000007039999
```

In the strongest row the mean of xx, yy and zz is 0.956, so before any further broadening σ = 32981.6 eV × (0.956/4e+07) × 1377 Å³/(ħc = 1973.3 eV Å) = 0.055 Mb, as 1 Å² is 100 Mb. The table's scale differs from the bands' by a constant, and on theirs that row is at 5.07 eV.

With the PAW file's arbitrary constant, the hole changes the energy by (-252.068) − (-838.828) = 586.760 eV, and the lowest empty level is at 4.791 eV. So on the scale with that constant, which isn't the photon's energy, the transitions begin at 591.551 eV. This site stands for I1, I8, I9, I12, I14, I19, I22.

A hole in I7's 1s shell, on a 2×2×2 mesh. The settings with the hole are below, and then the last cycles without it and with it.

```
ENCUT = 450
LREAL = Auto
NBANDS = 189
ISMEAR = 0
SIGMA = 0.03
METAGGA = R2SCAN
ICORELEVEL = 2
CLNT = 5
CLN = 1
CLL = 0
CLZ = 1
NELECT = 362.0

       N       E                     dE             d eps       ncg     rms          rms(c)
DAV:   8    -0.838826486793E+03   -0.93869E-04   -0.70119E-04  3885   0.347E-01    0.661E-02
DAV:   9    -0.838826452259E+03    0.34534E-04   -0.25917E-04  2520   0.248E-01
   1 F= -.83882645E+03 E0= -.83882645E+03  d E =-.314227E-13
the core state eigenenergies are
  19-  1s -33095.4557  2s  -5133.7776  2p  -4613.4283  3s  -1041.2981  3p   -871.4900
       3d   -617.4067  4s   -181.2027  4p   -127.4252  4d    -48.3676

       N       E                     dE             d eps       ncg     rms          rms(c)
DAV:  13    -0.252336896467E+03   -0.28806E-04   -0.88093E-04  4290   0.984E-02    0.352E-01
DAV:  14    -0.252336856102E+03    0.40365E-04   -0.27284E-05  2145   0.334E-02
   1 F= -.25233686E+03 E0= -.25233686E+03  d E =-.262635E-21
```

The transitions use 960 bands on a 3×3×3 mesh, and are amplified 4e+07 times. These are VASP's rows round the strongest, with the energy in eV on its own scale and ε₂ along xx, yy and zz, cut of the off-diagonal columns, which aren't used:

```
  32981.405511132427      0.003898562958      0.001788657731      0.001288538403
  32981.430176115638      0.021046738616      0.008640962752      0.005806708920
  32981.454841098857      0.100191373848      0.040661561602      0.027137648081
  32981.479506082076      0.321252144595      0.128471377949      0.085139013057
  32981.504171065295      0.734763708726      0.287425583406      0.188622494600
  32981.528836048514      1.272978175860      0.485199766935      0.314779950401
  32981.553501031733      1.685344785642      0.628302725249      0.403507498329
  32981.578166014951      1.627947894374      0.598330717041      0.381612292143
  32981.602830998170      1.084238323199      0.395488914919      0.251226187419
  32981.627495981389      0.478771103941      0.174033248711      0.110307442383
  32981.652160964608      0.137049122777      0.049761629901      0.031503032973
  32981.676825947827      0.025099602484      0.009115490015      0.005767131099
  32981.701490931038      0.002916185601      0.001060093084      0.000670447667
```

In the strongest row the mean of xx, yy and zz is 0.906, so before any further broadening σ = 32981.6 eV × (0.906/4e+07) × 1377 Å³/(ħc = 1973.3 eV Å) = 0.0521 Mb, as 1 Å² is 100 Mb. The table's scale differs from the bands' by a constant, and on theirs that row is at 5.07 eV.

With the PAW file's arbitrary constant, the hole changes the energy by (-252.337) − (-838.826) = 586.490 eV, and the lowest empty level is at 4.827 eV. So on the scale with that constant, which isn't the photon's energy, the transitions begin at 591.317 eV. This site stands for I7, I10, I13.

A hole in I16's 1s shell, on a 2×2×2 mesh. The settings with the hole are below, and then the last cycles without it and with it.

```
ENCUT = 450
LREAL = Auto
NBANDS = 189
ISMEAR = 0
SIGMA = 0.03
METAGGA = R2SCAN
ICORELEVEL = 2
CLNT = 5
CLN = 1
CLL = 0
CLZ = 1
NELECT = 362.0

       N       E                     dE             d eps       ncg     rms          rms(c)
DAV:   8    -0.838826599374E+03   -0.81319E-04   -0.59204E-04  3690   0.288E-01    0.703E-02
DAV:   9    -0.838826582405E+03    0.16969E-04   -0.25051E-04  2760   0.216E-01
   1 F= -.83882658E+03 E0= -.83882658E+03  d E =-.685729E-13
the core state eigenenergies are
  19-  1s -33095.5337  2s  -5133.8541  2p  -4613.5048  3s  -1041.3743  3p   -871.5661
       3d   -617.4829  4s   -181.2783  4p   -127.5007  4d    -48.4423

       N       E                     dE             d eps       ncg     rms          rms(c)
DAV:  16    -0.252243983064E+03    0.51422E-04   -0.81069E-04  4800   0.895E-02    0.678E-02
DAV:  17    -0.252244006541E+03   -0.23477E-04   -0.25631E-04  3135   0.421E-02
   1 F= -.25224401E+03 E0= -.25224401E+03  d E =-.320597E-19
```

The transitions use 960 bands on a 3×3×3 mesh, and are amplified 4e+07 times. These are VASP's rows round the strongest, with the energy in eV on its own scale and ε₂ along xx, yy and zz, cut of the off-diagonal columns, which aren't used:

```
  32981.433279040961      0.000889148228      0.015581398050      0.049486136496
  32981.457944784204      0.003542269805      0.060186032586      0.188535264598
  32981.482610527448      0.009593490278      0.155986645320      0.481389739033
  32981.507276270691      0.019178077517      0.291860848671      0.885356717589
  32981.531942013935      0.031597993025      0.437951413141      1.301568463506
  32981.556607757178      0.045760204468      0.569266183438      1.652771665417
  32981.581273500422      0.055583027821      0.628948175217      1.787518874281
  32981.605939243665      0.050958003121      0.540210749430      1.513148863266
  32981.630604986909      0.032324283538      0.329782655441      0.916619967158
  32981.655270730153      0.013477082916      0.134646247216      0.372984050843
  32981.679936473396      0.003594830761      0.035504561910      0.098233152887
  32981.704602216640      0.000604901142      0.005933964152      0.016413301914
  32981.729267959883      0.000063739669      0.000622673743      0.001721980568
```

In the strongest row the mean of xx, yy and zz is 0.824, so before any further broadening σ = 32981.6 eV × (0.824/4e+07) × 1377 Å³/(ħc = 1973.3 eV Å) = 0.0474 Mb, as 1 Å² is 100 Mb. The table's scale differs from the bands' by a constant, and on theirs that row is at 5.09 eV.

With the PAW file's arbitrary constant, the hole changes the energy by (-252.244) − (-838.827) = 586.583 eV, and the lowest empty level is at 4.823 eV. So on the scale with that constant, which isn't the photon's energy, the transitions begin at 591.406 eV. This site stands for I16.

A hole in I23's 1s shell, on a 2×2×2 mesh. The settings with the hole are below, and then the last cycles without it and with it.

```
ENCUT = 450
LREAL = Auto
NBANDS = 189
ISMEAR = 0
SIGMA = 0.03
METAGGA = R2SCAN
ICORELEVEL = 2
CLNT = 5
CLN = 1
CLL = 0
CLZ = 1
NELECT = 362.0

       N       E                     dE             d eps       ncg     rms          rms(c)
DAV:   8    -0.838827706159E+03   -0.84702E-04   -0.61865E-04  3720   0.323E-01    0.701E-02
DAV:   9    -0.838827683723E+03    0.22436E-04   -0.25107E-04  2730   0.222E-01
   1 F= -.83882768E+03 E0= -.83882768E+03  d E =-.129997E-13
the core state eigenenergies are
  19-  1s -33095.7677  2s  -5134.0791  2p  -4613.7308  3s  -1041.5904  3p   -871.7823
       3d   -617.6997  4s   -181.4800  4p   -127.7008  4d    -48.6364

       N       E                     dE             d eps       ncg     rms          rms(c)
DAV:  13    -0.252145885174E+03   -0.45573E-04   -0.94314E-04  4620   0.239E-01    0.179E-01
DAV:  14    -0.252145881022E+03    0.41524E-05   -0.95325E-05  2580   0.477E-02
   1 F= -.25214588E+03 E0= -.25214588E+03  d E =-.165870E-17
```

The transitions use 960 bands on a 3×3×3 mesh, and are amplified 4e+07 times. These are VASP's rows round the strongest, with the energy in eV on its own scale and ε₂ along xx, yy and zz, cut of the off-diagonal columns, which aren't used:

```
  32981.473940926786      0.108369912939      0.039451156056      0.031890120851
  32981.498607526388      0.274954596402      0.096730944175      0.077340732442
  32981.523274125997      0.527562283749      0.175695705824      0.138334968386
  32981.547940725599      0.856212886648      0.264103496979      0.206359219104
  32981.572607325208      1.262715166261      0.358648812170      0.283572109194
  32981.597273924810      1.631288199076      0.435305779662      0.351501626874
  32981.621940524419      1.649150103598      0.425589111403      0.348925015919
  32981.646607124021      1.176840659256      0.299676587587      0.247648075652
  32981.671273723630      0.557330791302      0.141444892143      0.117395161460
  32981.695940323232      0.169793834578      0.043127496253      0.035907337832
  32981.720606922841      0.032778061607      0.008344412479      0.006966903323
  32981.745273522443      0.004081824360      0.001022622858      0.000853209973
  32981.769940122053      0.001391323934      0.000153960293      0.000099334672
```

In the strongest row the mean of xx, yy and zz is 0.808, so before any further broadening σ = 32981.6 eV × (0.808/4e+07) × 1377 Å³/(ħc = 1973.3 eV Å) = 0.0465 Mb, as 1 Å² is 100 Mb. The table's scale differs from the bands' by a constant, and on theirs that row is at 5.13 eV.

With the PAW file's arbitrary constant, the hole changes the energy by (-252.146) − (-838.828) = 586.682 eV, and the lowest empty level is at 4.818 eV. So on the scale with that constant, which isn't the photon's energy, the transitions begin at 591.500 eV. This site stands for I3, I4, I5, I6, I11, I15, I17, I18, I23.

A hole in I24's 1s shell, on a 2×2×2 mesh. The settings with the hole are below, and then the last cycles without it and with it.

```
ENCUT = 450
LREAL = Auto
NBANDS = 189
ISMEAR = 0
SIGMA = 0.03
METAGGA = R2SCAN
ICORELEVEL = 2
CLNT = 5
CLN = 1
CLL = 0
CLZ = 1
NELECT = 362.0

       N       E                     dE             d eps       ncg     rms          rms(c)
DAV:   8    -0.838827105335E+03   -0.86602E-04   -0.61346E-04  3675   0.331E-01    0.694E-02
DAV:   9    -0.838827079451E+03    0.25884E-04   -0.24671E-04  2580   0.232E-01
   1 F= -.83882708E+03 E0= -.83882708E+03  d E =-.550306E-13
the core state eigenenergies are
  19-  1s -33095.7053  2s  -5134.0183  2p  -4613.6700  3s  -1041.5294  3p   -871.7213
       3d   -617.6388  4s   -181.4187  4p   -127.6396  4d    -48.5758

       N       E                     dE             d eps       ncg     rms          rms(c)
DAV:  13    -0.252233759556E+03   -0.28829E-04   -0.67245E-04  4245   0.111E-01    0.187E-01
DAV:  14    -0.252233759683E+03   -0.12626E-06   -0.19565E-05  2025   0.304E-02
   1 F= -.25223376E+03 E0= -.25223376E+03  d E =-.490457E-14
```

The transitions use 960 bands on a 3×3×3 mesh, and are amplified 4e+07 times. These are VASP's rows round the strongest, with the energy in eV on its own scale and ε₂ along xx, yy and zz, cut of the off-diagonal columns, which aren't used:

```
  32981.460415465321      0.000346950724      0.024320391548      0.112102517081
  32981.485081042803      0.001270476695      0.063390049368      0.298204213185
  32981.509746620286      0.003578357519      0.119384368911      0.570872934157
  32981.534412197769      0.007855031387      0.180013045538      0.862075499064
  32981.559077775244      0.014128661529      0.245385051034      1.148226505141
  32981.583743352727      0.022000519045      0.326957835676      1.468320319735
  32981.608408930209      0.028630681805      0.400766677220      1.734780924349
  32981.633074507685      0.027962589942      0.386931031977      1.637798457878
  32981.657740085167      0.018734553440      0.260355821010      1.089006389776
  32981.682405662650      0.008198855117      0.114708612274      0.476754396167
  32981.707071240126      0.002288571838      0.032179058156      0.133261044923
  32981.731736817608      0.000405168308      0.005681718197      0.023461883633
  32981.756402395091      0.000080951970      0.000736968815      0.002816969267
```

In the strongest row the mean of xx, yy and zz is 0.721, so before any further broadening σ = 32981.6 eV × (0.721/4e+07) × 1377 Å³/(ħc = 1973.3 eV Å) = 0.0415 Mb, as 1 Å² is 100 Mb. The table's scale differs from the bands' by a constant, and on theirs that row is at 5.12 eV.

With the PAW file's arbitrary constant, the hole changes the energy by (-252.234) − (-838.827) = 586.593 eV, and the lowest empty level is at 4.801 eV. So on the scale with that constant, which isn't the photon's energy, the transitions begin at 591.394 eV. This site stands for I2, I20, I21, I24.

### NaZn6Cu6Ag5I24, polymorph F2, ordering F2-199

Within 0.02 Å its space group is P1, and its cell of 42 atoms has these vectors in Å, which fix x, y and z: a₁ = (11.4936, 0.0188, 0.0287); a₂ = (-3.2786, 10.9530, -0.0179); a₃ = (-3.2486, -4.3925, 10.9198). Each atom's number in VASP's tables for this cell (a supercell has its own), its site and its fractional coordinates are:

(This output is printed above, under “Field gradients at the nuclei of NaZn6Cu6Ag5I24, polymorph F2”.)

(This table is printed above, under “NMR shieldings of NaZn6Cu6Ag5I24, polymorph F2”.)

Its holes are made in a supercell of 42 atoms, in which a hole's images lie at least 11.4 Å away. The electron leaves the cell, whose charge a uniform background cancels.

With this electronic permittivity, from r²SCAN for independent particles, the images' energy is 0.374 eV.

```
  frequency dependent      REAL DIELECTRIC FUNCTION (independent particle, no local field effects) density-density
     E(ev)        X           Y           Z
  ------------------------------------------------
    0.000000    4.987383    4.973562    4.977344
```

Only the diagonal is shown and used.

A hole in Na1's 1s shell, on a 2×2×2 mesh. The settings with the hole are below, and then the last cycles without it and with it.

(This output is printed above, under “Core-level photoemission of NaZn6Cu6Ag5I24, polymorph F2”.)

The transitions use 960 bands on a 3×3×3 mesh, and are amplified 40000 times. These are VASP's rows round the strongest, with the energy in eV on its own scale and ε₂ along xx, yy and zz, cut of the off-diagonal columns, which aren't used:

```
   1041.642308971163      0.107003836169      0.088720023489      0.196636832062
   1041.667678188125      0.116354524408      0.081039002085      0.201681755164
   1041.693047405087      0.126081730474      0.077156549350      0.205145680713
   1041.718416622049      0.155821192986      0.100611001693      0.229918307297
   1041.743785839011      0.218416519593      0.157327382849      0.269850222980
   1041.769155055973      0.284246272595      0.218151910645      0.283897094708
   1041.794524272935      0.302761701828      0.248701445503      0.246406487893
   1041.819893489897      0.270159079928      0.239292443700      0.194309695701
   1041.845262706859      0.225981765529      0.200316038454      0.175130290026
   1041.870631923821      0.190351207930      0.156755096379      0.185175556486
   1041.896001140783      0.161991014226      0.129518278702      0.197800800427
   1041.921370357745      0.148605546493      0.114948100896      0.212581420339
   1041.946739574707      0.156063555339      0.104882667874      0.240097725847
```

In the strongest row the mean of xx, yy and zz is 0.266, so before any further broadening σ = 1041.8 eV × (0.266/40000) × 1376 Å³/(ħc = 1973.3 eV Å) = 0.483 Mb, as 1 Å² is 100 Mb. The table's scale differs from the bands' by a constant, and on theirs that row is at 8.05 eV.

With the PAW file's arbitrary constant, the hole changes the energy by (-1023.120) − (-838.758) = -184.361 eV, and the lowest empty level is at 4.729 eV. So on the scale with that constant, which isn't the photon's energy, the transitions begin at -179.633 eV. This site stands for Na1.

A hole in Cu4's 1s shell, on a 2×2×2 mesh. The settings with the hole are below, and then the last cycles without it and with it.

```
ENCUT = 450
LREAL = Auto
NBANDS = 189
ISMEAR = 0
SIGMA = 0.03
METAGGA = R2SCAN
ICORELEVEL = 2
CLNT = 2
CLN = 1
CLL = 0
CLZ = 1
NELECT = 362.0

       N       E                     dE             d eps       ncg     rms          rms(c)
DAV:   8    -0.838788066240E+03   -0.45183E-04   -0.42078E-04  3810   0.223E-01    0.442E-02
DAV:   9    -0.838788077480E+03   -0.11241E-04   -0.10811E-04  2220   0.975E-02
   1 F= -.83878808E+03 E0= -.83878808E+03  d E =-.194135E-16
the core state eigenenergies are
   2-  1s  -8905.1671  2s  -1075.4954  2p   -931.1501  3s   -115.7871  3p    -72.4364

       N       E                     dE             d eps       ncg     rms          rms(c)
DAV:  21    -0.897728010083E+03    0.73526E-04   -0.68258E-04  4290   0.168E-01    0.812E-02
DAV:  22    -0.897728046417E+03   -0.36334E-04   -0.77652E-05  2400   0.464E-02
   1 F= -.89772805E+03 E0= -.89772805E+03  d E =-.912017E-15
```

The transitions use 960 bands on a 3×3×3 mesh, and are amplified 3e+06 times. These are VASP's rows round the strongest, with the energy in eV on its own scale and ε₂ along xx, yy and zz, cut of the off-diagonal columns, which aren't used:

```
   8858.881010270001      0.221038438574      0.338765422513      0.350340651829
   8858.904889980740      0.282060644078      0.370786598808      0.368735257783
   8858.928769691480      0.424189547966      0.405346004675      0.344834097310
   8858.952649402219      0.600700322427      0.458515450570      0.325155329707
   8858.976529112957      0.711940582507      0.518518081083      0.337706959172
   8859.000408823696      0.716101386952      0.542484546324      0.378187660876
   8859.024288534436      0.676953848125      0.513852322100      0.456355135543
   8859.048168245175      0.632852351638      0.451536826760      0.551653737124
   8859.072047955915      0.568086700947      0.385892372020      0.593510678308
   8859.095927666654      0.510010836735      0.345336353243      0.552848366530
   8859.119807377394      0.496414315149      0.341377737114      0.473939687223
   8859.143687088132      0.502148855805      0.372743131245      0.408078718843
   8859.167566798871      0.486285903231      0.428088741126      0.383658062535
```

In the strongest row the mean of xx, yy and zz is 0.549, so before any further broadening σ = 8859.0 eV × (0.549/3e+06) × 1376 Å³/(ħc = 1973.3 eV Å) = 0.113 Mb, as 1 Å² is 100 Mb. The table's scale differs from the bands' by a constant, and on theirs that row is at 8.58 eV.

With the PAW file's arbitrary constant, the hole changes the energy by (-897.728) − (-838.788) = -58.940 eV, and the lowest empty level is at 4.868 eV. So on the scale with that constant, which isn't the photon's energy, the transitions begin at -54.072 eV. This site stands for Cu1, Cu2, Cu3, Cu4, Cu5, Cu6.

A hole in Zn6's 1s shell, on a 2×2×2 mesh. The settings with the hole are below, and then the last cycles without it and with it.

```
ENCUT = 450
LREAL = Auto
NBANDS = 189
ISMEAR = 0
SIGMA = 0.03
METAGGA = R2SCAN
ICORELEVEL = 2
CLNT = 3
CLN = 1
CLL = 0
CLZ = 1
NELECT = 362.0

       N       E                     dE             d eps       ncg     rms          rms(c)
DAV:   8    -0.838777460931E+03   -0.66849E-04   -0.48146E-04  3855   0.291E-01    0.601E-02
DAV:   9    -0.838777420618E+03    0.40313E-04   -0.35525E-04  2985   0.325E-01
   1 F= -.83877742E+03 E0= -.83877742E+03  d E =-.274073E-11
the core state eigenenergies are
   8-  1s  -9582.6159  2s  -1172.7214  2p  -1019.6414  3s   -131.4666  3p    -84.8590

       N       E                     dE             d eps       ncg     rms          rms(c)
DAV:  13    -0.935927875866E+03   -0.38283E-04   -0.78934E-04  4530   0.267E-01    0.107E-01
DAV:  14    -0.935927888489E+03   -0.12623E-04   -0.12805E-04  2400   0.920E-02
   1 F= -.93592789E+03 E0= -.93592789E+03  d E =-.601880E-12
```

The transitions use 960 bands on a 3×3×3 mesh, and are amplified 4e+06 times. These are VASP's rows round the strongest, with the energy in eV on its own scale and ε₂ along xx, yy and zz, cut of the off-diagonal columns, which aren't used:

```
   9531.142353124475      0.638686311949      0.653690917620      0.212043531860
   9531.166438447626      0.724914229959      0.713650815932      0.244226090541
   9531.190523770778      1.050253361466      0.909602878524      0.350324229893
   9531.214609093930      1.937835348686      1.409440844602      0.594150263942
   9531.238694417081      3.386959648573      2.222178284627      1.005407880348
   9531.262779740233      4.747626843174      3.060497011497      1.561473858911
   9531.286865063385      5.169350134917      3.484539973291      2.164530140643
   9531.310950386536      4.482400559834      3.331040660403      2.558162661660
   9531.335035709690      3.210587519652      2.814475188906      2.476894599819
   9531.359121032841      1.974577589644      2.167148818945      2.008215601277
   9531.383206355993      1.121273078911      1.511078084659      1.587104458223
   9531.407291679145      0.686500652843      1.026852604097      1.558763035342
   9531.431377002296      0.542207619357      0.842171000402      1.787654476373
```

In the strongest row the mean of xx, yy and zz is 3.61, so before any further broadening σ = 9531.3 eV × (3.61/4e+06) × 1376 Å³/(ħc = 1973.3 eV Å) = 0.599 Mb, as 1 Å² is 100 Mb. The table's scale differs from the bands' by a constant, and on theirs that row is at 6.34 eV.

With the PAW file's arbitrary constant, the hole changes the energy by (-935.928) − (-838.777) = -97.150 eV, and the lowest empty level is at 4.236 eV. So on the scale with that constant, which isn't the photon's energy, the transitions begin at -92.914 eV. This site stands for Zn1, Zn2, Zn3, Zn4, Zn5, Zn6.

A hole in Ag3's 1s shell, on a 2×2×2 mesh. The settings with the hole are below, and then the last cycles without it and with it.

```
ENCUT = 450
LREAL = Auto
NBANDS = 193
ISMEAR = 0
SIGMA = 0.03
NELECT = 370.0
METAGGA = R2SCAN
ICORELEVEL = 2
CLNT = 4
CLN = 1
CLL = 0
CLZ = 1

       N       E                     dE             d eps       ncg     rms          rms(c)
DAV:  11    -0.836655609585E+03   -0.24150E-04   -0.48933E-04  3855   0.151E-01    0.157E-02
DAV:  12    -0.836655608336E+03    0.12489E-05   -0.47161E-05  2010   0.695E-02
   1 F= -.83665561E+03 E0= -.83665561E+03  d E =-.298806E-59
the core state eigenenergies are
  14-  1s -25428.0243  2s  -3761.4870  2p  -3379.1515  3s   -694.2812  3p   -567.4491
       3d   -367.3834

       N       E                     dE             d eps       ncg     rms          rms(c)
DAV:  13    -0.825510941385E+03   -0.10359E-03   -0.16693E-03  4200   0.252E-01    0.114E-01
DAV:  14    -0.825510973262E+03   -0.31877E-04   -0.11772E-04  2280   0.584E-02
   1 F= -.82551097E+03 E0= -.82551097E+03  d E =-.490247E-24
```

The transitions use 960 bands on a 3×3×3 mesh, and are amplified 2e+07 times. These are VASP's rows round the strongest, with the energy in eV on its own scale and ε₂ along xx, yy and zz, cut of the off-diagonal columns, which aren't used:

```
  25329.655037587938      0.194903637647      0.211559353595      0.241400338713
  25329.680594808353      0.166176403656      0.224957240760      0.224381976441
  25329.706152028768      0.135954661986      0.198853762448      0.218048079918
  25329.731709249183      0.158272699528      0.193987282824      0.226276368751
  25329.757266469598      0.239712729831      0.235438771549      0.240063173556
  25329.782823690013      0.332857236748      0.271002693621      0.250890240085
  25329.808380910428      0.382562915583      0.252729525577      0.252332343440
  25329.833938130843      0.377243493695      0.210115009770      0.253100112168
  25329.859495351258      0.358501424594      0.198679460481      0.265261556620
  25329.885052571673      0.351680136869      0.214210652853      0.265786240850
  25329.910609792092      0.335014976852      0.210970746813      0.229759916916
  25329.936167012507      0.303384043285      0.187435837629      0.183104958851
  25329.961724232922      0.284304446301      0.181676645208      0.159148696065
```

In the strongest row the mean of xx, yy and zz is 0.296, so before any further broadening σ = 25329.8 eV × (0.296/2e+07) × 1376 Å³/(ħc = 1973.3 eV Å) = 0.0261 Mb, as 1 Å² is 100 Mb. The table's scale differs from the bands' by a constant, and on theirs that row is at 8.09 eV.

With the PAW file's arbitrary constant, the hole changes the energy by (-825.511) − (-836.656) = 11.145 eV, and the lowest empty level is at 4.724 eV. So on the scale with that constant, which isn't the photon's energy, the transitions begin at 15.868 eV. This site stands for Ag1, Ag2, Ag3, Ag4, Ag5.

A hole in I3's 1s shell, on a 2×2×2 mesh. The settings with the hole are below, and then the last cycles without it and with it.

```
ENCUT = 450
LREAL = Auto
NBANDS = 189
ISMEAR = 0
SIGMA = 0.03
METAGGA = R2SCAN
ICORELEVEL = 2
CLNT = 5
CLN = 1
CLL = 0
CLZ = 1
NELECT = 362.0

       N       E                     dE             d eps       ncg     rms          rms(c)
DAV:   9    -0.838784864001E+03    0.73924E-04   -0.41190E-04  2790   0.359E-01    0.182E-02
DAV:  10    -0.838784871708E+03   -0.77065E-05   -0.14982E-04  2535   0.786E-02
   1 F= -.83878487E+03 E0= -.83878487E+03  d E =-.781530E-11
the core state eigenenergies are
  19-  1s -33095.7581  2s  -5134.0699  2p  -4613.7216  3s  -1041.5820  3p   -871.7739
       3d   -617.6912  4s   -181.4730  4p   -127.6939  4d    -48.6300

       N       E                     dE             d eps       ncg     rms          rms(c)
DAV:  13    -0.252115860128E+03   -0.12182E-04   -0.13467E-03  4665   0.305E-01    0.996E-02
DAV:  14    -0.252115881816E+03   -0.21687E-04   -0.10783E-04  2610   0.416E-02
   1 F= -.25211588E+03 E0= -.25211588E+03  d E =-.236734E-15
```

The transitions use 960 bands on a 3×3×3 mesh, and are amplified 4e+07 times. These are VASP's rows round the strongest, with the energy in eV on its own scale and ε₂ along xx, yy and zz, cut of the off-diagonal columns, which aren't used:

```
  32981.467062830270      0.065316513446      0.019658455317      0.016750254973
  32981.491727536355      0.211394075407      0.062387111158      0.052798980409
  32981.516392242440      0.462979632642      0.132887900750      0.111629547118
  32981.541056948525      0.769469560078      0.211403350002      0.176295179286
  32981.565721654610      1.128510361030      0.292167949087      0.242438404543
  32981.590386360702      1.523039262419      0.372958671224      0.309343632072
  32981.615051066787      1.708571501765      0.402865943168      0.335461144908
  32981.639715772872      1.425291021850      0.328961847813      0.275623925432
  32981.664380478956      0.824170494847      0.188274487433      0.158734655028
  32981.689045185041      0.316415676827      0.072012808934      0.061017029399
  32981.713709891133      0.078476798502      0.017855572368      0.015180715689
  32981.738374597218      0.012368119421      0.002816795429      0.002399536611
  32981.763039303303      0.001342220937      0.000286016225      0.000241233762
```

In the strongest row the mean of xx, yy and zz is 0.816, so before any further broadening σ = 32981.6 eV × (0.816/4e+07) × 1376 Å³/(ħc = 1973.3 eV Å) = 0.0469 Mb, as 1 Å² is 100 Mb. The table's scale differs from the bands' by a constant, and on theirs that row is at 5.13 eV.

With the PAW file's arbitrary constant, the hole changes the energy by (-252.116) − (-838.785) = 586.669 eV, and the lowest empty level is at 4.817 eV. So on the scale with that constant, which isn't the photon's energy, the transitions begin at 591.486 eV. This site stands for I2, I3, I4, I9, I10, I12, I17, I19, I21.

A hole in I5's 1s shell, on a 2×2×2 mesh. The settings with the hole are below, and then the last cycles without it and with it.

```
ENCUT = 450
LREAL = Auto
NBANDS = 189
ISMEAR = 0
SIGMA = 0.03
METAGGA = R2SCAN
ICORELEVEL = 2
CLNT = 5
CLN = 1
CLL = 0
CLZ = 1
NELECT = 362.0

       N       E                     dE             d eps       ncg     rms          rms(c)
DAV:   9    -0.838783627420E+03    0.55446E-04   -0.33200E-04  2775   0.313E-01    0.188E-02
DAV:  10    -0.838783632115E+03   -0.46949E-05   -0.13917E-04  2505   0.916E-02
   1 F= -.83878363E+03 E0= -.83878363E+03  d E =-.629494E-13
the core state eigenenergies are
  19-  1s -33095.5224  2s  -5133.8435  2p  -4613.4941  3s  -1041.3650  3p   -871.5569
       3d   -617.4735  4s   -181.2715  4p   -127.4941  4d    -48.4364

       N       E                     dE             d eps       ncg     rms          rms(c)
DAV:  14    -0.252211495218E+03    0.45704E-04   -0.68431E-05  2460   0.311E-02    0.233E-01
DAV:  15    -0.252211465307E+03    0.29911E-04   -0.79534E-05  2430   0.435E-02
   1 F= -.25221147E+03 E0= -.25221147E+03  d E =-.766543E-19
```

The transitions use 960 bands on a 3×3×3 mesh, and are amplified 4e+07 times. These are VASP's rows round the strongest, with the energy in eV on its own scale and ε₂ along xx, yy and zz, cut of the off-diagonal columns, which aren't used:

```
  32981.422002704676      0.000057645032      0.007489428760      0.000021174683
  32981.446668916367      0.000080807845      0.030534617742      0.000144048129
  32981.471335128059      0.000344384189      0.146997942786      0.000721762944
  32981.496001339750      0.001068630200      0.486138910394      0.002441007248
  32981.520667551442      0.002358741438      1.155361464789      0.005826557408
  32981.545333763133      0.003920863272      2.075378196721      0.010228120294
  32981.569999974825      0.004953702275      2.817378538243      0.013333080808
  32981.594666186516      0.004554083963      2.763783405744      0.012599264354
  32981.619332398208      0.002892357363      1.866966710325      0.008331259677
  32981.643998609899      0.001227103208      0.841573119068      0.003742732514
  32981.668664821591      0.000341710143      0.248639856312      0.001117531298
  32981.693331033282      0.000061818691      0.047583156193      0.000217962516
  32981.717997244974      0.000007208400      0.005842298573      0.000027373014
```

In the strongest row the mean of xx, yy and zz is 0.945, so before any further broadening σ = 32981.6 eV × (0.945/4e+07) × 1376 Å³/(ħc = 1973.3 eV Å) = 0.0543 Mb, as 1 Å² is 100 Mb. The table's scale differs from the bands' by a constant, and on theirs that row is at 5.08 eV.

With the PAW file's arbitrary constant, the hole changes the energy by (-252.211) − (-838.784) = 586.572 eV, and the lowest empty level is at 4.850 eV. So on the scale with that constant, which isn't the photon's energy, the transitions begin at 591.423 eV. This site stands for I5.

A hole in I11's 1s shell, on a 2×2×2 mesh. The settings with the hole are below, and then the last cycles without it and with it.

```
ENCUT = 450
LREAL = Auto
NBANDS = 189
ISMEAR = 0
SIGMA = 0.03
METAGGA = R2SCAN
ICORELEVEL = 2
CLNT = 5
CLN = 1
CLL = 0
CLZ = 1
NELECT = 362.0

       N       E                     dE             d eps       ncg     rms          rms(c)
DAV:   9    -0.838784712736E+03    0.47482E-04   -0.27880E-04  2655   0.281E-01    0.169E-02
DAV:  10    -0.838784715033E+03   -0.22969E-05   -0.11675E-04  2460   0.881E-02
   1 F= -.83878472E+03 E0= -.83878472E+03  d E =-.794728E-11
the core state eigenenergies are
  19-  1s -33095.7106  2s  -5134.0231  2p  -4613.6748  3s  -1041.5338  3p   -871.7257
       3d   -617.6433  4s   -181.4225  4p   -127.6433  4d    -48.5792

       N       E                     dE             d eps       ncg     rms          rms(c)
DAV:  13    -0.252182359110E+03   -0.25576E-04   -0.53401E-04  4020   0.826E-02    0.176E-01
DAV:  14    -0.252182359956E+03   -0.84647E-06   -0.15202E-05  1920   0.298E-02
   1 F= -.25218236E+03 E0= -.25218236E+03  d E =-.129832E-15
```

The transitions use 960 bands on a 3×3×3 mesh, and are amplified 4e+07 times. These are VASP's rows round the strongest, with the energy in eV on its own scale and ε₂ along xx, yy and zz, cut of the off-diagonal columns, which aren't used:

```
  32981.438579150839      0.068849952026      0.048110690368      0.013171058211
  32981.463245486339      0.151143551032      0.101162662746      0.028888810813
  32981.487911821838      0.274603377893      0.168605776922      0.051368878919
  32981.512578157330      0.462886584819      0.248158329056      0.082746154728
  32981.537244492829      0.750260228928      0.341804266452      0.128861098624
  32981.561910828328      1.125599139705      0.445670532109      0.191318284488
  32981.586577163820      1.408159090125      0.513493160646      0.241074530241
  32981.611243499319      1.302703176844      0.458486261613      0.224905690541
  32981.635909834818      0.820903926370      0.285254212980      0.142539800422
  32981.660576170310      0.337581125971      0.116846845374      0.058862527983
  32981.685242505810      0.088722065907      0.030690311253      0.015529554774
  32981.709908841309      0.014741488235      0.005102773527      0.002590659662
  32981.734575176801      0.001540174901      0.000533405569      0.000271726178
```

In the strongest row the mean of xx, yy and zz is 0.721, so before any further broadening σ = 32981.6 eV × (0.721/4e+07) × 1376 Å³/(ħc = 1973.3 eV Å) = 0.0414 Mb, as 1 Å² is 100 Mb. The table's scale differs from the bands' by a constant, and on theirs that row is at 5.10 eV.

With the PAW file's arbitrary constant, the hole changes the energy by (-252.182) − (-838.785) = 586.602 eV, and the lowest empty level is at 4.788 eV. So on the scale with that constant, which isn't the photon's energy, the transitions begin at 591.391 eV. This site stands for I1, I11, I20, I22.

A hole in I15's 1s shell, on a 2×2×2 mesh. The settings with the hole are below, and then the last cycles without it and with it.

```
ENCUT = 450
LREAL = Auto
NBANDS = 189
ISMEAR = 0
SIGMA = 0.03
METAGGA = R2SCAN
ICORELEVEL = 2
CLNT = 5
CLN = 1
CLL = 0
CLZ = 1
NELECT = 362.0

       N       E                     dE             d eps       ncg     rms          rms(c)
DAV:   9    -0.838785045234E+03    0.58440E-04   -0.34849E-04  2745   0.325E-01    0.178E-02
DAV:  10    -0.838785050196E+03   -0.49620E-05   -0.12969E-04  2430   0.863E-02
   1 F= -.83878505E+03 E0= -.83878505E+03  d E =-.698898E-11
the core state eigenenergies are
  19-  1s -33095.8287  2s  -5134.1373  2p  -4613.7893  3s  -1041.6463  3p   -871.8383
       3d   -617.7558  4s   -181.5320  4p   -127.7523  4d    -48.6861

       N       E                     dE             d eps       ncg     rms          rms(c)
DAV:  13    -0.252031038683E+03   -0.26946E-04   -0.10294E-03  4575   0.314E-01    0.140E-01
DAV:  14    -0.252031064124E+03   -0.25441E-04   -0.14504E-04  3000   0.103E-01
   1 F= -.25203106E+03 E0= -.25203106E+03  d E =-.617473E-13
```

The transitions use 960 bands on a 3×3×3 mesh, and are amplified 4e+07 times. These are VASP's rows round the strongest, with the energy in eV on its own scale and ε₂ along xx, yy and zz, cut of the off-diagonal columns, which aren't used:

```
  32981.364684535001      0.033723902856      0.007576495224      0.004091085163
  32981.389349397519      0.135904516310      0.029599272494      0.016197270709
  32981.414014260030      0.378657649749      0.080043942975      0.043984333309
  32981.438679122548      0.762542934071      0.154153597919      0.085573316567
  32981.463343985066      1.229620563166      0.232797678491      0.133185348329
  32981.488008847577      1.740250229070      0.305956206408      0.184110420181
  32981.512673710095      2.103486192018      0.350309746765      0.220401063346
  32981.537338572612      1.923472784956      0.311702048108      0.200870084296
  32981.562003435123      1.202580026552      0.192721426942      0.125432384003
  32981.586668297641      0.487861049147      0.077876236586      0.050885368054
  32981.611333160159      0.125457173130      0.020007152539      0.013099304599
  32981.635998022670      0.020234623973      0.003227740428      0.002116718148
  32981.660662885188      0.002035904238      0.000325010158      0.000213494505
```

In the strongest row the mean of xx, yy and zz is 0.891, so before any further broadening σ = 32981.5 eV × (0.891/4e+07) × 1376 Å³/(ħc = 1973.3 eV Å) = 0.0512 Mb, as 1 Å² is 100 Mb. The table's scale differs from the bands' by a constant, and on theirs that row is at 5.03 eV.

With the PAW file's arbitrary constant, the hole changes the energy by (-252.031) − (-838.785) = 586.754 eV, and the lowest empty level is at 4.776 eV. So on the scale with that constant, which isn't the photon's energy, the transitions begin at 591.529 eV. This site stands for I6, I7, I13, I15, I16, I18, I24.

A hole in I23's 1s shell, on a 2×2×2 mesh. The settings with the hole are below, and then the last cycles without it and with it.

```
ENCUT = 450
LREAL = Auto
NBANDS = 189
ISMEAR = 0
SIGMA = 0.03
METAGGA = R2SCAN
ICORELEVEL = 2
CLNT = 5
CLN = 1
CLL = 0
CLZ = 1
NELECT = 362.0

       N       E                     dE             d eps       ncg     rms          rms(c)
DAV:   9    -0.838783433573E+03    0.58026E-04   -0.33351E-04  2715   0.318E-01    0.178E-02
DAV:  10    -0.838783438130E+03   -0.45574E-05   -0.13704E-04  2520   0.904E-02
   1 F= -.83878344E+03 E0= -.83878344E+03  d E =-.153295E-11
the core state eigenenergies are
  19-  1s -33095.4522  2s  -5133.7735  2p  -4613.4242  3s  -1041.2929  3p   -871.4848
       3d   -617.4017  4s   -181.1957  4p   -127.4181  4d    -48.3598

       N       E                     dE             d eps       ncg     rms          rms(c)
DAV:  16    -0.252298845595E+03   -0.54277E-04   -0.58680E-04  4125   0.682E-02    0.874E-02
DAV:  17    -0.252298848028E+03   -0.24332E-05   -0.69918E-05  2460   0.259E-02
   1 F= -.25229885E+03 E0= -.25229885E+03  d E =-.237677E-11
```

The transitions use 960 bands on a 3×3×3 mesh, and are amplified 4e+07 times. These are VASP's rows round the strongest, with the energy in eV on its own scale and ε₂ along xx, yy and zz, cut of the off-diagonal columns, which aren't used:

```
  32981.395669073885      0.009700365678      0.003574922995      0.001863265682
  32981.420334536240      0.051153233635      0.018049895118      0.009064897532
  32981.444999998588      0.193782299282      0.067412014742      0.033376289361
  32981.469665460936      0.516413425363      0.176292430759      0.085861007696
  32981.494330923291      1.030492451750      0.343778046896      0.164334180267
  32981.518996385639      1.577034724088      0.514977438599      0.241868526485
  32981.543661847987      1.782069238538      0.573404563663      0.265759876260
  32981.568327310342      1.400566432806      0.447052290125      0.205490629539
  32981.592992772690      0.732556516336      0.233049360358      0.106671504383
  32981.617658235038      0.248931171390      0.079158267986      0.036188455666
  32981.642323697393      0.054282519425      0.017284009714      0.007909260364
  32981.666989159741      0.007542110051      0.002406995681      0.001104166938
  32981.691654622089      0.000664313917      0.000212596885      0.000097856825
```

In the strongest row the mean of xx, yy and zz is 0.874, so before any further broadening σ = 32981.5 eV × (0.874/4e+07) × 1376 Å³/(ħc = 1973.3 eV Å) = 0.0502 Mb, as 1 Å² is 100 Mb. The table's scale differs from the bands' by a constant, and on theirs that row is at 5.06 eV.

With the PAW file's arbitrary constant, the hole changes the energy by (-252.299) − (-838.783) = 586.485 eV, and the lowest empty level is at 4.812 eV. So on the scale with that constant, which isn't the photon's energy, the transitions begin at 591.296 eV. This site stands for I8, I14, I23.

### ZnCu2I4, a competing phase

Within 0.02 Å its space group is I-42m, and its cell of 7 atoms has these vectors in Å, which fix x, y and z: a₁ = (-6.0007, 0.0000, 0.0000); a₂ = (0.0000, 6.0007, 0.0000); a₃ = (3.0003, -3.0003, -5.8985). Each atom's number in VASP's tables for this cell (a supercell has its own), its site and its fractional coordinates are:

```
  1 Cu1   0.25000 0.75000 0.50000
  2 Cu1   0.75000 0.25000 0.50000
  3 Zn1   0.00000 0.00000 0.00000
  4 I1    0.13327 0.13327 0.75278
  5 I1    0.86673 0.38049 0.24722
  6 I1    0.61951 0.61951 0.75278
  7 I1    0.38049 0.86673 0.24722
```

(This table is printed above, under “NMR shieldings of NaZn6Cu6Ag5I24, polymorph F2”.)

Its holes are made in a supercell of 35 atoms, in which a hole's images lie at least 11.2 Å away. The electron leaves the cell, whose charge a uniform background cancels.

With this electronic permittivity, from r²SCAN for independent particles, the images' energy is 0.379 eV.

```
  frequency dependent      REAL DIELECTRIC FUNCTION (independent particle, no local field effects) density-density
     E(ev)        X           Y           Z
  ------------------------------------------------
    0.000000    5.385959    5.385959    5.366685
```

Only the diagonal is shown and used.

A hole in Cu1's 1s shell, on a 2×2×2 mesh. The settings with the hole are below, and then the last cycles without it and with it.

```
ENCUT = 450
LREAL = Auto
NBANDS = 163
ISMEAR = 0
SIGMA = 0.03
METAGGA = R2SCAN
ICORELEVEL = 2
CLNT = 1
CLN = 1
CLL = 0
CLZ = 1
NELECT = 310.0

       N       E                     dE             d eps       ncg     rms          rms(c)
DAV:   9    -0.658517335237E+03   -0.10153E-04   -0.47636E-04  1232   0.302E-01    0.233E-02
DAV:  10    -0.658517320753E+03    0.14484E-04   -0.12317E-04   936   0.113E-01
   1 F= -.65851732E+03 E0= -.65851732E+03  d E =-.196749E-13
the core state eigenenergies are
   1-  1s  -8904.8707  2s  -1075.2126  2p   -930.8666  3s   -115.4826  3p    -72.1302

       N       E                     dE             d eps       ncg     rms          rms(c)
DAV:  16    -0.717834718952E+03   -0.57326E-04   -0.57623E-04  1568   0.102E-01    0.145E-01
DAV:  17    -0.717834719765E+03   -0.81327E-06   -0.14760E-05   800   0.196E-02
   1 F= -.71783472E+03 E0= -.71783472E+03  d E =-.216096E-11
```

The transitions use 752 bands on a 3×3×3 mesh, and are amplified 3e+06 times. These are VASP's rows round the strongest, with the energy in eV on its own scale and ε₂ along xx, yy and zz, cut of the off-diagonal columns, which aren't used:

```
   8859.532794872483      0.542337434743      0.542337434743      0.467535255936
   8859.556663933925      0.586218849712      0.586218849712      0.524989754239
   8859.580532995366      0.568982903195      0.568982903195      0.494780728481
   8859.604402056808      0.631468391971      0.631468391971      0.483063070383
   8859.628271118250      0.902163488805      0.902163488805      0.559441516374
   8859.652140179693      1.240656575524      1.240656575524      0.673758977178
   8859.676009241135      1.340485044062      1.340485044062      0.709208367904
   8859.699878302577      1.083719275827      1.083719275827      0.588286407391
   8859.723747364018      0.686156497818      0.686156497818      0.402968449562
   8859.747616425460      0.433093746153      0.433093746153      0.321904029864
   8859.771485486903      0.379014010393      0.379014010393      0.347474040400
   8859.795354548345      0.423978466296      0.423978466296      0.347367703128
   8859.819223609788      0.518041062053      0.518041062053      0.296915030544
```

In the strongest row the mean of xx, yy and zz is 1.13, so before any further broadening σ = 8859.7 eV × (1.13/3e+06) × 1062 Å³/(ħc = 1973.3 eV Å) = 0.18 Mb, as 1 Å² is 100 Mb. The table's scale differs from the bands' by a constant, and on theirs that row is at 9.23 eV.

With the PAW file's arbitrary constant, the hole changes the energy by (-717.835) − (-658.517) = -59.317 eV, and the lowest empty level is at 5.547 eV. So on the scale with that constant, which isn't the photon's energy, the transitions begin at -53.770 eV. This site stands for Cu1.

A hole in Zn1's 1s shell, on a 2×2×2 mesh. The settings with the hole are below, and then the last cycles without it and with it.

```
ENCUT = 450
LREAL = Auto
NBANDS = 163
ISMEAR = 0
SIGMA = 0.03
METAGGA = R2SCAN
ICORELEVEL = 2
CLNT = 2
CLN = 1
CLL = 0
CLZ = 1
NELECT = 310.0

       N       E                     dE             d eps       ncg     rms          rms(c)
DAV:   7    -0.658503671107E+03   -0.31497E-03   -0.37862E-03  1920   0.278E-01    0.234E-01
DAV:   8    -0.658503647111E+03    0.23996E-04   -0.20754E-04  1128   0.236E-01
   1 F= -.65850365E+03 E0= -.65850365E+03  d E =-.951615E-13
the core state eigenenergies are
  11-  1s  -9582.2569  2s  -1172.3657  2p  -1019.2854  3s   -131.1079  3p    -84.5002

       N       E                     dE             d eps       ncg     rms          rms(c)
DAV:  14    -0.756098218812E+03   -0.43852E-04   -0.25262E-04  1264   0.116E-01    0.501E-02
DAV:  15    -0.756098242462E+03   -0.23649E-04   -0.68534E-05   912   0.666E-02
   1 F= -.75609824E+03 E0= -.75609824E+03  d E =-.103316E-12
```

The transitions use 752 bands on a 3×3×3 mesh, and are amplified 4e+06 times. These are VASP's rows round the strongest, with the energy in eV on its own scale and ε₂ along xx, yy and zz, cut of the off-diagonal columns, which aren't used:

```
   9531.689026135102      1.966446438883      1.966446438883      0.198775453196
   9531.713100394752      2.658012633501      2.658012633501      0.352578759436
   9531.737174654401      3.337156804473      3.337156804473      0.640652156592
   9531.761248914052      3.694688735576      3.694688735576      0.856423650830
   9531.785323173701      3.946847989262      3.946847989262      0.878515638262
   9531.809397433351      4.191544132312      4.191544132312      0.973988751250
   9531.833471693000      4.169712723027      4.169712723027      1.420884547554
   9531.857545952651      3.632874049558      3.632874049558      1.942954517389
   9531.881620212300      2.607382877643      2.607382877643      2.030651753695
   9531.905694471950      1.475693378858      1.475693378858      1.728474173468
   9531.929768731601      0.647123788073      0.647123788073      1.677312684599
   9531.953842991250      0.225317170632      0.225317170632      2.462033639696
   9531.977917250901      0.091984617659      0.091984617659      3.761658031088
```

In the strongest row the mean of xx, yy and zz is 3.25, so before any further broadening σ = 9531.8 eV × (3.25/4e+06) × 1062 Å³/(ħc = 1973.3 eV Å) = 0.417 Mb, as 1 Å² is 100 Mb. The table's scale differs from the bands' by a constant, and on theirs that row is at 6.89 eV.

With the PAW file's arbitrary constant, the hole changes the energy by (-756.098) − (-658.504) = -97.595 eV, and the lowest empty level is at 4.754 eV. So on the scale with that constant, which isn't the photon's energy, the transitions begin at -92.841 eV. This site stands for Zn1.

A hole in I1's 1s shell, on a 2×2×2 mesh. The settings with the hole are below, and then the last cycles without it and with it.

```
ENCUT = 450
LREAL = Auto
NBANDS = 163
ISMEAR = 0
SIGMA = 0.03
METAGGA = R2SCAN
ICORELEVEL = 2
CLNT = 3
CLN = 1
CLL = 0
CLZ = 1
NELECT = 310.0

       N       E                     dE             d eps       ncg     rms          rms(c)
DAV:   9    -0.658511889900E+03   -0.27950E-04   -0.69763E-04  2381   0.350E-01    0.324E-02
DAV:  10    -0.658511870715E+03    0.19184E-04   -0.77012E-05  1607   0.129E-01
   1 F= -.65851187E+03 E0= -.65851187E+03  d E =-.642286E-14
the core state eigenenergies are
  16-  1s -33095.4323  2s  -5133.7436  2p  -4613.3952  3s  -1041.2581  3p   -871.4500
       3d   -617.3670  4s   -181.1532  4p   -127.3745  4d    -48.3110

       N       E                     dE             d eps       ncg     rms          rms(c)
DAV:  15    -0.721845941233E+02    0.47830E-04   -0.19230E-04  2600   0.702E-02    0.138E-01
DAV:  16    -0.721845816961E+02    0.12427E-04   -0.30082E-04  3136   0.748E-02
   1 F= -.72184582E+02 E0= -.72184582E+02  d E =-.554445E-16
```

The transitions use 752 bands on a 3×3×3 mesh, and are amplified 4e+07 times. These are VASP's rows round the strongest, with the energy in eV on its own scale and ε₂ along xx, yy and zz, cut of the off-diagonal columns, which aren't used:

```
  32981.907985446502      0.013949208455      0.014627103607      0.005500412191
  32981.932647367539      0.031884271873      0.032834729152      0.018210860325
  32981.957309288577      0.147512832417      0.150954916110      0.087486226022
  32981.981971209621      0.478952572243      0.487046648537      0.286206642773
  32982.006633130659      1.043403085853      1.052339608222      0.629445045245
  32982.031295051696      1.563596876194      1.561892603576      0.955293777601
  32982.055956972734      1.640590289136      1.623328501416      1.017300047650
  32982.080618893771      1.202583017266      1.180806219954      0.756792327967
  32982.105280814809      0.603017745421      0.589036590056      0.384379227347
  32982.129942735846      0.201104944497      0.195858431716      0.129501673053
  32982.154604656884      0.043512074278      0.042314844229      0.028237889846
  32982.179266577921      0.005999344089      0.005830972155      0.003916230502
  32982.203928498959      0.000520927266      0.000506272233      0.000341561927
```

In the strongest row the mean of xx, yy and zz is 1.43, so before any further broadening σ = 32982.1 eV × (1.43/4e+07) × 1062 Å³/(ħc = 1973.3 eV Å) = 0.0633 Mb, as 1 Å² is 100 Mb. The table's scale differs from the bands' by a constant, and on theirs that row is at 5.57 eV.

With the PAW file's arbitrary constant, the hole changes the energy by (-72.185) − (-658.512) = 586.327 eV, and the lowest empty level is at 5.359 eV. So on the scale with that constant, which isn't the photon's energy, the transitions begin at 591.686 eV. This site stands for I1.

### ZnAg2I4, a competing phase

Within 0.02 Å its space group is I-4, and its cell of 7 atoms has these vectors in Å, which fix x, y and z: a₁ = (-6.2501, 0.0000, 0.0000); a₂ = (0.0000, 6.2501, 0.0000); a₃ = (3.1250, -3.1250, -6.1787). Each atom's number in VASP's tables for this cell (a supercell has its own), its site and its fractional coordinates are:

```
  1 Zn1   0.50000 0.50000 0.00000
  2 Ag1   0.25000 0.75000 0.50000
  3 Ag2   0.00000 0.00000 0.00000
  4 I1    0.84305 0.37291 0.25644
  5 I1    0.62709 0.58662 0.74356
  6 I1    0.41338 0.88353 0.25644
  7 I1    0.11647 0.15695 0.74356
```

(This table is printed above, under “NMR shieldings of NaZn6Cu6Ag5I24, polymorph F2”.)

Its holes are made in a supercell of 35 atoms, in which a hole's images lie at least 11.7 Å away. The electron leaves the cell, whose charge a uniform background cancels.

With this electronic permittivity, from r²SCAN for independent particles, the images' energy is 0.404 eV.

```
  frequency dependent      REAL DIELECTRIC FUNCTION (independent particle, no local field effects) density-density
     E(ev)        X           Y           Z
  ------------------------------------------------
    0.000000    4.862005    4.862005    4.782773
```

Only the diagonal is shown and used.

A hole in Zn1's 1s shell, on a 2×2×2 mesh. The settings with the hole are below, and then the last cycles without it and with it.

```
ENCUT = 450
LREAL = Auto
NBANDS = 163
ISMEAR = 0
SIGMA = 0.03
METAGGA = R2SCAN
ICORELEVEL = 2
CLNT = 1
CLN = 1
CLL = 0
CLZ = 1
NELECT = 310.0

       N       E                     dE             d eps       ncg     rms          rms(c)
DAV:   7    -0.765933176862E+03   -0.51348E-04   -0.37932E-04  1376   0.605E-02    0.458E-02
DAV:   8    -0.765933168134E+03    0.87279E-05   -0.55693E-05   792   0.487E-02
   1 F= -.76593317E+03 E0= -.76593317E+03  d E =-.155270E-15
the core state eigenenergies are
   1-  1s  -9582.6415  2s  -1172.7462  2p  -1019.6661  3s   -131.4960  3p    -84.8886

       N       E                     dE             d eps       ncg     rms          rms(c)
DAV:  18    -0.863036282975E+03    0.12460E-03   -0.57708E-04  1504   0.504E-02    0.273E-01
DAV:  19    -0.863036264782E+03    0.18192E-04   -0.37563E-05   824   0.237E-02
   1 F= -.86303626E+03 E0= -.86303626E+03  d E =-.221075E-20
```

The transitions use 832 bands on a 3×3×3 mesh, and are amplified 4e+06 times. These are VASP's rows round the strongest, with the energy in eV on its own scale and ε₂ along xx, yy and zz, cut of the off-diagonal columns, which aren't used:

```
   9531.176395751476      1.956512078978      1.956512078978      1.505679363378
   9531.200472251863      2.410413806529      2.410413806529      1.893938673011
   9531.224548752249      2.616925708335      2.616925708335      2.103052393807
   9531.248625252634      2.796514129593      2.796514129593      2.143389765689
   9531.272701753020      3.249356963747      3.249356963747      2.097317074898
   9531.296778253405      3.857075957237      3.857075957237      2.143838693832
   9531.320854753792      3.922641572750      3.922641572750      2.223155170564
   9531.344931254178      3.011467800019      3.011467800019      2.010584603501
   9531.369007754563      1.644878480715      1.644878480715      1.441802172795
   9531.393084254949      0.635361660313      0.635361660313      0.849535515203
   9531.417160755334      0.216776437944      0.216776437944      0.499020531641
   9531.441237255720      0.174435216245      0.174435216245      0.339467775156
   9531.465313756107      0.262269374346      0.262269374346      0.239181860775
```

In the strongest row the mean of xx, yy and zz is 3.36, so before any further broadening σ = 9531.3 eV × (3.36/4e+06) × 1207 Å³/(ħc = 1973.3 eV Å) = 0.489 Mb, as 1 Å² is 100 Mb. The table's scale differs from the bands' by a constant, and on theirs that row is at 6.38 eV.

With the PAW file's arbitrary constant, the hole changes the energy by (-863.036) − (-765.933) = -97.103 eV, and the lowest empty level is at 4.128 eV. So on the scale with that constant, which isn't the photon's energy, the transitions begin at -92.975 eV. This site stands for Zn1.

A hole in Ag1's 1s shell, on a 2×2×2 mesh. The settings with the hole are below, and then the last cycles without it and with it.

```
ENCUT = 450
LREAL = Auto
NBANDS = 167
ISMEAR = 0
SIGMA = 0.03
NELECT = 318.0
METAGGA = R2SCAN
ICORELEVEL = 2
CLNT = 2
CLN = 1
CLL = 0
CLZ = 1

       N       E                     dE             d eps       ncg     rms          rms(c)
DAV:   8    -0.763810296697E+03   -0.44343E-04   -0.11682E-04  1048   0.112E-01    0.223E-02
DAV:   9    -0.763810307184E+03   -0.10487E-04   -0.99336E-05   984   0.655E-02
   1 F= -.76381031E+03 E0= -.76381031E+03  d E =-.225579E-12
the core state eigenenergies are
   6-  1s -25428.0309  2s  -3761.4915  2p  -3379.1561  3s   -694.2853  3p   -567.4532
       3d   -367.3875

       N       E                     dE             d eps       ncg     rms          rms(c)
DAV:  14    -0.752653698130E+03   -0.96923E-04   -0.31444E-04  1488   0.612E-02    0.300E-01
DAV:  15    -0.752653708431E+03   -0.10301E-04   -0.44322E-05   832   0.283E-02
   1 F= -.75265371E+03 E0= -.75265371E+03  d E =-.132267E-73
```

The transitions use 848 bands on a 3×3×3 mesh, and are amplified 2e+07 times. These are VASP's rows round the strongest, with the energy in eV on its own scale and ε₂ along xx, yy and zz, cut of the off-diagonal columns, which aren't used:

```
  25328.582164472213      0.119733456875      0.119733456875      0.135947244303
  25328.607726072001      0.131405711694      0.131405711694      0.136539498916
  25328.633287671786      0.187021894176      0.187021894176      0.162056630471
  25328.658849271571      0.293307446037      0.293307446037      0.167912912478
  25328.684410871359      0.448691720151      0.448691720151      0.129289616927
  25328.709972471144      0.607896524859      0.607896524859      0.076450165316
  25328.735534070929      0.636034479599      0.636034479599      0.042397677163
  25328.761095670714      0.480851778423      0.480851778423      0.027395598951
  25328.786657270502      0.274941290909      0.274941290909      0.031674256926
  25328.812218870287      0.146099359292      0.146099359292      0.082582033935
  25328.837780470072      0.124961110138      0.124961110138      0.229671434954
  25328.863342069861      0.195098451413      0.195098451413      0.458351678232
  25328.888903669646      0.289154697384      0.289154697384      0.612112110580
```

In the strongest row the mean of xx, yy and zz is 0.438, so before any further broadening σ = 25328.7 eV × (0.438/2e+07) × 1207 Å³/(ħc = 1973.3 eV Å) = 0.0339 Mb, as 1 Å² is 100 Mb. The table's scale differs from the bands' by a constant, and on theirs that row is at 7.02 eV.

With the PAW file's arbitrary constant, the hole changes the energy by (-752.654) − (-763.810) = 11.157 eV, and the lowest empty level is at 4.631 eV. So on the scale with that constant, which isn't the photon's energy, the transitions begin at 15.787 eV. This site stands for Ag1, Ag2.

A hole in I1's 1s shell, on a 2×2×2 mesh. The settings with the hole are below, and then the last cycles without it and with it.

```
ENCUT = 450
LREAL = Auto
NBANDS = 163
ISMEAR = 0
SIGMA = 0.03
METAGGA = R2SCAN
ICORELEVEL = 2
CLNT = 3
CLN = 1
CLL = 0
CLZ = 1
NELECT = 310.0

       N       E                     dE             d eps       ncg     rms          rms(c)
DAV:   6    -0.765939974911E+03   -0.18941E-03   -0.78556E-04  2800   0.119E-01    0.128E-01
DAV:   7    -0.765939993996E+03   -0.19085E-04   -0.33384E-04  2648   0.830E-02
   1 F= -.76593999E+03 E0= -.76593999E+03  d E =-.126720E-10
the core state eigenenergies are
  16-  1s -33095.7419  2s  -5134.0544  2p  -4613.7061  3s  -1041.5645  3p   -871.7565
       3d   -617.6740  4s   -181.4523  4p   -127.6730  4d    -48.6088

       N       E                     dE             d eps       ncg     rms          rms(c)
DAV:  17    -0.179312359184E+03   -0.36869E-04   -0.54574E-04  2744   0.680E-02    0.664E-02
DAV:  18    -0.179312376612E+03   -0.17428E-04   -0.34680E-05  1632   0.443E-02
   1 F= -.17931238E+03 E0= -.17931238E+03  d E =-.140232E-11
```

The transitions use 832 bands on a 3×3×3 mesh, and are amplified 4e+07 times. These are VASP's rows round the strongest, with the energy in eV on its own scale and ε₂ along xx, yy and zz, cut of the off-diagonal columns, which aren't used:

```
  32981.461746259454      0.094611545103      0.458680627378      0.528512799424
  32981.486408899793      0.117141246447      0.528435127938      0.603425500916
  32981.511071540132      0.108595873682      0.479853967936      0.538460352900
  32981.535734180470      0.108720634201      0.464496996529      0.502970385599
  32981.560396820809      0.151107127835      0.579142615999      0.598401008212
  32981.585059461147      0.210939666325      0.722634228037      0.718519016153
  32981.609722101486      0.227206320346      0.728132808412      0.707488982413
  32981.634384741825      0.174993505807      0.547647281300      0.527639873852
  32981.659047382163      0.095365310822      0.299658203986      0.289086272238
  32981.683710022502      0.036804579447      0.117616975080      0.114099702881
  32981.708372662841      0.009921518074      0.032278710724      0.031495926469
  32981.733035303187      0.001893462236      0.006005325676      0.005908320155
  32981.757697943525      0.001152092289      0.001123523344      0.001366021533
```

In the strongest row the mean of xx, yy and zz is 0.554, so before any further broadening σ = 32981.6 eV × (0.554/4e+07) × 1207 Å³/(ħc = 1973.3 eV Å) = 0.028 Mb, as 1 Å² is 100 Mb. The table's scale differs from the bands' by a constant, and on theirs that row is at 5.12 eV.

With the PAW file's arbitrary constant, the hole changes the energy by (-179.312) − (-765.940) = 586.628 eV, and the lowest empty level is at 4.612 eV. So on the scale with that constant, which isn't the photon's energy, the transitions begin at 591.240 eV. This site stands for I1.

### NaI, a competing phase

Within 0.02 Å its space group is Fm-3m, and its cell of 2 atoms has these vectors in Å, which fix x, y and z: a₁ = (0.0000, 3.1948, 3.1948); a₂ = (3.1948, 0.0000, 3.1948); a₃ = (3.1948, 3.1948, 0.0000). Each atom's number in VASP's tables for this cell (a supercell has its own), its site and its fractional coordinates are:

```
  1 Na1   0.50000 0.50000 0.50000
  2 I1    0.00000 0.00000 0.00000
```

| Site | Atoms in the cell | Neighbours (within 1.2 times either atom's nearest, as they are or scaled by covalent radii, with no atom but hydrogen between; a cation among anions lists only those) |
| --- | --- | --- |
| Na1 | 1 | 6 I at 3.19 Å |
| I1 | 1 | 6 Na at 3.19 Å |

Its holes are made in a supercell of 26 atoms, in which a hole's images lie at least 10.1 Å away. The electron leaves the cell, whose charge a uniform background cancels.

With this electronic permittivity, from r²SCAN for independent particles, the images' energy is 0.643 eV.

(This output is printed above, under “Core-level photoemission of NaZn6Cu6Ag5I24, polymorph F2”.)

A hole in Na1's 1s shell, on a 2×2×2 mesh. The settings with the hole are below, and then the last cycles without it and with it.

(This output is printed above, under “Core-level photoemission of NaZn6Cu6Ag5I24, polymorph F2”.)

The transitions use 544 bands on a 3×3×3 mesh, and are amplified 40000 times. These are VASP's rows round the strongest, with the energy in eV on its own scale and ε₂ along xx, yy and zz, cut of the off-diagonal columns, which aren't used:

```
   1040.025960281039      0.117010857000      0.117010857000      0.117010857000
   1040.051243434579      0.075053851176      0.075053851176      0.075053851176
   1040.076526588120      0.057625842198      0.057625842198      0.057625842198
   1040.101809741660      0.140151748664      0.140151748664      0.140151748664
   1040.127092895201      0.416301318236      0.416301318236      0.416301318236
   1040.152376048741      0.890605995783      0.890605995783      0.890605995783
   1040.177659202282      1.311571046523      1.311571046523      1.311571046523
   1040.202942355823      1.298580725922      1.298580725922      1.298580725922
   1040.228225509363      0.868177675293      0.868177675293      0.868177675293
   1040.253508662904      0.523708036428      0.523708036428      0.523708036428
   1040.278791816444      0.605048488708      0.605048488708      0.605048488708
   1040.304074969985      0.886425985663      0.886425985663      0.886425985663
   1040.329358123525      0.931204718689      0.931204718689      0.931204718689
```

In the strongest row the mean of xx, yy and zz is 1.31, so before any further broadening σ = 1040.2 eV × (1.31/40000) × 848 Å³/(ħc = 1973.3 eV Å) = 1.47 Mb, as 1 Å² is 100 Mb. The table's scale differs from the bands' by a constant, and on theirs that row is at 6.43 eV.

With the PAW file's arbitrary constant, the hole changes the energy by (-587.652) − (-404.212) = -183.440 eV, and the lowest empty level is at 3.941 eV. So on the scale with that constant, which isn't the photon's energy, the transitions begin at -179.499 eV. This site stands for Na1.

A hole in I1's 1s shell, on a 2×2×2 mesh. The settings with the hole are below, and then the last cycles without it and with it.

```
ENCUT = 450
LREAL = Auto
NBANDS = 60
ISMEAR = 0
SIGMA = 0.03
METAGGA = R2SCAN
ICORELEVEL = 2
CLNT = 2
CLN = 1
CLL = 0
CLZ = 1
NELECT = 104.0

       N       E                     dE             d eps       ncg     rms          rms(c)
DAV:   4    -0.404223142785E+03    0.39978E-03   -0.16438E-03   568   0.146E-01    0.167E-01
DAV:   5    -0.404223144470E+03   -0.16851E-05   -0.58293E-05   456   0.309E-02
   1 F= -.40422314E+03 E0= -.40422314E+03  d E =-.132208E-18
the core state eigenenergies are
  14-  1s -33095.6861  2s  -5134.0164  2p  -4613.6663  3s  -1041.5408  3p   -871.7327
       3d   -617.6495  4s   -181.4498  4p   -127.6728  4d    -48.6191

       N       E                     dE             d eps       ncg     rms          rms(c)
DAV:  13     0.182712166933E+03   -0.38455E-04   -0.11404E-04   416   0.291E-02    0.275E-02
DAV:  14     0.182712170052E+03    0.31193E-05   -0.10319E-05   344   0.125E-02
   1 F= 0.18271217E+03 E0= 0.18271217E+03  d E =-.306439E-13
```

The transitions use 528 bands on a 3×3×3 mesh, and are amplified 4e+07 times. These are VASP's rows round the strongest, with the energy in eV on its own scale and ε₂ along xx, yy and zz, cut of the off-diagonal columns, which aren't used:

```
  32983.531579757793      0.315571731421      0.315571731421      0.315571731421
  32983.556233369090      0.289435369654      0.289435369654      0.289435369654
  32983.580886980395      0.313079435277      0.313079435277      0.313079435277
  32983.605540591692      0.422138840584      0.422138840584      0.422138840584
  32983.630194202990      0.617404422048      0.617404422048      0.617404422048
  32983.654847814287      0.803821163453      0.803821163453      0.803821163453
  32983.679501425591      0.885443150313      0.885443150313      0.885443150313
  32983.704155036889      0.860507279370      0.860507279370      0.860507279370
  32983.728808648186      0.750117215360      0.750117215360      0.750117215360
  32983.753462259483      0.588316347493      0.588316347493      0.588316347493
  32983.778115870788      0.453074478873      0.453074478873      0.453074478873
  32983.802769482085      0.374185834813      0.374185834813      0.374185834813
  32983.827423093382      0.317763243423      0.317763243423      0.317763243423
```

In the strongest row the mean of xx, yy and zz is 0.885, so before any further broadening σ = 32983.7 eV × (0.885/4e+07) × 848 Å³/(ħc = 1973.3 eV Å) = 0.0314 Mb, as 1 Å² is 100 Mb. The table's scale differs from the bands' by a constant, and on theirs that row is at 7.19 eV.

With the PAW file's arbitrary constant, the hole changes the energy by (182.712) − (-404.223) = 586.935 eV, and the lowest empty level is at 5.240 eV. So on the scale with that constant, which isn't the photon's energy, the transitions begin at 592.175 eV. This site stands for I1.

### ZnI2, a competing phase

Within 0.02 Å its space group is I41/acd, and its cell of 48 atoms has these vectors in Å, which fix x, y and z: a₁ = (-12.2088, 0.0000, 0.0000); a₂ = (0.0000, 12.2088, 0.0000); a₃ = (6.1044, -6.1044, -11.8001). Each atom's number in VASP's tables for this cell (a supercell has its own), its site and its fractional coordinates are:

(This output is printed above, under “NMR shieldings of NaZn6Cu6Ag5I24, polymorph F2”.)

(This table is printed above, under “NMR shieldings of NaZn6Cu6Ag5I24, polymorph F2”.)

Its holes are made in a supercell of 48 atoms, in which a hole's images lie at least 12.2 Å away. The electron leaves the cell, whose charge a uniform background cancels.

With this electronic permittivity, from r²SCAN for independent particles, the images' energy is 0.379 eV.

(This output is printed above, under “Core-level photoemission of NaZn6Cu6Ag5I24, polymorph F2”.)

A hole in Zn1's 1s shell, on a 2×2×2 mesh. The settings with the hole are below, and then the last cycles without it and with it.

```
ENCUT = 450
LREAL = Auto
NBANDS = 216
ISMEAR = 0
SIGMA = 0.03
METAGGA = R2SCAN
ICORELEVEL = 2
CLNT = 1
CLN = 1
CLL = 0
CLZ = 1
NELECT = 416.0

       N       E                     dE             d eps       ncg     rms          rms(c)
DAV:   6    -0.961919512120E+03   -0.44898E-03   -0.40134E-03  4875   0.264E-01    0.285E-01
DAV:   7    -0.961919556883E+03   -0.44762E-04   -0.25642E-04  3210   0.234E-01
   1 F= -.96191956E+03 E0= -.96191956E+03  d E =-.274341E-15
the core state eigenenergies are
   1-  1s  -9583.4221  2s  -1173.5246  2p  -1020.4449  3s   -132.2681  3p    -85.6601

       N       E                     dE             d eps       ncg     rms          rms(c)
DAV:  29    -0.105815202776E+04    0.11637E-03   -0.47862E-04  3780   0.757E-02    0.451E-01
DAV:  30    -0.105815198002E+04    0.47737E-04   -0.27969E-05  2160   0.188E-02
   1 F= -.10581520E+04 E0= -.10581520E+04  d E =-.242577E-12
```

The transitions use 1200 bands on a 3×3×2 mesh, and are amplified 4e+06 times. These are VASP's rows round the strongest, with the energy in eV on its own scale and ε₂ along xx, yy and zz, cut of the off-diagonal columns, which aren't used:

```
   9530.729236515270      0.684516924240      1.065268181775      1.010173785270
   9530.753336889651      0.725573651629      1.077434187972      0.878405339441
   9530.777437264031      0.759143105015      0.951349701475      0.896194380708
   9530.801537638412      0.849873079474      0.942806665641      1.207714207842
   9530.825638012793      1.046616707191      1.182133585486      1.656505551164
   9530.849738387173      1.314894405651      1.484569459755      1.943641334698
   9530.873838761554      1.604415203973      1.526530749014      1.910900607422
   9530.897939135935      1.806892950694      1.229783975994      1.577235387031
   9530.922039510315      1.805852968906      0.896733693242      1.124592166731
   9530.946139884696      1.553239268952      0.768016548055      0.751984641823
   9530.970240259077      1.091217275039      0.718761920249      0.476005248027
   9530.994340633459      0.606397844191      0.553876653026      0.256265150024
   9531.018441007838      0.301928354782      0.319296768360      0.128760571342
```

In the strongest row the mean of xx, yy and zz is 1.68, so before any further broadening σ = 9530.9 eV × (1.68/4e+06) × 1759 Å³/(ħc = 1973.3 eV Å) = 0.357 Mb, as 1 Å² is 100 Mb. The table's scale differs from the bands' by a constant, and on theirs that row is at 5.93 eV.

With the PAW file's arbitrary constant, the hole changes the energy by (-1058.152) − (-961.920) = -96.232 eV, and the lowest empty level is at 3.280 eV. So on the scale with that constant, which isn't the photon's energy, the transitions begin at -92.953 eV. This site stands for Zn1.

A hole in I1's 1s shell, on a 2×2×2 mesh. The settings with the hole are below, and then the last cycles without it and with it.

```
ENCUT = 450
LREAL = Auto
NBANDS = 216
ISMEAR = 0
SIGMA = 0.03
METAGGA = R2SCAN
ICORELEVEL = 2
CLNT = 2
CLN = 1
CLL = 0
CLZ = 1
NELECT = 416.0

       N       E                     dE             d eps       ncg     rms          rms(c)
DAV:   8    -0.961925862342E+03   -0.25437E-03   -0.50646E-04  4170   0.216E-01    0.655E-02
DAV:   9    -0.961925884705E+03   -0.22363E-04   -0.15852E-04  2760   0.523E-02
   1 F= -.96192588E+03 E0= -.96192588E+03  d E =-.194609E-15
the core state eigenenergies are
  17-  1s -33096.3653  2s  -5134.6846  2p  -4614.3356  3s  -1042.2009  3p   -872.3927
       3d   -618.3099  4s   -182.0991  4p   -128.3212  4d    -49.2618

       N       E                     dE             d eps       ncg     rms          rms(c)
DAV:  16    -0.374502298509E+03    0.65560E-04   -0.46596E-04  4035   0.529E-02    0.271E-01
DAV:  17    -0.374502274268E+03    0.24240E-04   -0.10650E-04  2745   0.214E-02
   1 F= -.37450227E+03 E0= -.37450227E+03  d E =-.355611E-21
```

The transitions use 1200 bands on a 3×3×2 mesh, and are amplified 4e+07 times. These are VASP's rows round the strongest, with the energy in eV on its own scale and ε₂ along xx, yy and zz, cut of the off-diagonal columns, which aren't used:

```
  32980.669837650654      0.041138037786      1.923057608578      0.045195095224
  32980.694507272929      0.086379783199      1.781512169873      0.089810377481
  32980.719176895203      0.213400746335      1.282823972062      0.216514105268
  32980.743846517478      0.534693990428      0.745422529322      0.542102301386
  32980.768516139753      1.119327298635      0.354490446503      1.136619504227
  32980.793185762028      1.704553734966      0.147181692873      1.731023347452
  32980.817855384303      1.768913094610      0.064194235387      1.795935357134
  32980.842525006577      1.218562446464      0.029715523424      1.237458084956
  32980.867194628852      0.549484980237      0.011498415578      0.558516298790
  32980.891864251127      0.160328638598      0.003161164059      0.163209646627
  32980.916533873402      0.029949940884      0.000580851587      0.030545947408
  32980.941203495677      0.003549425021      0.000069444074      0.003627598354
  32980.965873117952      0.000264971383      0.000006362949      0.000271377485
```

In the strongest row the mean of xx, yy and zz is 1.21, so before any further broadening σ = 32980.8 eV × (1.21/4e+07) × 1759 Å³/(ħc = 1973.3 eV Å) = 0.0889 Mb, as 1 Å² is 100 Mb. The table's scale differs from the bands' by a constant, and on theirs that row is at 4.33 eV.

With the PAW file's arbitrary constant, the hole changes the energy by (-374.502) − (-961.926) = 587.424 eV, and the lowest empty level is at 4.006 eV. So on the scale with that constant, which isn't the photon's energy, the transitions begin at 591.430 eV. This site stands for I1, I2, I3.

### The spectra

Each is the mean over directions and sites, broadened by a Gaussian of 0.7 eV and a Lorentzian of 0.4 eV. Energies are counted from where the reference's curve first reaches half its greatest height. Two crystals' maxima need not be the same features. So the reference's whole curve is moved, in steps of 0.01 eV up to 4 either way, and scaled, until it fits the other best by least squares, leaving out the last 4 eV. The misfit is the root mean square of what is left, as a share of the curve's own, and the shift is given only where that is under 15%. Transitions are kept up to 20 eV above the lowest empty level, or until bands run out, so an edge with weak low states ends soon after its main peak. A charged cell's images would raise a tightly bound final state by their energy and lower a free one by as much, so they aren't corrected for. The error bar is the largest of the difference between two crystals' image energies, the fit's own uncertainty, taken as half the range of shifts whose misfit is within a tenth of the best, and the spectra's step of 0.05 eV. In F2-51 these sites' edges stand in for their element's other sites: Cu4 (of 6 sites); Zn3 (of 6 sites); Ag1 (of 5 sites); I1, I7, I16, I23 and I24 (of 24 sites). In F2-199 these sites' edges stand in for their element's other sites: Cu4 (of 6 sites); Zn6 (of 6 sites); Ag3 (of 5 sites); I3, I5, I11, I15 and I23 (of 24 sites).

#### Na

The curves' zero, the half height of NaI's, lies at -177.29 eV on the scale with the file's constant. The cross-sections are in Mb per atom.

| Energy (eV) | NaZn6Cu6Ag5I24 (F2) | NaI |
| --- | --- | --- |
| -5.35 | 0.00105 | 0.000674 |
| -5.10 | 0.00129 | 0.00101 |
| -4.85 | 0.0016 | 0.00124 |
| -4.60 | 0.00192 | 0.00148 |
| -4.35 | 0.0023 | 0.00174 |
| -4.10 | 0.00274 | 0.00209 |
| -3.85 | 0.00326 | 0.0025 |
| -3.60 | 0.00389 | 0.00295 |
| -3.35 | 0.00464 | 0.00345 |
| -3.10 | 0.00561 | 0.00405 |
| -2.85 | 0.00696 | 0.00475 |
| -2.60 | 0.009 | 0.00561 |
| -2.35 | 0.0124 | 0.00667 |
| -2.10 | 0.0186 | 0.00801 |
| -1.85 | 0.0301 | 0.00971 |
| -1.60 | 0.0487 | 0.012 |
| -1.35 | 0.0711 | 0.0154 |
| -1.10 | 0.0956 | 0.0207 |
| -0.85 | 0.13 | 0.0303 |
| -0.60 | 0.179 | 0.0506 |
| -0.35 | 0.225 | 0.0974 |
| -0.10 | 0.248 | 0.192 |
| +0.15 | 0.254 | 0.326 |
| +0.40 | 0.256 | 0.429 |
| +0.65 | 0.261 | 0.433 |
| +0.90 | 0.266 | 0.361 |
| +1.15 | 0.266 | 0.293 |
| +1.40 | 0.263 | 0.27 |
| +1.65 | 0.258 | 0.279 |
| +1.90 | 0.249 | 0.288 |
| +2.15 | 0.232 | 0.278 |
| +2.40 | 0.21 | 0.256 |
| +2.65 | 0.191 | 0.232 |
| +2.90 | 0.18 | 0.206 |
| +3.15 | 0.174 | 0.181 |
| +3.40 | 0.166 | 0.159 |
| +3.65 | 0.156 | 0.143 |
| +3.90 | 0.146 | 0.131 |
| +4.15 | 0.138 | 0.12 |
| +4.40 | 0.132 | 0.107 |
| +4.65 | 0.131 | 0.0967 |
| +4.90 | 0.135 | 0.0951 |
| +5.15 | 0.141 | 0.106 |
| +5.40 | 0.149 | 0.129 |
| +5.65 | 0.157 | 0.155 |
| +5.90 | 0.163 | 0.172 |
| +6.15 | 0.164 | 0.178 |
| +6.40 | 0.16 | 0.173 |
| +6.65 | 0.154 | 0.163 |
| +6.90 | 0.149 | 0.153 |
| +7.15 | 0.146 | 0.147 |
| +7.40 | 0.145 | 0.146 |
| +7.65 | 0.143 | 0.147 |
| +7.90 | 0.14 | 0.148 |
| +8.15 | 0.138 | 0.148 |
| +8.40 | 0.136 | 0.147 |
| +8.65 | 0.137 | 0.143 |
| +8.90 | 0.139 | 0.138 |
| +9.15 | 0.138 | 0.136 |
| +9.40 | 0.133 | 0.133 |
| +9.65 | 0.128 | 0.125 |
| +9.90 | 0.127 | 0.113 |
| +10.15 | 0.13 | 0.106 |
| +10.40 | 0.136 | 0.105 |
| +10.65 | 0.141 | 0.109 |
| +10.90 | 0.142 | 0.116 |
| +11.15 | 0.138 | 0.124 |
| +11.40 | 0.133 | 0.125 |
| +11.65 | 0.13 | 0.121 |
| +11.90 | 0.129 | 0.118 |
| +12.15 | 0.131 | 0.117 |
| +12.40 | 0.133 | 0.113 |
| +12.65 | 0.135 | 0.109 |
| +12.90 | 0.135 | 0.105 |
| +13.15 | 0.136 | 0.104 |
| +13.40 | 0.139 | 0.103 |
| +13.65 | 0.142 | 0.104 |
| +13.90 | 0.143 | 0.106 |
| +14.15 | 0.14 | 0.107 |
| +14.40 | 0.135 | 0.111 |
| +14.65 | 0.128 | 0.123 |
| +14.90 | 0.123 | 0.148 |
| +15.15 | 0.12 | 0.174 |
| +15.40 | 0.118 | 0.193 |
| +15.65 | 0.116 | 0.206 |
| +15.90 | 0.114 | 0.216 |
| +16.15 | 0.114 | 0.217 |
| +16.40 | 0.114 | 0.198 |
| +16.65 |  | 0.167 |

#### Cu

The curves' zero, the half height of ZnCu2I4's, lies at -52.31 eV on the scale with the file's constant. The cross-sections are in Mb per atom.

| Energy (eV) | NaZn6Cu6Ag5I24 (F2) | ZnCu2I4 |
| --- | --- | --- |
| -4.75 | 0.0002 | 0.000185 |
| -4.50 | 0.000251 | 0.000222 |
| -4.25 | 0.000316 | 0.000278 |
| -4.00 | 0.000394 | 0.000349 |
| -3.75 | 0.000489 | 0.000437 |
| -3.50 | 0.000595 | 0.000539 |
| -3.25 | 0.000716 | 0.000648 |
| -3.00 | 0.000855 | 0.000769 |
| -2.75 | 0.00103 | 0.000916 |
| -2.50 | 0.00126 | 0.0011 |
| -2.25 | 0.00159 | 0.00135 |
| -2.00 | 0.00216 | 0.0017 |
| -1.75 | 0.00325 | 0.00228 |
| -1.50 | 0.00532 | 0.00337 |
| -1.25 | 0.00845 | 0.00539 |
| -1.00 | 0.0118 | 0.00861 |
| -0.75 | 0.0148 | 0.013 |
| -0.50 | 0.019 | 0.0192 |
| -0.25 | 0.0263 | 0.0277 |
| +0.00 | 0.0348 | 0.0361 |
| +0.25 | 0.0404 | 0.0409 |
| +0.50 | 0.0427 | 0.0419 |
| +0.75 | 0.0448 | 0.0415 |
| +1.00 | 0.0491 | 0.0424 |
| +1.25 | 0.0557 | 0.0468 |
| +1.50 | 0.0632 | 0.0551 |
| +1.75 | 0.0693 | 0.0646 |
| +2.00 | 0.0719 | 0.071 |
| +2.25 | 0.0695 | 0.0713 |
| +2.50 | 0.0625 | 0.0652 |
| +2.75 | 0.0536 | 0.0562 |
| +3.00 | 0.0452 | 0.0482 |
| +3.25 | 0.0386 | 0.0425 |
| +3.50 | 0.0339 | 0.0381 |
| +3.75 | 0.0308 | 0.0341 |
| +4.00 | 0.0289 | 0.0309 |
| +4.25 | 0.0281 | 0.029 |
| +4.50 | 0.0283 | 0.0283 |
| +4.75 | 0.0292 | 0.0281 |
| +5.00 | 0.0306 | 0.0282 |
| +5.25 | 0.0322 | 0.0291 |
| +5.50 | 0.0335 | 0.0305 |
| +5.75 | 0.0349 | 0.0322 |
| +6.00 | 0.0366 | 0.0346 |
| +6.25 | 0.0383 | 0.037 |
| +6.50 | 0.0394 | 0.039 |
| +6.75 | 0.0389 | 0.0405 |
| +7.00 | 0.0375 | 0.0403 |
| +7.25 | 0.0366 | 0.0388 |
| +7.50 | 0.0372 | 0.0371 |
| +7.75 | 0.039 | 0.0362 |
| +8.00 | 0.0407 | 0.0368 |
| +8.25 | 0.0411 | 0.039 |
| +8.50 | 0.0405 | 0.0411 |
| +8.75 | 0.0395 | 0.0416 |
| +9.00 | 0.039 | 0.0403 |
| +9.25 | 0.039 | 0.0385 |
| +9.50 | 0.0387 | 0.0377 |
| +9.75 | 0.0374 | 0.0379 |
| +10.00 | 0.0355 | 0.0379 |
| +10.25 | 0.0335 | 0.0375 |
| +10.50 | 0.0317 | 0.0365 |
| +10.75 | 0.0306 | 0.0349 |
| +11.00 | 0.0306 | 0.0328 |
| +11.25 | 0.0312 | 0.0306 |
| +11.50 | 0.0317 | 0.0293 |
| +11.75 | 0.0315 | 0.0294 |
| +12.00 | 0.031 | 0.0306 |
| +12.25 | 0.0312 | 0.0316 |
| +12.50 | 0.0324 | 0.0318 |
| +12.75 | 0.0339 | 0.0316 |
| +13.00 | 0.0345 | 0.0317 |
| +13.25 | 0.0344 | 0.0327 |
| +13.50 | 0.0341 | 0.0342 |
| +13.75 | 0.0338 | 0.0352 |
| +14.00 | 0.0333 | 0.0352 |
| +14.25 | 0.0325 | 0.0341 |
| +14.50 | 0.0315 | 0.0325 |
| +14.75 | 0.0306 | 0.031 |
| +15.00 | 0.03 | 0.0304 |
| +15.25 | 0.0296 | 0.0307 |
| +15.50 | 0.0291 | 0.0316 |
| +15.75 | 0.0282 | 0.0317 |
| +16.00 | 0.0269 | 0.0301 |
| +16.25 | 0.0254 | 0.0277 |
| +16.50 | 0.0241 | 0.0258 |
| +16.75 | 0.0235 | 0.0247 |
| +17.00 | 0.0241 | 0.0238 |
| +17.25 |  | 0.0231 |

#### Zn

The curves' zero, the half height of ZnCu2I4's, lies at -91.23 eV on the scale with the file's constant. The cross-sections are in Mb per atom.

| Energy (eV) | NaZn6Cu6Ag5I24 (F2) | ZnCu2I4 | ZnAg2I4 | ZnI2 |
| --- | --- | --- | --- | --- |
| -4.75 | 0.000372 | 0.00037 | 0.000355 | 0.000365 |
| -4.50 | 0.000444 | 0.000449 | 0.000426 | 0.00044 |
| -4.25 | 0.000525 | 0.000529 | 0.000515 | 0.00054 |
| -4.00 | 0.000613 | 0.000615 | 0.000608 | 0.000642 |
| -3.75 | 0.000718 | 0.000702 | 0.000704 | 0.000743 |
| -3.50 | 0.000833 | 0.000814 | 0.00082 | 0.000856 |
| -3.25 | 0.000967 | 0.000943 | 0.000953 | 0.000993 |
| -3.00 | 0.00113 | 0.00109 | 0.00112 | 0.00116 |
| -2.75 | 0.00134 | 0.00129 | 0.00131 | 0.00135 |
| -2.50 | 0.00159 | 0.00153 | 0.00155 | 0.00159 |
| -2.25 | 0.00192 | 0.00182 | 0.00184 | 0.00191 |
| -2.00 | 0.00235 | 0.0022 | 0.00222 | 0.00233 |
| -1.75 | 0.00291 | 0.00271 | 0.00273 | 0.00291 |
| -1.50 | 0.00365 | 0.00342 | 0.00345 | 0.00375 |
| -1.25 | 0.00476 | 0.00449 | 0.00454 | 0.00515 |
| -1.00 | 0.00669 | 0.00627 | 0.00642 | 0.00783 |
| -0.75 | 0.0105 | 0.00969 | 0.0101 | 0.0135 |
| -0.50 | 0.0187 | 0.0171 | 0.0179 | 0.0246 |
| -0.25 | 0.0361 | 0.0332 | 0.0339 | 0.0411 |
| +0.00 | 0.0668 | 0.0623 | 0.0616 | 0.06 |
| +0.25 | 0.103 | 0.0988 | 0.0945 | 0.0791 |
| +0.50 | 0.122 | 0.122 | 0.114 | 0.0978 |
| +0.75 | 0.112 | 0.119 | 0.109 | 0.111 |
| +1.00 | 0.0902 | 0.0997 | 0.0945 | 0.11 |
| +1.25 | 0.0743 | 0.0813 | 0.0826 | 0.0979 |
| +1.50 | 0.0664 | 0.0678 | 0.0753 | 0.086 |
| +1.75 | 0.0619 | 0.0569 | 0.0691 | 0.0753 |
| +2.00 | 0.0583 | 0.0493 | 0.0624 | 0.0629 |
| +2.25 | 0.055 | 0.0459 | 0.0578 | 0.0523 |
| +2.50 | 0.0524 | 0.0451 | 0.056 | 0.0459 |
| +2.75 | 0.0509 | 0.0454 | 0.054 | 0.0419 |
| +3.00 | 0.0487 | 0.046 | 0.0489 | 0.0383 |
| +3.25 | 0.0439 | 0.0442 | 0.041 | 0.0352 |
| +3.50 | 0.0372 | 0.0393 | 0.0326 | 0.0333 |
| +3.75 | 0.0307 | 0.0337 | 0.0257 | 0.0322 |
| +4.00 | 0.0256 | 0.0296 | 0.0214 | 0.0313 |
| +4.25 | 0.0223 | 0.027 | 0.0196 | 0.0306 |
| +4.50 | 0.0209 | 0.0257 | 0.0194 | 0.0299 |
| +4.75 | 0.021 | 0.0253 | 0.0201 | 0.0285 |
| +5.00 | 0.0224 | 0.0251 | 0.0219 | 0.0265 |
| +5.25 | 0.0243 | 0.0254 | 0.0247 | 0.0241 |
| +5.50 | 0.0262 | 0.0263 | 0.0278 | 0.0225 |
| +5.75 | 0.0279 | 0.0268 | 0.0302 | 0.0222 |
| +6.00 | 0.0296 | 0.0267 | 0.0313 | 0.0234 |
| +6.25 | 0.031 | 0.0275 | 0.0321 | 0.0257 |
| +6.50 | 0.0322 | 0.0304 | 0.0328 | 0.0283 |
| +6.75 | 0.0334 | 0.0341 | 0.0332 | 0.0306 |
| +7.00 | 0.0341 | 0.036 | 0.0335 | 0.0327 |
| +7.25 | 0.0341 | 0.0355 | 0.0346 | 0.0343 |
| +7.50 | 0.0337 | 0.0339 | 0.036 | 0.0347 |
| +7.75 | 0.0333 | 0.0329 | 0.0367 | 0.0339 |
| +8.00 | 0.0331 | 0.0328 | 0.0364 | 0.0325 |
| +8.25 | 0.033 | 0.0324 | 0.0351 | 0.0311 |
| +8.50 | 0.0329 | 0.0312 | 0.0337 | 0.0304 |
| +8.75 | 0.0327 | 0.0307 | 0.0324 | 0.0309 |
| +9.00 | 0.032 | 0.0313 | 0.0309 | 0.0319 |
| +9.25 | 0.031 | 0.0317 | 0.029 | 0.0323 |
| +9.50 | 0.0301 | 0.0307 | 0.0281 | 0.0319 |
| +9.75 | 0.0298 | 0.0291 | 0.0286 | 0.0314 |
| +10.00 | 0.0301 | 0.0285 | 0.0298 | 0.031 |
| +10.25 | 0.0303 | 0.0298 | 0.0308 | 0.031 |
| +10.50 | 0.0299 | 0.0314 | 0.0307 | 0.031 |
| +10.75 | 0.029 | 0.0315 | 0.0293 | 0.0303 |
| +11.00 | 0.028 | 0.0304 | 0.0275 | 0.0286 |
| +11.25 | 0.027 | 0.0295 | 0.0262 | 0.0268 |
| +11.50 | 0.0263 | 0.0286 | 0.0258 | 0.0255 |
| +11.75 | 0.0259 | 0.0272 | 0.0264 | 0.0249 |
| +12.00 | 0.0261 | 0.0256 | 0.0275 | 0.0248 |
| +12.25 | 0.0268 | 0.0246 | 0.0283 | 0.025 |
| +12.50 | 0.0276 | 0.025 | 0.0282 | 0.0257 |
| +12.75 | 0.0281 | 0.0263 | 0.028 | 0.0266 |
| +13.00 | 0.0284 | 0.0275 | 0.0283 | 0.0275 |
| +13.25 | 0.0287 | 0.0277 | 0.0287 | 0.0286 |
| +13.50 | 0.0288 | 0.0274 | 0.0286 | 0.0298 |
| +13.75 | 0.0287 | 0.0276 | 0.028 | 0.0308 |
| +14.00 | 0.0284 | 0.0289 | 0.0269 | 0.0315 |
| +14.25 | 0.0277 | 0.0304 | 0.0256 | 0.0313 |
| +14.50 | 0.0269 | 0.0308 | 0.0245 | 0.0301 |
| +14.75 | 0.0262 | 0.03 | 0.0244 | 0.0281 |
| +15.00 | 0.0259 | 0.0283 | 0.0252 | 0.0261 |
| +15.25 | 0.0259 | 0.0265 | 0.0261 | 0.0249 |
| +15.50 | 0.0258 | 0.0251 | 0.026 | 0.0247 |
| +15.75 | 0.0255 | 0.0247 | 0.0247 | 0.0253 |
| +16.00 | 0.025 | 0.025 | 0.0232 | 0.0261 |
| +16.25 | 0.0241 | 0.0254 | 0.0223 | 0.0265 |
| +16.50 | 0.0232 | 0.0248 | 0.0216 | 0.026 |
| +16.75 | 0.0223 | 0.023 | 0.0213 | 0.0246 |
| +17.00 | 0.0215 | 0.0207 | 0.0211 | 0.0228 |
| +17.25 |  | 0.0191 |  |  |

#### Ag

The curves' zero, the half height of ZnAg2I4's, lies at 17.48 eV on the scale with the file's constant. The cross-sections are in Mb per atom.

| Energy (eV) | NaZn6Cu6Ag5I24 (F2) | ZnAg2I4 |
| --- | --- | --- |
| -4.70 | 0.0000513 | 0.0000536 |
| -4.45 | 0.0000648 | 0.0000675 |
| -4.20 | 0.000081 | 0.0000827 |
| -3.95 | 0.0000986 | 0.0000997 |
| -3.70 | 0.000118 | 0.000119 |
| -3.45 | 0.000143 | 0.000142 |
| -3.20 | 0.000172 | 0.000171 |
| -2.95 | 0.000205 | 0.000204 |
| -2.70 | 0.000243 | 0.000241 |
| -2.45 | 0.000291 | 0.000287 |
| -2.20 | 0.000353 | 0.000346 |
| -1.95 | 0.000443 | 0.000427 |
| -1.70 | 0.000583 | 0.000548 |
| -1.45 | 0.000825 | 0.000749 |
| -1.20 | 0.00127 | 0.00112 |
| -0.95 | 0.00201 | 0.00179 |
| -0.70 | 0.003 | 0.00277 |
| -0.45 | 0.00421 | 0.00406 |
| -0.20 | 0.00608 | 0.00598 |
| +0.05 | 0.00896 | 0.00886 |
| +0.30 | 0.012 | 0.0121 |
| +0.55 | 0.0137 | 0.0146 |
| +0.80 | 0.0143 | 0.0159 |
| +1.05 | 0.0147 | 0.0163 |
| +1.30 | 0.0153 | 0.0163 |
| +1.55 | 0.0159 | 0.016 |
| +1.80 | 0.0162 | 0.0157 |
| +2.05 | 0.0164 | 0.0155 |
| +2.30 | 0.0165 | 0.0158 |
| +2.55 | 0.0162 | 0.016 |
| +2.80 | 0.0151 | 0.0151 |
| +3.05 | 0.0134 | 0.0134 |
| +3.30 | 0.0118 | 0.0116 |
| +3.55 | 0.0105 | 0.0105 |
| +3.80 | 0.00975 | 0.00996 |
| +4.05 | 0.00927 | 0.00955 |
| +4.30 | 0.00893 | 0.00926 |
| +4.55 | 0.00877 | 0.00925 |
| +4.80 | 0.0088 | 0.00933 |
| +5.05 | 0.00881 | 0.00903 |
| +5.30 | 0.00865 | 0.00838 |
| +5.55 | 0.0084 | 0.00803 |
| +5.80 | 0.00833 | 0.00837 |
| +6.05 | 0.00861 | 0.009 |
| +6.30 | 0.00915 | 0.00938 |
| +6.55 | 0.00968 | 0.00951 |
| +6.80 | 0.01 | 0.00959 |
| +7.05 | 0.01 | 0.00965 |
| +7.30 | 0.00972 | 0.00949 |
| +7.55 | 0.00931 | 0.0091 |
| +7.80 | 0.00904 | 0.00876 |
| +8.05 | 0.00908 | 0.00873 |
| +8.30 | 0.00928 | 0.00899 |
| +8.55 | 0.00942 | 0.00938 |
| +8.80 | 0.00943 | 0.00978 |
| +9.05 | 0.00939 | 0.0101 |
| +9.30 | 0.00948 | 0.0102 |
| +9.55 | 0.00967 | 0.00979 |
| +9.80 | 0.00965 | 0.00912 |
| +10.05 | 0.0093 | 0.00862 |
| +10.30 | 0.00883 | 0.00834 |
| +10.55 | 0.00852 | 0.00822 |
| +10.80 | 0.0084 | 0.00827 |
| +11.05 | 0.00837 | 0.00837 |
| +11.30 | 0.00837 | 0.00839 |
| +11.55 | 0.00837 | 0.00832 |
| +11.80 | 0.00834 | 0.00818 |
| +12.05 | 0.00823 | 0.00804 |
| +12.30 | 0.00807 | 0.00802 |
| +12.55 | 0.00796 | 0.00814 |
| +12.80 | 0.00801 | 0.00834 |
| +13.05 | 0.00813 | 0.00852 |
| +13.30 | 0.00817 | 0.00869 |
| +13.55 | 0.00819 | 0.00877 |
| +13.80 | 0.0083 | 0.00871 |
| +14.05 | 0.00846 | 0.00866 |
| +14.30 | 0.00853 | 0.00872 |
| +14.55 | 0.00851 | 0.00883 |
| +14.80 | 0.00845 | 0.00879 |
| +15.05 | 0.00838 | 0.00852 |
| +15.30 | 0.00828 | 0.00808 |
| +15.55 | 0.00814 | 0.00754 |
| +15.80 | 0.00795 | 0.00701 |
| +16.05 | 0.00772 | 0.00674 |
| +16.30 | 0.00742 | 0.00672 |
| +16.55 | 0.00706 | 0.00676 |
| +16.80 | 0.0067 | 0.00673 |
| +17.05 | 0.00648 | 0.00672 |

#### I

The curves' zero, the half height of ZnCu2I4's, lies at 591.55 eV on the scale with the file's constant. The cross-sections are in Mb per atom.

| Energy (eV) | NaZn6Cu6Ag5I24 (F2) | ZnCu2I4 | ZnAg2I4 | NaI | ZnI2 |
| --- | --- | --- | --- | --- | --- |
| -3.30 | 0.0000767 | 0.0000691 | 0.0000855 | 0.0000191 | 0.000102 |
| -3.05 | 0.0000912 | 0.0000827 | 0.000101 | 0.0000265 | 0.000122 |
| -2.80 | 0.000109 | 0.0000976 | 0.000121 | 0.000035 | 0.000147 |
| -2.55 | 0.00013 | 0.000117 | 0.000144 | 0.0000457 | 0.000178 |
| -2.30 | 0.000156 | 0.00014 | 0.000172 | 0.0000572 | 0.000217 |
| -2.05 | 0.00019 | 0.00017 | 0.000209 | 0.0000711 | 0.000271 |
| -1.80 | 0.000234 | 0.000207 | 0.000258 | 0.0000855 | 0.000346 |
| -1.55 | 0.000297 | 0.000258 | 0.000329 | 0.000102 | 0.000459 |
| -1.30 | 0.000392 | 0.000333 | 0.000436 | 0.000119 | 0.000645 |
| -1.05 | 0.000553 | 0.000451 | 0.00062 | 0.000142 | 0.000994 |
| -0.80 | 0.000879 | 0.000666 | 0.000996 | 0.000168 | 0.00178 |
| -0.55 | 0.00161 | 0.00114 | 0.00183 | 0.000199 | 0.00366 |
| -0.30 | 0.00308 | 0.00223 | 0.00345 | 0.000237 | 0.00736 |
| -0.05 | 0.00513 | 0.00423 | 0.0056 | 0.000286 | 0.0117 |
| +0.20 | 0.00666 | 0.00631 | 0.00724 | 0.000352 | 0.0132 |
| +0.45 | 0.00698 | 0.00689 | 0.00806 | 0.000451 | 0.0105 |
| +0.70 | 0.00685 | 0.00609 | 0.00874 | 0.000609 | 0.0068 |
| +0.95 | 0.00703 | 0.00552 | 0.0094 | 0.000866 | 0.00484 |
| +1.20 | 0.00736 | 0.00577 | 0.00938 | 0.00128 | 0.00423 |
| +1.45 | 0.00755 | 0.00649 | 0.00847 | 0.00206 | 0.00393 |
| +1.70 | 0.00756 | 0.00736 | 0.0072 | 0.00357 | 0.00365 |
| +1.95 | 0.00744 | 0.00814 | 0.0063 | 0.00608 | 0.00359 |
| +2.20 | 0.00734 | 0.00863 | 0.00609 | 0.00909 | 0.004 |
| +2.45 | 0.00744 | 0.0087 | 0.00646 | 0.0114 | 0.00492 |
| +2.70 | 0.00772 | 0.00845 | 0.00708 | 0.0122 | 0.00606 |
| +2.95 | 0.00798 | 0.00822 | 0.00747 | 0.0123 | 0.00683 |
| +3.20 | 0.00801 | 0.00823 | 0.00742 | 0.0125 | 0.00697 |
| +3.45 | 0.00784 | 0.00832 | 0.00723 | 0.0129 | 0.00684 |
| +3.70 | 0.00775 | 0.00822 | 0.00731 | 0.0128 | 0.00692 |
| +3.95 | 0.00795 | 0.00808 | 0.00765 | 0.0124 | 0.00733 |
| +4.20 | 0.00838 | 0.00826 | 0.00801 | 0.0117 | 0.00787 |
| +4.45 | 0.00878 | 0.00873 | 0.00819 | 0.0112 | 0.00826 |
| +4.70 | 0.00893 | 0.00912 | 0.0082 | 0.0109 | 0.00835 |
| +4.95 | 0.0088 | 0.00925 | 0.00828 | 0.0106 | 0.0083 |
| +5.20 | 0.00861 | 0.00928 | 0.00848 | 0.00986 | 0.00837 |
| +5.45 | 0.00849 | 0.00934 | 0.00855 | 0.00889 | 0.00856 |
| +5.70 | 0.00845 | 0.00937 | 0.00842 | 0.00775 | 0.00864 |
| +5.95 | 0.00841 | 0.00934 | 0.00823 | 0.00661 | 0.00853 |
| +6.20 | 0.00833 | 0.0093 | 0.00806 | 0.00575 | 0.00838 |
| +6.45 | 0.00816 | 0.00925 | 0.00781 | 0.00526 | 0.00826 |
| +6.70 | 0.00787 | 0.00902 | 0.0074 | 0.00512 | 0.00804 |
| +6.95 | 0.00746 | 0.00845 | 0.00697 | 0.00528 | 0.00767 |
| +7.20 | 0.00709 | 0.00769 | 0.00673 | 0.00565 | 0.00724 |
| +7.45 | 0.00689 | 0.00711 | 0.00662 | 0.00619 | 0.00694 |
| +7.70 | 0.00682 | 0.00691 | 0.00652 | 0.0068 | 0.00687 |
| +7.95 | 0.00677 | 0.00696 | 0.00631 | 0.00698 | 0.00689 |
| +8.20 | 0.00665 | 0.00709 | 0.00599 | 0.00648 | 0.00675 |
| +8.45 | 0.00642 | 0.00719 | 0.00567 | 0.00575 | 0.00642 |
| +8.70 | 0.00615 | 0.00708 | 0.00545 | 0.00538 | 0.0061 |
| +8.95 | 0.00589 | 0.0067 | 0.0053 | 0.00548 | 0.00583 |
| +9.20 | 0.00568 | 0.00623 | 0.00516 | 0.00567 | 0.00553 |
| +9.45 | 0.00555 | 0.00578 | 0.00506 | 0.00559 | 0.00528 |
| +9.70 | 0.00547 | 0.00541 | 0.00504 | 0.00544 | 0.00523 |
| +9.95 | 0.00543 | 0.00526 | 0.00514 | 0.00556 | 0.00535 |
| +10.20 | 0.00546 | 0.00534 | 0.00535 | 0.00602 | 0.00553 |
| +10.45 | 0.00557 | 0.00539 | 0.00572 | 0.0067 | 0.00574 |
| +10.70 | 0.00579 | 0.00527 | 0.00622 | 0.00744 | 0.00593 |
| +10.95 | 0.00616 | 0.00514 | 0.00675 | 0.00799 | 0.00605 |
| +11.20 | 0.0066 | 0.00534 | 0.00718 | 0.00811 | 0.00611 |
| +11.45 | 0.00698 | 0.00591 | 0.00738 | 0.00789 | 0.00625 |
| +11.70 | 0.00721 | 0.00657 | 0.00728 | 0.00764 | 0.00653 |
| +11.95 | 0.00733 | 0.00705 | 0.00704 | 0.00757 | 0.00682 |
| +12.20 | 0.00736 | 0.0074 | 0.00693 | 0.00784 | 0.007 |
| +12.45 | 0.00731 | 0.00758 | 0.00703 | 0.00865 | 0.00706 |
| +12.70 | 0.00718 | 0.00743 | 0.00713 | 0.00978 | 0.00702 |
| +12.95 | 0.007 | 0.00699 | 0.00709 | 0.0103 | 0.00689 |
| +13.20 | 0.00684 | 0.00652 | 0.00697 | 0.00979 | 0.0068 |
| +13.45 | 0.00674 | 0.00625 | 0.00693 | 0.00899 | 0.00681 |
| +13.70 | 0.00672 | 0.00626 | 0.00706 | 0.00845 | 0.00685 |
| +13.95 | 0.00678 | 0.00647 | 0.00734 | 0.0081 | 0.00683 |
| +14.20 | 0.00694 | 0.00671 | 0.0076 | 0.00787 | 0.00685 |
| +14.45 | 0.00721 | 0.00685 | 0.00769 | 0.00762 | 0.00695 |
| +14.70 | 0.00748 | 0.00693 | 0.0076 | 0.00714 | 0.00711 |
| +14.95 | 0.00762 | 0.00713 | 0.0074 | 0.00673 | 0.00731 |
| +15.20 | 0.00761 | 0.00755 | 0.00709 | 0.00672 | 0.00759 |
| +15.45 | 0.00748 | 0.00796 | 0.00673 | 0.00684 | 0.00792 |
| +15.70 | 0.00728 | 0.00803 | 0.00652 | 0.00662 | 0.00806 |
| +15.95 | 0.00709 | 0.0078 | 0.00662 | 0.00614 | 0.00788 |
| +16.20 | 0.00696 | 0.00752 | 0.00689 | 0.00603 | 0.0075 |
| +16.45 | 0.00692 | 0.00726 | 0.00704 | 0.00659 | 0.00714 |
| +16.70 | 0.00696 | 0.00703 | 0.00691 | 0.00734 | 0.00699 |
| +16.95 | 0.00701 | 0.00695 | 0.00665 | 0.00764 | 0.00713 |
| +17.20 | 0.00703 | 0.00712 | 0.0065 | 0.00742 | 0.00748 |
| +17.45 | 0.007 | 0.00736 | 0.0066 | 0.00703 | 0.00776 |
| +17.70 | 0.00695 | 0.00739 | 0.00687 | 0.0068 | 0.00773 |
| +17.95 | 0.00691 | 0.00716 | 0.00717 | 0.00684 | 0.00746 |
| +18.20 | 0.00692 | 0.0068 | 0.00738 | 0.00704 | 0.00716 |
| +18.45 | 0.00698 | 0.00642 | 0.00744 | 0.00732 | 0.00701 |
| +18.70 |  | 0.00618 |  | 0.00774 | 0.00701 |
| +18.95 |  | 0.00612 |  | 0.00826 |  |
| +19.20 |  |  |  | 0.00866 |  |
| +19.45 |  |  |  | 0.00878 |  |

| Element | Phase | Fitted shift (eV) | The fit's uncertainty (eV) | Difference of image energies (eV) |
| --- | --- | --- | --- | --- |
| Cu | NaZn6Cu6Ag5I24 (F2) | -0.14 | 0.07 | 0.00 |
| Zn | NaZn6Cu6Ag5I24 (F2) | -0.05 | 0.04 | 0.00 |
| Zn | ZnAg2I4 | +0.01 | 0.07 | 0.03 |
| Zn | ZnI2 | +0.13 | 0.09 | 0.00 |
| Ag | NaZn6Cu6Ag5I24 (F2) | +0.02 | 0.06 | 0.03 |
| I | NaZn6Cu6Ag5I24 (F2) | -0.21 | 0.15 | 0.00 |

| Element | Phase | Reference | Up to five most prominent maxima, in eV (height in Mb) | Misfit to the reference (%) | Shift that aligns them (eV) |
| --- | --- | --- | --- | --- | --- |
| Na | NaZn6Cu6Ag5I24 (F2) | NaI | +1.0 (0.266), +6.1 (0.164), +10.8 (0.142), +13.8 (0.143) | 23.2 | shapes differ |
| Na | NaI | NaI | +0.5 (0.444), +1.9 (0.288), +6.1 (0.178), +11.3 (0.126), +16.0 (0.218) | the reference |  |
| Cu | NaZn6Cu6Ag5I24 (F2) | ZnCu2I4 | +2.0 (0.0719), +6.5 (0.0394), +8.2 (0.0411), +13.0 (0.0345) | 5.6 | -0.14 ± 0.07 |
| Cu | ZnCu2I4 | ZnCu2I4 | +2.1 (0.072), +6.8 (0.0406), +8.7 (0.0417), +13.8 (0.0354) | the reference |  |
| Zn | NaZn6Cu6Ag5I24 (F2) | ZnCu2I4 | +0.5 (0.122), +7.1 (0.0342) | 6.9 | -0.05 ± 0.05 |
| Zn | ZnCu2I4 | ZnCu2I4 | +0.6 (0.124), +7.0 (0.0361), +14.4 (0.0309) | the reference |  |
| Zn | ZnAg2I4 | ZnCu2I4 | +0.5 (0.115), +7.8 (0.0368) | 11.1 | +0.01 ± 0.07 |
| Zn | ZnI2 | ZnCu2I4 | +0.8 (0.112), +7.4 (0.0348), +14.1 (0.0315) | 13.1 | +0.13 ± 0.09 |
| Ag | NaZn6Cu6Ag5I24 (F2) | ZnAg2I4 | +2.3 (0.0165), +6.9 (0.0101), +9.6 (0.0097), +14.3 (0.00853) | 4.5 | +0.02 ± 0.06 |
| Ag | ZnAg2I4 | ZnAg2I4 | +1.1 (0.0163), +7.0 (0.00965), +9.2 (0.0102), +14.6 (0.00884) | the reference |  |
| I | NaZn6Cu6Ag5I24 (F2) | ZnCu2I4 | +3.1 (0.00803), +4.7 (0.00893), +12.1 (0.00736), +15.0 (0.00764) | 8.0 | -0.21 ± 0.15 |
| I | ZnCu2I4 | ZnCu2I4 | +0.4 (0.00692), +2.4 (0.00872), +5.7 (0.00937), +12.5 (0.00758), +15.6 (0.00805) | the reference |  |
| I | ZnAg2I4 | ZnCu2I4 | +1.1 (0.0095), +5.4 (0.00855), +11.5 (0.00738), +14.4 (0.00769), +16.4 (0.00704) | 15.9 | shapes differ |
| I | NaI | ZnCu2I4 | +3.6 (0.0129), +7.9 (0.007), +11.1 (0.00812), +12.9 (0.0103), +16.9 (0.00764) | 34.1 | shapes differ |
| I | ZnI2 | ZnCu2I4 | +0.1 (0.0133), +5.6 (0.00864), +15.7 (0.00806), +17.5 (0.00779) | 25.9 | shapes differ |

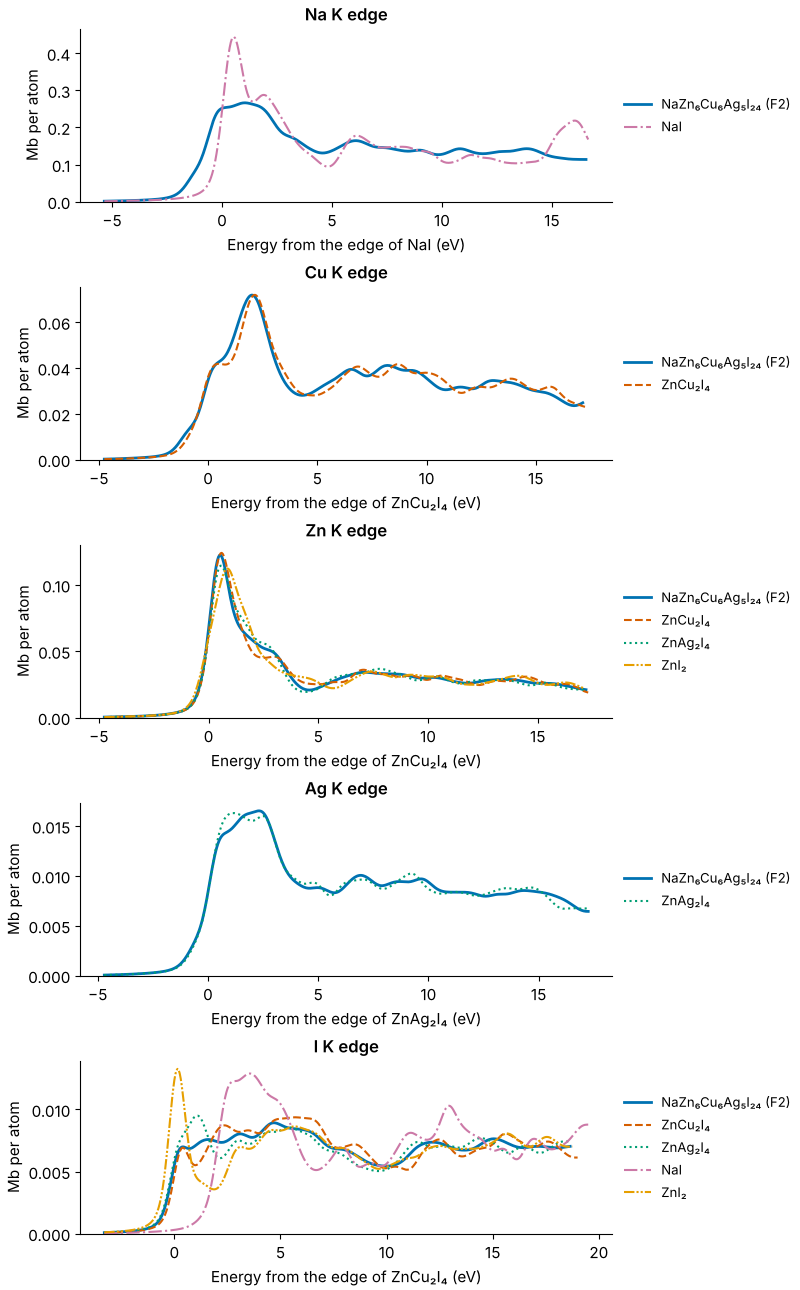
The K edges of a powder of NaZn6Cu6Ag5I24 (F2) and of its competing phases, with a whole core hole, in r²SCAN. Lines are broadened by a Gaussian of 0.7 eV and a Lorentzian of 0.4 eV. The hole's lifetime isn't included, and would blur a heavy element's edge much more.

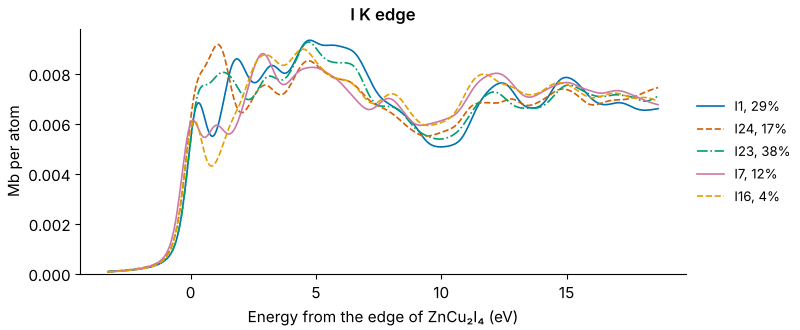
The K edges of single sites of NaZn6Cu6Ag5I24 (F2-51), each with the share of the element's atoms that it stands for.


Each is the whole time from the start to the converged result. Like runs can differ several times over from one machine to another.

```
```
